# Simulated properties of Sr6Ti3Ge2RuO18, polymorph F1 (part 4 of 5)

The nominal charges in Sr6Ti3Ge2RuO18 are Sr +2, Ti +4, Ge +4, Ru +4 and O -2. A structure search gave the polymorphs and their orderings their names. “The learned potential” is the interatomic potential of that search. Our DFT code, like VASP, is a plane-wave DFT code. These logs supplement a report on the compound, whose other calculations supply the inputs that aren't derived here.

F1-2, one ordering of polymorph F1, as relaxed in r²SCAN+rVV10 with no U, in fractional coordinates:
Cc; a 9.481, b 16.394, c 9.475, α 90.0, β 109.6, γ 90.0
Sr 4a 0.791 0.084 0.624
Sr 4a 0.538 0.916 0.371
Sr 4a 0.290 0.751 0.122
Sr 4a 0.542 0.583 0.374
Sr 4a 0.539 0.750 0.873
Sr 4a 0.289 0.083 0.122
Ti 4a 0.418 0.585 0.000
Ti 4a 0.414 0.749 0.497
Ti 4a 0.413 0.084 0.497
Ge 4a 0.165 0.084 0.748
Ge 4a 0.666 0.750 0.249
Ru 4a 0.665 0.917 0.747
O 4a 0.789 0.168 0.870
O 4a 0.541 0.584 0.869
O 4a 0.790 0.000 0.871
O 4a 0.536 0.002 0.620
O 4a 0.793 0.917 0.620
O 4a 0.541 0.834 0.622
O 4a 0.288 0.835 0.373
O 4a 0.542 0.751 0.371
O 4a 0.792 0.168 0.376
O 4a 0.542 0.666 0.626
O 4a 0.287 0.084 0.626
O 4a 0.042 0.002 0.623
O 4a 0.541 0.831 0.126
O 4a 0.290 0.249 0.127
O 4a 0.544 0.668 0.124
O 4a 0.286 0.169 0.372
O 4a 0.535 0.084 0.373
O 4a 0.284 0.999 0.371
Sr has 12 O at 2.69–2.77 Å; Ti has 6 O at 1.88–1.98 Å; Ge has 6 O at 1.89–1.91 Å; Ru has 6 O at 1.92–1.98 Å.
By those neighbours, the Sr polyhedra share corners and faces with one another and form a three-dimensional network; no two Ti share an anion; no two Ge share an anion; no two Ru share an anion. All the bonds between cations and anions together form a three-dimensional network.

F1-3, one ordering of polymorph F1, as relaxed in r²SCAN+rVV10 with no U, in fractional coordinates:
P-1; a 9.468, b 9.469, c 9.472, α 80.3, β 60.1, γ 70.6
Sr 2i 0.208 0.874 0.335
Sr 2i 0.624 0.624 0.001
Sr 2i 0.043 0.374 0.665
Sr 2i 0.706 0.375 0.336
Sr 2i 0.125 0.124 0.999
Sr 2i 0.542 0.875 0.664
Ti 2i 0.083 0.248 0.338
Ti 2i 0.248 0.748 0.000
Ti 2i 0.583 0.749 0.335
Ge 2i 0.834 0.001 0.332
Ge 2i 0.667 0.500 0.667
Ru 1d 0.500 0.000 0.000
Ru 1c 0.000 0.500 0.000
O 2i 0.122 0.123 0.506
O 2i 0.955 0.125 0.333
O 2i 0.287 0.128 0.171
O 2i 0.542 0.873 0.171
O 2i 0.376 0.876 0.001
O 2i 0.959 0.624 0.834
O 2i 0.792 0.622 0.666
O 2i 0.129 0.622 0.497
O 2i 0.710 0.878 0.336
O 2i 0.039 0.880 0.169
O 2i 0.291 0.624 0.170
O 2i 0.128 0.628 0.000
O 2i 0.464 0.623 0.833
O 2i 0.545 0.378 0.665
O 2i 0.624 0.624 0.506
O 2i 0.787 0.626 0.173
O 2i 0.631 0.123 0.494
O 2i 0.791 0.123 0.168
Sr has 12 O at 2.69–2.77 Å; Ti has 6 O at 1.86–1.98 Å; Ge has 6 O at 1.89–1.91 Å; Ru has 6 O at 1.92–1.98 Å.
By those neighbours, the Sr polyhedra share corners and faces with one another and form a three-dimensional network; no two Ti share an anion; no two Ge share an anion; no two Ru share an anion. All the bonds between cations and anions together form a three-dimensional network.

S12, one ordering of polymorph F1, as relaxed in r²SCAN+rVV10 with no U, in fractional coordinates:
Cm; a 17.302, b 7.733, c 10.941, α 90.0, β 108.5, γ 90.0
Sr 4b 0.501 0.750 0.252
Sr 4b 0.667 0.749 0.582
Sr 4b 0.999 0.249 0.747
Sr 4b 0.668 0.749 0.085
Sr 4b 0.832 0.748 0.916
Sr 4b 0.833 0.750 0.417
Ti 2a 0.000 0.500 0.001
Ti 2a 0.835 0.000 0.171
Ti 2a 0.833 0.000 0.664
Ti 2a 0.667 0.500 0.833
Ti 2a 0.667 0.500 0.335
Ti 2a 0.998 0.500 0.497
Ge 2a 0.501 0.500 0.500
Ge 2a 0.834 0.500 0.666
Ge 2a 0.833 0.500 0.167
Ge 2a 0.667 0.000 0.333
Ru 2a 0.667 0.000 0.833
Ru 2a 0.999 0.000 0.000
O 2a 0.753 0.500 0.251
O 4b 0.667 0.754 0.334
O 4b 0.500 0.747 0.499
O 2a 0.584 0.000 0.170
O 2a 0.916 0.500 0.330
O 2a 0.748 0.000 0.250
O 2a 0.914 0.000 0.086
O 2a 0.752 0.500 0.003
O 2a 0.586 0.500 0.170
O 4b 0.999 0.249 0.001
O 4b 0.667 0.746 0.833
O 2a 0.915 0.500 0.085
O 2a 0.582 0.000 0.919
O 4b 0.833 0.746 0.168
O 2a 0.915 0.000 0.830
O 2a 0.749 0.000 0.000
O 2a 0.584 0.500 0.915
O 2a 0.753 0.500 0.748
O 2a 0.582 0.000 0.667
O 2a 0.916 0.500 0.831
O 4b 0.835 0.745 0.665
O 2a 0.750 0.000 0.745
O 2a 0.919 0.000 0.581
O 2a 0.751 0.500 0.503
O 2a 0.583 0.500 0.662
O 2a 0.916 0.500 0.583
O 2a 0.585 0.000 0.416
O 2a 0.918 0.000 0.337
O 2a 0.749 0.000 0.495
O 2a 0.582 0.500 0.418
Sr has 12 O at 2.70–2.78 Å; Ti has 6 O at 1.89–1.99 Å; Ge has 6 O at 1.88–1.91 Å; Ru has 6 O at 1.92–1.98 Å.
By those neighbours, the Sr polyhedra share corners and faces with one another and form a three-dimensional network; no two Ti share an anion; no two Ge share an anion; no two Ru share an anion. All the bonds between cations and anions together form a three-dimensional network.

A calculation below may use another cell or other axes, or relax the structure again.

## Thermal expansion and heat capacity of polymorph F1

The phonons here are calculated in the learned interatomic potential that was used for the structure search.

A harmonic crystal doesn't expand. A real one does because its frequencies change with strain, so that straining it can lower the phonons' free energy at the cost of some elastic energy. Two routes are taken. The first expands to first order about the static structure, which gives every direction. The second finds the least of the free energy over several volumes, which also gives the bulk modulus against temperature, but it keeps the static shape of the cell at each volume. Neither includes the change of frequency that the phonons' own amplitudes bring.

Polymorph F1 is an ensemble of orderings. The values are for ordering F1-2 (Cc, 60 atoms), ordering F1-1 (P1, 60 atoms) and ordering F1-3 (P-1, 60 atoms), which stand for 48%, 45% and 7% of its weight at 300 K, each for itself and for any uncalculated orderings that are assigned to it. Its values are their averages with those weights, scaled to add up to one, at every temperature, and a spread is their weighted standard deviation. Each is a periodic ordering, so disorder within a crystal isn't included.

### Ordering F1-2

The ordering (Cc, 60 atoms) was taken from DFT and relaxed again in the learned potential, since phonons need a structure at rest in the forces that are used. Its volume went from 11.563 to 11.467 Å³ per atom, a change of −0.8%, and the furthest that an atom moved within the cell was 0.009 Å. The conventional cell is then a = 9.454, b = 16.351 and c = 9.448 Å, with α = 90.0°, β = 109.6° and γ = 90.0°.

The force constants come from moving each of the 60 atoms of the primitive cell by ±0.02 Å along three axes, in a supercell of 3480 atoms whose shortest repeat is 35.8 Å. On a mesh of 6×6×6 wave vectors, which avoids Γ, the frequencies reach 25.75 THz and average 10.24 THz. The lowest is 0.62 THz, so none is imaginary.

The mesh's modes are spread as follows, per atom of the crystal. Each mode is divided among the elements by their shares of its kinetic energy.

| Frequency (THz) | All | O | Ti | Ge | Sr | Ru |
| --- | --- | --- | --- | --- | --- | --- |
| 0.00 to 0.86 | 0.0009 | 0.0002 | 0.0001 | 0.0001 | 0.0004 | 0.0001 |
| 0.86 to 1.72 | 0.0065 | 0.0022 | 0.0006 | 0.0006 | 0.0027 | 0.0004 |
| 1.72 to 2.57 | 0.0301 | 0.0106 | 0.0024 | 0.0022 | 0.0136 | 0.0013 |
| 2.57 to 3.43 | 0.1573 | 0.0307 | 0.0109 | 0.0050 | 0.1081 | 0.0026 |
| 3.43 to 4.29 | 0.3802 | 0.0320 | 0.0129 | 0.0046 | 0.3275 | 0.0033 |
| 4.29 to 5.15 | 0.1591 | 0.0516 | 0.0053 | 0.0079 | 0.0852 | 0.0092 |
| 5.15 to 6.01 | 0.2190 | 0.1100 | 0.0233 | 0.0351 | 0.0303 | 0.0204 |
| 6.01 to 6.87 | 0.1370 | 0.0784 | 0.0169 | 0.0248 | 0.0089 | 0.0081 |
| 6.87 to 7.72 | 0.1131 | 0.0694 | 0.0136 | 0.0200 | 0.0041 | 0.0059 |
| 7.72 to 8.58 | 0.1789 | 0.1195 | 0.0326 | 0.0177 | 0.0043 | 0.0047 |
| 8.58 to 9.44 | 0.1644 | 0.1126 | 0.0259 | 0.0176 | 0.0025 | 0.0057 |
| 9.44 to 10.30 | 0.1753 | 0.1241 | 0.0303 | 0.0117 | 0.0024 | 0.0068 |
| 10.30 to 11.16 | 0.1628 | 0.1077 | 0.0293 | 0.0146 | 0.0022 | 0.0090 |
| 11.16 to 12.02 | 0.1259 | 0.0795 | 0.0253 | 0.0117 | 0.0017 | 0.0078 |
| 12.02 to 12.87 | 0.1193 | 0.0910 | 0.0164 | 0.0064 | 0.0018 | 0.0037 |
| 12.87 to 13.73 | 0.0779 | 0.0603 | 0.0102 | 0.0045 | 0.0011 | 0.0018 |
| 13.73 to 14.59 | 0.0863 | 0.0723 | 0.0087 | 0.0038 | 0.0007 | 0.0007 |
| 14.59 to 15.45 | 0.1793 | 0.1467 | 0.0221 | 0.0079 | 0.0014 | 0.0013 |
| 15.45 to 16.31 | 0.0458 | 0.0392 | 0.0039 | 0.0017 | 0.0002 | 0.0008 |
| 16.31 to 17.17 | 0.0139 | 0.0131 | 0.0004 | 0.0001 | 0.0000 | 0.0003 |
| 17.17 to 18.02 | 0.0614 | 0.0589 | 0.0009 | 0.0001 | 0.0001 | 0.0015 |
| 18.02 to 18.88 | 0.1677 | 0.1626 | 0.0019 | 0.0003 | 0.0001 | 0.0028 |
| 18.88 to 19.74 | 0.0102 | 0.0099 | 0.0001 | 0.0000 | 0.0000 | 0.0001 |
| 19.74 to 20.60 | 0.0293 | 0.0285 | 0.0004 | 0.0001 | 0.0000 | 0.0003 |
| 20.60 to 21.46 | 0.0069 | 0.0066 | 0.0002 | 0.0001 | 0.0000 | 0.0001 |
| 21.46 to 22.32 | 0.0120 | 0.0114 | 0.0004 | 0.0001 | 0.0000 | 0.0001 |
| 22.32 to 23.17 | 0.0127 | 0.0120 | 0.0005 | 0.0001 | 0.0000 | 0.0001 |
| 23.17 to 24.03 | 0.0224 | 0.0213 | 0.0009 | 0.0000 | 0.0001 | 0.0000 |
| 24.03 to 24.89 | 0.0748 | 0.0704 | 0.0031 | 0.0004 | 0.0003 | 0.0006 |
| 24.89 to 25.75 | 0.0694 | 0.0672 | 0.0004 | 0.0009 | 0.0001 | 0.0008 |

#### Heat capacity and entropy

With x = hν/kT, a mode adds k·x²eˣ/(eˣ − 1)² to the heat capacity, k[x/(eˣ − 1) − ln(1 − e⁻ˣ)] to the entropy, and hν/2 + kT ln(1 − e⁻ˣ) to the free energy. These are averaged over the mesh, and given per atom. The mean square frequency is 140.41 THz², which corresponds to a Debye temperature of (h/k)·√(5⟨ν²⟩/3) = 734 K.

| T (K) | Free energy (meV) | Energy (meV) | Entropy (k) | Cv (k) | Cv (J/(g K)) |
| --- | --- | --- | --- | --- | --- |
| 0 | 63.53 | 63.53 | 0.0000 | 0.0000 | 0.0000 |
| 30 | 63.52 | 63.58 | 0.0215 | 0.0845 | 0.0175 |
| 40 | 63.49 | 63.70 | 0.0608 | 0.1999 | 0.0414 |
| 50 | 63.41 | 63.93 | 0.1198 | 0.3360 | 0.0696 |
| 75 | 62.95 | 65.03 | 0.3223 | 0.6840 | 0.1417 |
| 100 | 62.00 | 66.85 | 0.5637 | 1.0033 | 0.2079 |
| 125 | 60.51 | 69.32 | 0.8184 | 1.2834 | 0.2660 |
| 150 | 58.47 | 72.36 | 1.0743 | 1.5238 | 0.3158 |
| 200 | 52.77 | 79.77 | 1.5671 | 1.8988 | 0.3935 |
| 250 | 45.02 | 88.56 | 2.0209 | 2.1635 | 0.4484 |
| 300 | 35.41 | 98.31 | 2.4329 | 2.3513 | 0.4873 |
| 350 | 24.11 | 108.75 | 2.8061 | 2.4866 | 0.5153 |
| 400 | 11.28 | 119.68 | 3.1450 | 2.5858 | 0.5359 |
| 450 | −2.95 | 130.99 | 3.4540 | 2.6601 | 0.5513 |
| 500 | −18.45 | 142.58 | 3.7373 | 2.7168 | 0.5630 |
| 600 | −52.88 | 166.36 | 4.2402 | 2.7957 | 0.5794 |
| 700 | −91.33 | 190.68 | 4.6752 | 2.8462 | 0.5898 |
| 800 | −133.30 | 215.37 | 5.0577 | 2.8804 | 0.5969 |
| 900 | −178.38 | 240.30 | 5.3984 | 2.9044 | 0.6019 |
| 1000 | −226.24 | 265.41 | 5.7053 | 2.9220 | 0.6055 |

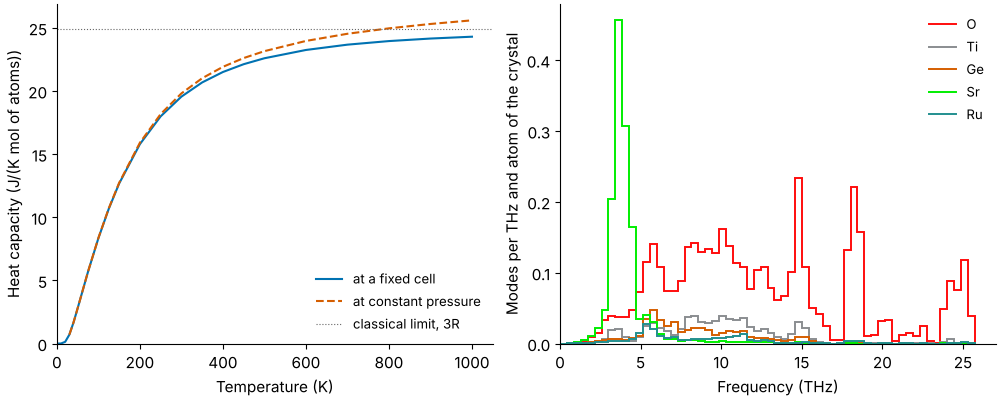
The lattice's heat capacity in ordering F1-2 (left), and the density of the phonons from which it comes, divided among the elements by their shares of each mode's kinetic energy (right).

#### Stiffness

The cell was strained by ±0.6% in each of the six Voigt directions, with shears as engineering strains, and its atoms were relaxed each time. x, y and z are the Cartesian axes in which the conventional cell's unit vectors are a = (1.000, 0.000, 0.000), b = (0.000, 1.000, 0.000), c = (−0.335, 0.000, 0.942). Stresses are in GPa, and positive in tension.

| Strain | xx | yy | zz | yz | xz | xy | Energy (meV/atom) | Largest shift (Å) |
| --- | --- | --- | --- | --- | --- | --- | --- | --- |
| +xx | 2.156 | 0.679 | 0.658 | 0.000 | 0.027 | 0.000 | 0.468 | 0.004 |
| −xx | −2.241 | −0.703 | −0.694 | 0.000 | −0.012 | 0.000 | 0.480 | 0.004 |
| +yy | 0.677 | 2.148 | 0.647 | 0.000 | −0.031 | 0.000 | 0.466 | 0.004 |
| −yy | −0.705 | −2.232 | −0.683 | 0.000 | 0.021 | 0.000 | 0.478 | 0.004 |
| +zz | 0.661 | 0.649 | 2.167 | 0.000 | 0.001 | 0.000 | 0.470 | 0.005 |
| −zz | −0.691 | −0.681 | −2.238 | 0.000 | −0.002 | 0.000 | 0.480 | 0.005 |
| +yz | −0.004 | −0.010 | −0.009 | 0.737 | −0.003 | −0.017 | 0.160 | 0.004 |
| −yz | −0.004 | −0.010 | −0.009 | −0.737 | −0.003 | 0.017 | 0.160 | 0.004 |
| +xz | 0.009 | −0.030 | −0.007 | 0.000 | 0.735 | 0.000 | 0.159 | 0.004 |
| −xz | −0.029 | 0.021 | −0.010 | 0.000 | −0.731 | 0.000 | 0.159 | 0.003 |
| +xy | −0.005 | −0.007 | −0.004 | −0.017 | −0.001 | 0.753 | 0.163 | 0.005 |
| −xy | −0.005 | −0.007 | −0.004 | 0.017 | −0.001 | −0.753 | 0.163 | 0.005 |

Each column of the stiffness is the difference between two such stresses over 0.012. So C₁₁ = (2.156 − (−2.241))/0.012 = 366.4 GPa. Making the matrix symmetric and giving it the relaxed structure's symmetry changes no entry by more than 0.1 GPa.

| C (GPa) | xx | yy | zz | yz | xz | xy |
| --- | --- | --- | --- | --- | --- | --- |
| xx | 366.4 | 115.2 | 112.7 | 0.0 | 3.2 | 0.0 |
| yy | 115.2 | 365.0 | 110.9 | 0.0 | −4.3 | 0.0 |
| zz | 112.7 | 110.9 | 367.1 | 0.0 | 0.3 | 0.0 |
| yz | 0.0 | 0.0 | 0.0 | 122.8 | 0.0 | −2.8 |
| xz | 3.2 | −4.3 | 0.3 | 0.0 | 122.1 | 0.0 |
| xy | 0.0 | 0.0 | 0.0 | −2.8 | 0.0 | 125.5 |

Its least eigenvalue is 121.0 GPa, so it resists every strain. Its inverse is the compliance S, and one over the sum of S's upper left nine entries is the static bulk modulus under even pressure, 197.3 GPa.

#### Grüneisen parameters

The force constants were calculated again in each of the twelve strained cells. A mode with eigenvector e and angular frequency ω then has γᵢ = −⟨e|∂D/∂εᵢ|e⟩/(2ω²) = −∂ln ω/∂εᵢ, where D is the dynamical matrix, and its volume parameter is the mean of γ along x, y and z. The optical modes at Γ are these. Each tensor is given the relaxed structure's symmetry, since a supercell can have less. Modes within 0.005 THz share their mean. No separate long-range electric term is added to the phonons, so the splitting of longitudinal from transverse optical modes is missing at Γ and rough near it.

| Mode | THz | Mostly | γ xx | γ yy | γ zz | γ volume |
| --- | --- | --- | --- | --- | --- | --- |
| 4 | 1.23 | O 99% | 26.92 | −34.34 | −19.96 | −9.13 |
| 5 | 1.40 | O 99% | −11.72 | −16.64 | 8.06 | −6.77 |
| 6 | 1.44 | O 99% | −29.19 | 23.47 | −12.33 | −6.02 |
| 7 | 3.30 | Sr 86% | 3.76 | 2.73 | 2.53 | 3.01 |
| 8 | 3.32 | Sr 91% | 3.39 | 4.27 | 1.56 | 3.07 |
| 9 | 3.36 | Sr 84% | 2.45 | 2.96 | 3.36 | 2.92 |
| 10 | 3.42 | Sr 89% | 2.41 | 3.18 | 2.55 | 2.71 |
| 11 | 3.44 | Sr 89% | 2.79 | 3.74 | 1.77 | 2.76 |
| 12 | 3.44 | Sr 87% | 3.94 | 2.21 | 2.36 | 2.84 |
| 13 | 3.46 | Sr 90% | 3.05 | 3.26 | 1.98 | 2.76 |
| 14 | 3.48 | Sr 89% | 3.29 | 3.11 | 1.71 | 2.71 |
| 15 | 3.50 | Sr 89% | 1.62 | 4.15 | 1.84 | 2.54 |
| 16 | 3.50 | Sr 90% | 2.91 | 3.08 | 2.34 | 2.78 |
| 17 | 3.53 | Sr 92% | 2.96 | 2.17 | 2.31 | 2.48 |
| 18 | 3.58 | Sr 94% | 3.33 | 1.45 | 3.67 | 2.81 |
| 19 | 3.60 | Sr 96% | 2.43 | 2.47 | 2.15 | 2.35 |
| 20 | 3.60 | Sr 92% | 2.30 | 1.40 | 4.42 | 2.71 |
| 21 | 3.63 | Sr 92% | 1.85 | 1.26 | 4.33 | 2.48 |
| 22 | 3.66 | Sr 86% | 1.95 | 3.26 | 2.11 | 2.44 |
| 23 | 3.66 | Sr 88% | 1.95 | 3.26 | 2.11 | 2.44 |
| 24 | 3.70 | Sr 88% | 2.85 | 2.89 | 1.76 | 2.50 |
| 25 | 3.70 | Sr 87% | 2.85 | 2.89 | 1.76 | 2.50 |
| 26 | 3.77 | Sr 93% | 1.44 | 1.56 | 3.88 | 2.29 |
| 27 | 3.78 | Sr 93% | 1.50 | 2.05 | 3.39 | 2.31 |
| 28 | 3.86 | Sr 93% | 1.57 | 1.98 | 3.61 | 2.39 |
| 29 | 3.88 | Sr 97% | 1.63 | 0.74 | 4.54 | 2.30 |
| 30 | 3.90 | Sr 93% | 3.79 | 1.55 | 2.12 | 2.49 |
| 31 | 3.93 | Sr 90% | 3.19 | 2.65 | 2.03 | 2.62 |
| 32 | 4.08 | Sr 92% | 1.29 | 1.67 | 4.30 | 2.42 |
| 33 | 4.26 | Sr 84% | 2.55 | 2.80 | 1.53 | 2.29 |
| 34 | 4.37 | Sr 86% | 2.89 | 2.28 | 1.43 | 2.20 |
| 35 | 4.39 | Sr 84% | 2.34 | 2.67 | 1.65 | 2.22 |
| 36 | 4.39 | Sr 86% | 2.34 | 2.67 | 1.65 | 2.22 |
| 37 | 4.53 | Sr 100% | 1.88 | 2.45 | 1.99 | 2.11 |
| 38 | 4.53 | Sr 99% | 1.88 | 2.45 | 1.99 | 2.11 |
| 39 | 4.54 | Sr 99% | 2.58 | 1.32 | 2.36 | 2.09 |
| 40 | 4.82 | Sr 53% | 1.64 | 0.89 | 6.39 | 2.97 |
| 41 | 4.84 | Sr 55% | 1.73 | 5.89 | 1.02 | 2.88 |
| 42 | 4.93 | Sr 57% | 4.88 | 1.90 | 1.33 | 2.70 |
| 43 | 5.06 | O 89% | 2.57 | 0.85 | 1.03 | 1.49 |
| 44 | 5.16 | O 86% | 2.44 | 0.64 | 1.09 | 1.39 |
| 45 | 5.49 | O 42% | 3.54 | 0.96 | 2.03 | 2.18 |
| 46 | 5.51 | Ge 35% | 2.75 | 0.44 | 2.39 | 1.86 |
| 47 | 5.60 | O 59% | 1.12 | 3.50 | 2.13 | 2.25 |
| 48 | 5.62 | O 55% | 1.44 | 0.96 | 2.21 | 1.54 |
| 49 | 5.68 | O 83% | 1.52 | 1.36 | 2.00 | 1.63 |
| 50 | 5.71 | O 70% | 1.12 | 2.34 | 2.36 | 1.94 |
| 51 | 5.73 | O 46% | 1.73 | 0.95 | 2.30 | 1.66 |
| 52 | 5.80 | O 50% | 1.24 | 1.84 | 1.43 | 1.50 |
| 53 | 5.87 | O 39% | 0.98 | 2.11 | 1.00 | 1.36 |
| 54 | 5.88 | O 77% | 0.98 | 2.11 | 1.00 | 1.36 |
| 55 | 5.93 | O 42% | 1.16 | 2.26 | 1.47 | 1.63 |
| 56 | 5.94 | O 58% | 1.35 | 2.44 | 0.82 | 1.54 |
| 57 | 5.96 | O 62% | 1.45 | 2.12 | 1.01 | 1.53 |
| 58 | 5.98 | O 67% | 1.69 | 1.77 | 1.47 | 1.64 |
| 59 | 5.99 | O 46% | 1.06 | 1.66 | 1.31 | 1.34 |
| 60 | 6.09 | O 36% | 1.73 | 0.36 | 1.36 | 1.15 |
| 61 | 6.29 | O 98% | 0.20 | 1.00 | 0.79 | 0.66 |
| 62 | 6.80 | O 73% | 2.22 | 2.49 | 1.66 | 2.12 |
| 63 | 6.89 | O 53% | 2.38 | 1.54 | 1.85 | 1.92 |
| 64 | 6.96 | O 61% | 2.19 | 1.81 | 1.68 | 1.89 |
| 65 | 6.98 | O 64% | 2.00 | 2.11 | 1.44 | 1.85 |
| 66 | 7.02 | O 93% | 1.04 | 0.77 | 1.16 | 0.99 |
| 67 | 7.11 | O 91% | 1.20 | 0.20 | 1.24 | 0.88 |
| 68 | 7.21 | O 59% | 1.32 | 1.38 | 1.17 | 1.29 |
| 69 | 7.27 | O 65% | 0.90 | 1.92 | 1.46 | 1.42 |
| 70 | 7.27 | Ge 47% | 0.90 | 1.92 | 1.46 | 1.42 |
| 71 | 7.40 | O 61% | 2.03 | 4.51 | 2.29 | 2.94 |
| 72 | 7.66 | O 60% | 2.25 | 2.78 | 2.66 | 2.56 |
| 73 | 7.81 | O 62% | 2.19 | 2.63 | 1.91 | 2.24 |
| 74 | 7.87 | Ge 43% | 1.64 | 1.86 | 2.24 | 1.91 |
| 75 | 7.94 | O 67% | 1.63 | 1.48 | 1.88 | 1.66 |
| 76 | 8.00 | O 70% | 1.78 | 1.48 | 1.76 | 1.67 |
| 77 | 8.02 | O 67% | 1.55 | 1.39 | 1.75 | 1.57 |
| 78 | 8.06 | O 74% | 1.88 | 1.10 | 1.85 | 1.61 |
| 79 | 8.10 | O 63% | 1.19 | 1.89 | 1.88 | 1.65 |
| 80 | 8.18 | O 63% | 3.39 | 0.70 | 2.55 | 2.21 |
| 81 | 8.29 | O 66% | 1.42 | 1.75 | 1.64 | 1.61 |
| 82 | 8.32 | O 62% | 1.68 | 1.41 | 2.40 | 1.83 |
| 83 | 8.43 | O 57% | 1.68 | 2.83 | 1.72 | 2.08 |
| 84 | 8.45 | O 54% | 1.02 | 2.62 | 1.71 | 1.78 |
| 85 | 8.50 | O 56% | 1.53 | 2.58 | 2.08 | 2.06 |
| 86 | 8.50 | O 58% | 1.53 | 2.58 | 2.08 | 2.06 |
| 87 | 8.67 | O 67% | 1.72 | 1.45 | 1.34 | 1.50 |
| 88 | 8.90 | O 77% | 2.08 | 0.75 | 1.37 | 1.40 |
| 89 | 8.93 | O 97% | 0.69 | 0.93 | 1.24 | 0.95 |
| 90 | 8.95 | O 94% | 0.63 | 1.55 | 0.91 | 1.03 |
| 91 | 9.03 | O 98% | 1.62 | 0.39 | 1.04 | 1.02 |
| 92 | 9.22 | O 71% | 1.75 | 1.45 | 1.90 | 1.70 |
| 93 | 9.26 | O 59% | 1.32 | 1.89 | 1.56 | 1.59 |
| 94 | 9.43 | O 52% | 2.00 | 0.88 | 1.75 | 1.54 |
| 95 | 9.48 | O 42% | 0.85 | 1.69 | 1.62 | 1.39 |
| 96 | 9.61 | O 50% | 2.52 | 1.66 | 1.79 | 1.99 |
| 97 | 9.67 | O 44% | 1.60 | 2.97 | 2.01 | 2.19 |
| 98 | 9.74 | O 62% | 2.28 | 0.89 | 1.65 | 1.60 |
| 99 | 9.77 | O 58% | 1.77 | 1.69 | 1.47 | 1.64 |
| 100 | 9.89 | O 69% | 1.91 | 0.82 | 1.62 | 1.45 |
| 101 | 9.98 | O 81% | 0.92 | 1.38 | 0.83 | 1.04 |
| 102 | 10.00 | O 63% | 1.56 | 1.43 | 1.84 | 1.61 |
| 103 | 10.18 | O 90% | 1.25 | 1.13 | 0.92 | 1.10 |
| 104 | 10.21 | O 75% | 1.17 | 1.52 | 0.99 | 1.23 |
| 105 | 10.24 | O 76% | 1.15 | 1.48 | 1.08 | 1.24 |
| 106 | 10.34 | O 79% | 1.02 | 1.33 | 1.02 | 1.12 |
| 107 | 10.53 | O 71% | 1.42 | 1.21 | 1.01 | 1.21 |
| 108 | 10.87 | O 68% | 1.63 | 0.90 | 0.95 | 1.16 |
| 109 | 11.12 | O 79% | 1.08 | 1.14 | 1.22 | 1.15 |
| 110 | 11.17 | O 80% | 1.06 | 1.25 | 1.38 | 1.23 |
| 111 | 11.27 | O 71% | 1.69 | 0.83 | 1.21 | 1.25 |
| 112 | 11.35 | O 79% | 2.05 | 1.02 | 1.76 | 1.61 |
| 113 | 11.47 | O 55% | 1.71 | 1.02 | 1.00 | 1.24 |
| 114 | 11.58 | O 39% | 1.17 | 1.90 | 1.49 | 1.52 |
| 115 | 11.59 | O 53% | 0.91 | 1.93 | 1.37 | 1.40 |
| 116 | 11.70 | O 85% | 1.06 | 1.40 | 1.76 | 1.41 |
| 117 | 11.72 | O 54% | 0.88 | 1.38 | 1.37 | 1.21 |
| 118 | 11.82 | O 72% | 1.07 | 0.92 | 1.05 | 1.01 |
| 119 | 11.87 | O 61% | 2.37 | 1.00 | 1.60 | 1.66 |
| 120 | 11.90 | O 66% | 1.18 | 1.43 | 1.29 | 1.30 |
| 121 | 11.91 | Ti 38% | 2.32 | 0.25 | 1.19 | 1.25 |
| 122 | 11.99 | O 76% | 0.88 | 1.05 | 1.18 | 1.03 |
| 123 | 12.03 | O 88% | 0.94 | 1.12 | 0.82 | 0.96 |
| 124 | 12.09 | O 64% | 0.58 | 1.44 | 1.02 | 1.01 |
| 125 | 12.12 | O 80% | 1.30 | 0.84 | 0.84 | 0.99 |
| 126 | 12.13 | O 57% | 0.93 | 1.76 | 1.13 | 1.27 |
| 127 | 12.22 | O 82% | 1.15 | 0.86 | 1.06 | 1.03 |
| 128 | 12.26 | O 67% | 0.98 | 1.19 | 1.03 | 1.07 |
| 129 | 12.32 | O 86% | 0.95 | 0.86 | 1.01 | 0.94 |
| 130 | 12.36 | O 82% | 0.93 | 0.94 | 1.07 | 0.98 |
| 131 | 12.37 | O 60% | 1.03 | 1.41 | 1.24 | 1.23 |
| 132 | 13.48 | O 98% | 0.62 | 1.13 | 0.89 | 0.88 |
| 133 | 13.54 | O 96% | 1.05 | 0.75 | 0.82 | 0.87 |
| 134 | 13.57 | O 97% | 1.03 | 0.79 | 0.84 | 0.89 |
| 135 | 13.95 | O 85% | 1.05 | 1.08 | 0.97 | 1.03 |
| 136 | 14.43 | O 84% | 1.13 | 1.54 | 1.36 | 1.34 |
| 137 | 14.56 | O 87% | 1.54 | 2.40 | 2.09 | 2.01 |
| 138 | 14.58 | O 95% | 3.62 | 2.07 | 2.73 | 2.81 |
| 139 | 14.62 | O 81% | 1.23 | 1.70 | 1.45 | 1.46 |
| 140 | 14.71 | O 92% | 1.66 | 2.44 | 1.89 | 2.00 |
| 141 | 14.77 | O 93% | 2.32 | 1.84 | 2.09 | 2.09 |
| 142 | 14.89 | O 79% | 1.35 | 1.23 | 1.34 | 1.31 |
| 143 | 14.91 | O 74% | 0.71 | 1.18 | 0.91 | 0.93 |
| 144 | 15.01 | O 80% | 1.08 | 1.41 | 1.30 | 1.26 |
| 145 | 15.09 | O 77% | 1.03 | 1.59 | 1.29 | 1.30 |
| 146 | 15.16 | O 70% | 0.70 | 1.08 | 0.95 | 0.91 |
| 147 | 15.30 | O 66% | 1.41 | 0.43 | 0.85 | 0.90 |
| 148 | 15.34 | O 73% | 1.38 | 1.16 | 1.13 | 1.22 |
| 149 | 15.67 | O 79% | 1.41 | 1.92 | 1.70 | 1.68 |
| 150 | 15.93 | O 89% | 2.25 | 1.59 | 2.21 | 2.02 |
| 151 | 16.04 | O 96% | 2.26 | 2.61 | 2.84 | 2.57 |
| 152 | 16.16 | O 93% | 2.58 | 1.71 | 2.62 | 2.30 |
| 153 | 17.68 | O 96% | 3.78 | 1.05 | 2.44 | 2.42 |
| 154 | 17.72 | O 94% | 2.21 | 2.52 | 2.34 | 2.35 |
| 155 | 17.85 | O 95% | 3.64 | 1.21 | 2.57 | 2.48 |
| 156 | 17.97 | O 95% | 2.21 | 2.43 | 2.20 | 2.28 |
| 157 | 17.99 | O 99% | 2.37 | 2.57 | 2.00 | 2.31 |
| 158 | 18.13 | O 97% | 1.97 | 2.90 | 2.13 | 2.33 |
| 159 | 18.27 | O 97% | 1.80 | 3.12 | 2.15 | 2.36 |
| 160 | 18.33 | O 96% | 2.03 | 2.65 | 2.14 | 2.27 |
| 161 | 18.45 | O 96% | 1.96 | 2.76 | 2.45 | 2.39 |
| 162 | 18.46 | O 97% | 2.48 | 1.73 | 2.42 | 2.21 |
| 163 | 18.46 | O 98% | 2.48 | 1.73 | 2.42 | 2.21 |
| 164 | 18.60 | O 99% | 1.62 | 3.33 | 1.73 | 2.23 |
| 165 | 18.61 | O 98% | 2.16 | 2.23 | 2.48 | 2.29 |
| 166 | 18.78 | O 96% | 3.02 | 1.95 | 2.34 | 2.44 |
| 167 | 19.04 | O 97% | 2.78 | 2.23 | 2.30 | 2.44 |
| 168 | 19.82 | O 97% | 2.45 | 1.89 | 2.27 | 2.20 |
| 169 | 20.51 | O 97% | 2.52 | 1.81 | 2.04 | 2.12 |
| 170 | 22.93 | O 96% | 1.56 | 1.52 | 1.43 | 1.50 |
| 171 | 23.95 | O 95% | 1.72 | 1.51 | 1.73 | 1.65 |
| 172 | 23.99 | O 95% | 1.61 | 1.62 | 1.73 | 1.65 |
| 173 | 24.33 | O 96% | 1.83 | 1.40 | 1.61 | 1.61 |
| 174 | 24.40 | O 92% | 1.74 | 1.62 | 1.58 | 1.65 |
| 175 | 24.64 | O 97% | 1.65 | 1.51 | 1.59 | 1.58 |
| 176 | 24.73 | O 97% | 1.57 | 1.60 | 1.55 | 1.57 |
| 177 | 24.93 | O 96% | 1.31 | 1.74 | 1.58 | 1.54 |
| 178 | 25.02 | O 96% | 1.62 | 1.54 | 1.53 | 1.56 |
| 179 | 25.12 | O 95% | 1.47 | 1.72 | 1.42 | 1.54 |
| 180 | 25.76 | O 99% | 1.46 | 1.59 | 1.50 | 1.52 |

Over the whole mesh, with the branches numbered by frequency at each wave vector:

| Branch | Range (THz) | Mean γ | Its standard deviation | Heat capacity at 300 K (k) | Mostly |
| --- | --- | --- | --- | --- | --- |
| 1 | 0.62 to 2.77 | 1.52 | 1.07 | 0.990 | Sr 49% |
| 2 | 0.64 to 2.81 | 1.41 | 0.47 | 0.989 | Sr 56% |
| 3 | 1.08 to 3.02 | 0.74 | 1.67 | 0.986 | O 47% |
| 4 | 1.47 to 3.15 | 1.54 | 1.50 | 0.984 | Sr 57% |
| 5 | 1.66 to 3.21 | 1.25 | 1.30 | 0.982 | Sr 48% |
| 6 | 1.84 to 3.32 | 1.64 | 1.19 | 0.980 | Sr 55% |
| 7 | 2.99 to 3.34 | 2.29 | 0.46 | 0.979 | Sr 72% |
| 8 | 3.06 to 3.40 | 2.34 | 0.48 | 0.978 | Sr 74% |
| 9 | 3.10 to 3.43 | 2.52 | 0.27 | 0.977 | Sr 80% |
| 10 | 3.15 to 3.44 | 2.57 | 0.25 | 0.976 | Sr 79% |
| 11 | 3.17 to 3.48 | 2.49 | 0.34 | 0.976 | Sr 80% |
| 12 | 3.22 to 3.52 | 2.58 | 0.24 | 0.975 | Sr 84% |
| 13 | 3.32 to 3.53 | 2.50 | 0.24 | 0.975 | Sr 84% |
| 14 | 3.35 to 3.57 | 2.49 | 0.19 | 0.974 | Sr 85% |
| 15 | 3.40 to 3.58 | 2.51 | 0.14 | 0.974 | Sr 88% |
| 16 | 3.49 to 3.63 | 2.51 | 0.14 | 0.973 | Sr 90% |
| 17 | 3.54 to 3.66 | 2.51 | 0.13 | 0.973 | Sr 90% |
| 18 | 3.57 to 3.68 | 2.50 | 0.12 | 0.973 | Sr 90% |
| 19 | 3.58 to 3.72 | 2.49 | 0.15 | 0.972 | Sr 88% |
| 20 | 3.59 to 3.74 | 2.50 | 0.16 | 0.972 | Sr 88% |
| 21 | 3.60 to 3.78 | 2.48 | 0.16 | 0.971 | Sr 87% |
| 22 | 3.66 to 3.82 | 2.42 | 0.22 | 0.971 | Sr 86% |
| 23 | 3.67 to 3.87 | 2.37 | 0.20 | 0.970 | Sr 84% |
| 24 | 3.71 to 3.92 | 2.37 | 0.16 | 0.970 | Sr 87% |
| 25 | 3.72 to 3.97 | 2.28 | 0.19 | 0.969 | Sr 84% |
| 26 | 3.75 to 4.01 | 2.25 | 0.22 | 0.969 | Sr 84% |
| 27 | 3.77 to 4.03 | 2.22 | 0.16 | 0.968 | Sr 85% |
| 28 | 3.81 to 4.07 | 2.27 | 0.16 | 0.967 | Sr 88% |
| 29 | 3.85 to 4.09 | 2.22 | 0.18 | 0.967 | Sr 85% |
| 30 | 3.88 to 4.16 | 2.19 | 0.22 | 0.966 | Sr 86% |
| 31 | 3.92 to 4.20 | 2.18 | 0.20 | 0.965 | Sr 87% |
| 32 | 3.98 to 4.26 | 2.12 | 0.22 | 0.964 | Sr 84% |
| 33 | 4.10 to 4.32 | 2.11 | 0.24 | 0.963 | Sr 82% |
| 34 | 4.14 to 4.39 | 2.08 | 0.21 | 0.962 | Sr 82% |
| 35 | 4.19 to 4.43 | 2.08 | 0.18 | 0.962 | Sr 84% |
| 36 | 4.23 to 4.45 | 2.01 | 0.25 | 0.961 | Sr 82% |
| 37 | 4.30 to 4.50 | 1.99 | 0.27 | 0.960 | Sr 81% |
| 38 | 4.35 to 4.70 | 1.96 | 0.26 | 0.959 | Sr 79% |
| 39 | 4.39 to 4.84 | 1.89 | 0.29 | 0.958 | Sr 72% |
| 40 | 4.43 to 5.01 | 1.64 | 0.43 | 0.956 | Sr 47% |
| 41 | 4.49 to 5.05 | 1.62 | 0.45 | 0.953 | O 50% |
| 42 | 4.51 to 5.19 | 1.66 | 0.47 | 0.951 | O 52% |
| 43 | 4.76 to 5.25 | 1.68 | 0.40 | 0.948 | O 53% |
| 44 | 4.87 to 5.42 | 1.67 | 0.31 | 0.946 | O 51% |
| 45 | 4.93 to 5.46 | 1.76 | 0.25 | 0.945 | O 44% |
| 46 | 5.03 to 5.48 | 1.72 | 0.28 | 0.943 | O 47% |
| 47 | 5.18 to 5.51 | 1.75 | 0.25 | 0.941 | O 45% |
| 48 | 5.25 to 5.59 | 1.70 | 0.25 | 0.940 | O 48% |
| 49 | 5.32 to 5.63 | 1.75 | 0.21 | 0.939 | O 49% |
| 50 | 5.37 to 5.68 | 1.79 | 0.23 | 0.937 | O 49% |
| 51 | 5.40 to 5.73 | 1.80 | 0.20 | 0.936 | O 51% |
| 52 | 5.48 to 5.85 | 1.82 | 0.19 | 0.935 | O 51% |
| 53 | 5.50 to 5.88 | 1.76 | 0.22 | 0.933 | O 52% |
| 54 | 5.57 to 5.97 | 1.75 | 0.17 | 0.932 | O 52% |
| 55 | 5.61 to 6.08 | 1.72 | 0.18 | 0.930 | O 53% |
| 56 | 5.62 to 6.12 | 1.73 | 0.19 | 0.929 | O 53% |
| 57 | 5.78 to 6.21 | 1.69 | 0.18 | 0.927 | O 53% |
| 58 | 5.81 to 6.29 | 1.64 | 0.19 | 0.926 | O 52% |
| 59 | 5.86 to 6.40 | 1.58 | 0.21 | 0.924 | O 57% |
| 60 | 5.90 to 6.52 | 1.54 | 0.23 | 0.922 | O 61% |
| 61 | 5.96 to 6.65 | 1.58 | 0.23 | 0.920 | O 59% |
| 62 | 5.98 to 6.72 | 1.57 | 0.27 | 0.918 | O 60% |
| 63 | 6.10 to 6.84 | 1.60 | 0.23 | 0.915 | O 58% |
| 64 | 6.14 to 7.01 | 1.65 | 0.24 | 0.912 | O 54% |
| 65 | 6.33 to 7.10 | 1.56 | 0.28 | 0.909 | O 61% |
| 66 | 6.46 to 7.19 | 1.70 | 0.22 | 0.905 | O 54% |
| 67 | 6.64 to 7.23 | 1.73 | 0.22 | 0.902 | O 54% |
| 68 | 6.77 to 7.39 | 1.69 | 0.26 | 0.899 | O 58% |
| 69 | 6.99 to 7.62 | 1.68 | 0.27 | 0.895 | O 56% |
| 70 | 7.08 to 7.69 | 1.67 | 0.34 | 0.891 | O 67% |
| 71 | 7.25 to 7.81 | 1.95 | 0.41 | 0.887 | O 65% |
| 72 | 7.40 to 7.94 | 1.99 | 0.40 | 0.883 | O 69% |
| 73 | 7.54 to 8.01 | 2.00 | 0.42 | 0.881 | O 68% |
| 74 | 7.60 to 8.06 | 2.02 | 0.36 | 0.878 | O 67% |
| 75 | 7.69 to 8.11 | 1.91 | 0.32 | 0.876 | O 68% |
| 76 | 7.76 to 8.19 | 1.89 | 0.32 | 0.874 | O 67% |
| 77 | 7.87 to 8.34 | 1.83 | 0.24 | 0.872 | O 66% |
| 78 | 7.91 to 8.40 | 1.82 | 0.24 | 0.870 | O 68% |
| 79 | 8.03 to 8.44 | 1.79 | 0.25 | 0.867 | O 66% |
| 80 | 8.09 to 8.49 | 1.83 | 0.20 | 0.865 | O 65% |
| 81 | 8.16 to 8.56 | 1.79 | 0.22 | 0.863 | O 66% |
| 82 | 8.26 to 8.66 | 1.75 | 0.23 | 0.860 | O 66% |
| 83 | 8.31 to 8.73 | 1.75 | 0.24 | 0.858 | O 67% |
| 84 | 8.43 to 8.78 | 1.71 | 0.20 | 0.855 | O 67% |
| 85 | 8.47 to 8.88 | 1.70 | 0.25 | 0.853 | O 66% |
| 86 | 8.64 to 8.95 | 1.59 | 0.22 | 0.850 | O 69% |
| 87 | 8.71 to 9.02 | 1.59 | 0.21 | 0.847 | O 68% |
| 88 | 8.85 to 9.16 | 1.58 | 0.21 | 0.844 | O 70% |
| 89 | 8.94 to 9.21 | 1.54 | 0.22 | 0.842 | O 70% |
| 90 | 8.98 to 9.37 | 1.50 | 0.19 | 0.839 | O 70% |
| 91 | 9.11 to 9.41 | 1.50 | 0.18 | 0.836 | O 69% |
| 92 | 9.12 to 9.49 | 1.47 | 0.20 | 0.834 | O 69% |
| 93 | 9.24 to 9.56 | 1.46 | 0.19 | 0.831 | O 70% |
| 94 | 9.35 to 9.70 | 1.47 | 0.18 | 0.828 | O 69% |
| 95 | 9.48 to 9.72 | 1.48 | 0.16 | 0.825 | O 69% |
| 96 | 9.57 to 9.82 | 1.41 | 0.17 | 0.822 | O 71% |
| 97 | 9.65 to 9.90 | 1.41 | 0.16 | 0.819 | O 71% |
| 98 | 9.68 to 10.06 | 1.38 | 0.15 | 0.816 | O 72% |
| 99 | 9.81 to 10.12 | 1.40 | 0.15 | 0.813 | O 71% |
| 100 | 9.88 to 10.17 | 1.35 | 0.15 | 0.810 | O 72% |
| 101 | 9.93 to 10.24 | 1.30 | 0.17 | 0.808 | O 73% |
| 102 | 9.98 to 10.35 | 1.32 | 0.13 | 0.806 | O 69% |
| 103 | 10.10 to 10.44 | 1.27 | 0.12 | 0.803 | O 71% |
| 104 | 10.17 to 10.60 | 1.30 | 0.12 | 0.801 | O 69% |
| 105 | 10.22 to 10.67 | 1.25 | 0.10 | 0.798 | O 70% |
| 106 | 10.27 to 10.74 | 1.27 | 0.11 | 0.795 | O 68% |
| 107 | 10.36 to 10.81 | 1.28 | 0.10 | 0.792 | O 67% |
| 108 | 10.42 to 10.91 | 1.32 | 0.13 | 0.789 | O 65% |
| 109 | 10.48 to 11.00 | 1.26 | 0.10 | 0.787 | O 68% |
| 110 | 10.56 to 11.15 | 1.29 | 0.10 | 0.784 | O 64% |
| 111 | 10.72 to 11.29 | 1.26 | 0.12 | 0.781 | O 67% |
| 112 | 10.80 to 11.39 | 1.24 | 0.08 | 0.777 | O 67% |
| 113 | 10.89 to 11.43 | 1.28 | 0.10 | 0.774 | O 61% |
| 114 | 10.97 to 11.49 | 1.31 | 0.10 | 0.771 | O 59% |
| 115 | 11.02 to 11.59 | 1.27 | 0.12 | 0.767 | O 63% |
| 116 | 11.12 to 11.64 | 1.28 | 0.12 | 0.764 | O 60% |
| 117 | 11.16 to 11.68 | 1.30 | 0.11 | 0.761 | O 58% |
| 118 | 11.25 to 11.79 | 1.27 | 0.12 | 0.758 | O 58% |
| 119 | 11.33 to 11.84 | 1.26 | 0.13 | 0.754 | O 60% |
| 120 | 11.41 to 11.95 | 1.17 | 0.16 | 0.750 | O 73% |
| 121 | 11.89 to 12.41 | 1.14 | 0.14 | 0.741 | O 77% |
| 122 | 11.93 to 12.46 | 1.08 | 0.12 | 0.737 | O 78% |
| 123 | 12.00 to 12.64 | 1.09 | 0.11 | 0.732 | O 77% |
| 124 | 12.07 to 12.82 | 1.09 | 0.11 | 0.728 | O 76% |
| 125 | 12.15 to 12.86 | 1.06 | 0.10 | 0.724 | O 75% |
| 126 | 12.19 to 12.88 | 1.04 | 0.08 | 0.721 | O 78% |
| 127 | 12.24 to 12.99 | 1.06 | 0.10 | 0.716 | O 75% |
| 128 | 12.33 to 13.06 | 1.05 | 0.10 | 0.713 | O 75% |
| 129 | 12.39 to 13.31 | 0.99 | 0.08 | 0.707 | O 74% |
| 130 | 12.46 to 13.38 | 1.00 | 0.07 | 0.703 | O 73% |
| 131 | 12.57 to 13.55 | 0.96 | 0.09 | 0.696 | O 78% |
| 132 | 13.22 to 13.62 | 0.92 | 0.06 | 0.691 | O 80% |
| 133 | 13.47 to 14.10 | 0.96 | 0.12 | 0.676 | O 87% |
| 134 | 13.56 to 14.19 | 0.98 | 0.12 | 0.671 | O 86% |
| 135 | 13.85 to 14.28 | 1.05 | 0.14 | 0.664 | O 84% |
| 136 | 14.21 to 14.47 | 1.18 | 0.21 | 0.656 | O 82% |
| 137 | 14.36 to 14.57 | 1.37 | 0.29 | 0.651 | O 82% |
| 138 | 14.45 to 14.66 | 1.93 | 0.45 | 0.648 | O 87% |
| 139 | 14.58 to 14.69 | 1.95 | 0.32 | 0.645 | O 89% |
| 140 | 14.64 to 14.76 | 1.89 | 0.25 | 0.643 | O 88% |
| 141 | 14.66 to 14.82 | 1.80 | 0.31 | 0.641 | O 87% |
| 142 | 14.73 to 14.86 | 1.64 | 0.28 | 0.639 | O 85% |
| 143 | 14.81 to 14.96 | 1.47 | 0.29 | 0.637 | O 82% |
| 144 | 14.84 to 15.02 | 1.32 | 0.23 | 0.634 | O 79% |
| 145 | 14.88 to 15.15 | 1.25 | 0.19 | 0.632 | O 78% |
| 146 | 14.95 to 15.19 | 1.25 | 0.21 | 0.628 | O 76% |
| 147 | 15.07 to 15.34 | 1.36 | 0.31 | 0.625 | O 76% |
| 148 | 15.20 to 15.46 | 1.43 | 0.26 | 0.621 | O 77% |
| 149 | 15.31 to 15.63 | 1.55 | 0.29 | 0.615 | O 78% |
| 150 | 15.50 to 15.91 | 1.89 | 0.32 | 0.607 | O 84% |
| 151 | 15.77 to 16.57 | 2.23 | 0.18 | 0.591 | O 90% |
| 152 | 16.00 to 17.18 | 2.43 | 0.08 | 0.577 | O 94% |
| 153 | 17.50 to 17.91 | 2.38 | 0.05 | 0.533 | O 95% |
| 154 | 17.64 to 18.00 | 2.31 | 0.04 | 0.528 | O 95% |
| 155 | 17.75 to 18.02 | 2.33 | 0.04 | 0.525 | O 97% |
| 156 | 17.91 to 18.09 | 2.29 | 0.04 | 0.522 | O 97% |
| 157 | 17.98 to 18.19 | 2.29 | 0.05 | 0.520 | O 97% |
| 158 | 18.02 to 18.22 | 2.29 | 0.03 | 0.517 | O 97% |
| 159 | 18.19 to 18.41 | 2.32 | 0.04 | 0.513 | O 97% |
| 160 | 18.24 to 18.41 | 2.31 | 0.04 | 0.511 | O 97% |
| 161 | 18.31 to 18.47 | 2.30 | 0.05 | 0.509 | O 97% |
| 162 | 18.34 to 18.53 | 2.33 | 0.04 | 0.507 | O 97% |
| 163 | 18.45 to 18.62 | 2.32 | 0.04 | 0.504 | O 97% |
| 164 | 18.53 to 18.67 | 2.31 | 0.03 | 0.502 | O 97% |
| 165 | 18.60 to 18.77 | 2.35 | 0.06 | 0.499 | O 96% |
| 166 | 18.70 to 18.96 | 2.35 | 0.04 | 0.493 | O 96% |
| 167 | 19.05 to 20.19 | 2.22 | 0.05 | 0.460 | O 97% |
| 168 | 19.82 to 20.43 | 2.13 | 0.07 | 0.445 | O 97% |
| 169 | 20.45 to 22.03 | 1.68 | 0.19 | 0.409 | O 95% |
| 170 | 21.90 to 22.90 | 1.51 | 0.02 | 0.376 | O 95% |
| 171 | 23.57 to 24.01 | 1.66 | 0.02 | 0.336 | O 96% |
| 172 | 23.88 to 24.21 | 1.64 | 0.01 | 0.329 | O 94% |
| 173 | 24.09 to 24.37 | 1.63 | 0.01 | 0.324 | O 92% |
| 174 | 24.23 to 24.55 | 1.61 | 0.01 | 0.320 | O 91% |
| 175 | 24.65 to 24.89 | 1.55 | 0.01 | 0.311 | O 97% |
| 176 | 24.71 to 24.98 | 1.55 | 0.01 | 0.308 | O 97% |
| 177 | 24.87 to 25.16 | 1.55 | 0.01 | 0.305 | O 97% |
| 178 | 24.97 to 25.20 | 1.54 | 0.01 | 0.302 | O 97% |
| 179 | 25.11 to 25.42 | 1.53 | 0.01 | 0.298 | O 97% |
| 180 | 25.27 to 25.75 | 1.51 | 0.01 | 0.292 | O 98% |

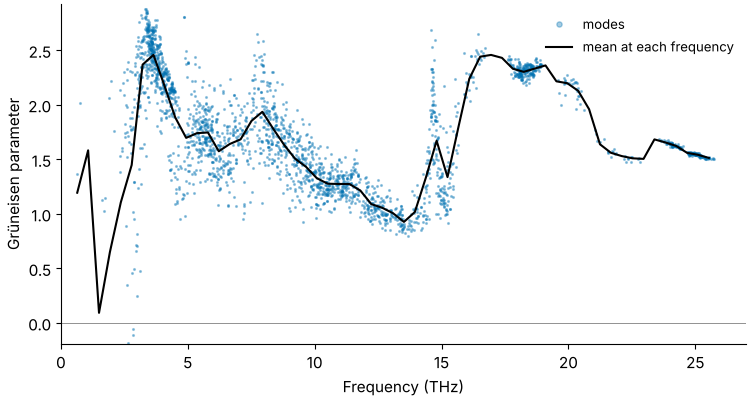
The volume Grüneisen parameters of 2,500 modes of ordering F1-2 picked at random from the mesh, of which 10 lie outside the plot. A positive one softens as the crystal swells. Modes with a negative one hold 0.5% of the heat capacity at 300 K.

#### Expansion to first order

Warming at a fixed cell builds up a thermal pressure, positive in compression, whose slope with temperature is Σ c·γᵢ/V over the modes, where c is a mode's heat capacity. Letting the cell yield turns that into α = S·Σ c·γ/V. At 300 K, Cv = 2.3513 k per atom and V = 11.467 Å³ per atom, so Cv/V = 2.8309 MPa/K.

| Direction | γ, weighted by heat capacity | Thermal pressure's slope (MPa/K) | α (10⁻⁶/K) |
| --- | --- | --- | --- |
| xx | 1.750 | 4.955 | 8.33 |
| yy | 1.744 | 4.936 | 8.36 |
| zz | 1.740 | 4.926 | 8.34 |
| yz | 0.000 | 0.000 | 0.00 |
| xz | −0.009 | −0.027 | −0.16 |
| xy | 0.000 | 0.000 | 0.00 |

The first three add up to a volume coefficient of 25.0×10⁻⁶/K, and the shears are engineering strains. The tensor's principal values are 8.3, 8.4, 8.4×10⁻⁶/K. Zero-point motion alone swells the static cell by 0.75% in volume. The heat capacity at constant pressure adds T·V·α·C·α, which is 0.0308 k per atom at 300 K.

| T (K) | γ = αBV/Cv | α along a (10⁻⁶/K) | along b | along c | α volume | Volume over the static one (%) | Cp (J/(K mol of atoms)) |
| --- | --- | --- | --- | --- | --- | --- | --- |
| 30 | 1.904 | 0.35 | 0.32 | 0.33 | 0.98 | 0.755 | 0.703 |
| 40 | 1.996 | 0.83 | 0.80 | 0.81 | 2.43 | 0.757 | 1.662 |
| 50 | 2.007 | 1.39 | 1.37 | 1.37 | 4.11 | 0.760 | 2.795 |
| 75 | 1.955 | 2.71 | 2.74 | 2.71 | 8.16 | 0.776 | 5.694 |
| 100 | 1.890 | 3.83 | 3.89 | 3.85 | 11.57 | 0.801 | 8.360 |
| 125 | 1.841 | 4.77 | 4.85 | 4.80 | 14.42 | 0.833 | 10.707 |
| 150 | 1.807 | 5.56 | 5.64 | 5.61 | 16.80 | 0.872 | 12.728 |
| 200 | 1.770 | 6.80 | 6.87 | 6.86 | 20.51 | 0.966 | 15.902 |
| 250 | 1.753 | 7.69 | 7.74 | 7.75 | 23.14 | 1.076 | 18.171 |
| 300 | 1.745 | 8.33 | 8.36 | 8.39 | 25.03 | 1.196 | 19.806 |
| 350 | 1.740 | 8.80 | 8.81 | 8.85 | 26.40 | 1.325 | 21.007 |
| 400 | 1.737 | 9.14 | 9.14 | 9.19 | 27.41 | 1.460 | 21.909 |
| 450 | 1.735 | 9.40 | 9.39 | 9.45 | 28.16 | 1.599 | 22.604 |
| 500 | 1.734 | 9.60 | 9.58 | 9.64 | 28.74 | 1.741 | 23.152 |
| 600 | 1.732 | 9.87 | 9.84 | 9.91 | 29.55 | 2.033 | 23.958 |
| 700 | 1.731 | 10.05 | 10.01 | 10.09 | 30.07 | 2.331 | 24.527 |
| 800 | 1.731 | 10.17 | 10.12 | 10.21 | 30.42 | 2.634 | 24.957 |
| 900 | 1.730 | 10.25 | 10.21 | 10.29 | 30.66 | 2.939 | 25.302 |
| 1000 | 1.730 | 10.31 | 10.26 | 10.35 | 30.84 | 3.247 | 25.591 |

Under 30 K the mesh is too coarse for the few modes that count.

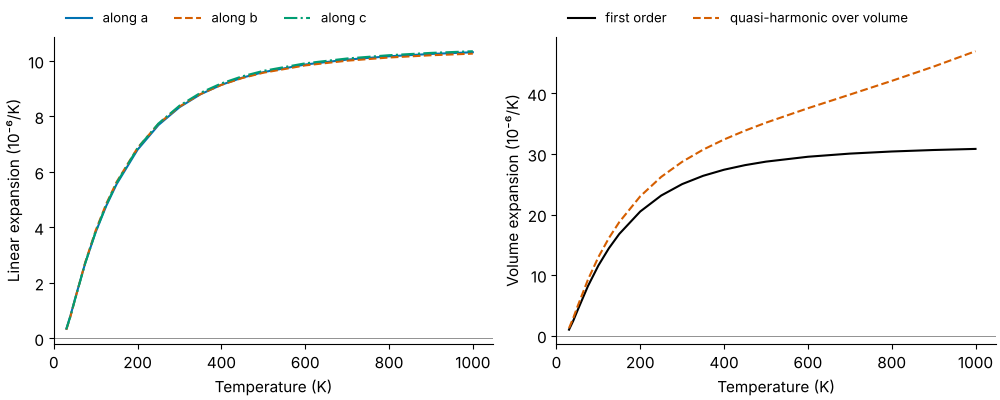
The coefficients of thermal expansion of ordering F1-2, along the conventional cell's axes to first order (left) and of its volume (right). The quasi-harmonic curve ends where its least free energy leaves the volumes in the fit, or at 1,000 K.

#### The quasi-harmonic approximation over volume

At each of these volumes the cell's shape and the atoms were relaxed in the static potential, and the phonons were calculated again. Energies are in meV per atom, the static one being measured from the static minimum.

| Change (%) | Volume (Å³/atom) | Static energy | Static pressure (GPa) | Lowest mode (THz) | Mean (THz) | Phonons' free energy at 0 K | 300 K | 600 K | 900 K | In the fit |
| --- | --- | --- | --- | --- | --- | --- | --- | --- | --- | --- |
| −3.5 | 11.066 | 9.25 | 7.636 | 0.65 | 10.852 | 67.32 | 41.23 | −43.12 | −164.33 | yes |
| −2.0 | 11.238 | 2.93 | 4.179 | 0.64 | 10.588 | 65.68 | 38.76 | −47.24 | −170.24 | yes |
| −1.0 | 11.353 | 0.72 | 2.030 | 0.63 | 10.414 | 64.60 | 37.09 | −50.03 | −174.27 | yes |
| 0.0 | 11.467 | 0.00 | 0.000 | 0.62 | 10.242 | 63.53 | 35.41 | −52.88 | −178.38 | yes |
| 1.0 | 11.582 | 0.69 | −1.917 | 0.61 | 10.070 | 62.47 | 33.71 | −55.78 | −182.58 | yes |
| 2.0 | 11.697 | 2.72 | −3.724 | 0.60 | 9.901 | 61.42 | 31.99 | −58.73 | −186.87 | yes |
| 3.5 | 11.869 | 8.09 | −6.237 | 0.59 | 9.652 | 59.88 | 29.38 | −63.28 | −193.47 | yes |
| 5.0 | 12.041 | 16.03 | −8.515 | 0.57 | 9.411 | 58.38 | 26.71 | −67.97 | −200.33 | yes |
| 7.0 | 12.270 | 30.18 | −11.178 | 0.55 | 9.107 | 56.50 | 23.06 | −74.54 | −209.95 | yes |
| 9.5 | 12.557 | 52.65 | −13.788 | 0.88i | 8.773 | 54.43 | 18.12 | −83.57 | −223.18 | no |

Modes that are imaginary or under 0.1 THz are left out of the sums, and take their entropy with them. So the fit uses the longest run of volumes round the static one in which a real lowest mode keeps a third of its frequency, the share that is left out changes by under 0.05%, the cell relaxed, and the results lie on smooth curves.

The static energy is fitted by a third-order Birch–Murnaghan curve, which gives the calculated pressures within 0.07 GPa, and the phonons' free energy by a parabola, which misses it at 300 K by at most 0.014 meV per atom. Their sum F is least at the equilibrium volume. There B = V·∂²F/∂V², α = (∂s/∂V)/B with s the entropy, and Cp = Cv + T·V·B·α².

| T (K) | Volume (Å³/atom) | B (GPa) | α volume (10⁻⁶/K) | The same to first order | Cp (J/(K mol of atoms)) |
| --- | --- | --- | --- | --- | --- |
| 0 | 11.5540 | 191.9 | 0.0 | 0.0 | 0.000 |
| 50 | 11.5549 | 191.6 | 4.8 | 4.1 | 2.881 |
| 75 | 11.5570 | 191.1 | 9.2 | 8.2 | 5.815 |
| 100 | 11.5601 | 190.4 | 13.0 | 11.6 | 8.503 |
| 125 | 11.5643 | 189.6 | 16.1 | 14.4 | 10.867 |
| 150 | 11.5694 | 188.6 | 18.8 | 16.8 | 12.902 |
| 200 | 11.5817 | 186.5 | 23.0 | 20.5 | 16.097 |
| 250 | 11.5959 | 184.3 | 26.2 | 23.1 | 18.380 |
| 300 | 11.6118 | 181.9 | 28.7 | 25.0 | 20.029 |
| 350 | 11.6293 | 179.4 | 30.7 | 26.4 | 21.245 |
| 400 | 11.6477 | 176.9 | 32.4 | 27.4 | 22.167 |
| 450 | 11.6669 | 174.4 | 33.9 | 28.2 | 22.887 |
| 500 | 11.6871 | 171.8 | 35.2 | 28.7 | 23.466 |
| 600 | 11.7295 | 166.6 | 37.6 | 29.5 | 24.355 |
| 700 | 11.7750 | 161.3 | 39.8 | 30.1 | 25.036 |
| 800 | 11.8234 | 155.8 | 42.1 | 30.4 | 25.612 |
| 900 | 11.8746 | 150.1 | 44.4 | 30.7 | 26.141 |
| 1000 | 11.9291 | 144.3 | 47.0 | 30.8 | 26.661 |

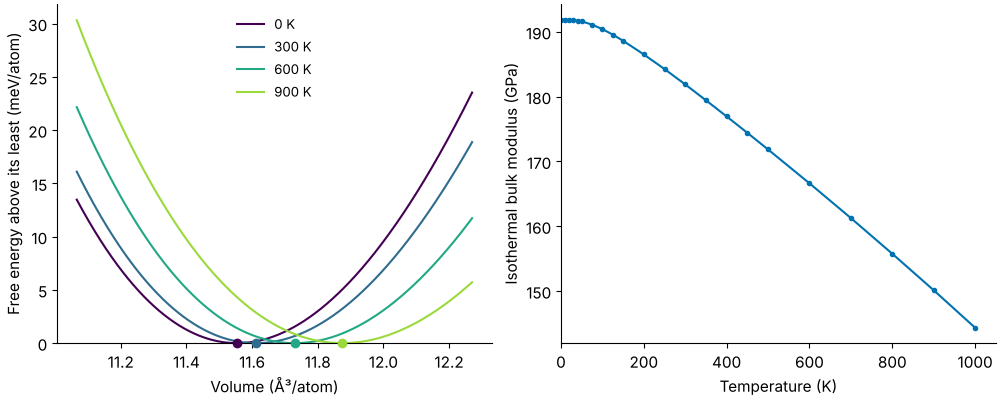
The fitted quasi-harmonic free energy of ordering F1-2 against volume, each curve measured from its own lowest value, with a dot on each minimum that lies inside the range (left). The bulk modulus is the curvature at the minimum (right).

#### Error bars

The first-order calculation was repeated with a supercell of 1440 atoms, a mesh of 6×6×4 and strains of ±1.0%. Its lowest mode is 0.77 THz. At 300 K the two runs give the following.

| Run | α along a (10⁻⁶/K) | along b | along c | α volume | γ = αBV/Cv | Static B (GPa) | Cp (J/(K mol of atoms)) | Entropy (J/(K mol of atoms)) |
| --- | --- | --- | --- | --- | --- | --- | --- | --- |
| Main | 8.33 | 8.36 | 8.39 | 25.03 | 1.74 | 197.32 | 19.81 | 20.23 |
| Repeated | 8.33 | 8.37 | 8.42 | 25.02 | 1.74 | 197.38 | 19.81 | 20.23 |

The fit over volume was repeated without an outer volume.

| Fit | B (GPa) | α volume (10⁻⁶/K) |
| --- | --- | --- |
| All volumes | 181.88 | 28.71 |
| Without the smallest | 182.17 | 28.52 |
| Without the largest | 182.52 | 28.48 |

The potential was tested against r²SCAN+rVV10 (with parallel spins, and U = 1.70 eV on Ru, from the calculation of U) in a cell of 60 atoms of ordering F1-2, at rest and with every atom moved at random by about 0.06 Å along each axis, one way and then the opposite way. The part of the forces that changes sign is harmonic, and the part that keeps its sign is anharmonic.

| Part | DFT's rms force (eV/Å) | The potential's over DFT's, by least squares | Rms miss |
| --- | --- | --- | --- |
| Harmonic | 1.2570 | 0.97 | 10% |
| Anharmonic | 0.2512 | 1.02 | 26% |

Scaling each set of constants to match DFT gives a further row. The expansion goes as the cubic constants over the square of the harmonic ones, γ as their plain ratio, B as the harmonic ones, and the entropy as −1.5R times their logarithm.

| Value | Source | Arithmetic | Change |
| --- | --- | --- | --- |
| Volume expansion, first order (10⁻⁶/K) | supercell, mesh and strain | 25.02 − 25.03 | −0.01 |
| Volume expansion, first order (10⁻⁶/K) | the two theories | 28.71 − 25.03 | 3.68 |
| Volume expansion, first order (10⁻⁶/K) | the potential against DFT | 25.03 × (0.97²/1.02 − 1) | −1.94 |
| Volume expansion, quasi-harmonic over volume (10⁻⁶/K) | the two theories | 25.03 − 28.71 | −3.68 |
| Volume expansion, quasi-harmonic over volume (10⁻⁶/K) | the fit's range | 28.48 − 28.71 | −0.23 |
| Volume expansion, quasi-harmonic over volume (10⁻⁶/K) | the potential against DFT | 28.71 × (0.97²/1.02 − 1) | −2.23 |
| Grüneisen parameter, αBV/Cv | supercell, mesh and strain | 1.74 − 1.74 | 0.00 |
| Grüneisen parameter, αBV/Cv | the two theories | 3.68 × 0.0697, which is BV/Cv in 10⁶ K | 0.26 |
| Grüneisen parameter, αBV/Cv | the potential against DFT | 1.74 × (0.97/1.02 − 1) | −0.09 |
| Cp (J/(K mol of atoms)) | supercell, mesh and strain | 19.81 − 19.81 | 0.00 |
| Cp (J/(K mol of atoms)) | the expansion's bar | 2 × 4.16/25.03 × 0.26, which is Cp − Cv | 0.09 |
| Vibrational entropy (J/(K mol of atoms)) | supercell, mesh and strain | 20.23 − 20.23 | 0.00 |
| Vibrational entropy (J/(K mol of atoms)) | the potential against DFT | 1.5R × ln 0.97 | −0.38 |
| Static bulk modulus (GPa) | supercell, mesh and strain | 197.38 − 197.32 | 0.06 |
| Static bulk modulus (GPa) | the potential against DFT | 197.32 × (1/0.97 − 1) | 6.10 |
| Bulk modulus, quasi-harmonic over volume (GPa) | the fit's range | 182.52 − 181.88 | 0.64 |
| Bulk modulus, quasi-harmonic over volume (GPa) | the potential against DFT | 181.88 × (1/0.97 − 1) | 5.63 |

A value's bar is the root of the sum of the squares of its changes, and at least one in the last place that is printed.

### Ordering F1-1

The ordering (P1, 60 atoms) was taken from DFT and relaxed again in the learned potential, since phonons need a structure at rest in the forces that are used. Its volume went from 11.562 to 11.463 Å³ per atom, a change of −0.9%, and the furthest that an atom moved within the cell was 0.009 Å. The conventional cell is then a = 9.439, b = 9.440 and c = 9.445 Å, with α = 80.4°, β = 70.6° and γ = 60.1°.

The force constants come from moving each of the 60 atoms of the primitive cell by ±0.02 Å along three axes, in a supercell of 3480 atoms whose shortest repeat is 36.2 Å. On a mesh of 6×6×6 wave vectors, which avoids Γ, the frequencies reach 25.65 THz and average 10.23 THz. The lowest is 0.55 THz, so none is imaginary.

The mesh's modes are spread as follows, per atom of the crystal. Each mode is divided among the elements by their shares of its kinetic energy.

| Frequency (THz) | All | O | Ti | Ge | Sr | Ru |
| --- | --- | --- | --- | --- | --- | --- |
| 0.00 to 0.86 | 0.0009 | 0.0002 | 0.0001 | 0.0001 | 0.0004 | 0.0001 |
| 0.86 to 1.71 | 0.0063 | 0.0018 | 0.0007 | 0.0006 | 0.0028 | 0.0004 |
| 1.71 to 2.57 | 0.0292 | 0.0109 | 0.0022 | 0.0020 | 0.0127 | 0.0013 |
| 2.57 to 3.42 | 0.1488 | 0.0296 | 0.0103 | 0.0050 | 0.1012 | 0.0027 |
| 3.42 to 4.28 | 0.3824 | 0.0326 | 0.0136 | 0.0043 | 0.3285 | 0.0033 |
| 4.28 to 5.13 | 0.1645 | 0.0502 | 0.0053 | 0.0084 | 0.0919 | 0.0087 |
| 5.13 to 5.99 | 0.2182 | 0.1103 | 0.0229 | 0.0341 | 0.0299 | 0.0210 |
| 5.99 to 6.84 | 0.1366 | 0.0773 | 0.0171 | 0.0254 | 0.0091 | 0.0077 |
| 6.84 to 7.70 | 0.1094 | 0.0671 | 0.0125 | 0.0195 | 0.0040 | 0.0063 |
| 7.70 to 8.55 | 0.1787 | 0.1187 | 0.0338 | 0.0177 | 0.0044 | 0.0041 |
| 8.55 to 9.41 | 0.1647 | 0.1136 | 0.0254 | 0.0177 | 0.0024 | 0.0054 |
| 9.41 to 10.26 | 0.1759 | 0.1249 | 0.0303 | 0.0113 | 0.0024 | 0.0071 |
| 10.26 to 11.12 | 0.1613 | 0.1055 | 0.0301 | 0.0139 | 0.0023 | 0.0095 |
| 11.12 to 11.97 | 0.1310 | 0.0827 | 0.0261 | 0.0130 | 0.0018 | 0.0074 |
| 11.97 to 12.83 | 0.1151 | 0.0890 | 0.0148 | 0.0061 | 0.0017 | 0.0036 |
| 12.83 to 13.68 | 0.0841 | 0.0649 | 0.0113 | 0.0050 | 0.0012 | 0.0018 |
| 13.68 to 14.54 | 0.0853 | 0.0710 | 0.0090 | 0.0040 | 0.0007 | 0.0007 |
| 14.54 to 15.39 | 0.1610 | 0.1330 | 0.0192 | 0.0065 | 0.0012 | 0.0010 |
| 15.39 to 16.25 | 0.0648 | 0.0539 | 0.0062 | 0.0031 | 0.0004 | 0.0013 |
| 16.25 to 17.10 | 0.0151 | 0.0143 | 0.0004 | 0.0001 | 0.0000 | 0.0003 |
| 17.10 to 17.96 | 0.0497 | 0.0471 | 0.0009 | 0.0001 | 0.0001 | 0.0016 |
| 17.96 to 18.81 | 0.1718 | 0.1667 | 0.0020 | 0.0003 | 0.0001 | 0.0027 |
| 18.81 to 19.67 | 0.0253 | 0.0246 | 0.0004 | 0.0001 | 0.0000 | 0.0002 |
| 19.67 to 20.52 | 0.0235 | 0.0229 | 0.0003 | 0.0001 | 0.0000 | 0.0002 |
| 20.52 to 21.38 | 0.0106 | 0.0101 | 0.0003 | 0.0001 | 0.0000 | 0.0001 |
| 21.38 to 22.23 | 0.0156 | 0.0150 | 0.0004 | 0.0001 | 0.0000 | 0.0001 |
| 22.23 to 23.09 | 0.0035 | 0.0034 | 0.0001 | 0.0000 | 0.0000 | 0.0000 |
| 23.09 to 23.94 | 0.0167 | 0.0159 | 0.0006 | 0.0000 | 0.0001 | 0.0000 |
| 23.94 to 24.80 | 0.0741 | 0.0695 | 0.0031 | 0.0005 | 0.0003 | 0.0006 |
| 24.80 to 25.65 | 0.0759 | 0.0734 | 0.0008 | 0.0009 | 0.0001 | 0.0007 |

#### Heat capacity and entropy

With x = hν/kT, a mode adds k·x²eˣ/(eˣ − 1)² to the heat capacity, k[x/(eˣ − 1) − ln(1 − e⁻ˣ)] to the entropy, and hν/2 + kT ln(1 − e⁻ˣ) to the free energy. These are averaged over the mesh, and given per atom. The mean square frequency is 139.99 THz², which corresponds to a Debye temperature of (h/k)·√(5⟨ν²⟩/3) = 733 K.

| T (K) | Free energy (meV) | Energy (meV) | Entropy (k) | Cv (k) | Cv (J/(g K)) |
| --- | --- | --- | --- | --- | --- |
| 0 | 63.47 | 63.47 | 0.0000 | 0.0000 | 0.0000 |
| 30 | 63.46 | 63.51 | 0.0214 | 0.0843 | 0.0175 |
| 40 | 63.42 | 63.63 | 0.0606 | 0.1996 | 0.0414 |
| 50 | 63.35 | 63.86 | 0.1196 | 0.3357 | 0.0696 |
| 75 | 62.88 | 64.96 | 0.3221 | 0.6839 | 0.1417 |
| 100 | 61.93 | 66.79 | 0.5635 | 1.0035 | 0.2079 |
| 125 | 60.45 | 69.26 | 0.8182 | 1.2838 | 0.2661 |
| 150 | 58.41 | 72.29 | 1.0742 | 1.5244 | 0.3159 |
| 200 | 52.70 | 79.71 | 1.5672 | 1.8997 | 0.3937 |
| 250 | 44.96 | 88.50 | 2.0213 | 2.1645 | 0.4486 |
| 300 | 35.35 | 98.26 | 2.4335 | 2.3523 | 0.4875 |
| 350 | 24.04 | 108.70 | 2.8068 | 2.4875 | 0.5155 |
| 400 | 11.21 | 119.64 | 3.1458 | 2.5866 | 0.5360 |
| 450 | −3.02 | 130.95 | 3.4549 | 2.6608 | 0.5514 |
| 500 | −18.53 | 142.55 | 3.7383 | 2.7175 | 0.5632 |
| 600 | −52.96 | 166.33 | 4.2413 | 2.7962 | 0.5795 |
| 700 | −91.43 | 190.66 | 4.6764 | 2.8466 | 0.5899 |
| 800 | −133.41 | 215.34 | 5.0589 | 2.8807 | 0.5970 |
| 900 | −178.50 | 240.28 | 5.3996 | 2.9047 | 0.6019 |
| 1000 | −226.37 | 265.39 | 5.7066 | 2.9222 | 0.6056 |

#### Stiffness

The cell was strained by ±0.6% in each of the six Voigt directions, with shears as engineering strains, and its atoms were relaxed each time. x, y and z are the Cartesian axes in which the conventional cell's unit vectors are a = (1.000, 0.000, 0.000), b = (0.499, 0.866, 0.000), c = (0.332, 0.001, 0.943). Stresses are in GPa, and positive in tension.

| Strain | xx | yy | zz | yz | xz | xy | Energy (meV/atom) | Largest shift (Å) |
| --- | --- | --- | --- | --- | --- | --- | --- | --- |
| +xx | 2.144 | 0.682 | 0.658 | 0.006 | −0.031 | 0.002 | 0.465 | 0.005 |
| −xx | −2.232 | −0.706 | −0.694 | −0.005 | 0.014 | −0.002 | 0.478 | 0.006 |
| +yy | 0.680 | 2.145 | 0.661 | 0.001 | 0.027 | −0.001 | 0.465 | 0.005 |
| −yy | −0.708 | −2.228 | −0.696 | 0.001 | −0.017 | 0.000 | 0.477 | 0.006 |
| +zz | 0.660 | 0.663 | 2.175 | 0.003 | −0.001 | −0.005 | 0.471 | 0.005 |
| −zz | −0.692 | −0.694 | −2.247 | −0.002 | 0.001 | 0.004 | 0.481 | 0.004 |
| +yz | 0.000 | −0.010 | −0.006 | 0.733 | 0.004 | 0.025 | 0.159 | 0.003 |
| −yz | −0.010 | −0.010 | −0.011 | −0.732 | 0.001 | −0.025 | 0.159 | 0.004 |
| +xz | −0.033 | 0.018 | −0.010 | 0.001 | 0.732 | −0.002 | 0.159 | 0.005 |
| −xz | 0.013 | −0.027 | −0.008 | −0.001 | −0.739 | 0.002 | 0.160 | 0.003 |
| +xy | −0.004 | −0.007 | −0.009 | 0.026 | −0.001 | 0.747 | 0.162 | 0.003 |
| −xy | −0.007 | −0.006 | 0.000 | −0.025 | 0.004 | −0.747 | 0.162 | 0.003 |

Each column of the stiffness is the difference between two such stresses over 0.012. So C₁₁ = (2.144 − (−2.232))/0.012 = 364.7 GPa. Making the matrix symmetric and giving it the relaxed structure's symmetry changes no entry by more than 0.1 GPa.

| C (GPa) | xx | yy | zz | yz | xz | xy |
| --- | --- | --- | --- | --- | --- | --- |
| xx | 364.7 | 115.7 | 112.7 | 0.9 | −3.8 | 0.3 |
| yy | 115.7 | 364.4 | 113.1 | 0.0 | 3.7 | −0.1 |
| zz | 112.7 | 113.1 | 368.5 | 0.4 | −0.2 | −0.7 |
| yz | 0.9 | 0.0 | 0.4 | 122.1 | 0.2 | 4.2 |
| xz | −3.8 | 3.7 | −0.2 | 0.2 | 122.6 | −0.4 |
| xy | 0.3 | −0.1 | −0.7 | 4.2 | −0.4 | 124.5 |

Its least eigenvalue is 118.9 GPa, so it resists every strain. Its inverse is the compliance S, and one over the sum of S's upper left nine entries is the static bulk modulus under even pressure, 197.8 GPa.

#### Grüneisen parameters

The force constants were calculated again in each of the twelve strained cells. A mode with eigenvector e and angular frequency ω then has γᵢ = −⟨e|∂D/∂εᵢ|e⟩/(2ω²) = −∂ln ω/∂εᵢ, where D is the dynamical matrix, and its volume parameter is the mean of γ along x, y and z. The optical modes at Γ are these. Modes within 0.005 THz share their mean. No separate long-range electric term is added to the phonons, so the splitting of longitudinal from transverse optical modes is missing at Γ and rough near it.

| Mode | THz | Mostly | γ xx | γ yy | γ zz | γ volume |
| --- | --- | --- | --- | --- | --- | --- |
| 4 | 1.22 | O 100% | −23.49 | −5.89 | 0.71 | −9.55 |
| 5 | 1.41 | O 99% | 4.06 | −23.54 | 2.75 | −5.58 |
| 6 | 1.44 | O 99% | −2.90 | 9.11 | −22.78 | −5.52 |
| 7 | 3.32 | Sr 85% | 2.94 | 3.18 | 3.19 | 3.10 |
| 8 | 3.34 | Sr 86% | 3.01 | 3.01 | 2.84 | 2.95 |
| 9 | 3.36 | Sr 88% | 2.29 | 3.69 | 2.94 | 2.97 |
| 10 | 3.41 | Sr 87% | 3.01 | 3.33 | 2.34 | 2.89 |
| 11 | 3.44 | Sr 89% | 3.05 | 2.87 | 2.32 | 2.75 |
| 12 | 3.45 | Sr 91% | 3.16 | 2.81 | 2.12 | 2.70 |
| 13 | 3.46 | Sr 90% | 2.95 | 3.08 | 2.24 | 2.75 |
| 14 | 3.48 | Sr 91% | 3.15 | 3.07 | 1.85 | 2.69 |
| 15 | 3.48 | Sr 88% | 1.83 | 3.89 | 2.05 | 2.59 |
| 16 | 3.52 | Sr 90% | 3.76 | 2.41 | 1.73 | 2.63 |
| 17 | 3.54 | Sr 95% | 2.22 | 3.24 | 2.45 | 2.64 |
| 18 | 3.55 | Sr 95% | 2.73 | 2.52 | 2.20 | 2.48 |
| 19 | 3.57 | Sr 92% | 2.76 | 2.00 | 3.55 | 2.77 |
| 20 | 3.59 | Sr 96% | 1.91 | 1.93 | 3.85 | 2.56 |
| 21 | 3.63 | Sr 85% | 1.84 | 2.55 | 2.86 | 2.42 |
| 22 | 3.65 | Sr 88% | 1.75 | 2.07 | 3.03 | 2.28 |
| 23 | 3.66 | Sr 87% | 2.59 | 1.48 | 2.68 | 2.25 |
| 24 | 3.74 | Sr 92% | 1.86 | 1.85 | 3.45 | 2.39 |
| 25 | 3.76 | Sr 88% | 2.52 | 3.22 | 2.40 | 2.71 |
| 26 | 3.76 | Sr 91% | 2.52 | 3.22 | 2.40 | 2.71 |
| 27 | 3.78 | Sr 91% | 2.05 | 2.87 | 2.45 | 2.46 |
| 28 | 3.80 | Sr 89% | 1.82 | 2.72 | 2.59 | 2.38 |
| 29 | 3.88 | Sr 98% | 2.82 | 0.51 | 3.84 | 2.39 |
| 30 | 3.90 | Sr 90% | 3.36 | 2.82 | 1.68 | 2.62 |
| 31 | 3.92 | Sr 97% | 2.49 | 0.57 | 3.82 | 2.29 |
| 32 | 4.04 | Sr 91% | 1.48 | 1.57 | 4.38 | 2.48 |
| 33 | 4.31 | Sr 87% | 2.70 | 2.46 | 1.46 | 2.21 |
| 34 | 4.32 | Sr 87% | 2.25 | 2.48 | 1.92 | 2.22 |
| 35 | 4.40 | Sr 85% | 2.35 | 2.57 | 1.60 | 2.17 |
| 36 | 4.45 | Sr 86% | 1.99 | 2.73 | 1.57 | 2.10 |
| 37 | 4.52 | Sr 100% | 1.04 | 1.23 | 4.09 | 2.12 |
| 38 | 4.53 | Sr 100% | 3.63 | 1.67 | 1.02 | 2.11 |
| 39 | 4.54 | Sr 100% | 1.74 | 3.42 | 1.09 | 2.08 |
| 40 | 4.84 | Sr 55% | 4.50 | 2.45 | 1.72 | 2.89 |
| 41 | 4.84 | Sr 56% | 1.57 | 2.60 | 4.52 | 2.90 |
| 42 | 4.91 | Sr 57% | 2.65 | 3.44 | 2.25 | 2.78 |
| 43 | 5.20 | O 85% | 2.70 | 0.78 | 1.45 | 1.64 |
| 44 | 5.23 | O 88% | 2.28 | 1.06 | 0.88 | 1.41 |
| 45 | 5.43 | Ge 39% | 3.55 | 0.24 | 2.30 | 2.03 |
| 46 | 5.53 | O 57% | 2.30 | 1.22 | 2.15 | 1.89 |
| 47 | 5.58 | O 47% | 1.94 | 1.45 | 2.11 | 1.83 |
| 48 | 5.63 | O 58% | 1.24 | 3.38 | 1.93 | 2.18 |
| 49 | 5.65 | O 82% | 2.05 | 1.50 | 2.02 | 1.86 |
| 50 | 5.74 | O 62% | 1.43 | 1.22 | 1.96 | 1.54 |
| 51 | 5.75 | O 45% | 2.27 | 0.87 | 1.84 | 1.66 |
| 52 | 5.79 | O 74% | 1.24 | 1.73 | 1.51 | 1.50 |
| 53 | 5.82 | O 62% | 1.72 | 1.22 | 1.79 | 1.57 |
| 54 | 5.86 | O 60% | 0.93 | 2.26 | 1.86 | 1.68 |
| 55 | 5.89 | O 68% | 1.31 | 2.41 | 0.80 | 1.51 |
| 56 | 5.90 | O 65% | 1.34 | 1.86 | 1.12 | 1.44 |
| 57 | 5.91 | O 40% | 1.24 | 1.00 | 1.99 | 1.41 |
| 58 | 5.97 | O 47% | 1.22 | 2.24 | 1.24 | 1.57 |
| 59 | 6.00 | Ge 42% | 0.96 | 2.38 | 1.10 | 1.48 |
| 60 | 6.08 | O 49% | 1.17 | 2.43 | 0.48 | 1.36 |
| 61 | 6.33 | O 98% | 0.74 | 0.55 | 0.78 | 0.69 |
| 62 | 6.80 | O 50% | 3.15 | 1.77 | 1.90 | 2.28 |
| 63 | 6.81 | O 66% | 2.37 | 2.02 | 1.66 | 2.02 |
| 64 | 6.95 | O 58% | 2.15 | 1.64 | 1.58 | 1.79 |
| 65 | 7.00 | O 91% | 1.30 | 0.35 | 1.26 | 0.97 |
| 66 | 7.04 | O 75% | 1.79 | 1.97 | 1.36 | 1.71 |
| 67 | 7.13 | O 90% | 1.20 | 0.72 | 1.24 | 1.05 |
| 68 | 7.18 | O 87% | 1.31 | 0.53 | 1.24 | 1.03 |
| 69 | 7.19 | O 38% | 0.93 | 2.42 | 1.74 | 1.70 |
| 70 | 7.25 | Ge 44% | 1.01 | 2.37 | 1.46 | 1.61 |
| 71 | 7.48 | O 52% | 1.95 | 4.00 | 2.65 | 2.87 |
| 72 | 7.55 | O 57% | 2.31 | 2.96 | 2.55 | 2.60 |
| 73 | 7.71 | O 55% | 3.78 | 1.81 | 2.22 | 2.60 |
| 74 | 7.84 | O 53% | 3.35 | 1.18 | 1.87 | 2.13 |
| 75 | 7.94 | O 63% | 1.85 | 2.11 | 1.87 | 1.94 |
| 76 | 7.96 | O 54% | 1.45 | 1.47 | 2.00 | 1.64 |
| 77 | 8.01 | O 72% | 1.51 | 1.53 | 1.79 | 1.61 |
| 78 | 8.07 | O 68% | 1.44 | 1.45 | 1.93 | 1.60 |
| 79 | 8.10 | O 59% | 1.62 | 1.56 | 2.18 | 1.79 |
| 80 | 8.23 | O 64% | 1.37 | 2.04 | 2.03 | 1.81 |
| 81 | 8.28 | O 66% | 1.42 | 1.43 | 2.14 | 1.66 |
| 82 | 8.32 | O 63% | 1.38 | 2.33 | 2.03 | 1.91 |
| 83 | 8.44 | O 54% | 1.12 | 2.82 | 1.48 | 1.81 |
| 84 | 8.47 | O 55% | 1.00 | 2.79 | 1.31 | 1.70 |
| 85 | 8.56 | O 65% | 1.89 | 2.51 | 2.15 | 2.18 |
| 86 | 8.72 | O 67% | 1.85 | 1.72 | 1.75 | 1.77 |
| 87 | 8.89 | O 86% | 1.03 | 1.45 | 1.28 | 1.25 |
| 88 | 8.92 | O 82% | 1.46 | 1.00 | 1.34 | 1.27 |
| 89 | 8.94 | O 85% | 1.67 | 0.84 | 1.21 | 1.24 |
| 90 | 8.99 | O 78% | 1.09 | 2.00 | 1.50 | 1.53 |
| 91 | 9.03 | O 86% | 0.80 | 1.11 | 1.42 | 1.11 |
| 92 | 9.10 | O 64% | 1.42 | 1.33 | 1.81 | 1.52 |
| 93 | 9.24 | O 74% | 1.70 | 1.45 | 1.74 | 1.63 |
| 94 | 9.43 | O 49% | 2.13 | 1.78 | 1.78 | 1.90 |
| 95 | 9.54 | O 70% | 1.87 | 1.42 | 1.66 | 1.65 |
| 96 | 9.59 | O 55% | 1.09 | 1.26 | 1.47 | 1.27 |
| 97 | 9.66 | O 60% | 1.30 | 1.46 | 1.60 | 1.45 |
| 98 | 9.70 | O 45% | 1.87 | 2.02 | 1.64 | 1.84 |
| 99 | 9.78 | O 59% | 1.58 | 1.70 | 1.40 | 1.56 |
| 100 | 9.85 | O 69% | 1.40 | 0.89 | 1.47 | 1.25 |
| 101 | 9.89 | O 68% | 1.53 | 1.33 | 1.31 | 1.39 |
| 102 | 10.01 | O 72% | 1.08 | 1.11 | 1.42 | 1.21 |
| 103 | 10.09 | O 86% | 1.37 | 1.08 | 1.05 | 1.17 |
| 104 | 10.22 | O 76% | 1.35 | 1.09 | 1.06 | 1.17 |
| 105 | 10.37 | O 73% | 1.04 | 1.55 | 1.04 | 1.21 |
| 106 | 10.47 | O 76% | 1.19 | 1.06 | 1.16 | 1.14 |
| 107 | 10.55 | O 70% | 1.43 | 1.15 | 0.80 | 1.13 |
| 108 | 10.72 | O 69% | 1.47 | 1.03 | 1.02 | 1.17 |
| 109 | 11.08 | O 72% | 1.38 | 1.87 | 1.40 | 1.55 |
| 110 | 11.17 | O 68% | 1.80 | 1.32 | 1.36 | 1.49 |
| 111 | 11.25 | O 70% | 1.80 | 1.26 | 1.18 | 1.41 |
| 112 | 11.31 | O 79% | 2.24 | 0.72 | 1.79 | 1.59 |
| 113 | 11.36 | O 68% | 1.81 | 0.82 | 1.31 | 1.31 |
| 114 | 11.49 | O 81% | 1.23 | 0.95 | 0.96 | 1.04 |
| 115 | 11.58 | O 73% | 1.25 | 1.40 | 1.41 | 1.35 |
| 116 | 11.65 | O 40% | 0.99 | 2.07 | 1.52 | 1.53 |
| 117 | 11.67 | O 59% | 1.21 | 1.04 | 1.47 | 1.24 |
| 118 | 11.78 | Ti 47% | 2.40 | 0.55 | 1.54 | 1.50 |
| 119 | 11.84 | Ti 47% | 0.93 | 1.72 | 1.15 | 1.27 |
| 120 | 11.89 | O 70% | 1.52 | 0.90 | 1.35 | 1.26 |
| 121 | 11.94 | O 79% | 1.14 | 1.11 | 1.05 | 1.10 |
| 122 | 12.00 | O 65% | 0.90 | 1.38 | 1.29 | 1.19 |
| 123 | 12.06 | O 82% | 0.96 | 1.08 | 1.08 | 1.04 |
| 124 | 12.09 | O 91% | 1.03 | 1.09 | 0.82 | 0.98 |
| 125 | 12.13 | O 68% | 0.76 | 1.28 | 1.03 | 1.02 |
| 126 | 12.16 | O 77% | 0.82 | 1.21 | 1.00 | 1.01 |
| 127 | 12.20 | O 77% | 1.01 | 1.07 | 1.04 | 1.04 |
| 128 | 12.26 | O 80% | 0.79 | 1.19 | 1.02 | 1.00 |
| 129 | 12.29 | O 84% | 0.95 | 0.91 | 0.98 | 0.95 |
| 130 | 12.31 | O 81% | 0.86 | 1.08 | 0.95 | 0.96 |
| 131 | 12.42 | O 57% | 0.86 | 1.26 | 1.19 | 1.10 |
| 132 | 13.50 | O 97% | 0.86 | 0.93 | 0.84 | 0.88 |
| 133 | 13.55 | O 98% | 0.84 | 0.87 | 1.06 | 0.92 |
| 134 | 13.57 | O 98% | 0.88 | 0.85 | 0.91 | 0.88 |
| 135 | 14.15 | O 84% | 1.08 | 1.10 | 0.91 | 1.03 |
| 136 | 14.33 | O 87% | 1.37 | 1.61 | 1.71 | 1.56 |
| 137 | 14.48 | O 79% | 1.60 | 1.25 | 1.67 | 1.51 |
| 138 | 14.55 | O 90% | 1.92 | 2.69 | 2.23 | 2.28 |
| 139 | 14.65 | O 93% | 2.92 | 2.42 | 2.61 | 2.65 |
| 140 | 14.69 | O 86% | 1.99 | 1.69 | 1.75 | 1.81 |
| 141 | 14.74 | O 88% | 1.83 | 2.29 | 1.94 | 2.02 |
| 142 | 14.84 | O 82% | 1.44 | 1.32 | 1.44 | 1.40 |
| 143 | 14.94 | O 77% | 1.08 | 1.30 | 1.14 | 1.17 |
| 144 | 15.02 | O 77% | 0.84 | 1.28 | 0.95 | 1.02 |
| 145 | 15.17 | O 68% | 0.93 | 0.86 | 0.84 | 0.88 |
| 146 | 15.23 | O 73% | 1.21 | 1.12 | 1.20 | 1.17 |
| 147 | 15.29 | O 75% | 0.92 | 0.95 | 1.11 | 0.99 |
| 148 | 15.43 | O 73% | 1.14 | 1.02 | 1.33 | 1.16 |
| 149 | 15.80 | O 89% | 1.95 | 2.48 | 1.74 | 2.05 |
| 150 | 15.97 | O 93% | 2.79 | 2.18 | 2.20 | 2.39 |
| 151 | 16.16 | O 90% | 2.00 | 2.51 | 2.45 | 2.32 |
| 152 | 16.19 | O 91% | 2.49 | 1.85 | 2.21 | 2.18 |
| 153 | 17.43 | O 92% | 2.87 | 1.57 | 2.48 | 2.31 |
| 154 | 17.81 | O 95% | 2.38 | 2.20 | 2.39 | 2.33 |
| 155 | 17.88 | O 96% | 2.46 | 2.02 | 2.55 | 2.34 |
| 156 | 17.98 | O 97% | 2.59 | 1.95 | 2.52 | 2.35 |
| 157 | 18.07 | O 98% | 2.82 | 2.11 | 2.04 | 2.32 |
| 158 | 18.16 | O 98% | 1.69 | 2.98 | 2.36 | 2.35 |
| 159 | 18.20 | O 97% | 2.14 | 2.51 | 2.40 | 2.35 |
| 160 | 18.30 | O 96% | 1.98 | 2.27 | 2.51 | 2.25 |
| 161 | 18.32 | O 97% | 1.70 | 2.85 | 2.30 | 2.28 |
| 162 | 18.38 | O 97% | 1.90 | 2.37 | 2.50 | 2.26 |
| 163 | 18.46 | O 96% | 2.95 | 1.47 | 2.26 | 2.23 |
| 164 | 18.52 | O 97% | 2.09 | 2.79 | 1.85 | 2.24 |
| 165 | 18.59 | O 96% | 1.90 | 2.84 | 2.09 | 2.27 |
| 166 | 18.78 | O 98% | 1.70 | 2.57 | 2.37 | 2.21 |
| 167 | 18.88 | O 97% | 2.73 | 1.57 | 2.31 | 2.20 |
| 168 | 19.81 | O 98% | 2.19 | 2.01 | 2.38 | 2.20 |
| 169 | 20.09 | O 98% | 1.94 | 2.04 | 2.29 | 2.09 |
| 170 | 22.38 | O 97% | 1.47 | 1.37 | 1.57 | 1.47 |
| 171 | 23.92 | O 95% | 1.56 | 1.49 | 1.82 | 1.62 |
| 172 | 24.07 | O 95% | 1.81 | 1.65 | 1.65 | 1.70 |
| 173 | 24.32 | O 95% | 1.74 | 1.55 | 1.56 | 1.62 |
| 174 | 24.57 | O 97% | 1.48 | 1.62 | 1.63 | 1.58 |
| 175 | 24.58 | O 97% | 1.47 | 1.65 | 1.66 | 1.59 |
| 176 | 24.81 | O 96% | 1.53 | 1.60 | 1.60 | 1.58 |
| 177 | 24.88 | O 97% | 1.42 | 1.59 | 1.61 | 1.54 |
| 178 | 25.01 | O 92% | 1.68 | 1.56 | 1.40 | 1.55 |
| 179 | 25.05 | O 94% | 1.71 | 1.54 | 1.44 | 1.56 |
| 180 | 25.66 | O 99% | 1.53 | 1.47 | 1.55 | 1.51 |

Over the whole mesh, with the branches numbered by frequency at each wave vector:

| Branch | Range (THz) | Mean γ | Its standard deviation | Heat capacity at 300 K (k) | Mostly |
| --- | --- | --- | --- | --- | --- |
| 1 | 0.55 to 2.78 | 1.56 | 1.06 | 0.990 | Sr 51% |
| 2 | 0.57 to 2.85 | 1.41 | 0.44 | 0.989 | Sr 56% |
| 3 | 0.95 to 3.05 | 0.70 | 1.73 | 0.986 | O 48% |
| 4 | 1.51 to 3.13 | 1.51 | 1.21 | 0.984 | Sr 55% |
| 5 | 1.57 to 3.26 | 1.28 | 1.33 | 0.982 | Sr 49% |
| 6 | 1.74 to 3.34 | 1.79 | 1.09 | 0.980 | Sr 60% |
| 7 | 2.97 to 3.37 | 2.31 | 0.43 | 0.979 | Sr 73% |
| 8 | 3.02 to 3.41 | 2.30 | 0.52 | 0.978 | Sr 73% |
| 9 | 3.10 to 3.43 | 2.45 | 0.42 | 0.977 | Sr 77% |
| 10 | 3.19 to 3.45 | 2.54 | 0.28 | 0.976 | Sr 80% |
| 11 | 3.21 to 3.51 | 2.53 | 0.31 | 0.976 | Sr 81% |
| 12 | 3.24 to 3.53 | 2.55 | 0.23 | 0.975 | Sr 83% |
| 13 | 3.33 to 3.55 | 2.50 | 0.27 | 0.975 | Sr 83% |
| 14 | 3.37 to 3.58 | 2.49 | 0.21 | 0.974 | Sr 86% |
| 15 | 3.39 to 3.61 | 2.46 | 0.19 | 0.974 | Sr 88% |
| 16 | 3.49 to 3.65 | 2.48 | 0.17 | 0.973 | Sr 90% |
| 17 | 3.53 to 3.68 | 2.51 | 0.16 | 0.973 | Sr 91% |
| 18 | 3.55 to 3.70 | 2.51 | 0.17 | 0.972 | Sr 89% |
| 19 | 3.56 to 3.73 | 2.45 | 0.24 | 0.972 | Sr 87% |
| 20 | 3.59 to 3.76 | 2.48 | 0.22 | 0.972 | Sr 87% |
| 21 | 3.62 to 3.80 | 2.49 | 0.21 | 0.971 | Sr 86% |
| 22 | 3.65 to 3.84 | 2.47 | 0.17 | 0.971 | Sr 87% |
| 23 | 3.68 to 3.87 | 2.44 | 0.17 | 0.970 | Sr 87% |
| 24 | 3.69 to 3.92 | 2.43 | 0.16 | 0.970 | Sr 87% |
| 25 | 3.73 to 3.97 | 2.39 | 0.19 | 0.969 | Sr 86% |
| 26 | 3.75 to 4.00 | 2.36 | 0.16 | 0.969 | Sr 87% |
| 27 | 3.77 to 4.02 | 2.32 | 0.15 | 0.968 | Sr 87% |
| 28 | 3.81 to 4.10 | 2.26 | 0.20 | 0.968 | Sr 86% |
| 29 | 3.82 to 4.12 | 2.23 | 0.23 | 0.967 | Sr 84% |
| 30 | 3.87 to 4.16 | 2.16 | 0.29 | 0.966 | Sr 83% |
| 31 | 3.92 to 4.20 | 2.16 | 0.21 | 0.965 | Sr 86% |
| 32 | 3.97 to 4.22 | 2.15 | 0.27 | 0.964 | Sr 83% |
| 33 | 4.00 to 4.34 | 2.07 | 0.24 | 0.963 | Sr 81% |
| 34 | 4.12 to 4.37 | 2.08 | 0.22 | 0.962 | Sr 83% |
| 35 | 4.17 to 4.44 | 2.05 | 0.22 | 0.962 | Sr 84% |
| 36 | 4.23 to 4.47 | 2.03 | 0.21 | 0.961 | Sr 83% |
| 37 | 4.30 to 4.53 | 2.02 | 0.21 | 0.960 | Sr 84% |
| 38 | 4.32 to 4.73 | 1.95 | 0.27 | 0.959 | Sr 80% |
| 39 | 4.38 to 4.89 | 1.84 | 0.32 | 0.958 | Sr 70% |
| 40 | 4.39 to 4.99 | 1.65 | 0.44 | 0.955 | Sr 47% |
| 41 | 4.46 to 5.02 | 1.61 | 0.44 | 0.953 | O 50% |
| 42 | 4.54 to 5.16 | 1.67 | 0.47 | 0.951 | O 53% |
| 43 | 4.69 to 5.34 | 1.69 | 0.45 | 0.948 | O 52% |
| 44 | 4.92 to 5.41 | 1.77 | 0.41 | 0.946 | O 47% |
| 45 | 5.00 to 5.49 | 1.74 | 0.33 | 0.945 | O 47% |
| 46 | 5.10 to 5.54 | 1.75 | 0.25 | 0.943 | O 44% |
| 47 | 5.15 to 5.60 | 1.71 | 0.20 | 0.941 | O 45% |
| 48 | 5.26 to 5.64 | 1.71 | 0.22 | 0.940 | O 49% |
| 49 | 5.29 to 5.66 | 1.73 | 0.24 | 0.938 | O 52% |
| 50 | 5.34 to 5.74 | 1.74 | 0.22 | 0.937 | O 51% |
| 51 | 5.41 to 5.82 | 1.75 | 0.20 | 0.936 | O 52% |
| 52 | 5.48 to 5.90 | 1.79 | 0.19 | 0.934 | O 50% |
| 53 | 5.51 to 5.97 | 1.78 | 0.19 | 0.933 | O 51% |
| 54 | 5.54 to 5.99 | 1.78 | 0.20 | 0.932 | O 53% |
| 55 | 5.59 to 6.06 | 1.75 | 0.20 | 0.930 | O 53% |
| 56 | 5.69 to 6.13 | 1.73 | 0.18 | 0.929 | O 52% |
| 57 | 5.75 to 6.18 | 1.72 | 0.20 | 0.928 | O 55% |
| 58 | 5.80 to 6.27 | 1.68 | 0.18 | 0.926 | O 52% |
| 59 | 5.85 to 6.44 | 1.61 | 0.22 | 0.924 | O 57% |
| 60 | 5.92 to 6.48 | 1.60 | 0.20 | 0.922 | O 59% |
| 61 | 5.97 to 6.65 | 1.58 | 0.22 | 0.920 | O 59% |
| 62 | 6.02 to 6.78 | 1.57 | 0.29 | 0.917 | O 61% |
| 63 | 6.06 to 6.84 | 1.57 | 0.25 | 0.915 | O 59% |
| 64 | 6.18 to 6.93 | 1.61 | 0.25 | 0.912 | O 56% |
| 65 | 6.28 to 7.08 | 1.71 | 0.25 | 0.909 | O 53% |
| 66 | 6.47 to 7.19 | 1.71 | 0.23 | 0.905 | O 53% |
| 67 | 6.60 to 7.31 | 1.72 | 0.23 | 0.902 | O 55% |
| 68 | 6.80 to 7.36 | 1.70 | 0.27 | 0.899 | O 58% |
| 69 | 6.89 to 7.62 | 1.68 | 0.32 | 0.895 | O 61% |
| 70 | 6.99 to 7.69 | 1.71 | 0.32 | 0.891 | O 65% |
| 71 | 7.20 to 7.81 | 1.98 | 0.48 | 0.887 | O 66% |
| 72 | 7.33 to 7.93 | 2.01 | 0.46 | 0.883 | O 68% |
| 73 | 7.56 to 8.00 | 2.02 | 0.40 | 0.880 | O 67% |
| 74 | 7.63 to 8.08 | 2.04 | 0.39 | 0.878 | O 66% |
| 75 | 7.69 to 8.15 | 1.96 | 0.31 | 0.876 | O 66% |
| 76 | 7.72 to 8.22 | 1.90 | 0.28 | 0.874 | O 66% |
| 77 | 7.78 to 8.31 | 1.86 | 0.30 | 0.872 | O 68% |
| 78 | 7.86 to 8.36 | 1.90 | 0.29 | 0.870 | O 67% |
| 79 | 7.97 to 8.45 | 1.87 | 0.24 | 0.867 | O 66% |
| 80 | 8.05 to 8.51 | 1.84 | 0.27 | 0.865 | O 66% |
| 81 | 8.20 to 8.65 | 1.80 | 0.23 | 0.863 | O 67% |
| 82 | 8.29 to 8.72 | 1.78 | 0.20 | 0.860 | O 66% |
| 83 | 8.35 to 8.81 | 1.80 | 0.22 | 0.858 | O 66% |
| 84 | 8.44 to 8.87 | 1.73 | 0.19 | 0.855 | O 66% |
| 85 | 8.56 to 8.89 | 1.71 | 0.19 | 0.853 | O 67% |
| 86 | 8.64 to 8.95 | 1.64 | 0.18 | 0.850 | O 68% |
| 87 | 8.72 to 9.04 | 1.57 | 0.21 | 0.848 | O 70% |
| 88 | 8.80 to 9.09 | 1.55 | 0.20 | 0.845 | O 69% |
| 89 | 8.88 to 9.20 | 1.53 | 0.20 | 0.842 | O 69% |
| 90 | 8.99 to 9.26 | 1.48 | 0.20 | 0.840 | O 71% |
| 91 | 9.08 to 9.36 | 1.46 | 0.17 | 0.837 | O 71% |
| 92 | 9.19 to 9.48 | 1.47 | 0.18 | 0.834 | O 70% |
| 93 | 9.24 to 9.58 | 1.50 | 0.17 | 0.831 | O 69% |
| 94 | 9.35 to 9.67 | 1.43 | 0.19 | 0.828 | O 70% |
| 95 | 9.46 to 9.76 | 1.44 | 0.19 | 0.825 | O 70% |
| 96 | 9.51 to 9.82 | 1.39 | 0.14 | 0.822 | O 70% |
| 97 | 9.61 to 9.91 | 1.37 | 0.14 | 0.819 | O 71% |
| 98 | 9.68 to 9.99 | 1.38 | 0.14 | 0.816 | O 70% |
| 99 | 9.78 to 10.07 | 1.37 | 0.16 | 0.814 | O 70% |
| 100 | 9.85 to 10.17 | 1.33 | 0.12 | 0.811 | O 71% |
| 101 | 9.90 to 10.23 | 1.29 | 0.13 | 0.809 | O 72% |
| 102 | 10.02 to 10.30 | 1.24 | 0.12 | 0.806 | O 73% |
| 103 | 10.06 to 10.40 | 1.27 | 0.11 | 0.804 | O 72% |
| 104 | 10.13 to 10.47 | 1.29 | 0.11 | 0.801 | O 69% |
| 105 | 10.18 to 10.58 | 1.28 | 0.11 | 0.798 | O 67% |
| 106 | 10.27 to 10.68 | 1.30 | 0.11 | 0.795 | O 65% |
| 107 | 10.30 to 10.78 | 1.28 | 0.11 | 0.792 | O 66% |
| 108 | 10.42 to 10.90 | 1.27 | 0.11 | 0.789 | O 66% |
| 109 | 10.48 to 11.02 | 1.28 | 0.12 | 0.786 | O 65% |
| 110 | 10.55 to 11.12 | 1.27 | 0.11 | 0.783 | O 64% |
| 111 | 10.71 to 11.26 | 1.28 | 0.11 | 0.780 | O 64% |
| 112 | 10.78 to 11.33 | 1.25 | 0.09 | 0.777 | O 65% |
| 113 | 10.86 to 11.39 | 1.24 | 0.09 | 0.774 | O 63% |
| 114 | 10.92 to 11.51 | 1.25 | 0.11 | 0.771 | O 62% |
| 115 | 11.03 to 11.57 | 1.25 | 0.11 | 0.768 | O 62% |
| 116 | 11.11 to 11.65 | 1.27 | 0.10 | 0.764 | O 60% |
| 117 | 11.17 to 11.70 | 1.27 | 0.10 | 0.761 | O 59% |
| 118 | 11.26 to 11.80 | 1.25 | 0.10 | 0.758 | O 58% |
| 119 | 11.34 to 11.87 | 1.24 | 0.11 | 0.754 | O 63% |
| 120 | 11.46 to 11.96 | 1.19 | 0.14 | 0.750 | O 71% |
| 121 | 11.83 to 12.44 | 1.14 | 0.11 | 0.741 | O 76% |
| 122 | 11.92 to 12.49 | 1.08 | 0.10 | 0.737 | O 78% |
| 123 | 11.98 to 12.60 | 1.07 | 0.09 | 0.733 | O 77% |
| 124 | 12.02 to 12.69 | 1.06 | 0.10 | 0.730 | O 79% |
| 125 | 12.12 to 12.77 | 1.06 | 0.08 | 0.724 | O 77% |
| 126 | 12.17 to 12.88 | 1.05 | 0.08 | 0.721 | O 77% |
| 127 | 12.20 to 13.06 | 1.06 | 0.11 | 0.716 | O 76% |
| 128 | 12.32 to 13.11 | 1.05 | 0.09 | 0.712 | O 74% |
| 129 | 12.40 to 13.29 | 1.01 | 0.07 | 0.707 | O 74% |
| 130 | 12.42 to 13.37 | 0.99 | 0.07 | 0.704 | O 72% |
| 131 | 12.50 to 13.45 | 0.93 | 0.12 | 0.696 | O 78% |
| 132 | 13.27 to 13.51 | 0.90 | 0.03 | 0.691 | O 81% |
| 133 | 13.47 to 14.01 | 0.91 | 0.13 | 0.678 | O 88% |
| 134 | 13.58 to 14.12 | 0.99 | 0.12 | 0.672 | O 86% |
| 135 | 14.01 to 14.29 | 1.17 | 0.20 | 0.662 | O 85% |
| 136 | 14.24 to 14.42 | 1.23 | 0.22 | 0.657 | O 83% |
| 137 | 14.28 to 14.49 | 1.19 | 0.23 | 0.654 | O 80% |
| 138 | 14.40 to 14.64 | 1.45 | 0.42 | 0.649 | O 81% |
| 139 | 14.52 to 14.68 | 1.56 | 0.34 | 0.647 | O 82% |
| 140 | 14.59 to 14.76 | 1.85 | 0.34 | 0.644 | O 86% |
| 141 | 14.68 to 14.83 | 1.85 | 0.23 | 0.641 | O 86% |
| 142 | 14.77 to 14.89 | 1.67 | 0.26 | 0.638 | O 84% |
| 143 | 14.84 to 14.98 | 1.63 | 0.22 | 0.636 | O 83% |
| 144 | 14.89 to 15.08 | 1.41 | 0.28 | 0.633 | O 80% |
| 145 | 14.95 to 15.17 | 1.46 | 0.27 | 0.630 | O 80% |
| 146 | 15.06 to 15.26 | 1.58 | 0.32 | 0.626 | O 81% |
| 147 | 15.19 to 15.39 | 1.54 | 0.26 | 0.621 | O 80% |
| 148 | 15.32 to 15.59 | 1.52 | 0.29 | 0.616 | O 79% |
| 149 | 15.47 to 15.77 | 1.71 | 0.32 | 0.609 | O 81% |
| 150 | 15.65 to 15.99 | 1.74 | 0.33 | 0.602 | O 81% |
| 151 | 15.85 to 16.44 | 2.30 | 0.12 | 0.591 | O 92% |
| 152 | 16.02 to 17.06 | 2.34 | 0.06 | 0.580 | O 94% |
| 153 | 17.34 to 17.66 | 2.33 | 0.04 | 0.540 | O 92% |
| 154 | 17.64 to 17.94 | 2.34 | 0.04 | 0.530 | O 96% |
| 155 | 17.79 to 18.02 | 2.31 | 0.03 | 0.526 | O 97% |
| 156 | 17.91 to 18.06 | 2.32 | 0.03 | 0.523 | O 97% |
| 157 | 18.00 to 18.15 | 2.31 | 0.03 | 0.520 | O 97% |
| 158 | 18.09 to 18.22 | 2.30 | 0.04 | 0.518 | O 97% |
| 159 | 18.15 to 18.26 | 2.30 | 0.03 | 0.515 | O 97% |
| 160 | 18.22 to 18.33 | 2.28 | 0.04 | 0.513 | O 97% |
| 161 | 18.27 to 18.40 | 2.25 | 0.04 | 0.511 | O 97% |
| 162 | 18.34 to 18.52 | 2.27 | 0.05 | 0.508 | O 97% |
| 163 | 18.41 to 18.57 | 2.26 | 0.05 | 0.505 | O 97% |
| 164 | 18.51 to 18.65 | 2.29 | 0.04 | 0.502 | O 97% |
| 165 | 18.63 to 18.77 | 2.23 | 0.03 | 0.499 | O 97% |
| 166 | 18.75 to 18.88 | 2.21 | 0.01 | 0.494 | O 97% |
| 167 | 18.94 to 19.88 | 2.16 | 0.06 | 0.470 | O 98% |
| 168 | 19.74 to 20.33 | 2.08 | 0.06 | 0.450 | O 98% |
| 169 | 20.05 to 21.59 | 1.60 | 0.20 | 0.423 | O 96% |
| 170 | 21.65 to 22.37 | 1.45 | 0.01 | 0.388 | O 96% |
| 171 | 23.57 to 23.92 | 1.64 | 0.01 | 0.338 | O 95% |
| 172 | 24.03 to 24.22 | 1.66 | 0.01 | 0.327 | O 93% |
| 173 | 24.21 to 24.40 | 1.63 | 0.02 | 0.323 | O 93% |
| 174 | 24.35 to 24.64 | 1.60 | 0.01 | 0.318 | O 93% |
| 175 | 24.59 to 24.81 | 1.57 | 0.01 | 0.313 | O 96% |
| 176 | 24.72 to 24.95 | 1.56 | 0.01 | 0.309 | O 96% |
| 177 | 24.83 to 25.05 | 1.54 | 0.01 | 0.306 | O 96% |
| 178 | 24.95 to 25.17 | 1.54 | 0.01 | 0.303 | O 96% |
| 179 | 25.06 to 25.34 | 1.54 | 0.01 | 0.299 | O 97% |
| 180 | 25.20 to 25.65 | 1.52 | 0.01 | 0.294 | O 98% |

#### Expansion to first order

Warming at a fixed cell builds up a thermal pressure, positive in compression, whose slope with temperature is Σ c·γᵢ/V over the modes, where c is a mode's heat capacity. Letting the cell yield turns that into α = S·Σ c·γ/V. At 300 K, Cv = 2.3523 k per atom and V = 11.463 Å³ per atom, so Cv/V = 2.8332 MPa/K.

| Direction | γ, weighted by heat capacity | Thermal pressure's slope (MPa/K) | α (10⁻⁶/K) |
| --- | --- | --- | --- |
| xx | 1.749 | 4.955 | 8.37 |
| yy | 1.744 | 4.942 | 8.32 |
| zz | 1.748 | 4.953 | 8.33 |
| yz | 0.003 | 0.009 | −0.01 |
| xz | −0.002 | −0.005 | −0.02 |
| xy | 0.000 | 0.001 | 0.04 |

The first three add up to a volume coefficient of 25.0×10⁻⁶/K, and the shears are engineering strains. The tensor's principal values are 8.3, 8.3, 8.4×10⁻⁶/K. Zero-point motion alone swells the static cell by 0.75% in volume. The heat capacity at constant pressure adds T·V·α·C·α, which is 0.0308 k per atom at 300 K.

| T (K) | γ = αBV/Cv | α along a (10⁻⁶/K) | along b | along c | α volume | Volume over the static one (%) | Cp (J/(K mol of atoms)) |
| --- | --- | --- | --- | --- | --- | --- | --- |
| 30 | 1.912 | 0.32 | 0.32 | 0.32 | 0.98 | 0.751 | 0.701 |
| 40 | 2.004 | 0.80 | 0.80 | 0.81 | 2.43 | 0.752 | 1.660 |
| 50 | 2.015 | 1.36 | 1.36 | 1.37 | 4.12 | 0.756 | 2.793 |
| 75 | 1.962 | 2.73 | 2.73 | 2.70 | 8.17 | 0.771 | 5.693 |
| 100 | 1.898 | 3.88 | 3.88 | 3.83 | 11.59 | 0.796 | 8.362 |
| 125 | 1.847 | 4.84 | 4.83 | 4.78 | 14.44 | 0.829 | 10.710 |
| 150 | 1.813 | 5.64 | 5.63 | 5.57 | 16.82 | 0.868 | 12.733 |
| 200 | 1.774 | 6.87 | 6.86 | 6.81 | 20.52 | 0.962 | 15.910 |
| 250 | 1.756 | 7.75 | 7.73 | 7.69 | 23.14 | 1.071 | 18.180 |
| 300 | 1.747 | 8.37 | 8.35 | 8.33 | 25.02 | 1.192 | 19.815 |
| 350 | 1.742 | 8.83 | 8.80 | 8.79 | 26.38 | 1.321 | 21.015 |
| 400 | 1.739 | 9.16 | 9.13 | 9.12 | 27.38 | 1.455 | 21.916 |
| 450 | 1.736 | 9.41 | 9.38 | 9.38 | 28.13 | 1.594 | 22.610 |
| 500 | 1.735 | 9.60 | 9.57 | 9.57 | 28.70 | 1.736 | 23.157 |
| 600 | 1.733 | 9.87 | 9.83 | 9.85 | 29.50 | 2.027 | 23.962 |
| 700 | 1.732 | 10.04 | 10.00 | 10.02 | 30.02 | 2.325 | 24.529 |
| 800 | 1.731 | 10.15 | 10.12 | 10.14 | 30.36 | 2.627 | 24.959 |
| 900 | 1.731 | 10.23 | 10.20 | 10.22 | 30.61 | 2.932 | 25.302 |
| 1000 | 1.730 | 10.29 | 10.26 | 10.28 | 30.78 | 3.239 | 25.591 |

Under 30 K the mesh is too coarse for the few modes that count.

#### The quasi-harmonic approximation over volume

At each of these volumes the cell's shape and the atoms were relaxed in the static potential, and the phonons were calculated again. Energies are in meV per atom, the static one being measured from the static minimum.

| Change (%) | Volume (Å³/atom) | Static energy | Static pressure (GPa) | Lowest mode (THz) | Mean (THz) | Phonons' free energy at 0 K | 300 K | 600 K | 900 K | In the fit |
| --- | --- | --- | --- | --- | --- | --- | --- | --- | --- | --- |
| −3.5 | 11.062 | 9.27 | 7.651 | 0.57 | 10.836 | 67.22 | 41.13 | −43.25 | −164.49 | yes |
| −2.0 | 11.234 | 2.94 | 4.188 | 0.57 | 10.575 | 65.60 | 38.68 | −47.34 | −170.38 | yes |
| −1.0 | 11.349 | 0.72 | 2.035 | 0.56 | 10.403 | 64.53 | 37.02 | −50.12 | −174.39 | yes |
| 0.0 | 11.463 | 0.00 | 0.000 | 0.55 | 10.231 | 63.47 | 35.35 | −52.96 | −178.50 | yes |
| 1.0 | 11.578 | 0.69 | −1.922 | 0.55 | 10.060 | 62.41 | 33.65 | −55.86 | −182.69 | yes |
| 2.0 | 11.693 | 2.72 | −3.736 | 0.54 | 9.891 | 61.36 | 31.92 | −58.83 | −187.00 | yes |
| 3.5 | 11.864 | 8.11 | −6.260 | 0.53 | 9.640 | 59.80 | 29.28 | −63.42 | −193.67 | yes |
| 5.0 | 12.036 | 16.08 | −8.550 | 0.52 | 9.396 | 58.29 | 26.58 | −68.18 | −200.62 | yes |
| 7.0 | 12.266 | 30.27 | −11.211 | 0.50 | 9.091 | 56.40 | 22.90 | −74.79 | −210.31 | yes |
| 9.5 | 12.552 | 52.69 | −13.632 | 0.78i | 8.798 | 54.58 | 18.63 | −82.69 | −221.94 | no |

Modes that are imaginary or under 0.1 THz are left out of the sums, and take their entropy with them. So the fit uses the longest run of volumes round the static one in which a real lowest mode keeps a third of its frequency, the share that is left out changes by under 0.05%, the cell relaxed, and the results lie on smooth curves.

The static energy is fitted by a third-order Birch–Murnaghan curve, which gives the calculated pressures within 0.08 GPa, and the phonons' free energy by a parabola, which misses it at 300 K by at most 0.009 meV per atom. Their sum F is least at the equilibrium volume. There B = V·∂²F/∂V², α = (∂s/∂V)/B with s the entropy, and Cp = Cv + T·V·B·α².

| T (K) | Volume (Å³/atom) | B (GPa) | α volume (10⁻⁶/K) | The same to first order | Cp (J/(K mol of atoms)) |
| --- | --- | --- | --- | --- | --- |
| 0 | 11.5495 | 192.1 | 0.0 | 0.0 | 0.000 |
| 50 | 11.5504 | 191.9 | 4.8 | 4.1 | 2.879 |
| 75 | 11.5525 | 191.4 | 9.3 | 8.2 | 5.815 |
| 100 | 11.5555 | 190.7 | 13.0 | 11.6 | 8.505 |
| 125 | 11.5597 | 189.8 | 16.2 | 14.4 | 10.871 |
| 150 | 11.5649 | 188.8 | 18.9 | 16.8 | 12.908 |
| 200 | 11.5772 | 186.7 | 23.1 | 20.5 | 16.106 |
| 250 | 11.5916 | 184.3 | 26.4 | 23.1 | 18.392 |
| 300 | 11.6076 | 181.9 | 28.9 | 25.0 | 20.041 |
| 350 | 11.6250 | 179.4 | 30.9 | 26.4 | 21.258 |
| 400 | 11.6434 | 176.9 | 32.6 | 27.4 | 22.180 |
| 450 | 11.6630 | 174.3 | 34.1 | 28.1 | 22.901 |
| 500 | 11.6831 | 171.6 | 35.4 | 28.7 | 23.482 |
| 600 | 11.7261 | 166.3 | 37.9 | 29.5 | 24.375 |
| 700 | 11.7722 | 160.7 | 40.3 | 30.0 | 25.063 |
| 800 | 11.8209 | 155.1 | 42.6 | 30.4 | 25.649 |
| 900 | 11.8730 | 149.2 | 45.1 | 30.6 | 26.193 |
| 1000 | 11.9284 | 143.3 | 47.8 | 30.8 | 26.731 |

#### Error bars

The first-order calculation was repeated with a supercell of 1440 atoms, a mesh of 6×4×4 and strains of ±1.0%. Its lowest mode is 0.79 THz. At 300 K the two runs give the following.

| Run | α along a (10⁻⁶/K) | along b | along c | α volume | γ = αBV/Cv | Static B (GPa) | Cp (J/(K mol of atoms)) | Entropy (J/(K mol of atoms)) |
| --- | --- | --- | --- | --- | --- | --- | --- | --- |
| Main | 8.37 | 8.35 | 8.33 | 25.02 | 1.75 | 197.83 | 19.81 | 20.23 |
| Repeated | 8.49 | 8.36 | 8.26 | 25.08 | 1.75 | 197.86 | 19.82 | 20.23 |

The fit over volume was repeated without an outer volume.

| Fit | B (GPa) | α volume (10⁻⁶/K) |
| --- | --- | --- |
| All volumes | 181.93 | 28.87 |
| Without the smallest | 182.28 | 28.67 |
| Without the largest | 182.41 | 28.69 |

The potential was tested against r²SCAN+rVV10 (with 1 of the cell's spins up and 1 down, and U = 1.70 eV on Ru, from the calculation of U) in a cell of 60 atoms of ordering F1-1, at rest and with every atom moved at random by about 0.06 Å along each axis, one way and then the opposite way. The part of the forces that changes sign is harmonic, and the part that keeps its sign is anharmonic.

| Part | DFT's rms force (eV/Å) | The potential's over DFT's, by least squares | Rms miss |
| --- | --- | --- | --- |
| Harmonic | 1.2462 | 1.00 | 5% |
| Anharmonic | 0.2578 | 1.00 | 11% |

Scaling each set of constants to match DFT gives a further row. The expansion goes as the cubic constants over the square of the harmonic ones, γ as their plain ratio, B as the harmonic ones, and the entropy as −1.5R times their logarithm.

| Value | Source | Arithmetic | Change |
| --- | --- | --- | --- |
| Volume expansion, first order (10⁻⁶/K) | supercell, mesh and strain | 25.08 − 25.02 | 0.06 |
| Volume expansion, first order (10⁻⁶/K) | the two theories | 28.87 − 25.02 | 3.85 |
| Volume expansion, first order (10⁻⁶/K) | the potential against DFT | 25.02 × (1.00²/1.00 − 1) | 0.00 |
| Volume expansion, quasi-harmonic over volume (10⁻⁶/K) | the two theories | 25.02 − 28.87 | −3.85 |
| Volume expansion, quasi-harmonic over volume (10⁻⁶/K) | the fit's range | 28.67 − 28.87 | −0.20 |
| Volume expansion, quasi-harmonic over volume (10⁻⁶/K) | the potential against DFT | 28.87 × (1.00²/1.00 − 1) | 0.00 |
| Grüneisen parameter, αBV/Cv | supercell, mesh and strain | 1.75 − 1.75 | 0.00 |
| Grüneisen parameter, αBV/Cv | the two theories | 3.85 × 0.0698, which is BV/Cv in 10⁶ K | 0.27 |
| Grüneisen parameter, αBV/Cv | the potential against DFT | 1.75 × (1.00/1.00 − 1) | 0.00 |
| Cp (J/(K mol of atoms)) | supercell, mesh and strain | 19.82 − 19.81 | 0.01 |
| Cp (J/(K mol of atoms)) | the expansion's bar | 2 × 3.85/25.02 × 0.26, which is Cp − Cv | 0.08 |
| Vibrational entropy (J/(K mol of atoms)) | supercell, mesh and strain | 20.23 − 20.23 | 0.00 |
| Vibrational entropy (J/(K mol of atoms)) | the potential against DFT | 1.5R × ln 1.00 | 0.00 |
| Static bulk modulus (GPa) | supercell, mesh and strain | 197.86 − 197.83 | 0.03 |
| Static bulk modulus (GPa) | the potential against DFT | 197.83 × (1/1.00 − 1) | 0.00 |
| Bulk modulus, quasi-harmonic over volume (GPa) | the fit's range | 182.41 − 181.93 | 0.48 |
| Bulk modulus, quasi-harmonic over volume (GPa) | the potential against DFT | 181.93 × (1/1.00 − 1) | 0.00 |

A value's bar is the root of the sum of the squares of its changes, and at least one in the last place that is printed.

### Ordering F1-3

The ordering (P-1, 60 atoms) was taken from DFT and relaxed again in the learned potential, since phonons need a structure at rest in the forces that are used. Its volume went from 11.569 to 11.467 Å³ per atom, a change of −0.9%, and the furthest that an atom moved within the cell was 0.006 Å. The conventional cell is then a = 9.442, b = 9.442 and c = 9.445 Å, with α = 80.4°, β = 60.1° and γ = 70.5°.

The force constants come from moving each of the 60 atoms of the primitive cell by ±0.02 Å along three axes, in a supercell of 3240 atoms whose shortest repeat is 36.2 Å. On a mesh of 6×6×6 wave vectors, which avoids Γ, the frequencies reach 25.82 THz and average 10.24 THz. The lowest is 0.56 THz, so none is imaginary.

The mesh's modes are spread as follows, per atom of the crystal. Each mode is divided among the elements by their shares of its kinetic energy.

| Frequency (THz) | All | O | Ti | Ge | Sr | Ru |
| --- | --- | --- | --- | --- | --- | --- |
| 0.00 to 0.86 | 0.0009 | 0.0002 | 0.0001 | 0.0001 | 0.0004 | 0.0001 |
| 0.86 to 1.72 | 0.0066 | 0.0020 | 0.0007 | 0.0007 | 0.0029 | 0.0004 |
| 1.72 to 2.58 | 0.0307 | 0.0117 | 0.0023 | 0.0021 | 0.0133 | 0.0012 |
| 2.58 to 3.44 | 0.1597 | 0.0301 | 0.0112 | 0.0051 | 0.1107 | 0.0026 |
| 3.44 to 4.30 | 0.3816 | 0.0331 | 0.0128 | 0.0046 | 0.3279 | 0.0033 |
| 4.30 to 5.16 | 0.1594 | 0.0528 | 0.0056 | 0.0083 | 0.0833 | 0.0095 |
| 5.16 to 6.02 | 0.2228 | 0.1125 | 0.0239 | 0.0366 | 0.0298 | 0.0201 |
| 6.02 to 6.89 | 0.1310 | 0.0746 | 0.0161 | 0.0237 | 0.0084 | 0.0082 |
| 6.89 to 7.75 | 0.1181 | 0.0728 | 0.0149 | 0.0201 | 0.0042 | 0.0061 |
| 7.75 to 8.61 | 0.1773 | 0.1183 | 0.0330 | 0.0174 | 0.0043 | 0.0043 |
| 8.61 to 9.47 | 0.1660 | 0.1156 | 0.0244 | 0.0176 | 0.0024 | 0.0060 |
| 9.47 to 10.33 | 0.1722 | 0.1210 | 0.0307 | 0.0113 | 0.0024 | 0.0068 |
| 10.33 to 11.19 | 0.1637 | 0.1088 | 0.0289 | 0.0153 | 0.0022 | 0.0086 |
| 11.19 to 12.05 | 0.1265 | 0.0797 | 0.0258 | 0.0115 | 0.0018 | 0.0078 |
| 12.05 to 12.91 | 0.1185 | 0.0903 | 0.0164 | 0.0061 | 0.0018 | 0.0039 |
| 12.91 to 13.77 | 0.0731 | 0.0569 | 0.0094 | 0.0044 | 0.0010 | 0.0014 |
| 13.77 to 14.63 | 0.1017 | 0.0870 | 0.0094 | 0.0037 | 0.0008 | 0.0008 |
| 14.63 to 15.49 | 0.1664 | 0.1340 | 0.0217 | 0.0079 | 0.0014 | 0.0014 |
| 15.49 to 16.35 | 0.0434 | 0.0371 | 0.0036 | 0.0016 | 0.0002 | 0.0008 |
| 16.35 to 17.21 | 0.0133 | 0.0125 | 0.0004 | 0.0001 | 0.0000 | 0.0003 |
| 17.21 to 18.07 | 0.0719 | 0.0691 | 0.0010 | 0.0001 | 0.0001 | 0.0017 |
| 18.07 to 18.94 | 0.1549 | 0.1503 | 0.0018 | 0.0002 | 0.0001 | 0.0024 |
| 18.94 to 19.80 | 0.0142 | 0.0138 | 0.0001 | 0.0000 | 0.0000 | 0.0002 |
| 19.80 to 20.66 | 0.0275 | 0.0268 | 0.0003 | 0.0001 | 0.0000 | 0.0002 |
| 20.66 to 21.52 | 0.0068 | 0.0064 | 0.0002 | 0.0001 | 0.0000 | 0.0001 |
| 21.52 to 22.38 | 0.0136 | 0.0129 | 0.0004 | 0.0001 | 0.0000 | 0.0001 |
| 22.38 to 23.24 | 0.0113 | 0.0107 | 0.0004 | 0.0001 | 0.0000 | 0.0000 |
| 23.24 to 24.10 | 0.0312 | 0.0295 | 0.0013 | 0.0001 | 0.0002 | 0.0001 |
| 24.10 to 24.96 | 0.0773 | 0.0731 | 0.0027 | 0.0005 | 0.0003 | 0.0007 |
| 24.96 to 25.82 | 0.0582 | 0.0563 | 0.0004 | 0.0007 | 0.0001 | 0.0007 |

#### Heat capacity and entropy

With x = hν/kT, a mode adds k·x²eˣ/(eˣ − 1)² to the heat capacity, k[x/(eˣ − 1) − ln(1 − e⁻ˣ)] to the entropy, and hν/2 + kT ln(1 − e⁻ˣ) to the free energy. These are averaged over the mesh, and given per atom. The mean square frequency is 140.31 THz², which corresponds to a Debye temperature of (h/k)·√(5⟨ν²⟩/3) = 734 K.

| T (K) | Free energy (meV) | Energy (meV) | Entropy (k) | Cv (k) | Cv (J/(g K)) |
| --- | --- | --- | --- | --- | --- |
| 0 | 63.50 | 63.50 | 0.0000 | 0.0000 | 0.0000 |
| 30 | 63.49 | 63.54 | 0.0216 | 0.0848 | 0.0176 |
| 40 | 63.45 | 63.66 | 0.0610 | 0.2004 | 0.0415 |
| 50 | 63.38 | 63.89 | 0.1201 | 0.3366 | 0.0698 |
| 75 | 62.91 | 65.00 | 0.3230 | 0.6849 | 0.1419 |
| 100 | 61.96 | 66.82 | 0.5647 | 1.0043 | 0.2081 |
| 125 | 60.47 | 69.30 | 0.8196 | 1.2845 | 0.2662 |
| 150 | 58.43 | 72.33 | 1.0757 | 1.5249 | 0.3160 |
| 200 | 52.72 | 79.75 | 1.5687 | 1.8997 | 0.3937 |
| 250 | 44.96 | 88.54 | 2.0228 | 2.1642 | 0.4485 |
| 300 | 35.35 | 98.29 | 2.4349 | 2.3519 | 0.4874 |
| 350 | 24.04 | 108.73 | 2.8081 | 2.4870 | 0.5154 |
| 400 | 11.20 | 119.67 | 3.1470 | 2.5861 | 0.5359 |
| 450 | −3.04 | 130.98 | 3.4561 | 2.6604 | 0.5513 |
| 500 | −18.55 | 142.57 | 3.7395 | 2.7170 | 0.5631 |
| 600 | −53.00 | 166.35 | 4.2424 | 2.7958 | 0.5794 |
| 700 | −91.47 | 190.68 | 4.6774 | 2.8463 | 0.5899 |
| 800 | −133.46 | 215.36 | 5.0599 | 2.8805 | 0.5969 |
| 900 | −178.56 | 240.29 | 5.4006 | 2.9045 | 0.6019 |
| 1000 | −226.44 | 265.40 | 5.7076 | 2.9220 | 0.6055 |

#### Stiffness

The cell was strained by ±0.6% in each of the six Voigt directions, with shears as engineering strains, and its atoms were relaxed each time. x, y and z are the Cartesian axes in which the conventional cell's unit vectors are a = (−0.333, −0.943, 0.000), b = (−1.000, 0.000, 0.000), c = (−0.168, −0.470, −0.867). Stresses are in GPa, and positive in tension.

| Strain | xx | yy | zz | yz | xz | xy | Energy (meV/atom) | Largest shift (Å) |
| --- | --- | --- | --- | --- | --- | --- | --- | --- |
| +xx | 2.152 | 0.660 | 0.672 | −0.007 | −0.002 | −0.022 | 0.467 | 0.005 |
| −xx | −2.240 | −0.694 | −0.696 | 0.006 | 0.002 | 0.005 | 0.479 | 0.006 |
| +yy | 0.661 | 2.168 | 0.656 | 0.000 | 0.005 | 0.002 | 0.470 | 0.004 |
| −yy | −0.693 | −2.238 | −0.686 | −0.002 | −0.005 | −0.003 | 0.480 | 0.004 |
| +zz | 0.670 | 0.654 | 2.169 | −0.003 | 0.001 | 0.023 | 0.470 | 0.004 |
| −zz | −0.698 | −0.688 | −2.251 | 0.002 | −0.001 | −0.014 | 0.482 | 0.006 |
| +yz | −0.011 | −0.007 | −0.013 | 0.730 | 0.021 | 0.002 | 0.158 | 0.004 |
| −yz | 0.003 | −0.009 | −0.007 | −0.729 | −0.021 | 0.003 | 0.157 | 0.006 |
| +xz | −0.008 | 0.001 | −0.006 | 0.021 | 0.745 | 0.004 | 0.162 | 0.004 |
| −xz | −0.003 | −0.009 | −0.007 | −0.021 | −0.745 | −0.002 | 0.162 | 0.004 |
| +xy | −0.024 | −0.006 | 0.016 | −0.001 | 0.003 | 0.736 | 0.158 | 0.009 |
| −xy | 0.004 | −0.011 | −0.023 | 0.001 | −0.003 | −0.744 | 0.161 | 0.004 |

Each column of the stiffness is the difference between two such stresses over 0.012. So C₁₁ = (2.152 − (−2.240))/0.012 = 366.0 GPa. Making the matrix symmetric and giving it the relaxed structure's symmetry changes no entry by more than 0.1 GPa.

| C (GPa) | xx | yy | zz | yz | xz | xy |
| --- | --- | --- | --- | --- | --- | --- |
| xx | 366.0 | 112.9 | 114.1 | −1.1 | −0.4 | −2.3 |
| yy | 112.9 | 367.2 | 111.9 | 0.2 | 0.9 | 0.4 |
| zz | 114.1 | 111.9 | 368.3 | −0.5 | 0.1 | 3.2 |
| yz | −1.1 | 0.2 | −0.5 | 121.6 | 3.5 | −0.2 |
| xz | −0.4 | 0.9 | 0.1 | 3.5 | 124.2 | 0.5 |
| xy | −2.3 | 0.4 | 3.2 | −0.2 | 0.5 | 123.3 |

Its least eigenvalue is 119.2 GPa, so it resists every strain. Its inverse is the compliance S, and one over the sum of S's upper left nine entries is the static bulk modulus under even pressure, 197.7 GPa.

#### Grüneisen parameters

The force constants were calculated again in each of the twelve strained cells. A mode with eigenvector e and angular frequency ω then has γᵢ = −⟨e|∂D/∂εᵢ|e⟩/(2ω²) = −∂ln ω/∂εᵢ, where D is the dynamical matrix, and its volume parameter is the mean of γ along x, y and z. The optical modes at Γ are these. Modes within 0.005 THz share their mean. No separate long-range electric term is added to the phonons, so the splitting of longitudinal from transverse optical modes is missing at Γ and rough near it.

| Mode | THz | Mostly | γ xx | γ yy | γ zz | γ volume |
| --- | --- | --- | --- | --- | --- | --- |
| 4 | 1.20 | O 99% | −28.16 | −17.45 | 15.06 | −10.19 |
| 5 | 1.27 | O 99% | 17.00 | −6.48 | −33.61 | −7.70 |
| 6 | 1.47 | O 99% | −13.27 | −1.13 | −2.46 | −5.62 |
| 7 | 3.29 | Sr 92% | 2.82 | 1.79 | 4.85 | 3.15 |
| 8 | 3.33 | Sr 90% | 1.97 | 3.41 | 3.92 | 3.10 |
| 9 | 3.36 | Sr 80% | 2.38 | 3.88 | 2.44 | 2.90 |
| 10 | 3.41 | Sr 88% | 2.49 | 3.28 | 2.45 | 2.74 |
| 11 | 3.42 | Sr 82% | 2.49 | 3.28 | 2.45 | 2.74 |
| 12 | 3.42 | Sr 88% | 3.02 | 2.01 | 3.67 | 2.90 |
| 13 | 3.47 | Sr 89% | 2.06 | 2.44 | 3.27 | 2.59 |
| 14 | 3.47 | Sr 90% | 2.06 | 2.44 | 3.27 | 2.59 |
| 15 | 3.47 | Sr 93% | 2.06 | 2.44 | 3.27 | 2.59 |
| 16 | 3.50 | Sr 90% | 1.38 | 4.06 | 2.34 | 2.60 |
| 17 | 3.57 | Sr 94% | 3.35 | 2.13 | 2.25 | 2.57 |
| 18 | 3.57 | Sr 95% | 3.35 | 2.13 | 2.25 | 2.57 |
| 19 | 3.58 | Sr 93% | 3.17 | 2.26 | 2.69 | 2.70 |
| 20 | 3.59 | Sr 93% | 4.02 | 1.83 | 2.27 | 2.71 |
| 21 | 3.62 | Sr 86% | 2.49 | 2.11 | 3.57 | 2.72 |
| 22 | 3.66 | Sr 84% | 1.96 | 3.05 | 2.23 | 2.41 |
| 23 | 3.68 | Sr 89% | 1.98 | 2.64 | 3.58 | 2.73 |
| 24 | 3.72 | Sr 96% | 2.70 | 2.04 | 2.18 | 2.30 |
| 25 | 3.72 | Sr 87% | 2.70 | 2.04 | 2.18 | 2.30 |
| 26 | 3.74 | Sr 94% | 4.08 | 1.58 | 1.33 | 2.33 |
| 27 | 3.75 | Sr 93% | 3.31 | 1.32 | 2.08 | 2.24 |
| 28 | 3.86 | Sr 99% | 3.05 | 4.00 | 0.09 | 2.38 |
| 29 | 3.88 | Sr 86% | 2.26 | 2.53 | 3.47 | 2.75 |
| 30 | 3.92 | Sr 99% | 2.73 | 3.42 | 0.52 | 2.22 |
| 31 | 3.95 | Sr 89% | 2.41 | 2.64 | 2.56 | 2.53 |
| 32 | 4.08 | Sr 92% | 3.98 | 1.76 | 1.44 | 2.39 |
| 33 | 4.26 | Sr 85% | 1.82 | 2.25 | 2.66 | 2.24 |
| 34 | 4.34 | Sr 87% | 1.63 | 2.78 | 2.29 | 2.23 |
| 35 | 4.39 | Sr 82% | 1.84 | 1.92 | 2.83 | 2.19 |
| 36 | 4.41 | Sr 89% | 1.73 | 2.00 | 2.72 | 2.15 |
| 37 | 4.53 | Sr 99% | 1.54 | 1.02 | 3.78 | 2.11 |
| 38 | 4.53 | Sr 99% | 2.36 | 2.64 | 1.27 | 2.09 |
| 39 | 4.54 | Sr 100% | 2.36 | 2.64 | 1.27 | 2.09 |
| 40 | 4.77 | Sr 50% | 3.82 | 3.11 | 2.23 | 3.05 |
| 41 | 4.84 | Sr 54% | 3.29 | 4.53 | 0.91 | 2.91 |
| 42 | 4.96 | Sr 60% | 1.92 | 1.17 | 4.89 | 2.66 |
| 43 | 5.19 | O 84% | 2.69 | 1.70 | 0.42 | 1.60 |
| 44 | 5.25 | O 89% | 2.26 | 0.84 | 1.16 | 1.42 |
| 45 | 5.48 | O 52% | 2.70 | 2.57 | 0.86 | 2.04 |
| 46 | 5.53 | O 51% | 1.92 | 1.15 | 3.34 | 2.14 |
| 47 | 5.56 | O 52% | 2.07 | 3.12 | 1.20 | 2.13 |
| 48 | 5.58 | O 45% | 2.84 | 2.21 | 0.59 | 1.88 |
| 49 | 5.59 | O 49% | 2.32 | 1.50 | 0.96 | 1.59 |
| 50 | 5.66 | O 82% | 1.85 | 0.93 | 1.76 | 1.51 |
| 51 | 5.71 | O 46% | 1.26 | 1.56 | 1.60 | 1.47 |
| 52 | 5.77 | O 61% | 1.80 | 1.68 | 1.20 | 1.56 |
| 53 | 5.81 | O 58% | 1.71 | 1.54 | 0.96 | 1.40 |
| 54 | 5.84 | O 44% | 1.69 | 1.14 | 2.33 | 1.72 |
| 55 | 5.92 | O 68% | 1.48 | 1.60 | 2.53 | 1.87 |
| 56 | 5.96 | O 41% | 1.37 | 1.86 | 1.91 | 1.72 |
| 57 | 6.00 | O 79% | 1.17 | 2.15 | 1.21 | 1.51 |
| 58 | 6.01 | O 41% | 0.84 | 1.11 | 2.30 | 1.42 |
| 59 | 6.03 | Ge 43% | 0.66 | 1.17 | 2.14 | 1.32 |
| 60 | 6.08 | O 52% | 0.42 | 0.93 | 2.09 | 1.14 |
| 61 | 6.30 | O 98% | 0.84 | 0.75 | 0.56 | 0.72 |
| 62 | 6.81 | O 74% | 2.53 | 1.62 | 2.29 | 2.14 |
| 63 | 6.83 | O 77% | 2.05 | 1.37 | 2.52 | 1.98 |
| 64 | 6.87 | O 42% | 2.20 | 2.14 | 1.57 | 1.97 |
| 65 | 6.92 | O 46% | 2.31 | 1.91 | 1.45 | 1.89 |
| 66 | 7.03 | O 93% | 0.92 | 1.00 | 1.06 | 0.99 |
| 67 | 7.10 | O 90% | 1.06 | 1.43 | 0.44 | 0.98 |
| 68 | 7.12 | O 98% | 1.02 | 1.34 | −0.12 | 0.75 |
| 69 | 7.14 | O 36% | 1.14 | 1.36 | 2.18 | 1.56 |
| 70 | 7.35 | Ge 53% | 0.98 | 1.31 | 2.30 | 1.53 |
| 71 | 7.42 | O 48% | 2.23 | 3.87 | 3.84 | 3.31 |
| 72 | 7.66 | O 72% | 1.34 | 2.37 | 2.58 | 2.10 |
| 73 | 7.67 | O 59% | 2.16 | 2.62 | 1.51 | 2.09 |
| 74 | 7.80 | O 49% | 1.92 | 2.16 | 3.90 | 2.66 |
| 75 | 7.96 | Ge 37% | 2.81 | 1.80 | 1.28 | 1.96 |
| 76 | 7.96 | O 57% | 2.81 | 1.80 | 1.28 | 1.96 |
| 77 | 7.98 | O 79% | 1.83 | 1.32 | 0.99 | 1.38 |
| 78 | 8.00 | O 71% | 1.44 | 2.13 | 1.44 | 1.67 |
| 79 | 8.08 | O 78% | 1.63 | 1.64 | 1.11 | 1.46 |
| 80 | 8.23 | O 70% | 1.27 | 1.88 | 1.41 | 1.52 |
| 81 | 8.28 | O 66% | 1.34 | 1.70 | 2.57 | 1.87 |
| 82 | 8.31 | O 64% | 1.62 | 2.46 | 1.40 | 1.82 |
| 83 | 8.44 | O 53% | 0.98 | 1.25 | 3.05 | 1.76 |
| 84 | 8.49 | O 54% | 1.10 | 1.41 | 2.81 | 1.77 |
| 85 | 8.58 | O 66% | 2.21 | 1.62 | 1.44 | 1.76 |
| 86 | 8.75 | O 58% | 1.39 | 2.00 | 2.26 | 1.88 |
| 87 | 8.85 | O 67% | 1.62 | 1.55 | 1.99 | 1.72 |
| 88 | 8.91 | O 99% | 1.51 | 0.78 | 0.40 | 0.90 |
| 89 | 8.94 | O 96% | 0.60 | 0.99 | 1.50 | 1.03 |
| 90 | 8.97 | O 87% | 2.42 | 1.72 | 0.72 | 1.62 |
| 91 | 9.02 | O 97% | 0.89 | 1.27 | 0.80 | 0.98 |
| 92 | 9.14 | O 59% | 1.34 | 1.63 | 2.07 | 1.68 |
| 93 | 9.17 | O 57% | 1.73 | 2.14 | 2.29 | 2.05 |
| 94 | 9.35 | O 93% | 1.31 | 0.86 | 0.87 | 1.02 |
| 95 | 9.46 | O 48% | 1.57 | 1.35 | 1.45 | 1.46 |
| 96 | 9.55 | O 48% | 1.41 | 1.69 | 2.08 | 1.73 |
| 97 | 9.65 | Ti 60% | 1.38 | 1.84 | 3.00 | 2.07 |
| 98 | 9.70 | O 58% | 1.50 | 1.49 | 1.44 | 1.47 |
| 99 | 9.72 | O 51% | 1.43 | 1.46 | 1.80 | 1.56 |
| 100 | 9.82 | Ti 51% | 2.60 | 2.55 | 1.37 | 2.17 |
| 101 | 9.89 | O 79% | 2.46 | 1.51 | 0.47 | 1.48 |
| 102 | 9.97 | O 59% | 2.19 | 1.45 | 1.28 | 1.64 |
| 103 | 10.25 | O 74% | 0.86 | 1.38 | 1.50 | 1.25 |
| 104 | 10.28 | O 96% | 1.25 | 0.87 | 0.84 | 0.98 |
| 105 | 10.38 | O 66% | 1.57 | 0.95 | 0.96 | 1.16 |
| 106 | 10.40 | O 76% | 0.56 | 1.29 | 1.62 | 1.15 |
| 107 | 10.79 | O 73% | 1.74 | 1.32 | 1.00 | 1.35 |
| 108 | 10.84 | O 75% | 1.05 | 1.18 | 1.46 | 1.23 |
| 109 | 10.92 | O 81% | 0.81 | 1.53 | 1.11 | 1.15 |
| 110 | 11.17 | O 64% | 1.86 | 1.19 | 0.99 | 1.35 |
| 111 | 11.33 | O 67% | 1.71 | 1.23 | 0.85 | 1.26 |
| 112 | 11.35 | O 70% | 2.35 | 1.75 | 1.21 | 1.77 |
| 113 | 11.41 | O 85% | 2.11 | 1.71 | 0.72 | 1.51 |
| 114 | 11.46 | Ti 36% | 0.93 | 1.45 | 2.64 | 1.67 |
| 115 | 11.57 | O 99% | 1.02 | 0.79 | 0.63 | 0.81 |
| 116 | 11.63 | O 73% | 1.03 | 1.33 | 1.59 | 1.31 |
| 117 | 11.70 | O 79% | 1.24 | 1.05 | 1.03 | 1.11 |
| 118 | 11.76 | Ti 49% | 3.02 | 1.52 | −0.01 | 1.51 |
| 119 | 11.77 | Ti 43% | 0.74 | 1.45 | 1.83 | 1.34 |
| 120 | 11.87 | O 80% | 1.22 | 0.90 | 0.72 | 0.95 |
| 121 | 11.90 | O 55% | 0.79 | 1.31 | 1.85 | 1.32 |
| 122 | 11.93 | O 83% | 0.71 | 1.02 | 1.21 | 0.98 |
| 123 | 12.02 | O 84% | 0.82 | 1.03 | 1.04 | 0.96 |
| 124 | 12.14 | O 66% | 0.63 | 1.04 | 1.38 | 1.02 |
| 125 | 12.16 | O 93% | 1.02 | 1.01 | 0.74 | 0.92 |
| 126 | 12.17 | O 72% | 0.71 | 1.06 | 1.12 | 0.96 |
| 127 | 12.24 | O 66% | 1.21 | 1.10 | 0.77 | 1.03 |
| 128 | 12.25 | O 86% | 1.27 | 0.89 | 1.14 | 1.10 |
| 129 | 12.31 | O 80% | 0.79 | 0.72 | 1.27 | 0.93 |
| 130 | 12.36 | O 80% | 0.81 | 0.84 | 1.12 | 0.92 |
| 131 | 12.40 | O 43% | 1.20 | 1.72 | 2.01 | 1.65 |
| 132 | 13.48 | O 97% | 1.05 | 0.91 | 0.64 | 0.87 |
| 133 | 13.52 | O 95% | 0.51 | 0.81 | 1.26 | 0.86 |
| 134 | 13.58 | O 100% | 1.02 | 0.87 | 0.74 | 0.88 |
| 135 | 13.79 | O 89% | 0.91 | 0.98 | 1.22 | 1.04 |
| 136 | 14.46 | O 96% | 2.27 | 2.83 | 3.63 | 2.91 |
| 137 | 14.58 | O 78% | 1.81 | 1.49 | 1.13 | 1.48 |
| 138 | 14.68 | O 90% | 2.41 | 1.96 | 1.52 | 1.96 |
| 139 | 14.71 | O 86% | 1.47 | 1.62 | 1.65 | 1.58 |
| 140 | 14.74 | O 88% | 2.28 | 2.19 | 1.78 | 2.08 |
| 141 | 14.79 | O 90% | 2.14 | 1.97 | 1.87 | 1.99 |
| 142 | 14.86 | O 81% | 1.51 | 1.51 | 1.57 | 1.53 |
| 143 | 14.90 | O 75% | 0.95 | 1.01 | 1.23 | 1.06 |
| 144 | 14.92 | O 86% | 1.16 | 1.45 | 1.81 | 1.47 |
| 145 | 15.02 | O 78% | 1.10 | 1.23 | 1.44 | 1.26 |
| 146 | 15.14 | O 68% | 0.66 | 0.86 | 1.04 | 0.86 |
| 147 | 15.20 | O 70% | 0.83 | 0.87 | 0.94 | 0.88 |
| 148 | 15.30 | O 66% | 1.52 | 0.90 | 0.44 | 0.95 |
| 149 | 15.36 | O 82% | 2.02 | 1.65 | 1.47 | 1.71 |
| 150 | 15.65 | O 83% | 1.18 | 1.81 | 1.69 | 1.56 |
| 151 | 16.08 | O 95% | 2.93 | 2.86 | 1.88 | 2.55 |
| 152 | 16.42 | O 93% | 2.25 | 2.25 | 2.52 | 2.34 |
| 153 | 17.69 | O 94% | 2.88 | 2.44 | 1.85 | 2.39 |
| 154 | 17.79 | O 92% | 2.19 | 2.18 | 2.50 | 2.29 |
| 155 | 17.81 | O 96% | 3.54 | 2.27 | 1.01 | 2.28 |
| 156 | 17.97 | O 97% | 1.90 | 2.65 | 2.60 | 2.38 |
| 157 | 18.13 | O 97% | 2.95 | 2.35 | 1.65 | 2.32 |
| 158 | 18.17 | O 98% | 1.65 | 2.48 | 3.08 | 2.40 |
| 159 | 18.21 | O 93% | 1.61 | 2.20 | 3.24 | 2.35 |
| 160 | 18.24 | O 98% | 1.56 | 2.21 | 3.26 | 2.34 |
| 161 | 18.39 | O 98% | 1.69 | 2.53 | 2.35 | 2.19 |
| 162 | 18.47 | O 99% | 2.69 | 2.09 | 1.86 | 2.21 |
| 163 | 18.48 | O 96% | 2.69 | 2.09 | 1.86 | 2.21 |
| 164 | 18.53 | O 95% | 1.68 | 2.47 | 2.97 | 2.37 |
| 165 | 18.62 | O 98% | 1.85 | 1.86 | 3.00 | 2.24 |
| 166 | 18.81 | O 98% | 2.42 | 2.37 | 1.96 | 2.25 |
| 167 | 18.82 | O 96% | 2.69 | 2.18 | 2.15 | 2.34 |
| 168 | 19.91 | O 99% | 1.98 | 2.05 | 2.64 | 2.22 |
| 169 | 20.78 | O 98% | 1.91 | 1.96 | 2.38 | 2.09 |
| 170 | 23.04 | O 96% | 1.84 | 1.39 | 1.27 | 1.50 |
| 171 | 23.89 | O 95% | 1.78 | 1.67 | 1.54 | 1.66 |
| 172 | 24.00 | O 95% | 1.76 | 1.64 | 1.50 | 1.63 |
| 173 | 24.34 | O 94% | 1.55 | 1.64 | 1.73 | 1.64 |
| 174 | 24.43 | O 93% | 1.43 | 1.62 | 1.81 | 1.62 |
| 175 | 24.60 | O 96% | 1.15 | 1.57 | 1.95 | 1.56 |
| 176 | 24.74 | O 96% | 1.61 | 1.47 | 1.56 | 1.55 |
| 177 | 24.81 | O 97% | 1.51 | 1.50 | 1.66 | 1.55 |
| 178 | 25.11 | O 97% | 1.55 | 1.51 | 1.50 | 1.52 |
| 179 | 25.17 | O 94% | 1.79 | 1.61 | 1.33 | 1.58 |
| 180 | 25.83 | O 99% | 1.82 | 1.46 | 1.25 | 1.51 |

Over the whole mesh, with the branches numbered by frequency at each wave vector:

| Branch | Range (THz) | Mean γ | Its standard deviation | Heat capacity at 300 K (k) | Mostly |
| --- | --- | --- | --- | --- | --- |
| 1 | 0.56 to 2.80 | 1.54 | 1.12 | 0.990 | Sr 50% |
| 2 | 0.58 to 2.85 | 1.42 | 0.50 | 0.989 | Sr 56% |
| 3 | 0.94 to 3.05 | 0.64 | 1.77 | 0.986 | O 49% |
| 4 | 1.38 to 3.13 | 1.53 | 1.33 | 0.984 | Sr 56% |
| 5 | 1.55 to 3.22 | 1.32 | 1.35 | 0.982 | Sr 50% |
| 6 | 1.77 to 3.32 | 1.74 | 1.17 | 0.980 | Sr 58% |
| 7 | 2.96 to 3.36 | 2.33 | 0.42 | 0.979 | Sr 73% |
| 8 | 3.00 to 3.40 | 2.35 | 0.53 | 0.978 | Sr 74% |
| 9 | 3.11 to 3.45 | 2.45 | 0.41 | 0.977 | Sr 77% |
| 10 | 3.18 to 3.46 | 2.52 | 0.33 | 0.976 | Sr 80% |
| 11 | 3.19 to 3.48 | 2.57 | 0.32 | 0.976 | Sr 81% |
| 12 | 3.23 to 3.51 | 2.56 | 0.23 | 0.975 | Sr 82% |
| 13 | 3.31 to 3.53 | 2.55 | 0.29 | 0.975 | Sr 83% |
| 14 | 3.38 to 3.56 | 2.55 | 0.23 | 0.974 | Sr 87% |
| 15 | 3.39 to 3.62 | 2.52 | 0.27 | 0.974 | Sr 87% |
| 16 | 3.48 to 3.64 | 2.49 | 0.21 | 0.973 | Sr 89% |
| 17 | 3.52 to 3.66 | 2.47 | 0.18 | 0.973 | Sr 89% |
| 18 | 3.54 to 3.69 | 2.47 | 0.14 | 0.973 | Sr 90% |
| 19 | 3.57 to 3.71 | 2.48 | 0.21 | 0.972 | Sr 88% |
| 20 | 3.59 to 3.75 | 2.53 | 0.23 | 0.972 | Sr 87% |
| 21 | 3.60 to 3.80 | 2.51 | 0.22 | 0.971 | Sr 87% |
| 22 | 3.64 to 3.83 | 2.48 | 0.23 | 0.971 | Sr 87% |
| 23 | 3.66 to 3.85 | 2.42 | 0.20 | 0.970 | Sr 87% |
| 24 | 3.69 to 3.96 | 2.37 | 0.22 | 0.970 | Sr 86% |
| 25 | 3.70 to 3.97 | 2.32 | 0.18 | 0.969 | Sr 86% |
| 26 | 3.73 to 3.99 | 2.27 | 0.19 | 0.969 | Sr 86% |
| 27 | 3.77 to 4.03 | 2.22 | 0.20 | 0.968 | Sr 86% |
| 28 | 3.80 to 4.10 | 2.22 | 0.22 | 0.967 | Sr 84% |
| 29 | 3.83 to 4.13 | 2.23 | 0.23 | 0.967 | Sr 85% |
| 30 | 3.88 to 4.17 | 2.18 | 0.29 | 0.966 | Sr 84% |
| 31 | 3.95 to 4.19 | 2.13 | 0.25 | 0.965 | Sr 84% |
| 32 | 3.97 to 4.23 | 2.16 | 0.20 | 0.964 | Sr 85% |
| 33 | 4.02 to 4.33 | 2.08 | 0.26 | 0.963 | Sr 82% |
| 34 | 4.14 to 4.38 | 2.09 | 0.24 | 0.963 | Sr 83% |
| 35 | 4.17 to 4.41 | 2.09 | 0.19 | 0.962 | Sr 86% |
| 36 | 4.24 to 4.46 | 2.02 | 0.23 | 0.961 | Sr 83% |
| 37 | 4.28 to 4.51 | 2.03 | 0.20 | 0.960 | Sr 84% |
| 38 | 4.32 to 4.78 | 1.96 | 0.24 | 0.959 | Sr 80% |
| 39 | 4.37 to 4.84 | 1.86 | 0.33 | 0.958 | Sr 70% |
| 40 | 4.39 to 4.96 | 1.66 | 0.47 | 0.956 | Sr 47% |
| 41 | 4.45 to 5.00 | 1.57 | 0.47 | 0.953 | O 53% |
| 42 | 4.49 to 5.12 | 1.63 | 0.47 | 0.951 | O 53% |
| 43 | 4.73 to 5.37 | 1.70 | 0.47 | 0.948 | O 54% |
| 44 | 4.88 to 5.42 | 1.75 | 0.40 | 0.946 | O 47% |
| 45 | 4.96 to 5.45 | 1.78 | 0.36 | 0.945 | O 48% |
| 46 | 5.10 to 5.50 | 1.73 | 0.24 | 0.943 | O 43% |
| 47 | 5.17 to 5.56 | 1.74 | 0.28 | 0.941 | O 47% |
| 48 | 5.24 to 5.60 | 1.74 | 0.25 | 0.940 | O 49% |
| 49 | 5.29 to 5.64 | 1.77 | 0.25 | 0.939 | O 50% |
| 50 | 5.34 to 5.75 | 1.73 | 0.24 | 0.937 | O 51% |
| 51 | 5.39 to 5.80 | 1.75 | 0.25 | 0.936 | O 51% |
| 52 | 5.47 to 5.86 | 1.74 | 0.21 | 0.934 | O 51% |
| 53 | 5.50 to 5.97 | 1.78 | 0.22 | 0.933 | O 52% |
| 54 | 5.54 to 6.01 | 1.76 | 0.20 | 0.932 | O 52% |
| 55 | 5.55 to 6.08 | 1.74 | 0.20 | 0.931 | O 52% |
| 56 | 5.71 to 6.15 | 1.75 | 0.22 | 0.929 | O 52% |
| 57 | 5.73 to 6.18 | 1.70 | 0.21 | 0.928 | O 54% |
| 58 | 5.79 to 6.31 | 1.68 | 0.21 | 0.926 | O 54% |
| 59 | 5.83 to 6.43 | 1.63 | 0.24 | 0.924 | O 55% |
| 60 | 5.86 to 6.46 | 1.57 | 0.22 | 0.923 | O 58% |
| 61 | 5.98 to 6.61 | 1.55 | 0.23 | 0.920 | O 60% |
| 62 | 6.02 to 6.75 | 1.56 | 0.29 | 0.918 | O 61% |
| 63 | 6.10 to 6.88 | 1.57 | 0.23 | 0.915 | O 59% |
| 64 | 6.20 to 6.95 | 1.61 | 0.26 | 0.912 | O 57% |
| 65 | 6.27 to 7.05 | 1.68 | 0.24 | 0.909 | O 53% |
| 66 | 6.48 to 7.20 | 1.69 | 0.24 | 0.905 | O 55% |
| 67 | 6.60 to 7.33 | 1.71 | 0.23 | 0.902 | O 54% |
| 68 | 6.80 to 7.38 | 1.68 | 0.27 | 0.899 | O 60% |
| 69 | 6.89 to 7.59 | 1.70 | 0.33 | 0.895 | O 60% |
| 70 | 6.99 to 7.67 | 1.74 | 0.35 | 0.892 | O 65% |
| 71 | 7.19 to 7.75 | 2.04 | 0.50 | 0.887 | O 64% |
| 72 | 7.36 to 7.90 | 2.08 | 0.46 | 0.884 | O 67% |
| 73 | 7.55 to 7.97 | 2.02 | 0.49 | 0.881 | O 69% |
| 74 | 7.59 to 8.02 | 2.05 | 0.40 | 0.879 | O 66% |
| 75 | 7.67 to 8.15 | 1.94 | 0.39 | 0.877 | O 66% |
| 76 | 7.69 to 8.21 | 1.92 | 0.34 | 0.874 | O 67% |
| 77 | 7.76 to 8.29 | 1.87 | 0.37 | 0.872 | O 68% |
| 78 | 7.81 to 8.36 | 1.81 | 0.29 | 0.870 | O 68% |
| 79 | 7.90 to 8.47 | 1.87 | 0.33 | 0.868 | O 68% |
| 80 | 8.02 to 8.57 | 1.86 | 0.30 | 0.865 | O 67% |
| 81 | 8.14 to 8.73 | 1.76 | 0.30 | 0.863 | O 66% |
| 82 | 8.27 to 8.77 | 1.76 | 0.29 | 0.861 | O 67% |
| 83 | 8.37 to 8.82 | 1.81 | 0.28 | 0.858 | O 64% |
| 84 | 8.43 to 8.89 | 1.73 | 0.25 | 0.856 | O 67% |
| 85 | 8.53 to 8.92 | 1.68 | 0.26 | 0.853 | O 67% |
| 86 | 8.60 to 9.08 | 1.63 | 0.26 | 0.850 | O 69% |
| 87 | 8.74 to 9.09 | 1.56 | 0.25 | 0.848 | O 70% |
| 88 | 8.81 to 9.14 | 1.52 | 0.20 | 0.845 | O 69% |
| 89 | 8.86 to 9.19 | 1.50 | 0.21 | 0.842 | O 69% |
| 90 | 8.94 to 9.28 | 1.48 | 0.21 | 0.840 | O 70% |
| 91 | 9.08 to 9.37 | 1.46 | 0.22 | 0.837 | O 70% |
| 92 | 9.13 to 9.53 | 1.44 | 0.25 | 0.834 | O 71% |
| 93 | 9.18 to 9.60 | 1.43 | 0.24 | 0.831 | O 71% |
| 94 | 9.32 to 9.64 | 1.46 | 0.25 | 0.828 | O 71% |
| 95 | 9.37 to 9.73 | 1.49 | 0.27 | 0.825 | O 69% |
| 96 | 9.45 to 9.84 | 1.51 | 0.25 | 0.822 | O 67% |
| 97 | 9.56 to 9.94 | 1.48 | 0.25 | 0.819 | O 67% |
| 98 | 9.70 to 10.05 | 1.40 | 0.25 | 0.816 | O 68% |
| 99 | 9.75 to 10.08 | 1.33 | 0.18 | 0.813 | O 71% |
| 100 | 9.85 to 10.19 | 1.29 | 0.19 | 0.810 | O 74% |
| 101 | 9.93 to 10.28 | 1.27 | 0.16 | 0.808 | O 72% |
| 102 | 10.01 to 10.34 | 1.30 | 0.15 | 0.806 | O 70% |
| 103 | 10.07 to 10.44 | 1.25 | 0.13 | 0.803 | O 72% |
| 104 | 10.13 to 10.49 | 1.24 | 0.14 | 0.801 | O 73% |
| 105 | 10.16 to 10.66 | 1.26 | 0.13 | 0.798 | O 69% |
| 106 | 10.23 to 10.72 | 1.30 | 0.16 | 0.795 | O 66% |
| 107 | 10.35 to 10.83 | 1.27 | 0.11 | 0.792 | O 69% |
| 108 | 10.42 to 10.97 | 1.27 | 0.13 | 0.790 | O 68% |
| 109 | 10.49 to 11.07 | 1.26 | 0.11 | 0.787 | O 68% |
| 110 | 10.60 to 11.12 | 1.25 | 0.11 | 0.784 | O 67% |
| 111 | 10.66 to 11.21 | 1.25 | 0.12 | 0.781 | O 67% |
| 112 | 10.69 to 11.34 | 1.30 | 0.13 | 0.778 | O 62% |
| 113 | 10.87 to 11.38 | 1.29 | 0.11 | 0.774 | O 62% |
| 114 | 10.92 to 11.49 | 1.28 | 0.15 | 0.771 | O 63% |
| 115 | 11.05 to 11.59 | 1.28 | 0.13 | 0.767 | O 62% |
| 116 | 11.09 to 11.63 | 1.28 | 0.12 | 0.764 | O 60% |
| 117 | 11.20 to 11.69 | 1.26 | 0.14 | 0.761 | O 57% |
| 118 | 11.23 to 11.77 | 1.28 | 0.15 | 0.758 | O 57% |
| 119 | 11.36 to 11.86 | 1.26 | 0.16 | 0.754 | O 59% |
| 120 | 11.46 to 11.98 | 1.19 | 0.16 | 0.750 | O 70% |
| 121 | 11.85 to 12.46 | 1.15 | 0.15 | 0.741 | O 77% |
| 122 | 11.92 to 12.48 | 1.06 | 0.13 | 0.737 | O 79% |
| 123 | 11.97 to 12.59 | 1.10 | 0.13 | 0.732 | O 76% |
| 124 | 12.05 to 12.70 | 1.06 | 0.13 | 0.729 | O 77% |
| 125 | 12.11 to 12.82 | 1.04 | 0.12 | 0.724 | O 77% |
| 126 | 12.18 to 12.89 | 1.06 | 0.13 | 0.719 | O 75% |
| 127 | 12.24 to 12.99 | 1.07 | 0.14 | 0.716 | O 74% |
| 128 | 12.31 to 13.14 | 1.06 | 0.14 | 0.713 | O 74% |
| 129 | 12.40 to 13.29 | 1.01 | 0.09 | 0.707 | O 75% |
| 130 | 12.46 to 13.40 | 1.00 | 0.10 | 0.703 | O 75% |
| 131 | 12.52 to 13.56 | 0.94 | 0.10 | 0.696 | O 76% |
| 132 | 13.20 to 13.60 | 0.91 | 0.06 | 0.691 | O 80% |
| 133 | 13.46 to 14.08 | 0.97 | 0.14 | 0.676 | O 86% |
| 134 | 13.57 to 14.18 | 0.96 | 0.11 | 0.671 | O 86% |
| 135 | 13.82 to 14.31 | 1.02 | 0.15 | 0.666 | O 84% |
| 136 | 14.16 to 14.49 | 1.25 | 0.40 | 0.657 | O 82% |
| 137 | 14.35 to 14.60 | 1.70 | 0.58 | 0.651 | O 87% |
| 138 | 14.45 to 14.69 | 1.93 | 0.44 | 0.648 | O 88% |
| 139 | 14.56 to 14.72 | 2.01 | 0.33 | 0.646 | O 89% |
| 140 | 14.61 to 14.78 | 1.81 | 0.38 | 0.644 | O 86% |
| 141 | 14.65 to 14.80 | 1.70 | 0.32 | 0.642 | O 85% |
| 142 | 14.71 to 14.87 | 1.56 | 0.32 | 0.640 | O 83% |
| 143 | 14.76 to 14.98 | 1.41 | 0.28 | 0.637 | O 82% |
| 144 | 14.79 to 15.01 | 1.38 | 0.28 | 0.635 | O 80% |
| 145 | 14.87 to 15.13 | 1.26 | 0.24 | 0.632 | O 78% |
| 146 | 14.93 to 15.24 | 1.27 | 0.26 | 0.629 | O 77% |
| 147 | 15.01 to 15.34 | 1.33 | 0.27 | 0.625 | O 76% |
| 148 | 15.13 to 15.46 | 1.40 | 0.33 | 0.621 | O 76% |
| 149 | 15.30 to 15.68 | 1.53 | 0.37 | 0.614 | O 78% |
| 150 | 15.48 to 15.95 | 1.77 | 0.38 | 0.606 | O 82% |
| 151 | 15.76 to 16.59 | 2.25 | 0.22 | 0.592 | O 90% |
| 152 | 15.97 to 17.26 | 2.40 | 0.08 | 0.577 | O 94% |
| 153 | 17.45 to 17.88 | 2.42 | 0.07 | 0.534 | O 95% |
| 154 | 17.63 to 17.99 | 2.33 | 0.06 | 0.528 | O 96% |
| 155 | 17.81 to 18.07 | 2.32 | 0.05 | 0.525 | O 96% |
| 156 | 17.83 to 18.10 | 2.33 | 0.04 | 0.523 | O 97% |
| 157 | 17.98 to 18.15 | 2.32 | 0.04 | 0.520 | O 97% |
| 158 | 18.07 to 18.21 | 2.31 | 0.04 | 0.517 | O 97% |
| 159 | 18.12 to 18.25 | 2.29 | 0.04 | 0.516 | O 97% |
| 160 | 18.18 to 18.38 | 2.28 | 0.05 | 0.513 | O 97% |
| 161 | 18.25 to 18.45 | 2.25 | 0.06 | 0.511 | O 97% |
| 162 | 18.32 to 18.49 | 2.25 | 0.05 | 0.508 | O 97% |
| 163 | 18.37 to 18.57 | 2.27 | 0.05 | 0.506 | O 97% |
| 164 | 18.48 to 18.66 | 2.29 | 0.05 | 0.503 | O 97% |
| 165 | 18.58 to 18.88 | 2.27 | 0.05 | 0.497 | O 97% |
| 166 | 18.74 to 19.07 | 2.28 | 0.05 | 0.491 | O 97% |
| 167 | 18.98 to 19.95 | 2.20 | 0.04 | 0.462 | O 97% |
| 168 | 19.86 to 20.59 | 2.10 | 0.09 | 0.445 | O 97% |
| 169 | 20.53 to 22.15 | 1.64 | 0.22 | 0.409 | O 95% |
| 170 | 22.20 to 23.00 | 1.55 | 0.06 | 0.373 | O 95% |
| 171 | 23.55 to 23.99 | 1.65 | 0.01 | 0.337 | O 96% |
| 172 | 23.90 to 24.18 | 1.64 | 0.01 | 0.330 | O 94% |
| 173 | 24.10 to 24.38 | 1.63 | 0.01 | 0.324 | O 92% |
| 174 | 24.21 to 24.55 | 1.62 | 0.01 | 0.320 | O 91% |
| 175 | 24.55 to 24.77 | 1.55 | 0.01 | 0.313 | O 97% |
| 176 | 24.75 to 24.96 | 1.55 | 0.01 | 0.308 | O 97% |
| 177 | 24.79 to 25.12 | 1.54 | 0.01 | 0.305 | O 97% |
| 178 | 24.98 to 25.23 | 1.54 | 0.02 | 0.301 | O 97% |
| 179 | 25.17 to 25.44 | 1.55 | 0.01 | 0.296 | O 96% |
| 180 | 25.37 to 25.82 | 1.52 | 0.01 | 0.289 | O 97% |

#### Expansion to first order

Warming at a fixed cell builds up a thermal pressure, positive in compression, whose slope with temperature is Σ c·γᵢ/V over the modes, where c is a mode's heat capacity. Letting the cell yield turns that into α = S·Σ c·γ/V. At 300 K, Cv = 2.3519 k per atom and V = 11.467 Å³ per atom, so Cv/V = 2.8317 MPa/K.

| Direction | γ, weighted by heat capacity | Thermal pressure's slope (MPa/K) | α (10⁻⁶/K) |
| --- | --- | --- | --- |
| xx | 1.751 | 4.959 | 8.39 |
| yy | 1.746 | 4.944 | 8.36 |
| zz | 1.746 | 4.943 | 8.28 |
| yz | −0.002 | −0.007 | 0.04 |
| xz | 0.005 | 0.015 | 0.07 |
| xy | −0.005 | −0.015 | −0.21 |

The first three add up to a volume coefficient of 25.0×10⁻⁶/K, and the shears are engineering strains. The tensor's principal values are 8.2, 8.3, 8.5×10⁻⁶/K. Zero-point motion alone swells the static cell by 0.75% in volume. The heat capacity at constant pressure adds T·V·α·C·α, which is 0.0309 k per atom at 300 K.

| T (K) | γ = αBV/Cv | α along a (10⁻⁶/K) | along b | along c | α volume | Volume over the static one (%) | Cp (J/(K mol of atoms)) |
| --- | --- | --- | --- | --- | --- | --- | --- |
| 30 | 1.904 | 0.33 | 0.33 | 0.32 | 0.98 | 0.753 | 0.705 |
| 40 | 2.000 | 0.81 | 0.82 | 0.81 | 2.44 | 0.755 | 1.666 |
| 50 | 2.012 | 1.36 | 1.38 | 1.37 | 4.13 | 0.758 | 2.800 |
| 75 | 1.961 | 2.71 | 2.75 | 2.73 | 8.18 | 0.773 | 5.702 |
| 100 | 1.896 | 3.84 | 3.89 | 3.87 | 11.60 | 0.798 | 8.369 |
| 125 | 1.847 | 4.78 | 4.85 | 4.81 | 14.45 | 0.831 | 10.716 |
| 150 | 1.812 | 5.58 | 5.65 | 5.60 | 16.83 | 0.870 | 12.737 |
| 200 | 1.774 | 6.80 | 6.88 | 6.83 | 20.53 | 0.964 | 15.910 |
| 250 | 1.757 | 7.68 | 7.76 | 7.69 | 23.16 | 1.074 | 18.177 |
| 300 | 1.748 | 8.30 | 8.39 | 8.31 | 25.04 | 1.194 | 19.811 |
| 350 | 1.743 | 8.75 | 8.84 | 8.76 | 26.40 | 1.323 | 21.011 |
| 400 | 1.740 | 9.09 | 9.18 | 9.10 | 27.40 | 1.458 | 21.912 |
| 450 | 1.737 | 9.34 | 9.43 | 9.35 | 28.15 | 1.597 | 22.606 |
| 500 | 1.736 | 9.53 | 9.62 | 9.54 | 28.73 | 1.739 | 23.154 |
| 600 | 1.734 | 9.80 | 9.89 | 9.80 | 29.53 | 2.031 | 23.960 |
| 700 | 1.733 | 9.97 | 10.06 | 9.97 | 30.05 | 2.329 | 24.529 |
| 800 | 1.733 | 10.09 | 10.18 | 10.09 | 30.40 | 2.631 | 24.958 |
| 900 | 1.732 | 10.17 | 10.26 | 10.17 | 30.64 | 2.936 | 25.303 |
| 1000 | 1.732 | 10.23 | 10.32 | 10.23 | 30.82 | 3.244 | 25.592 |

Under 30 K the mesh is too coarse for the few modes that count.

#### The quasi-harmonic approximation over volume

At each of these volumes the cell's shape and the atoms were relaxed in the static potential, and the phonons were calculated again. Energies are in meV per atom, the static one being measured from the static minimum.

| Change (%) | Volume (Å³/atom) | Static energy | Static pressure (GPa) | Lowest mode (THz) | Mean (THz) | Phonons' free energy at 0 K | 300 K | 600 K | 900 K | In the fit |
| --- | --- | --- | --- | --- | --- | --- | --- | --- | --- | --- |
| −3.5 | 11.066 | 9.26 | 7.645 | 0.58 | 10.845 | 67.28 | 41.16 | −43.24 | −164.50 | yes |
| −2.0 | 11.238 | 2.94 | 4.185 | 0.57 | 10.582 | 65.64 | 38.69 | −47.36 | −170.42 | yes |
| −1.0 | 11.352 | 0.72 | 2.034 | 0.56 | 10.408 | 64.57 | 37.03 | −50.15 | −174.45 | yes |
| 0.0 | 11.467 | 0.00 | 0.000 | 0.55 | 10.236 | 63.50 | 35.35 | −53.00 | −178.56 | yes |
| 1.0 | 11.582 | 0.69 | −1.921 | 0.55 | 10.065 | 62.44 | 33.65 | −55.90 | −182.76 | yes |
| 2.0 | 11.696 | 2.73 | −3.734 | 0.54 | 9.895 | 61.39 | 31.92 | −58.86 | −187.06 | yes |
| 3.5 | 11.868 | 8.11 | −6.259 | 0.53 | 9.644 | 59.83 | 29.28 | −63.46 | −193.74 | yes |
| 5.0 | 12.040 | 16.08 | −8.558 | 0.52 | 9.397 | 58.30 | 26.55 | −68.27 | −200.76 | yes |
| 7.0 | 12.270 | 30.32 | −11.269 | 0.50 | 9.079 | 56.32 | 22.70 | −75.19 | −210.91 | yes |
| 9.5 | 12.556 | 52.90 | −13.622 | 1.40i | 8.786 | 54.51 | 18.49 | −82.81 | −222.01 | no |

Modes that are imaginary or under 0.1 THz are left out of the sums, and take their entropy with them. So the fit uses the longest run of volumes round the static one in which a real lowest mode keeps a third of its frequency, the share that is left out changes by under 0.05%, the cell relaxed, and the results lie on smooth curves.

The static energy is fitted by a third-order Birch–Murnaghan curve, which gives the calculated pressures within 0.05 GPa, and the phonons' free energy by a parabola, which misses it at 300 K by at most 0.049 meV per atom. Their sum F is least at the equilibrium volume. There B = V·∂²F/∂V², α = (∂s/∂V)/B with s the entropy, and Cp = Cv + T·V·B·α².

| T (K) | Volume (Å³/atom) | B (GPa) | α volume (10⁻⁶/K) | The same to first order | Cp (J/(K mol of atoms)) |
| --- | --- | --- | --- | --- | --- |
| 0 | 11.5542 | 191.7 | 0.0 | 0.0 | 0.000 |
| 50 | 11.5548 | 191.4 | 4.8 | 4.1 | 2.885 |
| 75 | 11.5569 | 190.9 | 9.4 | 8.2 | 5.822 |
| 100 | 11.5602 | 190.1 | 13.2 | 11.6 | 8.513 |
| 125 | 11.5644 | 189.2 | 16.3 | 14.4 | 10.878 |
| 150 | 11.5696 | 188.2 | 19.0 | 16.8 | 12.913 |
| 200 | 11.5819 | 186.0 | 23.4 | 20.5 | 16.108 |
| 250 | 11.5966 | 183.6 | 26.7 | 23.2 | 18.394 |
| 300 | 11.6126 | 181.0 | 29.2 | 25.0 | 20.044 |
| 350 | 11.6304 | 178.4 | 31.3 | 26.4 | 21.264 |
| 400 | 11.6490 | 175.8 | 33.1 | 27.4 | 22.190 |
| 450 | 11.6689 | 173.0 | 34.7 | 28.2 | 22.916 |
| 500 | 11.6897 | 170.2 | 36.1 | 28.7 | 23.502 |
| 600 | 11.7333 | 164.6 | 38.7 | 29.5 | 24.409 |
| 700 | 11.7806 | 158.8 | 41.3 | 30.0 | 25.116 |
| 800 | 11.8308 | 152.8 | 43.9 | 30.4 | 25.726 |
| 900 | 11.8844 | 146.7 | 46.7 | 30.6 | 26.300 |
| 1000 | 11.9419 | 140.3 | 49.8 | 30.8 | 26.880 |

#### Error bars

The first-order calculation was repeated with a supercell of 1440 atoms, a mesh of 4×6×4 and strains of ±1.0%. Its lowest mode is 0.75 THz. At 300 K the two runs give the following.

| Run | α along a (10⁻⁶/K) | along b | along c | α volume | γ = αBV/Cv | Static B (GPa) | Cp (J/(K mol of atoms)) | Entropy (J/(K mol of atoms)) |
| --- | --- | --- | --- | --- | --- | --- | --- | --- |
| Main | 8.30 | 8.39 | 8.31 | 25.04 | 1.75 | 197.67 | 19.81 | 20.24 |
| Repeated | 8.20 | 8.48 | 8.43 | 25.22 | 1.76 | 197.67 | 19.82 | 20.24 |

The fit over volume was repeated without an outer volume.

| Fit | B (GPa) | α volume (10⁻⁶/K) |
| --- | --- | --- |
| All volumes | 181.04 | 29.22 |
| Without the smallest | 180.80 | 28.99 |
| Without the largest | 182.33 | 28.76 |

The potential was tested against r²SCAN+rVV10 (with parallel spins, and U = 1.70 eV on Ru, from the calculation of U) in a cell of 60 atoms of ordering F1-3, at rest and with every atom moved at random by about 0.06 Å along each axis, one way and then the opposite way. The part of the forces that changes sign is harmonic, and the part that keeps its sign is anharmonic.

| Part | DFT's rms force (eV/Å) | The potential's over DFT's, by least squares | Rms miss |
| --- | --- | --- | --- |
| Harmonic | 1.2939 | 0.99 | 6% |
| Anharmonic | 0.3593 | 0.98 | 13% |

Scaling each set of constants to match DFT gives a further row. The expansion goes as the cubic constants over the square of the harmonic ones, γ as their plain ratio, B as the harmonic ones, and the entropy as −1.5R times their logarithm.

| Value | Source | Arithmetic | Change |
| --- | --- | --- | --- |
| Volume expansion, first order (10⁻⁶/K) | supercell, mesh and strain | 25.22 − 25.04 | 0.18 |
| Volume expansion, first order (10⁻⁶/K) | the two theories | 29.22 − 25.04 | 4.18 |
| Volume expansion, first order (10⁻⁶/K) | the potential against DFT | 25.04 × (0.99²/0.98 − 1) | 0.00 |
| Volume expansion, quasi-harmonic over volume (10⁻⁶/K) | the two theories | 25.04 − 29.22 | −4.18 |
| Volume expansion, quasi-harmonic over volume (10⁻⁶/K) | the fit's range | 28.76 − 29.22 | −0.46 |
| Volume expansion, quasi-harmonic over volume (10⁻⁶/K) | the potential against DFT | 29.22 × (0.99²/0.98 − 1) | 0.00 |
| Grüneisen parameter, αBV/Cv | supercell, mesh and strain | 1.76 − 1.75 | 0.01 |
| Grüneisen parameter, αBV/Cv | the two theories | 4.18 × 0.0698, which is BV/Cv in 10⁶ K | 0.29 |
| Grüneisen parameter, αBV/Cv | the potential against DFT | 1.75 × (0.99/0.98 − 1) | 0.02 |
| Cp (J/(K mol of atoms)) | supercell, mesh and strain | 19.82 − 19.81 | 0.01 |
| Cp (J/(K mol of atoms)) | the expansion's bar | 2 × 4.18/25.04 × 0.26, which is Cp − Cv | 0.09 |
| Vibrational entropy (J/(K mol of atoms)) | supercell, mesh and strain | 20.24 − 20.24 | 0.00 |
| Vibrational entropy (J/(K mol of atoms)) | the potential against DFT | 1.5R × ln 0.99 | −0.13 |
| Static bulk modulus (GPa) | supercell, mesh and strain | 197.67 − 197.67 | 0.00 |
| Static bulk modulus (GPa) | the potential against DFT | 197.67 × (1/0.99 − 1) | 2.00 |
| Bulk modulus, quasi-harmonic over volume (GPa) | the fit's range | 182.33 − 181.04 | 1.29 |
| Bulk modulus, quasi-harmonic over volume (GPa) | the potential against DFT | 181.04 × (1/0.99 − 1) | 1.83 |

A value's bar is the root of the sum of the squares of its changes, and at least one in the last place that is printed.

### The polymorph's values

| At 300 K | Value | Error bar | The bar covers | Spread among orderings |
| --- | --- | --- | --- | --- |
| Volume expansion, first order (10⁻⁶/K) | 25.0 | ±4.0 | supercell, mesh and strain; the two theories; the potential against DFT | 0.0 |
| Volume expansion, quasi-harmonic over volume (10⁻⁶/K) | 28.8 | ±4.1 | the two theories; the fit's range; the potential against DFT | 0.1 |
| Grüneisen parameter, αBV/Cv | 1.75 | ±0.27 | supercell, mesh and strain; the two theories; the potential against DFT | 0.00 |
| Cp (J/(K mol of atoms)) | 19.81 | ±0.09 | supercell, mesh and strain; the expansion's bar | 0.00 |
| Vibrational entropy (J/(K mol of atoms)) | 20.23 | ±0.19 | supercell, mesh and strain; the potential against DFT | 0.00 |
| Static bulk modulus (GPa) | 197.6 | ±3.1 | supercell, mesh and strain; the potential against DFT | 0.2 |
| Bulk modulus, quasi-harmonic over volume (GPa) | 181.8 | ±3.1 | the fit's range; the potential against DFT | 0.2 |
| Cp (J/(g K)) | 0.494 | ±0.002 | supercell, mesh and strain; the expansion's bar | 0.000 |
| Debye temperature of the hot limit, from the mean square frequency (K) | 734 | not calculated | nothing | 1 |

The linear expansion of ordering F1-2 at 300 K, to first order and in 10⁻⁶/K, is:

| Run | Along a | Along b | Along c | Least principal value | Middle | Greatest |
| --- | --- | --- | --- | --- | --- | --- |
| Main | 8.3 | 8.4 | 8.4 | 8.3 | 8.4 | 8.4 |
| Repeated with other settings | 8.3 | 8.4 | 8.4 | 8.2 | 8.4 | 8.5 |

Each error bar is the weighted mean of the orderings' own. No bar covers anharmonicity beyond the quasi-harmonic level or the functional's error. The test against DFT enters only as overall ratios of the forces in a fixed cell, and strains nothing, so the potential's error can be far over these bars, most of all in the bulk modulus. The potential has no spins, so magnetic order, its heat capacity and its coupling to the lattice are left out. No separate long-range electric term is added to the phonons, so the splitting of longitudinal from transverse optical modes is missing at Γ and rough near it. Values above room temperature assume that the phase survives.

## Thermal conductivity of the lattice of polymorph F1

The phonons here are calculated in the learned interatomic potential that was used for the structure search.

Phonons carry heat in two ways. Each mode travels as a particle until it is scattered, which gives κ = Σ c·v·v·τ/V from its heat capacity c, group velocity v and lifetime τ. Where branches lie closer together than their widths, heat also passes between them like a wave. That second part, the coherence, comes from the terms of the Green–Kubo formula that join two different branches at one wave vector, each weighted by a Lorentzian of their difference in frequency with the sum of their widths. It is negligible in simple crystals, but its share grows with temperature, and it can dominate in large or soft cells. Both need the modes' widths, and so the cubic part of the energy.

Polymorph F1 is an ensemble of orderings. The values are for ordering F1-2 (Cc, 60 atoms), ordering F1-1 (P1, 60 atoms) and ordering F1-3 (P-1, 60 atoms), which stand for 48%, 45% and 7% of its weight at 300 K, each for itself and for any uncalculated orderings that are assigned to it. Its values are their averages with those weights, scaled to add up to one, at every temperature, and a spread is their weighted standard deviation. Each is a periodic ordering, so disorder within a crystal isn't included.

### Ordering F1-2

The structure (60 atoms in the primitive cell) is at rest in the potential, and its harmonic constants come from a supercell of 3480 atoms.

#### How anharmonic it is

Six supercells were drawn at each temperature from the harmonic phonons' own distribution of displacements, with zero-point motion and without modes under 0.3 THz. The measure is the rms of the force that the harmonic constants miss, over the rms of the whole force. The test's supercell is smaller than the phonons', and has harmonic constants of its own. Perturbation theory is taken here to be rough where that passes 0.4.

| T (K) | All atoms | O | Ti | Ge | Sr | Ru |
| --- | --- | --- | --- | --- | --- | --- |
| 100 | 0.179 | 0.158 | 0.233 | 0.249 | 0.174 | 0.149 |
| 300 | 0.223 | 0.204 | 0.267 | 0.258 | 0.243 | 0.186 |
| 600 | 0.299 | 0.286 | 0.334 | 0.314 | 0.337 | 0.218 |

#### Third-order force constants

Each atom of the primitive cell was moved by ±0.03 Å along each axis, together with each atom within 4.89 Å of it, in a supercell of 180 atoms. That took 110,160 supercells. From the force F on a third atom, Φ = −[F(+,+) − F(+,−) − F(−,+) + F(−,−)]/(4h²), where h is the step. The constants were kept for the 76,596 ordered sets of three atoms, the first in the primitive cell, that all lie within that range of one another. They should not depend on the order of the three, and averaging over the orders changed them by 0.60%. They should also sum to zero over any one atom, since moving the whole crystal costs nothing. The cut-off breaks that rule slightly, and restoring it changed them by 2.73%.

#### Widths

A mode decays into two others, or merges with one, at a rate given by the golden rule, and its width is that rate over 2π. The sum runs over a mesh of 64 wave vectors, of which 28 are distinct, with tetrahedra for the conservation of energy. Natural isotopes add a width that doesn't depend on temperature. Widths here are full widths in THz, and a lifetime is τ = 1/(2π × width). These are the optical modes at Γ. The rule fails for a mode that is wider than its frequency, and overstates the isotopes' width in a flat branch. No separate long-range electric term is added to the phonons, so the splitting of longitudinal from transverse optical modes is missing at Γ and rough near it.

| Mode | THz | Width at 100 K | 300 K | 600 K | From isotopes | Lifetime at 300 K (ps) |
| --- | --- | --- | --- | --- | --- | --- |
| 4 | 1.23 | 0.0804 | 0.3207 | 0.6610 | 0.0000 | 0.496 |
| 5 | 1.40 | 0.0729 | 0.2936 | 0.6059 | 0.0000 | 0.542 |
| 6 | 1.44 | 0.0672 | 0.2753 | 0.5691 | 0.0000 | 0.578 |
| 7 | 3.30 | 0.0130 | 0.0693 | 0.1515 | 0.0006 | 2.28 |
| 8 | 3.32 | 0.0138 | 0.0733 | 0.1588 | 0.0006 | 2.15 |
| 9 | 3.36 | 0.0127 | 0.0708 | 0.1568 | 0.0006 | 2.23 |
| 10 | 3.42 | 0.0129 | 0.0678 | 0.1472 | 0.0006 | 2.33 |
| 11 | 3.44 | 0.0131 | 0.0656 | 0.1406 | 0.0007 | 2.40 |
| 12 | 3.44 | 0.0138 | 0.0673 | 0.1443 | 0.0007 | 2.34 |
| 13 | 3.46 | 0.0142 | 0.0725 | 0.1570 | 0.0009 | 2.17 |
| 14 | 3.48 | 0.0118 | 0.0605 | 0.1306 | 0.0008 | 2.60 |
| 15 | 3.50 | 0.0112 | 0.0551 | 0.1189 | 0.0009 | 2.84 |
| 16 | 3.50 | 0.0154 | 0.0762 | 0.1644 | 0.0007 | 2.07 |
| 17 | 3.53 | 0.0125 | 0.0635 | 0.1370 | 0.0006 | 2.48 |
| 18 | 3.58 | 0.0253 | 0.1127 | 0.2374 | 0.0018 | 1.39 |
| 19 | 3.60 | 0.0147 | 0.0723 | 0.1541 | 0.0014 | 2.16 |
| 20 | 3.60 | 0.0288 | 0.1257 | 0.2646 | 0.0012 | 1.25 |
| 21 | 3.63 | 0.0145 | 0.0689 | 0.1470 | 0.0010 | 2.28 |
| 22 | 3.66 | 0.0107 | 0.0559 | 0.1218 | 0.0007 | 2.81 |
| 23 | 3.66 | 0.0127 | 0.0614 | 0.1316 | 0.0007 | 2.56 |
| 24 | 3.70 | 0.0136 | 0.0664 | 0.1433 | 0.0010 | 2.36 |
| 25 | 3.70 | 0.0125 | 0.0622 | 0.1340 | 0.0009 | 2.52 |
| 26 | 3.77 | 0.0117 | 0.0590 | 0.1268 | 0.0010 | 2.65 |
| 27 | 3.78 | 0.0105 | 0.0534 | 0.1151 | 0.0010 | 2.92 |
| 28 | 3.86 | 0.0099 | 0.0486 | 0.1040 | 0.0010 | 3.21 |
| 29 | 3.88 | 0.0079 | 0.0404 | 0.0864 | 0.0010 | 3.85 |
| 30 | 3.90 | 0.0113 | 0.0545 | 0.1164 | 0.0009 | 2.87 |
| 31 | 3.93 | 0.0114 | 0.0580 | 0.1254 | 0.0010 | 2.70 |
| 32 | 4.08 | 0.0183 | 0.0961 | 0.2073 | 0.0006 | 1.65 |
| 33 | 4.26 | 0.0153 | 0.0793 | 0.1714 | 0.0008 | 1.99 |
| 34 | 4.37 | 0.0157 | 0.0821 | 0.1777 | 0.0006 | 1.92 |
| 35 | 4.39 | 0.0145 | 0.0766 | 0.1657 | 0.0009 | 2.06 |
| 36 | 4.39 | 0.0165 | 0.0861 | 0.1860 | 0.0008 | 1.83 |
| 37 | 4.53 | 0.0090 | 0.0374 | 0.0781 | 0.0003 | 4.22 |
| 38 | 4.53 | 0.0078 | 0.0346 | 0.0726 | 0.0003 | 4.56 |
| 39 | 4.54 | 0.0084 | 0.0362 | 0.0757 | 0.0004 | 4.36 |
| 40 | 4.82 | 0.0088 | 0.0452 | 0.0969 | 0.0003 | 3.51 |
| 41 | 4.84 | 0.0097 | 0.0490 | 0.1046 | 0.0002 | 3.23 |
| 42 | 4.93 | 0.0094 | 0.0482 | 0.1033 | 0.0003 | 3.28 |
| 43 | 5.06 | 0.0260 | 0.1263 | 0.2711 | 0.0002 | 1.26 |
| 44 | 5.16 | 0.0327 | 0.1440 | 0.3053 | 0.0002 | 1.10 |
| 45 | 5.49 | 0.0197 | 0.0950 | 0.2061 | 0.0028 | 1.63 |
| 46 | 5.51 | 0.0173 | 0.0908 | 0.2007 | 0.0044 | 1.67 |
| 47 | 5.60 | 0.0270 | 0.1244 | 0.2702 | 0.0014 | 1.26 |
| 48 | 5.62 | 0.0291 | 0.1199 | 0.2564 | 0.0017 | 1.31 |
| 49 | 5.68 | 0.0466 | 0.1781 | 0.3748 | 0.0006 | 0.891 |
| 50 | 5.71 | 0.0364 | 0.1420 | 0.3017 | 0.0012 | 1.11 |
| 51 | 5.73 | 0.0320 | 0.1373 | 0.2972 | 0.0027 | 1.14 |
| 52 | 5.80 | 0.0321 | 0.1318 | 0.2838 | 0.0025 | 1.19 |
| 53 | 5.87 | 0.0302 | 0.1218 | 0.2624 | 0.0032 | 1.27 |
| 54 | 5.88 | 0.0562 | 0.2008 | 0.4220 | 0.0012 | 0.788 |
| 55 | 5.93 | 0.0362 | 0.1379 | 0.2946 | 0.0033 | 1.13 |
| 56 | 5.94 | 0.0543 | 0.1942 | 0.4063 | 0.0017 | 0.812 |
| 57 | 5.96 | 0.0551 | 0.1925 | 0.4018 | 0.0015 | 0.821 |
| 58 | 5.98 | 0.0592 | 0.2048 | 0.4271 | 0.0012 | 0.773 |
| 59 | 5.99 | 0.0412 | 0.1549 | 0.3321 | 0.0030 | 1.01 |
| 60 | 6.09 | 0.0278 | 0.1141 | 0.2493 | 0.0043 | 1.35 |
| 61 | 6.29 | 0.0759 | 0.2477 | 0.5090 | 0.0002 | 0.642 |
| 62 | 6.80 | 0.0783 | 0.2614 | 0.5511 | 0.0010 | 0.607 |
| 63 | 6.89 | 0.0640 | 0.2233 | 0.4725 | 0.0024 | 0.705 |
| 64 | 6.96 | 0.0804 | 0.2699 | 0.5730 | 0.0024 | 0.584 |
| 65 | 6.98 | 0.0709 | 0.2380 | 0.5095 | 0.0015 | 0.665 |
| 66 | 7.02 | 0.1035 | 0.3160 | 0.6458 | 0.0005 | 0.503 |
| 67 | 7.11 | 0.0923 | 0.2795 | 0.5711 | 0.0004 | 0.569 |
| 68 | 7.21 | 0.0638 | 0.2091 | 0.4363 | 0.0014 | 0.756 |
| 69 | 7.27 | 0.0713 | 0.2224 | 0.4594 | 0.0012 | 0.712 |
| 70 | 7.27 | 0.0491 | 0.1837 | 0.3945 | 0.0024 | 0.855 |
| 71 | 7.40 | 0.0768 | 0.2805 | 0.5978 | 0.0012 | 0.565 |
| 72 | 7.66 | 0.0721 | 0.2663 | 0.5700 | 0.0013 | 0.595 |
| 73 | 7.81 | 0.0958 | 0.3032 | 0.6319 | 0.0015 | 0.522 |
| 74 | 7.87 | 0.0491 | 0.1779 | 0.3819 | 0.0033 | 0.878 |
| 75 | 7.94 | 0.0781 | 0.2427 | 0.5048 | 0.0016 | 0.651 |
| 76 | 8.00 | 0.0743 | 0.2407 | 0.5045 | 0.0019 | 0.656 |
| 77 | 8.02 | 0.0699 | 0.2190 | 0.4560 | 0.0021 | 0.720 |
| 78 | 8.06 | 0.0731 | 0.2308 | 0.4817 | 0.0014 | 0.685 |
| 79 | 8.10 | 0.0664 | 0.2160 | 0.4541 | 0.0021 | 0.729 |
| 80 | 8.18 | 0.0575 | 0.2210 | 0.4795 | 0.0020 | 0.714 |
| 81 | 8.29 | 0.0592 | 0.1999 | 0.4239 | 0.0015 | 0.790 |
| 82 | 8.32 | 0.0628 | 0.2060 | 0.4344 | 0.0018 | 0.766 |
| 83 | 8.43 | 0.0689 | 0.2353 | 0.4990 | 0.0028 | 0.668 |
| 84 | 8.45 | 0.0751 | 0.2310 | 0.4807 | 0.0025 | 0.682 |
| 85 | 8.50 | 0.0673 | 0.2341 | 0.4993 | 0.0021 | 0.674 |
| 86 | 8.50 | 0.0724 | 0.2506 | 0.5339 | 0.0022 | 0.630 |
| 87 | 8.67 | 0.0791 | 0.2347 | 0.4861 | 0.0013 | 0.674 |
| 88 | 8.90 | 0.0817 | 0.2509 | 0.5229 | 0.0024 | 0.628 |
| 89 | 8.93 | 0.1033 | 0.2771 | 0.5563 | 0.0007 | 0.573 |
| 90 | 8.95 | 0.1180 | 0.3134 | 0.6291 | 0.0007 | 0.507 |
| 91 | 9.03 | 0.1052 | 0.2782 | 0.5579 | 0.0006 | 0.571 |
| 92 | 9.22 | 0.0834 | 0.2526 | 0.5279 | 0.0021 | 0.625 |
| 93 | 9.26 | 0.0797 | 0.2389 | 0.4977 | 0.0029 | 0.658 |
| 94 | 9.43 | 0.0754 | 0.2388 | 0.5035 | 0.0044 | 0.654 |
| 95 | 9.48 | 0.0668 | 0.2265 | 0.4838 | 0.0040 | 0.690 |
| 96 | 9.61 | 0.0869 | 0.2846 | 0.6100 | 0.0025 | 0.554 |
| 97 | 9.67 | 0.0785 | 0.2710 | 0.5913 | 0.0024 | 0.582 |
| 98 | 9.74 | 0.0857 | 0.2594 | 0.5432 | 0.0020 | 0.609 |
| 99 | 9.77 | 0.0614 | 0.1993 | 0.4267 | 0.0033 | 0.786 |
| 100 | 9.89 | 0.0639 | 0.2033 | 0.4303 | 0.0019 | 0.775 |
| 101 | 9.98 | 0.0656 | 0.1847 | 0.3834 | 0.0017 | 0.854 |
| 102 | 10.00 | 0.0629 | 0.2029 | 0.4315 | 0.0028 | 0.773 |
| 103 | 10.18 | 0.0637 | 0.1826 | 0.3773 | 0.0014 | 0.865 |
| 104 | 10.21 | 0.0541 | 0.1806 | 0.3883 | 0.0024 | 0.870 |
| 105 | 10.24 | 0.0625 | 0.1996 | 0.4245 | 0.0023 | 0.788 |
| 106 | 10.34 | 0.0579 | 0.1789 | 0.3760 | 0.0016 | 0.882 |
| 107 | 10.53 | 0.0538 | 0.1754 | 0.3731 | 0.0021 | 0.896 |
| 108 | 10.87 | 0.0465 | 0.1391 | 0.2896 | 0.0021 | 1.13 |
| 109 | 11.12 | 0.0628 | 0.1812 | 0.3728 | 0.0026 | 0.866 |
| 110 | 11.17 | 0.0758 | 0.2144 | 0.4390 | 0.0022 | 0.735 |
| 111 | 11.27 | 0.0724 | 0.1994 | 0.4059 | 0.0025 | 0.788 |
| 112 | 11.35 | 0.0925 | 0.2965 | 0.6221 | 0.0016 | 0.534 |
| 113 | 11.47 | 0.0507 | 0.1532 | 0.3209 | 0.0042 | 1.01 |
| 114 | 11.58 | 0.0607 | 0.1917 | 0.4019 | 0.0058 | 0.806 |
| 115 | 11.59 | 0.0635 | 0.1926 | 0.4007 | 0.0047 | 0.807 |
| 116 | 11.70 | 0.0888 | 0.2484 | 0.5082 | 0.0011 | 0.638 |
| 117 | 11.72 | 0.0558 | 0.1664 | 0.3455 | 0.0025 | 0.942 |
| 118 | 11.82 | 0.0632 | 0.1864 | 0.3858 | 0.0015 | 0.847 |
| 119 | 11.87 | 0.0864 | 0.2691 | 0.5642 | 0.0012 | 0.589 |
| 120 | 11.90 | 0.0647 | 0.1919 | 0.3992 | 0.0004 | 0.828 |
| 121 | 11.91 | 0.0577 | 0.1925 | 0.4100 | 0.0010 | 0.822 |
| 122 | 11.99 | 0.0611 | 0.1693 | 0.3476 | 0.0013 | 0.933 |
| 123 | 12.03 | 0.0536 | 0.1545 | 0.3195 | 0.0008 | 1.03 |
| 124 | 12.09 | 0.0606 | 0.1781 | 0.3704 | 0.0020 | 0.884 |
| 125 | 12.12 | 0.0567 | 0.1666 | 0.3458 | 0.0018 | 0.945 |
| 126 | 12.13 | 0.0701 | 0.2151 | 0.4535 | 0.0025 | 0.731 |
| 127 | 12.22 | 0.0670 | 0.1905 | 0.3931 | 0.0014 | 0.829 |
| 128 | 12.26 | 0.0565 | 0.1643 | 0.3418 | 0.0022 | 0.956 |
| 129 | 12.32 | 0.0609 | 0.1633 | 0.3320 | 0.0010 | 0.968 |
| 130 | 12.36 | 0.0599 | 0.1674 | 0.3439 | 0.0012 | 0.944 |
| 131 | 12.37 | 0.0680 | 0.2020 | 0.4216 | 0.0021 | 0.780 |
| 132 | 13.48 | 0.0555 | 0.1236 | 0.2411 | 0.0004 | 1.28 |
| 133 | 13.54 | 0.0543 | 0.1196 | 0.2330 | 0.0003 | 1.33 |
| 134 | 13.57 | 0.0586 | 0.1279 | 0.2489 | 0.0001 | 1.24 |
| 135 | 13.95 | 0.0768 | 0.1809 | 0.3603 | 0.0010 | 0.875 |
| 136 | 14.43 | 0.1173 | 0.2815 | 0.5611 | 0.0012 | 0.563 |
| 137 | 14.56 | 0.1989 | 0.5271 | 1.0712 | 0.0015 | 0.301 |
| 138 | 14.58 | 0.2953 | 0.8191 | 1.6730 | 0.0035 | 0.193 |
| 139 | 14.62 | 0.1302 | 0.3418 | 0.6950 | 0.0024 | 0.462 |
| 140 | 14.71 | 0.2819 | 0.6336 | 1.2485 | 0.0054 | 0.249 |
| 141 | 14.77 | 0.3453 | 0.7550 | 1.4757 | 0.0050 | 0.209 |
| 142 | 14.89 | 0.1269 | 0.2983 | 0.5934 | 0.0028 | 0.529 |
| 143 | 14.91 | 0.0987 | 0.2484 | 0.5033 | 0.0047 | 0.629 |
| 144 | 15.01 | 0.1315 | 0.3116 | 0.6196 | 0.0027 | 0.507 |
| 145 | 15.09 | 0.1397 | 0.3194 | 0.6352 | 0.0038 | 0.492 |
| 146 | 15.16 | 0.0739 | 0.1684 | 0.3345 | 0.0032 | 0.927 |
| 147 | 15.30 | 0.0848 | 0.2047 | 0.4145 | 0.0029 | 0.767 |
| 148 | 15.34 | 0.1471 | 0.3370 | 0.6717 | 0.0022 | 0.469 |
| 149 | 15.67 | 0.1983 | 0.4258 | 0.8365 | 0.0020 | 0.372 |
| 150 | 15.93 | 0.2099 | 0.4342 | 0.8458 | 0.0002 | 0.366 |
| 151 | 16.04 | 0.2921 | 0.6102 | 1.1912 | 0.0010 | 0.260 |
| 152 | 16.16 | 0.3077 | 0.6268 | 1.2155 | 0.0010 | 0.254 |
| 153 | 17.68 | 0.2336 | 0.5095 | 1.0062 | 0.0029 | 0.311 |
| 154 | 17.72 | 0.2315 | 0.4881 | 0.9546 | 0.0042 | 0.323 |
| 155 | 17.85 | 0.2268 | 0.5055 | 1.0037 | 0.0021 | 0.314 |
| 156 | 17.97 | 0.2844 | 0.5731 | 1.1010 | 0.0082 | 0.274 |
| 157 | 17.99 | 0.4067 | 0.7726 | 1.4584 | 0.0070 | 0.204 |
| 158 | 18.13 | 0.3817 | 0.7627 | 1.4598 | 0.0085 | 0.206 |
| 159 | 18.27 | 0.3423 | 0.6918 | 1.3317 | 0.0064 | 0.228 |
| 160 | 18.33 | 0.3597 | 0.6970 | 1.3225 | 0.0070 | 0.226 |
| 161 | 18.45 | 0.3634 | 0.6980 | 1.3225 | 0.0076 | 0.226 |
| 162 | 18.46 | 0.3529 | 0.6804 | 1.2902 | 0.0075 | 0.231 |
| 163 | 18.46 | 0.3870 | 0.7372 | 1.3915 | 0.0073 | 0.214 |
| 164 | 18.60 | 0.3874 | 0.7349 | 1.3858 | 0.0149 | 0.212 |
| 165 | 18.61 | 0.3662 | 0.6991 | 1.3221 | 0.0056 | 0.226 |
| 166 | 18.78 | 0.3427 | 0.6823 | 1.3125 | 0.0019 | 0.233 |
| 167 | 19.04 | 0.2921 | 0.5894 | 1.1390 | 0.0000 | 0.270 |
| 168 | 19.82 | 0.3464 | 0.6262 | 1.1641 | 0.0025 | 0.253 |
| 169 | 20.51 | 0.3678 | 0.6517 | 1.2016 | 0.0005 | 0.244 |
| 170 | 22.93 | 0.3115 | 0.5188 | 0.9249 | 0.0000 | 0.307 |
| 171 | 23.95 | 0.5094 | 0.7730 | 1.3359 | 0.0026 | 0.205 |
| 172 | 23.99 | 0.5156 | 0.7828 | 1.3527 | 0.0049 | 0.202 |
| 173 | 24.33 | 0.4935 | 0.7529 | 1.3010 | 0.0045 | 0.210 |
| 174 | 24.40 | 0.5548 | 0.8308 | 1.4282 | 0.0090 | 0.190 |
| 175 | 24.64 | 0.5309 | 0.8029 | 1.3829 | 0.0000 | 0.198 |
| 176 | 24.73 | 0.4794 | 0.7142 | 1.2250 | 0.0102 | 0.220 |
| 177 | 24.93 | 0.5175 | 0.7642 | 1.3063 | 0.0038 | 0.207 |
| 178 | 25.02 | 0.4382 | 0.6515 | 1.1155 | 0.0122 | 0.240 |
| 179 | 25.12 | 0.4130 | 0.6007 | 1.0216 | 0.0077 | 0.262 |
| 180 | 25.76 | 0.3952 | 0.5782 | 0.9822 | 0.0000 | 0.275 |

Over the whole mesh at 300 K, with the branches numbered by frequency and the means weighted by heat capacity:

| Branch | Mean THz | Heat capacity (kJ/(m³ K)) | Mean speed (km/s) | Mean width (THz) | Particle conductivity (mW/(m K)) |
| --- | --- | --- | --- | --- | --- |
| 1 | 2.16 | 19.5 | 2.674 | 0.0607 | 439.6 |
| 2 | 2.23 | 19.5 | 2.738 | 0.0401 | 458.0 |
| 3 | 2.57 | 19.5 | 3.104 | 0.0948 | 406.5 |
| 4 | 2.78 | 19.7 | 2.467 | 0.0599 | 385.0 |
| 5 | 2.93 | 19.7 | 1.898 | 0.0822 | 61.2 |
| 6 | 3.05 | 19.7 | 1.804 | 0.0798 | 62.1 |
| 7 | 3.18 | 19.6 | 1.032 | 0.0598 | 24.1 |
| 8 | 3.24 | 19.6 | 1.213 | 0.0635 | 49.2 |
| 9 | 3.30 | 19.6 | 0.880 | 0.0648 | 21.5 |
| 10 | 3.34 | 19.6 | 0.580 | 0.0680 | 8.1 |
| 11 | 3.39 | 19.6 | 0.558 | 0.0659 | 8.3 |
| 12 | 3.42 | 19.6 | 0.552 | 0.0657 | 7.3 |
| 13 | 3.46 | 19.6 | 0.522 | 0.0649 | 7.2 |
| 14 | 3.50 | 19.6 | 0.464 | 0.0640 | 5.8 |
| 15 | 3.53 | 19.5 | 0.366 | 0.0719 | 5.0 |
| 16 | 3.56 | 19.5 | 0.243 | 0.0732 | 1.4 |
| 17 | 3.59 | 19.5 | 0.261 | 0.0721 | 1.8 |
| 18 | 3.61 | 19.5 | 0.236 | 0.0717 | 1.3 |
| 19 | 3.64 | 19.5 | 0.446 | 0.0722 | 9.4 |
| 20 | 3.67 | 19.5 | 0.427 | 0.0695 | 5.3 |
| 21 | 3.70 | 19.5 | 0.402 | 0.0676 | 3.9 |
| 22 | 3.73 | 19.5 | 0.478 | 0.0641 | 10.3 |
| 23 | 3.76 | 19.5 | 0.385 | 0.0627 | 4.5 |
| 24 | 3.80 | 19.5 | 0.338 | 0.0611 | 2.8 |
| 25 | 3.83 | 19.4 | 0.539 | 0.0613 | 7.8 |
| 26 | 3.88 | 19.4 | 0.691 | 0.0600 | 14.5 |
| 27 | 3.91 | 19.4 | 0.527 | 0.0584 | 7.3 |
| 28 | 3.95 | 19.4 | 0.558 | 0.0549 | 9.6 |
| 29 | 3.99 | 19.4 | 0.406 | 0.0558 | 4.4 |
| 30 | 4.03 | 19.4 | 0.536 | 0.0568 | 8.6 |
| 31 | 4.07 | 19.4 | 0.468 | 0.0544 | 6.2 |
| 32 | 4.15 | 19.3 | 0.455 | 0.0617 | 5.0 |
| 33 | 4.19 | 19.3 | 0.785 | 0.0678 | 15.0 |
| 34 | 4.24 | 19.3 | 0.897 | 0.0727 | 18.0 |
| 35 | 4.29 | 19.3 | 0.671 | 0.0643 | 12.6 |
| 36 | 4.33 | 19.3 | 0.400 | 0.0664 | 5.3 |
| 37 | 4.39 | 19.3 | 0.373 | 0.0684 | 3.4 |
| 38 | 4.45 | 19.2 | 0.671 | 0.0684 | 14.2 |
| 39 | 4.51 | 19.2 | 1.141 | 0.0815 | 29.0 |
| 40 | 4.63 | 19.2 | 2.186 | 0.0974 | 72.2 |
| 41 | 4.77 | 19.1 | 2.067 | 0.0998 | 59.8 |
| 42 | 4.89 | 19.1 | 1.804 | 0.0977 | 48.0 |
| 43 | 5.02 | 19.0 | 1.405 | 0.0870 | 32.5 |
| 44 | 5.08 | 19.0 | 1.174 | 0.0892 | 23.1 |
| 45 | 5.17 | 19.0 | 0.916 | 0.0802 | 15.5 |
| 46 | 5.25 | 18.9 | 0.890 | 0.0753 | 14.4 |
| 47 | 5.35 | 18.9 | 1.161 | 0.0932 | 19.5 |
| 48 | 5.41 | 18.9 | 1.103 | 0.0960 | 17.6 |
| 49 | 5.48 | 18.8 | 1.066 | 0.1052 | 15.0 |
| 50 | 5.53 | 18.8 | 0.959 | 0.1103 | 11.8 |
| 51 | 5.59 | 18.8 | 1.185 | 0.1150 | 18.2 |
| 52 | 5.66 | 18.8 | 1.021 | 0.1241 | 12.8 |
| 53 | 5.71 | 18.7 | 0.689 | 0.1300 | 5.3 |
| 54 | 5.77 | 18.7 | 1.017 | 0.1288 | 10.8 |
| 55 | 5.84 | 18.7 | 1.186 | 0.1411 | 15.8 |
| 56 | 5.91 | 18.6 | 1.177 | 0.1492 | 14.8 |
| 57 | 5.97 | 18.6 | 1.264 | 0.1596 | 14.5 |
| 58 | 6.02 | 18.6 | 1.342 | 0.1704 | 14.5 |
| 59 | 6.10 | 18.5 | 1.332 | 0.1667 | 14.5 |
| 60 | 6.16 | 18.5 | 1.233 | 0.1687 | 13.9 |
| 61 | 6.27 | 18.5 | 1.506 | 0.1884 | 17.7 |
| 62 | 6.38 | 18.4 | 1.775 | 0.2103 | 21.4 |
| 63 | 6.50 | 18.4 | 2.176 | 0.2088 | 29.3 |
| 64 | 6.61 | 18.3 | 1.841 | 0.2179 | 22.7 |
| 65 | 6.74 | 18.2 | 2.123 | 0.2430 | 27.3 |
| 66 | 6.83 | 18.2 | 1.853 | 0.2449 | 21.3 |
| 67 | 6.98 | 18.1 | 1.322 | 0.2552 | 9.4 |
| 68 | 7.08 | 18.1 | 1.491 | 0.2526 | 11.3 |
| 69 | 7.29 | 17.9 | 1.968 | 0.2848 | 17.7 |
| 70 | 7.36 | 17.9 | 1.845 | 0.2652 | 17.5 |
| 71 | 7.56 | 17.8 | 1.334 | 0.2706 | 10.8 |
| 72 | 7.67 | 17.7 | 1.296 | 0.2639 | 9.1 |
| 73 | 7.76 | 17.7 | 0.841 | 0.2662 | 3.2 |
| 74 | 7.85 | 17.6 | 1.013 | 0.2521 | 5.8 |
| 75 | 7.93 | 17.6 | 0.981 | 0.2509 | 4.7 |
| 76 | 8.00 | 17.5 | 1.266 | 0.2373 | 9.3 |
| 77 | 8.08 | 17.5 | 1.103 | 0.2294 | 7.2 |
| 78 | 8.14 | 17.5 | 1.027 | 0.2317 | 6.2 |
| 79 | 8.23 | 17.4 | 1.078 | 0.2228 | 7.6 |
| 80 | 8.31 | 17.4 | 1.118 | 0.2310 | 8.3 |
| 81 | 8.39 | 17.3 | 1.082 | 0.2353 | 6.3 |
| 82 | 8.46 | 17.3 | 0.804 | 0.2437 | 4.0 |
| 83 | 8.54 | 17.2 | 0.746 | 0.2475 | 3.0 |
| 84 | 8.63 | 17.2 | 0.799 | 0.2539 | 4.5 |
| 85 | 8.71 | 17.1 | 0.930 | 0.2515 | 4.9 |
| 86 | 8.80 | 17.1 | 0.772 | 0.2590 | 3.0 |
| 87 | 8.89 | 17.0 | 1.073 | 0.2553 | 9.3 |
| 88 | 8.98 | 16.9 | 0.875 | 0.2598 | 3.6 |
| 89 | 9.07 | 16.9 | 0.746 | 0.2667 | 2.6 |
| 90 | 9.15 | 16.8 | 0.892 | 0.2686 | 3.6 |
| 91 | 9.24 | 16.8 | 0.859 | 0.2719 | 3.3 |
| 92 | 9.33 | 16.7 | 0.804 | 0.2614 | 3.4 |
| 93 | 9.42 | 16.7 | 0.879 | 0.2560 | 3.9 |
| 94 | 9.50 | 16.6 | 0.821 | 0.2456 | 3.4 |
| 95 | 9.60 | 16.5 | 0.943 | 0.2396 | 5.0 |
| 96 | 9.69 | 16.5 | 0.762 | 0.2369 | 3.2 |
| 97 | 9.77 | 16.4 | 0.954 | 0.2197 | 4.9 |
| 98 | 9.87 | 16.4 | 0.874 | 0.2142 | 4.7 |
| 99 | 9.96 | 16.3 | 0.623 | 0.2066 | 2.4 |
| 100 | 10.04 | 16.3 | 0.899 | 0.2039 | 4.7 |
| 101 | 10.10 | 16.2 | 0.743 | 0.1959 | 3.4 |
| 102 | 10.17 | 16.2 | 0.869 | 0.1919 | 5.4 |
| 103 | 10.24 | 16.1 | 1.007 | 0.1919 | 6.2 |
| 104 | 10.32 | 16.1 | 1.139 | 0.1964 | 8.1 |
| 105 | 10.41 | 16.0 | 0.992 | 0.1865 | 6.5 |
| 106 | 10.48 | 16.0 | 0.954 | 0.1807 | 6.0 |
| 107 | 10.58 | 15.9 | 0.965 | 0.1747 | 6.3 |
| 108 | 10.66 | 15.8 | 1.106 | 0.1752 | 7.7 |
| 109 | 10.74 | 15.8 | 0.993 | 0.1772 | 6.5 |
| 110 | 10.83 | 15.7 | 1.344 | 0.1825 | 10.3 |
| 111 | 10.90 | 15.7 | 1.043 | 0.1769 | 7.0 |
| 112 | 11.01 | 15.6 | 1.092 | 0.1841 | 7.5 |
| 113 | 11.10 | 15.5 | 1.146 | 0.1808 | 8.5 |
| 114 | 11.20 | 15.5 | 0.918 | 0.1817 | 5.1 |
| 115 | 11.30 | 15.4 | 0.984 | 0.1829 | 5.7 |
| 116 | 11.39 | 15.3 | 1.051 | 0.1875 | 6.1 |
| 117 | 11.48 | 15.3 | 1.164 | 0.2013 | 7.1 |
| 118 | 11.57 | 15.2 | 0.966 | 0.1890 | 5.7 |
| 119 | 11.67 | 15.1 | 1.045 | 0.1939 | 6.6 |
| 120 | 11.77 | 15.1 | 1.292 | 0.1942 | 9.1 |
| 121 | 12.03 | 14.9 | 1.156 | 0.1903 | 7.7 |
| 122 | 12.14 | 14.8 | 1.098 | 0.1757 | 7.1 |
| 123 | 12.28 | 14.7 | 1.397 | 0.1900 | 10.5 |
| 124 | 12.40 | 14.6 | 1.217 | 0.1760 | 8.4 |
| 125 | 12.52 | 14.5 | 1.111 | 0.1732 | 6.9 |
| 126 | 12.59 | 14.5 | 1.083 | 0.1670 | 6.8 |
| 127 | 12.73 | 14.4 | 0.973 | 0.1675 | 6.0 |
| 128 | 12.80 | 14.3 | 1.240 | 0.1677 | 11.5 |
| 129 | 12.98 | 14.2 | 1.283 | 0.1585 | 15.2 |
| 130 | 13.07 | 14.1 | 1.125 | 0.1618 | 7.9 |
| 131 | 13.28 | 14.0 | 1.109 | 0.1596 | 14.7 |
| 132 | 13.41 | 13.9 | 0.580 | 0.1504 | 2.1 |
| 133 | 13.81 | 13.6 | 1.056 | 0.1751 | 9.3 |
| 134 | 13.94 | 13.5 | 0.826 | 0.1814 | 4.4 |
| 135 | 14.14 | 13.3 | 0.730 | 0.2025 | 3.0 |
| 136 | 14.36 | 13.2 | 0.482 | 0.2620 | 0.9 |
| 137 | 14.48 | 13.1 | 0.375 | 0.3414 | 0.4 |
| 138 | 14.58 | 13.0 | 0.303 | 0.5395 | 0.2 |
| 139 | 14.64 | 13.0 | 0.226 | 0.5294 | 0.1 |
| 140 | 14.70 | 12.9 | 0.251 | 0.5325 | 0.1 |
| 141 | 14.75 | 12.9 | 0.336 | 0.5163 | 0.2 |
| 142 | 14.80 | 12.8 | 0.285 | 0.4651 | 0.3 |
| 143 | 14.87 | 12.8 | 0.330 | 0.3918 | 0.3 |
| 144 | 14.94 | 12.7 | 0.386 | 0.3568 | 0.4 |
| 145 | 15.01 | 12.7 | 0.451 | 0.3154 | 0.6 |
| 146 | 15.10 | 12.6 | 0.534 | 0.2984 | 1.1 |
| 147 | 15.20 | 12.5 | 0.452 | 0.3255 | 0.5 |
| 148 | 15.31 | 12.5 | 0.696 | 0.3318 | 1.3 |
| 149 | 15.48 | 12.3 | 0.787 | 0.3697 | 1.6 |
| 150 | 15.68 | 12.2 | 0.963 | 0.4409 | 1.9 |
| 151 | 16.12 | 11.9 | 1.608 | 0.5501 | 3.7 |
| 152 | 16.47 | 11.6 | 1.740 | 0.6139 | 4.2 |
| 153 | 17.71 | 10.7 | 0.639 | 0.5185 | 0.6 |
| 154 | 17.84 | 10.6 | 0.520 | 0.5673 | 0.4 |
| 155 | 17.94 | 10.5 | 0.462 | 0.6391 | 0.3 |
| 156 | 18.01 | 10.5 | 0.274 | 0.6923 | 0.1 |
| 157 | 18.09 | 10.4 | 0.322 | 0.6966 | 0.1 |
| 158 | 18.15 | 10.4 | 0.276 | 0.7179 | 0.1 |
| 159 | 18.27 | 10.3 | 0.382 | 0.7056 | 0.2 |
| 160 | 18.33 | 10.3 | 0.343 | 0.6921 | 0.1 |
| 161 | 18.39 | 10.2 | 0.323 | 0.6951 | 0.1 |
| 162 | 18.45 | 10.2 | 0.331 | 0.6938 | 0.1 |
| 163 | 18.53 | 10.1 | 0.276 | 0.7016 | 0.1 |
| 164 | 18.59 | 10.1 | 0.258 | 0.7034 | 0.1 |
| 165 | 18.68 | 10.0 | 0.351 | 0.6666 | 0.1 |
| 166 | 18.84 | 9.9 | 0.407 | 0.6235 | 0.2 |
| 167 | 19.83 | 9.2 | 1.254 | 0.6176 | 4.6 |
| 168 | 20.24 | 8.9 | 0.952 | 0.6459 | 1.8 |
| 169 | 21.37 | 8.2 | 2.443 | 0.8142 | 5.3 |
| 170 | 22.44 | 7.5 | 1.221 | 0.6511 | 1.2 |
| 171 | 23.82 | 6.7 | 0.581 | 0.7286 | 0.2 |
| 172 | 24.06 | 6.6 | 0.495 | 0.7843 | 0.2 |
| 173 | 24.26 | 6.5 | 0.564 | 0.7786 | 0.2 |
| 174 | 24.41 | 6.4 | 0.448 | 0.7641 | 0.1 |
| 175 | 24.75 | 6.2 | 0.285 | 0.7667 | 0.1 |
| 176 | 24.84 | 6.2 | 0.348 | 0.7263 | 0.1 |
| 177 | 24.99 | 6.1 | 0.427 | 0.7120 | 0.1 |
| 178 | 25.08 | 6.1 | 0.398 | 0.6936 | 0.1 |
| 179 | 25.23 | 6.0 | 0.434 | 0.6608 | 0.1 |
| 180 | 25.49 | 5.9 | 0.653 | 0.6842 | 0.3 |

The heat capacity comes to 2.83 MJ/(m³ K), and the last column to 3.26 W/(m K). The mean mode moves at 0.98 km/s and has a width of 0.22 THz, against a mean spacing between branches of 25.75/180 = 0.14 THz. Weighted by the particle conductivity, the median speed is 3.71 km/s, the median lifetime 3.8 ps and the median mean free path 9.0 nm.

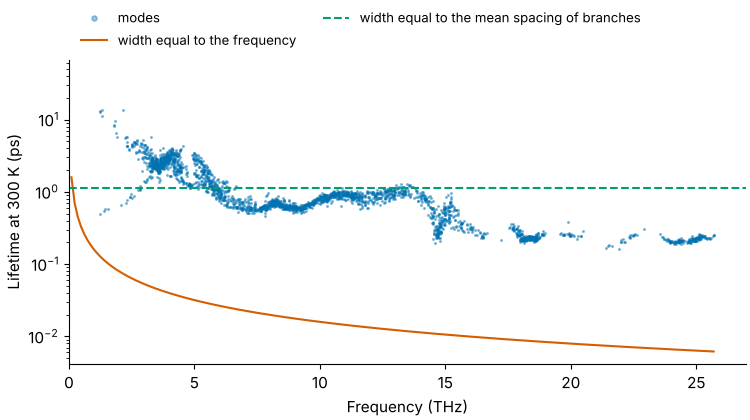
The lifetimes at 300 K of 2,500 modes of ordering F1-2, picked at random from the mesh's distinct wave vectors. Modes below the dashed line overlap their neighbours, as do some above it where branches crowd. Below the solid line a mode would hardly oscillate, and none of those drawn lies there.

#### The conductivity

Conductivities are in W/(m K). x, y and z are the Cartesian axes in which the conventional cell's unit vectors are a = (1.000, 0.000, 0.000), b = (0.000, 1.000, 0.000), c = (−0.335, 0.000, 0.942).

| T (K) | xx | yy | zz | yz | xz | xy | Mean as particles | Mean between branches | Mean in total | Width ÷ frequency, capped at 100%, mean by heat capacity |
| --- | --- | --- | --- | --- | --- | --- | --- | --- | --- | --- |
| 50 | 37.272 | 25.908 | 38.859 | 0.000 | 0.193 | 0.000 | 33.603 | 0.410 | 34.013 | 0.1% |
| 100 | 13.668 | 10.162 | 14.518 | 0.000 | 0.216 | 0.000 | 11.335 | 1.447 | 12.783 | 0.5% |
| 150 | 9.334 | 7.574 | 9.937 | 0.000 | 0.167 | 0.000 | 6.875 | 2.073 | 8.949 | 1.0% |
| 200 | 7.554 | 6.489 | 8.039 | 0.000 | 0.137 | 0.000 | 4.996 | 2.364 | 7.361 | 1.4% |
| 300 | 5.820 | 5.324 | 6.188 | 0.000 | 0.110 | 0.000 | 3.258 | 2.519 | 5.778 | 2.3% |
| 400 | 4.901 | 4.633 | 5.204 | 0.000 | 0.096 | 0.000 | 2.425 | 2.488 | 4.913 | 3.2% |
| 500 | 4.312 | 4.157 | 4.569 | 0.000 | 0.087 | 0.000 | 1.933 | 2.413 | 4.346 | 4.0% |
| 600 | 3.896 | 3.804 | 4.119 | 0.000 | 0.081 | 0.000 | 1.608 | 2.331 | 3.940 | 4.8% |
| 750 | 3.454 | 3.415 | 3.639 | 0.000 | 0.074 | 0.000 | 1.285 | 2.218 | 3.503 | 6.1% |
| 900 | 3.142 | 3.129 | 3.300 | 0.000 | 0.068 | 0.000 | 1.070 | 2.121 | 3.190 | 7.3% |

At 300 K the principal values are 5.32, 5.79 and 6.22, and the terms between branches give 44% of the mean. From 300 to 600 K the mean goes as T to the power −0.55, where particles with a classical heat capacity would give −1. The value at 50 K hangs on few modes, and is the least sure.

With the heat capacity C, the mean conductivity gives the diffusivity κ/C, which sets how fast a change of temperature spreads, and the effusivity √(κC), which sets how much heat a surface takes up.

| T (K) | κ (W/(m K)) | C (MJ/(m³ K)) | Diffusivity (mm²/s) | Effusivity (W √s/(m² K)) |
| --- | --- | --- | --- | --- |
| 100 | 12.8 | 1.21 | 10.6 | 3930 |
| 300 | 5.78 | 2.83 | 2.04 | 4040 |
| 600 | 3.94 | 3.36 | 1.17 | 3640 |

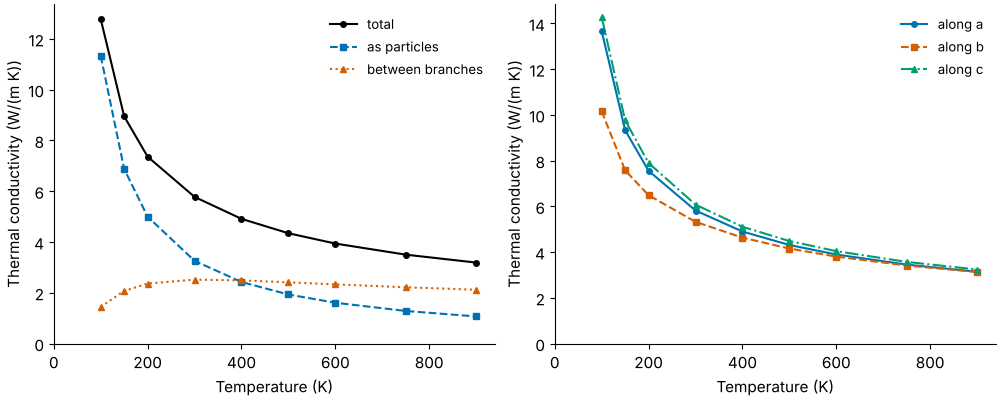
The lattice's thermal conductivity of ordering F1-2, from the first run (on a mesh, with Lorentzian lines), as the mean over directions with its two parts (left), and in total along the conventional cell's axes (right).

#### Which phonons carry it

| Frequency (THz) | Particle conductivity at 300 K (mW/(m K)) |
| --- | --- |
| 0.00 to 1.29 | 143.7 |
| 1.29 to 2.58 | 1246.2 |
| 2.58 to 3.86 | 612.3 |
| 3.86 to 5.15 | 387.9 |
| 5.15 to 6.44 | 275.7 |
| 6.44 to 7.73 | 164.0 |
| 7.73 to 9.02 | 91.4 |
| 9.02 to 10.31 | 63.0 |
| 10.31 to 11.59 | 104.3 |
| 11.59 to 12.88 | 95.1 |
| 12.88 to 14.17 | 38.1 |
| 14.17 to 15.46 | 8.8 |
| 15.46 to 16.75 | 10.6 |
| 16.75 to 18.04 | 1.7 |
| 18.04 to 19.32 | 1.2 |
| 19.32 to 20.61 | 6.5 |
| 20.61 to 21.90 | 5.1 |
| 21.90 to 23.19 | 1.3 |
| 23.19 to 24.48 | 0.7 |
| 24.48 to 25.77 | 0.7 |

| Mean free path up to (nm) | Share of the particle conductivity |
| --- | --- |
| 0.48 | 0.9% |
| 0.96 | 4.7% |
| 1.9 | 17.3% |
| 3.9 | 33.3% |
| 7.7 | 49.0% |
| 15 | 55.4% |
| 31 | 64.6% |
| 62 | 83.7% |

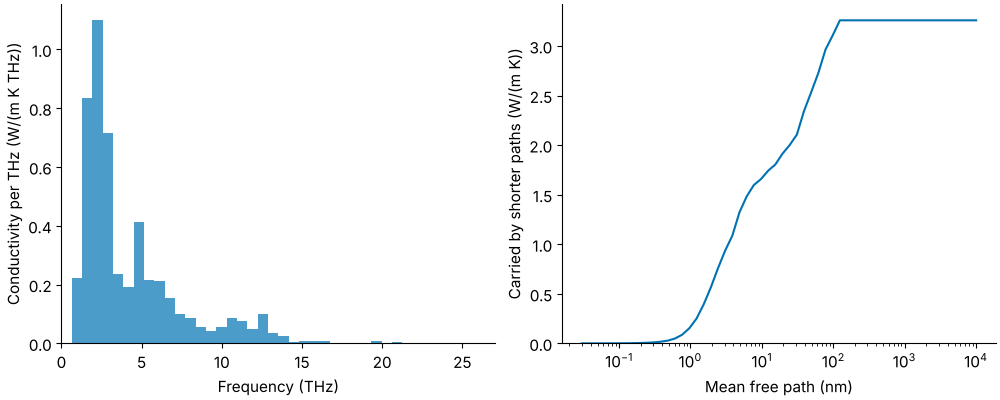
Which phonons of ordering F1-2 carry the particle part of the conductivity at 300 K, by frequency (left) and accumulated over mean free path (right). Half of it comes from under 3.0 THz, and half from paths shorter than 9.0 nm.

Walls a distance L apart add a rate of about v/L to each mode. This is the mean conductivity with them, taking the terms between branches as unchanged, beside that of an isotopically pure crystal.

| T (K) | Large crystal | L = 10 nm | L = 30 nm | L = 100 nm | L = 1,000 nm | No isotopes |
| --- | --- | --- | --- | --- | --- | --- |
| 100 | 12.8 | 3.52 | 5.12 | 7.32 | 11.3 | 13.0 |
| 300 | 5.78 | 4.14 | 4.70 | 5.22 | 5.70 | 5.79 |
| 600 | 3.94 | 3.35 | 3.60 | 3.79 | 3.92 | 3.94 |

#### Convergence

At 300 K, as means over directions in W/(m K):

| Run | Wave vectors | Range of the constants (Å) | As particles | Between branches | Total |
| --- | --- | --- | --- | --- | --- |
| Main | 64 | 4.89 | 3.258 | 2.519 | 5.778 |
| Coarser mesh | 36 | 4.89 | 2.843 | 2.590 | 5.433 |
| Coarser mesh and shorter range | 36 | 4.09 | 2.857 | 2.571 | 5.428 |

The bar below also uses the test against r²SCAN+rVV10 that was made for the thermal expansion, in which the potential's harmonic forces were 0.97 times DFT's, and its anharmonic ones 1.02 times.

The runs' differences give an error bar on the mean at 300 K. Where the finer mesh gives more, what a mesh misses is taken to go as its spacing. The particle part goes as the harmonic constants to the power 3.5, over the square of the cubic ones, and the coherence roughly as the root of the harmonic ones. Scaling each set to match DFT's forces gives the last two rows.

| Source | Arithmetic | Change (W/(m K)) |
| --- | --- | --- |
| Mesh, carried on to an endless one | (5.778 − 5.433)/(∛(64/36) − 1) | 1.632 |
| Range of the constants | 5.428 − 5.433 | −0.005 |
| The potential against DFT, in the particle part | 3.258 × (1.02²/0.97^3.5 − 1) | 0.513 |
| The potential against DFT, in the coherence | 2.519 × (1/√0.97 − 1) | 0.039 |

The root of the sum of their squares is 1.711 W/(m K).

A finite mesh misses the longest sound waves, and relaxation times treat collisions that keep the crystal momentum as if they resisted the flow. Both tend to make the value too low, and leaving out four-phonon scattering and defects makes it too high.

### Ordering F1-1

The structure (60 atoms in the primitive cell) is at rest in the potential, and its harmonic constants come from a supercell of 3480 atoms.

#### How anharmonic it is

Six supercells were drawn at each temperature from the harmonic phonons' own distribution of displacements, with zero-point motion and without modes under 0.3 THz. The measure is the rms of the force that the harmonic constants miss, over the rms of the whole force. The test's supercell is smaller than the phonons', and has harmonic constants of its own. Perturbation theory is taken here to be rough where that passes 0.4.

| T (K) | All atoms | O | Ti | Ge | Sr | Ru |
| --- | --- | --- | --- | --- | --- | --- |
| 100 | 0.175 | 0.151 | 0.229 | 0.237 | 0.171 | 0.146 |
| 300 | 0.225 | 0.212 | 0.270 | 0.251 | 0.249 | 0.155 |
| 600 | 0.324 | 0.309 | 0.383 | 0.366 | 0.332 | 0.228 |

#### Third-order force constants

Each atom of the primitive cell was moved by ±0.03 Å along each axis, together with each atom within 4.89 Å of it, in a supercell of 180 atoms. That took 110,160 supercells. From the force F on a third atom, Φ = −[F(+,+) − F(+,−) − F(−,+) + F(−,−)]/(4h²), where h is the step. The constants were kept for the 76,596 ordered sets of three atoms, the first in the primitive cell, that all lie within that range of one another. They should not depend on the order of the three, and averaging over the orders changed them by 0.62%. They should also sum to zero over any one atom, since moving the whole crystal costs nothing. The cut-off breaks that rule slightly, and restoring it changed them by 2.76%.

#### Widths

A mode decays into two others, or merges with one, at a rate given by the golden rule, and its width is that rate over 2π. The sum runs over a mesh of 64 wave vectors, of which 36 are distinct, with tetrahedra for the conservation of energy. Natural isotopes add a width that doesn't depend on temperature. Widths here are full widths in THz, and a lifetime is τ = 1/(2π × width). These are the optical modes at Γ. The rule fails for a mode that is wider than its frequency, and overstates the isotopes' width in a flat branch. No separate long-range electric term is added to the phonons, so the splitting of longitudinal from transverse optical modes is missing at Γ and rough near it.

| Mode | THz | Width at 100 K | 300 K | 600 K | From isotopes | Lifetime at 300 K (ps) |
| --- | --- | --- | --- | --- | --- | --- |
| 4 | 1.22 | 0.0741 | 0.2969 | 0.6123 | 0.0000 | 0.536 |
| 5 | 1.41 | 0.0739 | 0.2997 | 0.6189 | 0.0000 | 0.531 |
| 6 | 1.44 | 0.0676 | 0.2761 | 0.5704 | 0.0000 | 0.577 |
| 7 | 3.32 | 0.0129 | 0.0686 | 0.1502 | 0.0005 | 2.30 |
| 8 | 3.34 | 0.0129 | 0.0688 | 0.1505 | 0.0006 | 2.29 |
| 9 | 3.36 | 0.0130 | 0.0706 | 0.1546 | 0.0005 | 2.24 |
| 10 | 3.41 | 0.0134 | 0.0726 | 0.1592 | 0.0006 | 2.18 |
| 11 | 3.44 | 0.0132 | 0.0679 | 0.1472 | 0.0008 | 2.32 |
| 12 | 3.45 | 0.0135 | 0.0670 | 0.1435 | 0.0008 | 2.35 |
| 13 | 3.46 | 0.0132 | 0.0681 | 0.1477 | 0.0008 | 2.31 |
| 14 | 3.48 | 0.0137 | 0.0686 | 0.1469 | 0.0010 | 2.29 |
| 15 | 3.48 | 0.0123 | 0.0587 | 0.1254 | 0.0010 | 2.67 |
| 16 | 3.52 | 0.0122 | 0.0608 | 0.1308 | 0.0009 | 2.58 |
| 17 | 3.54 | 0.0176 | 0.0848 | 0.1811 | 0.0012 | 1.85 |
| 18 | 3.55 | 0.0158 | 0.0778 | 0.1663 | 0.0014 | 2.01 |
| 19 | 3.57 | 0.0236 | 0.1060 | 0.2232 | 0.0013 | 1.48 |
| 20 | 3.59 | 0.0193 | 0.0872 | 0.1839 | 0.0014 | 1.80 |
| 21 | 3.63 | 0.0120 | 0.0604 | 0.1307 | 0.0014 | 2.57 |
| 22 | 3.65 | 0.0120 | 0.0590 | 0.1272 | 0.0008 | 2.66 |
| 23 | 3.66 | 0.0115 | 0.0582 | 0.1258 | 0.0008 | 2.70 |
| 24 | 3.74 | 0.0127 | 0.0622 | 0.1334 | 0.0013 | 2.50 |
| 25 | 3.76 | 0.0120 | 0.0595 | 0.1283 | 0.0015 | 2.61 |
| 26 | 3.76 | 0.0174 | 0.0801 | 0.1698 | 0.0014 | 1.95 |
| 27 | 3.78 | 0.0124 | 0.0618 | 0.1327 | 0.0011 | 2.53 |
| 28 | 3.80 | 0.0114 | 0.0577 | 0.1244 | 0.0010 | 2.71 |
| 29 | 3.88 | 0.0088 | 0.0430 | 0.0916 | 0.0013 | 3.59 |
| 30 | 3.90 | 0.0113 | 0.0562 | 0.1210 | 0.0012 | 2.77 |
| 31 | 3.92 | 0.0090 | 0.0446 | 0.0951 | 0.0011 | 3.48 |
| 32 | 4.04 | 0.0178 | 0.0930 | 0.2012 | 0.0006 | 1.70 |
| 33 | 4.31 | 0.0150 | 0.0795 | 0.1724 | 0.0008 | 1.98 |
| 34 | 4.32 | 0.0150 | 0.0792 | 0.1716 | 0.0007 | 1.99 |
| 35 | 4.40 | 0.0158 | 0.0832 | 0.1801 | 0.0010 | 1.89 |
| 36 | 4.45 | 0.0165 | 0.0858 | 0.1852 | 0.0010 | 1.83 |
| 37 | 4.52 | 0.0084 | 0.0355 | 0.0742 | 0.0002 | 4.45 |
| 38 | 4.53 | 0.0085 | 0.0360 | 0.0751 | 0.0003 | 4.39 |
| 39 | 4.54 | 0.0080 | 0.0347 | 0.0727 | 0.0003 | 4.54 |
| 40 | 4.84 | 0.0089 | 0.0463 | 0.0992 | 0.0003 | 3.42 |
| 41 | 4.84 | 0.0091 | 0.0459 | 0.0981 | 0.0002 | 3.45 |
| 42 | 4.91 | 0.0090 | 0.0450 | 0.0962 | 0.0002 | 3.52 |
| 43 | 5.20 | 0.0284 | 0.1336 | 0.2865 | 0.0003 | 1.19 |
| 44 | 5.23 | 0.0285 | 0.1278 | 0.2719 | 0.0002 | 1.24 |
| 45 | 5.43 | 0.0118 | 0.0696 | 0.1561 | 0.0030 | 2.19 |
| 46 | 5.53 | 0.0269 | 0.1175 | 0.2519 | 0.0019 | 1.33 |
| 47 | 5.58 | 0.0237 | 0.1049 | 0.2259 | 0.0022 | 1.48 |
| 48 | 5.63 | 0.0293 | 0.1305 | 0.2829 | 0.0016 | 1.20 |
| 49 | 5.65 | 0.0432 | 0.1675 | 0.3546 | 0.0007 | 0.946 |
| 50 | 5.74 | 0.0411 | 0.1613 | 0.3461 | 0.0024 | 0.972 |
| 51 | 5.75 | 0.0268 | 0.1152 | 0.2502 | 0.0021 | 1.36 |
| 52 | 5.79 | 0.0529 | 0.1908 | 0.4001 | 0.0012 | 0.829 |
| 53 | 5.82 | 0.0445 | 0.1688 | 0.3582 | 0.0020 | 0.932 |
| 54 | 5.86 | 0.0424 | 0.1609 | 0.3432 | 0.0025 | 0.975 |
| 55 | 5.89 | 0.0505 | 0.1833 | 0.3849 | 0.0013 | 0.862 |
| 56 | 5.90 | 0.0473 | 0.1688 | 0.3545 | 0.0017 | 0.933 |
| 57 | 5.91 | 0.0389 | 0.1436 | 0.3039 | 0.0028 | 1.09 |
| 58 | 5.97 | 0.0386 | 0.1509 | 0.3248 | 0.0034 | 1.03 |
| 59 | 6.00 | 0.0254 | 0.1142 | 0.2532 | 0.0038 | 1.35 |
| 60 | 6.08 | 0.0481 | 0.1716 | 0.3622 | 0.0022 | 0.916 |
| 61 | 6.33 | 0.0746 | 0.2447 | 0.5043 | 0.0002 | 0.650 |
| 62 | 6.80 | 0.0564 | 0.2033 | 0.4364 | 0.0017 | 0.777 |
| 63 | 6.81 | 0.0738 | 0.2456 | 0.5181 | 0.0012 | 0.645 |
| 64 | 6.95 | 0.0709 | 0.2485 | 0.5287 | 0.0027 | 0.634 |
| 65 | 7.00 | 0.0912 | 0.2804 | 0.5741 | 0.0007 | 0.566 |
| 66 | 7.04 | 0.0897 | 0.2856 | 0.5974 | 0.0013 | 0.555 |
| 67 | 7.13 | 0.1022 | 0.3060 | 0.6243 | 0.0004 | 0.519 |
| 68 | 7.18 | 0.0820 | 0.2514 | 0.5154 | 0.0004 | 0.632 |
| 69 | 7.19 | 0.0522 | 0.1849 | 0.3936 | 0.0013 | 0.855 |
| 70 | 7.25 | 0.0463 | 0.1710 | 0.3666 | 0.0024 | 0.918 |
| 71 | 7.48 | 0.0678 | 0.2561 | 0.5502 | 0.0012 | 0.618 |
| 72 | 7.55 | 0.0788 | 0.2847 | 0.6064 | 0.0011 | 0.557 |
| 73 | 7.71 | 0.0616 | 0.2462 | 0.5342 | 0.0018 | 0.642 |
| 74 | 7.84 | 0.0711 | 0.2426 | 0.5132 | 0.0024 | 0.650 |
| 75 | 7.94 | 0.0811 | 0.2608 | 0.5459 | 0.0020 | 0.606 |
| 76 | 7.96 | 0.0674 | 0.2202 | 0.4626 | 0.0024 | 0.715 |
| 77 | 8.01 | 0.0812 | 0.2497 | 0.5186 | 0.0015 | 0.633 |
| 78 | 8.07 | 0.0701 | 0.2207 | 0.4600 | 0.0019 | 0.715 |
| 79 | 8.10 | 0.0612 | 0.2170 | 0.4638 | 0.0023 | 0.726 |
| 80 | 8.23 | 0.0667 | 0.2219 | 0.4702 | 0.0019 | 0.711 |
| 81 | 8.28 | 0.0573 | 0.1886 | 0.3997 | 0.0023 | 0.834 |
| 82 | 8.32 | 0.0627 | 0.2207 | 0.4733 | 0.0021 | 0.714 |
| 83 | 8.44 | 0.0629 | 0.2078 | 0.4408 | 0.0025 | 0.757 |
| 84 | 8.47 | 0.0641 | 0.1975 | 0.4126 | 0.0019 | 0.798 |
| 85 | 8.56 | 0.0707 | 0.2553 | 0.5456 | 0.0018 | 0.619 |
| 86 | 8.72 | 0.0762 | 0.2540 | 0.5371 | 0.0022 | 0.621 |
| 87 | 8.89 | 0.0981 | 0.2790 | 0.5702 | 0.0014 | 0.568 |
| 88 | 8.92 | 0.0855 | 0.2479 | 0.5083 | 0.0011 | 0.639 |
| 89 | 8.94 | 0.0894 | 0.2531 | 0.5164 | 0.0011 | 0.626 |
| 90 | 8.99 | 0.0916 | 0.2679 | 0.5527 | 0.0015 | 0.591 |
| 91 | 9.03 | 0.0999 | 0.2756 | 0.5597 | 0.0012 | 0.575 |
| 92 | 9.10 | 0.0878 | 0.2685 | 0.5602 | 0.0019 | 0.589 |
| 93 | 9.24 | 0.0872 | 0.2633 | 0.5496 | 0.0017 | 0.601 |
| 94 | 9.43 | 0.0931 | 0.2856 | 0.6018 | 0.0023 | 0.553 |
| 95 | 9.54 | 0.0819 | 0.2578 | 0.5474 | 0.0016 | 0.613 |
| 96 | 9.59 | 0.0638 | 0.2078 | 0.4430 | 0.0020 | 0.758 |
| 97 | 9.66 | 0.0719 | 0.2258 | 0.4780 | 0.0019 | 0.699 |
| 98 | 9.70 | 0.0757 | 0.2527 | 0.5460 | 0.0033 | 0.622 |
| 99 | 9.78 | 0.0708 | 0.2259 | 0.4809 | 0.0026 | 0.696 |
| 100 | 9.85 | 0.0667 | 0.1982 | 0.4138 | 0.0023 | 0.794 |
| 101 | 9.89 | 0.0715 | 0.2249 | 0.4784 | 0.0023 | 0.701 |
| 102 | 10.01 | 0.0635 | 0.1864 | 0.3892 | 0.0020 | 0.845 |
| 103 | 10.09 | 0.0637 | 0.1871 | 0.3890 | 0.0013 | 0.845 |
| 104 | 10.22 | 0.0552 | 0.1811 | 0.3887 | 0.0024 | 0.867 |
| 105 | 10.37 | 0.0522 | 0.1725 | 0.3685 | 0.0025 | 0.909 |
| 106 | 10.47 | 0.0574 | 0.1720 | 0.3592 | 0.0021 | 0.914 |
| 107 | 10.55 | 0.0501 | 0.1627 | 0.3446 | 0.0020 | 0.966 |
| 108 | 10.72 | 0.0504 | 0.1529 | 0.3199 | 0.0032 | 1.02 |
| 109 | 11.08 | 0.0666 | 0.2156 | 0.4538 | 0.0028 | 0.729 |
| 110 | 11.17 | 0.0731 | 0.2254 | 0.4691 | 0.0042 | 0.693 |
| 111 | 11.25 | 0.0699 | 0.2133 | 0.4432 | 0.0037 | 0.734 |
| 112 | 11.31 | 0.0866 | 0.2681 | 0.5575 | 0.0019 | 0.590 |
| 113 | 11.36 | 0.0713 | 0.2110 | 0.4355 | 0.0032 | 0.743 |
| 114 | 11.49 | 0.0600 | 0.1714 | 0.3524 | 0.0021 | 0.918 |
| 115 | 11.58 | 0.0731 | 0.2163 | 0.4484 | 0.0026 | 0.727 |
| 116 | 11.65 | 0.0651 | 0.2086 | 0.4399 | 0.0046 | 0.746 |
| 117 | 11.67 | 0.0706 | 0.2154 | 0.4503 | 0.0024 | 0.731 |
| 118 | 11.78 | 0.0587 | 0.1942 | 0.4123 | 0.0049 | 0.799 |
| 119 | 11.84 | 0.0552 | 0.1863 | 0.3966 | 0.0033 | 0.839 |
| 120 | 11.89 | 0.0716 | 0.2144 | 0.4467 | 0.0003 | 0.741 |
| 121 | 11.94 | 0.0643 | 0.1903 | 0.3954 | 0.0017 | 0.829 |
| 122 | 12.00 | 0.0652 | 0.2012 | 0.4231 | 0.0011 | 0.787 |
| 123 | 12.06 | 0.0644 | 0.1813 | 0.3736 | 0.0011 | 0.872 |
| 124 | 12.09 | 0.0549 | 0.1590 | 0.3284 | 0.0010 | 0.995 |
| 125 | 12.13 | 0.0643 | 0.1838 | 0.3799 | 0.0021 | 0.856 |
| 126 | 12.16 | 0.0602 | 0.1680 | 0.3460 | 0.0018 | 0.937 |
| 127 | 12.20 | 0.0608 | 0.1779 | 0.3697 | 0.0017 | 0.887 |
| 128 | 12.26 | 0.0621 | 0.1716 | 0.3515 | 0.0015 | 0.919 |
| 129 | 12.29 | 0.0626 | 0.1666 | 0.3386 | 0.0011 | 0.949 |
| 130 | 12.31 | 0.0601 | 0.1674 | 0.3436 | 0.0014 | 0.943 |
| 131 | 12.42 | 0.0675 | 0.2067 | 0.4337 | 0.0021 | 0.762 |
| 132 | 13.50 | 0.0550 | 0.1219 | 0.2378 | 0.0001 | 1.30 |
| 133 | 13.55 | 0.0570 | 0.1269 | 0.2487 | 0.0002 | 1.25 |
| 134 | 13.57 | 0.0508 | 0.1130 | 0.2213 | 0.0002 | 1.41 |
| 135 | 14.15 | 0.0812 | 0.1924 | 0.3827 | 0.0016 | 0.821 |
| 136 | 14.33 | 0.1444 | 0.3722 | 0.7543 | 0.0032 | 0.424 |
| 137 | 14.48 | 0.1429 | 0.3653 | 0.7399 | 0.0012 | 0.434 |
| 138 | 14.55 | 0.2509 | 0.6381 | 1.2865 | 0.0035 | 0.248 |
| 139 | 14.65 | 0.3073 | 0.8099 | 1.6446 | 0.0028 | 0.196 |
| 140 | 14.69 | 0.2371 | 0.5525 | 1.0953 | 0.0036 | 0.286 |
| 141 | 14.74 | 0.2411 | 0.5781 | 1.1531 | 0.0046 | 0.273 |
| 142 | 14.84 | 0.1838 | 0.4215 | 0.8314 | 0.0048 | 0.373 |
| 143 | 14.94 | 0.1384 | 0.3246 | 0.6449 | 0.0029 | 0.486 |
| 144 | 15.02 | 0.1076 | 0.2474 | 0.4890 | 0.0053 | 0.630 |
| 145 | 15.17 | 0.0802 | 0.1945 | 0.3933 | 0.0033 | 0.805 |
| 146 | 15.23 | 0.1155 | 0.2668 | 0.5320 | 0.0010 | 0.594 |
| 147 | 15.29 | 0.0809 | 0.1791 | 0.3531 | 0.0058 | 0.861 |
| 148 | 15.43 | 0.1128 | 0.2505 | 0.4964 | 0.0050 | 0.623 |
| 149 | 15.80 | 0.2311 | 0.4841 | 0.9449 | 0.0034 | 0.326 |
| 150 | 15.97 | 0.2651 | 0.5585 | 1.0938 | 0.0004 | 0.285 |
| 151 | 16.16 | 0.2522 | 0.5275 | 1.0304 | 0.0014 | 0.301 |
| 152 | 16.19 | 0.2764 | 0.5650 | 1.0974 | 0.0014 | 0.281 |
| 153 | 17.43 | 0.1714 | 0.3674 | 0.7252 | 0.0036 | 0.429 |
| 154 | 17.81 | 0.2628 | 0.5548 | 1.0836 | 0.0044 | 0.285 |
| 155 | 17.88 | 0.2814 | 0.5933 | 1.1591 | 0.0050 | 0.266 |
| 156 | 17.98 | 0.3305 | 0.6915 | 1.3427 | 0.0058 | 0.228 |
| 157 | 18.07 | 0.3511 | 0.6930 | 1.3238 | 0.0091 | 0.227 |
| 158 | 18.16 | 0.3833 | 0.7507 | 1.4298 | 0.0058 | 0.210 |
| 159 | 18.20 | 0.3603 | 0.6999 | 1.3320 | 0.0087 | 0.225 |
| 160 | 18.30 | 0.3510 | 0.6980 | 1.3360 | 0.0047 | 0.226 |
| 161 | 18.32 | 0.3502 | 0.7020 | 1.3472 | 0.0041 | 0.225 |
| 162 | 18.38 | 0.3346 | 0.6683 | 1.2813 | 0.0029 | 0.237 |
| 163 | 18.46 | 0.3517 | 0.6954 | 1.3282 | 0.0033 | 0.228 |
| 164 | 18.52 | 0.3802 | 0.7374 | 1.4025 | 0.0091 | 0.213 |
| 165 | 18.59 | 0.3459 | 0.6770 | 1.2923 | 0.0130 | 0.231 |
| 166 | 18.78 | 0.4061 | 0.7759 | 1.4668 | 0.0014 | 0.205 |
| 167 | 18.88 | 0.4169 | 0.7994 | 1.5130 | 0.0000 | 0.199 |
| 168 | 19.81 | 0.3348 | 0.6053 | 1.1273 | 0.0001 | 0.263 |
| 169 | 20.09 | 0.3482 | 0.5974 | 1.0927 | 0.0063 | 0.264 |
| 170 | 22.38 | 0.3864 | 0.6861 | 1.2471 | 0.0000 | 0.232 |
| 171 | 23.92 | 0.5481 | 0.8398 | 1.4551 | 0.0018 | 0.189 |
| 172 | 24.07 | 0.5655 | 0.8610 | 1.4887 | 0.0031 | 0.184 |
| 173 | 24.32 | 0.5591 | 0.8493 | 1.4662 | 0.0165 | 0.184 |
| 174 | 24.57 | 0.5213 | 0.7822 | 1.3449 | 0.0047 | 0.202 |
| 175 | 24.58 | 0.5183 | 0.7717 | 1.3240 | 0.0049 | 0.205 |
| 176 | 24.81 | 0.4770 | 0.7103 | 1.2174 | 0.0084 | 0.221 |
| 177 | 24.88 | 0.4409 | 0.6558 | 1.1236 | 0.0087 | 0.239 |
| 178 | 25.01 | 0.5220 | 0.7658 | 1.3060 | 0.0089 | 0.205 |
| 179 | 25.05 | 0.4736 | 0.7005 | 1.1975 | 0.0118 | 0.223 |
| 180 | 25.66 | 0.4503 | 0.6561 | 1.1136 | 0.0000 | 0.243 |

Over the whole mesh at 300 K, with the branches numbered by frequency and the means weighted by heat capacity:

| Branch | Mean THz | Heat capacity (kJ/(m³ K)) | Mean speed (km/s) | Mean width (THz) | Particle conductivity (mW/(m K)) |
| --- | --- | --- | --- | --- | --- |
| 1 | 2.14 | 19.6 | 2.721 | 0.0528 | 442.8 |
| 2 | 2.22 | 19.5 | 2.895 | 0.0292 | 547.3 |
| 3 | 2.57 | 19.5 | 3.366 | 0.1121 | 273.9 |
| 4 | 2.77 | 19.7 | 2.956 | 0.0598 | 645.7 |
| 5 | 2.95 | 19.7 | 2.682 | 0.0895 | 106.4 |
| 6 | 3.05 | 19.7 | 1.830 | 0.0729 | 69.4 |
| 7 | 3.19 | 19.6 | 1.072 | 0.0585 | 28.1 |
| 8 | 3.25 | 19.6 | 0.992 | 0.0623 | 22.6 |
| 9 | 3.31 | 19.6 | 0.820 | 0.0611 | 19.5 |
| 10 | 3.35 | 19.6 | 0.955 | 0.0641 | 39.9 |
| 11 | 3.39 | 19.6 | 0.553 | 0.0667 | 9.2 |
| 12 | 3.44 | 19.6 | 0.422 | 0.0630 | 4.4 |
| 13 | 3.48 | 19.6 | 0.385 | 0.0629 | 3.7 |
| 14 | 3.51 | 19.6 | 0.447 | 0.0674 | 6.4 |
| 15 | 3.54 | 19.5 | 0.262 | 0.0717 | 2.3 |
| 16 | 3.57 | 19.5 | 0.322 | 0.0719 | 3.0 |
| 17 | 3.59 | 19.5 | 0.220 | 0.0725 | 1.1 |
| 18 | 3.62 | 19.5 | 0.257 | 0.0722 | 1.5 |
| 19 | 3.65 | 19.5 | 0.409 | 0.0688 | 6.8 |
| 20 | 3.68 | 19.5 | 0.437 | 0.0655 | 6.8 |
| 21 | 3.71 | 19.5 | 0.357 | 0.0648 | 3.9 |
| 22 | 3.74 | 19.5 | 0.379 | 0.0625 | 4.9 |
| 23 | 3.77 | 19.5 | 0.394 | 0.0586 | 5.1 |
| 24 | 3.81 | 19.5 | 0.482 | 0.0595 | 8.4 |
| 25 | 3.84 | 19.5 | 0.481 | 0.0598 | 9.1 |
| 26 | 3.87 | 19.4 | 0.460 | 0.0598 | 8.1 |
| 27 | 3.90 | 19.4 | 0.582 | 0.0571 | 9.1 |
| 28 | 3.94 | 19.4 | 0.639 | 0.0558 | 10.5 |
| 29 | 3.98 | 19.4 | 0.559 | 0.0550 | 9.7 |
| 30 | 4.02 | 19.4 | 0.695 | 0.0581 | 13.0 |
| 31 | 4.06 | 19.4 | 0.805 | 0.0560 | 19.7 |
| 32 | 4.13 | 19.4 | 0.529 | 0.0655 | 10.1 |
| 33 | 4.19 | 19.3 | 0.692 | 0.0629 | 15.8 |
| 34 | 4.24 | 19.3 | 0.693 | 0.0670 | 14.6 |
| 35 | 4.29 | 19.3 | 0.523 | 0.0618 | 9.5 |
| 36 | 4.35 | 19.3 | 0.436 | 0.0626 | 6.3 |
| 37 | 4.40 | 19.3 | 0.471 | 0.0704 | 5.8 |
| 38 | 4.45 | 19.2 | 1.051 | 0.0764 | 28.2 |
| 39 | 4.50 | 19.2 | 1.403 | 0.0816 | 40.4 |
| 40 | 4.61 | 19.2 | 2.558 | 0.1010 | 88.0 |
| 41 | 4.73 | 19.1 | 1.918 | 0.0949 | 57.1 |
| 42 | 4.88 | 19.1 | 2.047 | 0.0956 | 61.5 |
| 43 | 5.03 | 19.0 | 1.343 | 0.0806 | 34.8 |
| 44 | 5.10 | 19.0 | 1.070 | 0.0768 | 21.8 |
| 45 | 5.19 | 19.0 | 0.925 | 0.0793 | 15.6 |
| 46 | 5.27 | 18.9 | 1.304 | 0.0872 | 24.5 |
| 47 | 5.36 | 18.9 | 1.414 | 0.0939 | 29.8 |
| 48 | 5.42 | 18.9 | 1.579 | 0.1086 | 33.0 |
| 49 | 5.47 | 18.8 | 1.324 | 0.1052 | 24.1 |
| 50 | 5.53 | 18.8 | 1.438 | 0.1157 | 25.4 |
| 51 | 5.60 | 18.8 | 1.178 | 0.1081 | 17.1 |
| 52 | 5.66 | 18.8 | 0.937 | 0.1210 | 9.9 |
| 53 | 5.72 | 18.7 | 0.854 | 0.1221 | 7.9 |
| 54 | 5.77 | 18.7 | 0.902 | 0.1271 | 9.4 |
| 55 | 5.84 | 18.7 | 0.992 | 0.1364 | 10.1 |
| 56 | 5.90 | 18.6 | 1.051 | 0.1470 | 10.5 |
| 57 | 5.96 | 18.6 | 1.376 | 0.1587 | 15.6 |
| 58 | 6.02 | 18.6 | 1.453 | 0.1601 | 18.5 |
| 59 | 6.08 | 18.6 | 1.369 | 0.1647 | 17.6 |
| 60 | 6.16 | 18.5 | 1.579 | 0.1802 | 17.8 |
| 61 | 6.26 | 18.5 | 1.606 | 0.1908 | 19.8 |
| 62 | 6.37 | 18.4 | 2.157 | 0.2035 | 27.6 |
| 63 | 6.50 | 18.4 | 2.080 | 0.2029 | 27.4 |
| 64 | 6.60 | 18.3 | 2.143 | 0.2120 | 28.4 |
| 65 | 6.74 | 18.2 | 2.221 | 0.2353 | 26.9 |
| 66 | 6.87 | 18.2 | 1.768 | 0.2470 | 17.7 |
| 67 | 6.98 | 18.1 | 1.637 | 0.2477 | 14.7 |
| 68 | 7.08 | 18.1 | 1.733 | 0.2554 | 15.8 |
| 69 | 7.28 | 18.0 | 1.791 | 0.2701 | 15.3 |
| 70 | 7.38 | 17.9 | 1.803 | 0.2653 | 15.8 |
| 71 | 7.57 | 17.8 | 1.266 | 0.2723 | 8.6 |
| 72 | 7.68 | 17.7 | 1.227 | 0.2641 | 8.0 |
| 73 | 7.78 | 17.7 | 1.064 | 0.2580 | 6.0 |
| 74 | 7.86 | 17.6 | 0.979 | 0.2537 | 5.3 |
| 75 | 7.93 | 17.6 | 0.945 | 0.2454 | 4.7 |
| 76 | 8.00 | 17.5 | 1.110 | 0.2402 | 6.1 |
| 77 | 8.07 | 17.5 | 1.064 | 0.2339 | 6.6 |
| 78 | 8.14 | 17.5 | 1.154 | 0.2305 | 7.8 |
| 79 | 8.23 | 17.4 | 1.234 | 0.2345 | 8.2 |
| 80 | 8.31 | 17.4 | 1.157 | 0.2309 | 7.4 |
| 81 | 8.38 | 17.3 | 1.123 | 0.2318 | 7.0 |
| 82 | 8.46 | 17.3 | 0.959 | 0.2350 | 5.7 |
| 83 | 8.55 | 17.2 | 0.972 | 0.2402 | 5.3 |
| 84 | 8.63 | 17.2 | 0.874 | 0.2476 | 3.9 |
| 85 | 8.70 | 17.1 | 0.919 | 0.2516 | 4.3 |
| 86 | 8.78 | 17.1 | 0.805 | 0.2593 | 3.0 |
| 87 | 8.88 | 17.0 | 0.907 | 0.2635 | 4.0 |
| 88 | 8.96 | 17.0 | 0.785 | 0.2635 | 3.4 |
| 89 | 9.04 | 16.9 | 0.768 | 0.2672 | 2.9 |
| 90 | 9.13 | 16.9 | 0.762 | 0.2727 | 2.9 |
| 91 | 9.23 | 16.8 | 0.945 | 0.2691 | 4.2 |
| 92 | 9.31 | 16.7 | 0.764 | 0.2681 | 2.7 |
| 93 | 9.41 | 16.7 | 0.686 | 0.2610 | 2.4 |
| 94 | 9.51 | 16.6 | 0.707 | 0.2520 | 2.4 |
| 95 | 9.61 | 16.5 | 0.802 | 0.2423 | 3.0 |
| 96 | 9.70 | 16.5 | 0.746 | 0.2294 | 2.7 |
| 97 | 9.78 | 16.4 | 0.711 | 0.2222 | 2.6 |
| 98 | 9.85 | 16.4 | 0.622 | 0.2185 | 2.2 |
| 99 | 9.93 | 16.3 | 0.547 | 0.2110 | 1.7 |
| 100 | 10.02 | 16.3 | 0.717 | 0.2007 | 3.2 |
| 101 | 10.09 | 16.2 | 0.754 | 0.2019 | 4.0 |
| 102 | 10.15 | 16.2 | 0.926 | 0.1919 | 5.5 |
| 103 | 10.23 | 16.1 | 1.065 | 0.1902 | 7.0 |
| 104 | 10.30 | 16.1 | 0.934 | 0.1874 | 5.7 |
| 105 | 10.39 | 16.0 | 1.104 | 0.1831 | 7.5 |
| 106 | 10.47 | 16.0 | 0.987 | 0.1837 | 5.9 |
| 107 | 10.57 | 15.9 | 0.851 | 0.1762 | 5.0 |
| 108 | 10.65 | 15.8 | 0.912 | 0.1772 | 5.2 |
| 109 | 10.74 | 15.8 | 1.016 | 0.1716 | 7.0 |
| 110 | 10.82 | 15.7 | 1.107 | 0.1754 | 7.9 |
| 111 | 10.94 | 15.6 | 1.175 | 0.1811 | 8.8 |
| 112 | 11.03 | 15.6 | 1.079 | 0.1768 | 7.2 |
| 113 | 11.11 | 15.5 | 1.014 | 0.1773 | 6.4 |
| 114 | 11.20 | 15.5 | 1.054 | 0.1810 | 7.1 |
| 115 | 11.27 | 15.4 | 1.156 | 0.1816 | 8.2 |
| 116 | 11.38 | 15.3 | 1.113 | 0.1890 | 6.5 |
| 117 | 11.47 | 15.3 | 1.117 | 0.1968 | 6.7 |
| 118 | 11.56 | 15.2 | 0.901 | 0.1920 | 4.9 |
| 119 | 11.67 | 15.1 | 1.034 | 0.1994 | 5.9 |
| 120 | 11.78 | 15.1 | 0.984 | 0.2005 | 5.6 |
| 121 | 12.01 | 14.9 | 1.117 | 0.1924 | 6.9 |
| 122 | 12.14 | 14.8 | 1.167 | 0.1787 | 7.9 |
| 123 | 12.25 | 14.7 | 1.532 | 0.1905 | 12.2 |
| 124 | 12.35 | 14.6 | 1.182 | 0.1802 | 7.4 |
| 125 | 12.50 | 14.5 | 1.145 | 0.1780 | 7.6 |
| 126 | 12.59 | 14.5 | 1.051 | 0.1724 | 6.6 |
| 127 | 12.73 | 14.4 | 1.088 | 0.1729 | 7.1 |
| 128 | 12.84 | 14.3 | 1.150 | 0.1726 | 10.0 |
| 129 | 12.96 | 14.2 | 1.102 | 0.1606 | 8.2 |
| 130 | 13.06 | 14.1 | 1.211 | 0.1647 | 9.4 |
| 131 | 13.25 | 14.0 | 1.167 | 0.1599 | 15.4 |
| 132 | 13.41 | 13.9 | 0.471 | 0.1486 | 1.4 |
| 133 | 13.74 | 13.6 | 0.802 | 0.1688 | 4.3 |
| 134 | 13.92 | 13.5 | 0.758 | 0.1901 | 3.5 |
| 135 | 14.19 | 13.3 | 0.346 | 0.2412 | 0.5 |
| 136 | 14.32 | 13.2 | 0.419 | 0.2674 | 0.7 |
| 137 | 14.41 | 13.1 | 0.429 | 0.2819 | 0.6 |
| 138 | 14.53 | 13.0 | 0.354 | 0.3967 | 0.4 |
| 139 | 14.61 | 13.0 | 0.322 | 0.4258 | 0.3 |
| 140 | 14.69 | 12.9 | 0.324 | 0.5284 | 0.2 |
| 141 | 14.76 | 12.9 | 0.251 | 0.5151 | 0.1 |
| 142 | 14.83 | 12.8 | 0.263 | 0.4753 | 0.1 |
| 143 | 14.90 | 12.8 | 0.347 | 0.4381 | 0.3 |
| 144 | 14.98 | 12.7 | 0.349 | 0.3623 | 0.3 |
| 145 | 15.06 | 12.6 | 0.342 | 0.3745 | 0.3 |
| 146 | 15.16 | 12.6 | 0.328 | 0.3850 | 0.3 |
| 147 | 15.30 | 12.5 | 0.409 | 0.3854 | 0.4 |
| 148 | 15.43 | 12.4 | 0.431 | 0.3327 | 0.5 |
| 149 | 15.64 | 12.2 | 0.545 | 0.3844 | 0.7 |
| 150 | 15.81 | 12.1 | 0.850 | 0.4213 | 1.4 |
| 151 | 16.11 | 11.9 | 1.207 | 0.5470 | 2.3 |
| 152 | 16.42 | 11.6 | 1.652 | 0.5802 | 3.9 |
| 153 | 17.52 | 10.8 | 0.541 | 0.4370 | 0.5 |
| 154 | 17.80 | 10.6 | 0.520 | 0.5907 | 0.4 |
| 155 | 17.92 | 10.6 | 0.309 | 0.6359 | 0.1 |
| 156 | 18.00 | 10.5 | 0.308 | 0.6831 | 0.1 |
| 157 | 18.08 | 10.4 | 0.302 | 0.6874 | 0.1 |
| 158 | 18.14 | 10.4 | 0.240 | 0.6946 | 0.1 |
| 159 | 18.20 | 10.3 | 0.236 | 0.7029 | 0.1 |
| 160 | 18.27 | 10.3 | 0.254 | 0.6897 | 0.1 |
| 161 | 18.34 | 10.3 | 0.274 | 0.6825 | 0.1 |
| 162 | 18.42 | 10.2 | 0.298 | 0.6885 | 0.1 |
| 163 | 18.51 | 10.1 | 0.260 | 0.6949 | 0.1 |
| 164 | 18.58 | 10.1 | 0.251 | 0.7096 | 0.1 |
| 165 | 18.68 | 10.0 | 0.276 | 0.7088 | 0.1 |
| 166 | 18.83 | 9.9 | 0.175 | 0.7628 | 0.0 |
| 167 | 19.51 | 9.4 | 1.244 | 0.6385 | 2.3 |
| 168 | 20.11 | 9.0 | 0.970 | 0.6202 | 1.8 |
| 169 | 20.92 | 8.5 | 2.209 | 0.7643 | 4.2 |
| 170 | 22.04 | 7.8 | 0.997 | 0.8307 | 0.6 |
| 171 | 23.77 | 6.8 | 0.499 | 0.7806 | 0.2 |
| 172 | 24.13 | 6.6 | 0.346 | 0.7993 | 0.1 |
| 173 | 24.31 | 6.5 | 0.311 | 0.7995 | 0.1 |
| 174 | 24.49 | 6.4 | 0.487 | 0.7705 | 0.2 |
| 175 | 24.68 | 6.3 | 0.346 | 0.7789 | 0.1 |
| 176 | 24.82 | 6.2 | 0.401 | 0.7448 | 0.1 |
| 177 | 24.93 | 6.1 | 0.417 | 0.7125 | 0.1 |
| 178 | 25.05 | 6.1 | 0.386 | 0.7124 | 0.1 |
| 179 | 25.18 | 6.0 | 0.489 | 0.7370 | 0.1 |
| 180 | 25.40 | 5.9 | 0.703 | 0.7156 | 0.3 |

The heat capacity comes to 2.83 MJ/(m³ K), and the last column to 3.63 W/(m K). The mean mode moves at 0.99 km/s and has a width of 0.22 THz, against a mean spacing between branches of 25.65/180 = 0.14 THz. Weighted by the particle conductivity, the median speed is 3.82 km/s, the median lifetime 3.7 ps and the median mean free path 8.4 nm.

#### The conductivity

Conductivities are in W/(m K). x, y and z are the Cartesian axes in which the conventional cell's unit vectors are a = (1.000, 0.000, 0.000), b = (0.499, 0.866, 0.000), c = (0.332, 0.001, 0.943).

| T (K) | xx | yy | zz | yz | xz | xy | Mean as particles | Mean between branches | Mean in total | Width ÷ frequency, capped at 100%, mean by heat capacity |
| --- | --- | --- | --- | --- | --- | --- | --- | --- | --- | --- |
| 50 | 40.708 | 38.690 | 38.387 | −0.567 | 0.594 | 0.260 | 39.077 | 0.184 | 39.262 | 0.1% |
| 100 | 14.671 | 13.893 | 14.200 | −0.160 | 0.251 | 0.077 | 13.068 | 1.187 | 14.255 | 0.5% |
| 150 | 9.938 | 9.499 | 9.702 | −0.104 | 0.151 | 0.060 | 7.822 | 1.891 | 9.713 | 1.0% |
| 200 | 8.015 | 7.729 | 7.848 | −0.084 | 0.106 | 0.052 | 5.629 | 2.235 | 7.864 | 1.4% |
| 300 | 6.159 | 6.011 | 6.051 | −0.064 | 0.061 | 0.041 | 3.631 | 2.443 | 6.073 | 2.3% |
| 400 | 5.176 | 5.088 | 5.099 | −0.052 | 0.039 | 0.035 | 2.688 | 2.432 | 5.121 | 3.2% |
| 500 | 4.543 | 4.486 | 4.486 | −0.044 | 0.026 | 0.030 | 2.137 | 2.368 | 4.505 | 4.0% |
| 600 | 4.094 | 4.055 | 4.051 | −0.038 | 0.018 | 0.026 | 1.775 | 2.292 | 4.067 | 4.8% |
| 750 | 3.617 | 3.594 | 3.588 | −0.032 | 0.012 | 0.023 | 1.416 | 2.184 | 3.600 | 6.1% |
| 900 | 3.280 | 3.265 | 3.258 | −0.028 | 0.008 | 0.020 | 1.178 | 2.089 | 3.268 | 7.3% |

At 300 K the principal values are 5.94, 6.09 and 6.19, and the terms between branches give 40% of the mean. From 300 to 600 K the mean goes as T to the power −0.58, where particles with a classical heat capacity would give −1. The value at 50 K hangs on few modes, and is the least sure.

With the heat capacity C, the mean conductivity gives the diffusivity κ/C, which sets how fast a change of temperature spreads, and the effusivity √(κC), which sets how much heat a surface takes up.

| T (K) | κ (W/(m K)) | C (MJ/(m³ K)) | Diffusivity (mm²/s) | Effusivity (W √s/(m² K)) |
| --- | --- | --- | --- | --- |
| 100 | 14.3 | 1.21 | 11.8 | 4150 |
| 300 | 6.07 | 2.83 | 2.14 | 4150 |
| 600 | 4.07 | 3.37 | 1.21 | 3700 |

#### Which phonons carry it

| Frequency (THz) | Particle conductivity at 300 K (mW/(m K)) |
| --- | --- |
| 0.00 to 1.28 | 94.1 |
| 1.28 to 2.57 | 1378.8 |
| 2.57 to 3.85 | 798.3 |
| 3.85 to 5.13 | 465.4 |
| 5.13 to 6.42 | 323.7 |
| 6.42 to 7.70 | 186.4 |
| 7.70 to 8.98 | 89.6 |
| 8.98 to 10.27 | 49.0 |
| 10.27 to 11.55 | 100.8 |
| 11.55 to 12.83 | 83.4 |
| 12.83 to 14.12 | 36.3 |
| 14.12 to 15.40 | 4.6 |
| 15.40 to 16.68 | 8.7 |
| 16.68 to 17.97 | 1.1 |
| 17.97 to 19.25 | 0.9 |
| 19.25 to 20.53 | 5.9 |
| 20.53 to 21.82 | 2.3 |
| 21.82 to 23.10 | 0.6 |
| 23.10 to 24.38 | 0.3 |
| 24.38 to 25.67 | 0.9 |

| Mean free path up to (nm) | Share of the particle conductivity |
| --- | --- |
| 0.48 | 0.7% |
| 0.96 | 4.0% |
| 1.9 | 15.3% |
| 3.9 | 30.0% |
| 7.7 | 48.7% |
| 15 | 54.4% |
| 31 | 61.6% |
| 62 | 83.3% |

Walls a distance L apart add a rate of about v/L to each mode. This is the mean conductivity with them, taking the terms between branches as unchanged, beside that of an isotopically pure crystal.

| T (K) | Large crystal | L = 10 nm | L = 30 nm | L = 100 nm | L = 1,000 nm | No isotopes |
| --- | --- | --- | --- | --- | --- | --- |
| 100 | 14.3 | 3.45 | 5.29 | 7.80 | 12.4 | 14.5 |
| 300 | 6.07 | 4.19 | 4.82 | 5.43 | 5.98 | 6.09 |
| 600 | 4.07 | 3.39 | 3.67 | 3.89 | 4.05 | 4.07 |

#### Convergence

At 300 K, as means over directions in W/(m K):

| Run | Wave vectors | Range of the constants (Å) | As particles | Between branches | Total |
| --- | --- | --- | --- | --- | --- |
| Main | 64 | 4.89 | 3.631 | 2.443 | 6.073 |
| Coarser mesh | 27 | 4.89 | 3.169 | 2.428 | 5.597 |
| Coarser mesh and shorter range | 27 | 4.09 | 3.157 | 2.416 | 5.573 |

The bar below also uses the test against r²SCAN+rVV10 that was made for the thermal expansion, in which the potential's harmonic forces were 1.00 times DFT's, and its anharmonic ones 1.00 times.

The runs' differences give an error bar on the mean at 300 K. Where the finer mesh gives more, what a mesh misses is taken to go as its spacing. The particle part goes as the harmonic constants to the power 3.5, over the square of the cubic ones, and the coherence roughly as the root of the harmonic ones. Scaling each set to match DFT's forces gives the last two rows.

| Source | Arithmetic | Change (W/(m K)) |
| --- | --- | --- |
| Mesh, carried on to an endless one | (6.073 − 5.597)/(∛(64/27) − 1) | 1.428 |
| Range of the constants | 5.573 − 5.597 | −0.024 |
| The potential against DFT, in the particle part | 3.631 × (1.00²/1.00^3.5 − 1) | 0.000 |
| The potential against DFT, in the coherence | 2.443 × (1/√1.00 − 1) | 0.000 |

The root of the sum of their squares is 1.428 W/(m K).

A finite mesh misses the longest sound waves, and relaxation times treat collisions that keep the crystal momentum as if they resisted the flow. Both tend to make the value too low, and leaving out four-phonon scattering and defects makes it too high.

### Ordering F1-3

The structure (60 atoms in the primitive cell) is at rest in the potential, and its harmonic constants come from a supercell of 3240 atoms.

#### How anharmonic it is

Six supercells were drawn at each temperature from the harmonic phonons' own distribution of displacements, with zero-point motion and without modes under 0.3 THz. The measure is the rms of the force that the harmonic constants miss, over the rms of the whole force. The test's supercell is smaller than the phonons', and has harmonic constants of its own. Perturbation theory is taken here to be rough where that passes 0.4.

| T (K) | All atoms | O | Ti | Ge | Sr | Ru |
| --- | --- | --- | --- | --- | --- | --- |
| 100 | 0.181 | 0.156 | 0.245 | 0.252 | 0.175 | 0.158 |
| 300 | 0.231 | 0.211 | 0.279 | 0.264 | 0.252 | 0.201 |
| 600 | 0.338 | 0.331 | 0.398 | 0.329 | 0.350 | 0.227 |

#### Third-order force constants

Each atom of the primitive cell was moved by ±0.03 Å along each axis, together with each atom within 4.90 Å of it, in a supercell of 180 atoms. That took 110,160 supercells. From the force F on a third atom, Φ = −[F(+,+) − F(+,−) − F(−,+) + F(−,−)]/(4h²), where h is the step. The constants were kept for the 76,596 ordered sets of three atoms, the first in the primitive cell, that all lie within that range of one another. They should not depend on the order of the three, and averaging over the orders changed them by 0.61%. They should also sum to zero over any one atom, since moving the whole crystal costs nothing. The cut-off breaks that rule slightly, and restoring it changed them by 2.73%.

#### Widths

A mode decays into two others, or merges with one, at a rate given by the golden rule, and its width is that rate over 2π. The sum runs over a mesh of 64 wave vectors, of which 36 are distinct, with tetrahedra for the conservation of energy. Natural isotopes add a width that doesn't depend on temperature. Widths here are full widths in THz, and a lifetime is τ = 1/(2π × width). These are the optical modes at Γ. The rule fails for a mode that is wider than its frequency, and overstates the isotopes' width in a flat branch. No separate long-range electric term is added to the phonons, so the splitting of longitudinal from transverse optical modes is missing at Γ and rough near it.

| Mode | THz | Width at 100 K | 300 K | 600 K | From isotopes | Lifetime at 300 K (ps) |
| --- | --- | --- | --- | --- | --- | --- |
| 4 | 1.20 | 0.0735 | 0.2959 | 0.6106 | 0.0000 | 0.538 |
| 5 | 1.27 | 0.0805 | 0.3202 | 0.6599 | 0.0000 | 0.497 |
| 6 | 1.47 | 0.0716 | 0.2939 | 0.6074 | 0.0000 | 0.542 |
| 7 | 3.29 | 0.0147 | 0.0780 | 0.1687 | 0.0004 | 2.03 |
| 8 | 3.33 | 0.0150 | 0.0780 | 0.1686 | 0.0006 | 2.03 |
| 9 | 3.36 | 0.0114 | 0.0585 | 0.1272 | 0.0006 | 2.69 |
| 10 | 3.41 | 0.0124 | 0.0642 | 0.1396 | 0.0007 | 2.45 |
| 11 | 3.42 | 0.0120 | 0.0656 | 0.1453 | 0.0006 | 2.40 |
| 12 | 3.42 | 0.0134 | 0.0685 | 0.1489 | 0.0007 | 2.30 |
| 13 | 3.47 | 0.0131 | 0.0666 | 0.1435 | 0.0010 | 2.35 |
| 14 | 3.47 | 0.0128 | 0.0616 | 0.1314 | 0.0012 | 2.54 |
| 15 | 3.47 | 0.0145 | 0.0727 | 0.1552 | 0.0011 | 2.16 |
| 16 | 3.50 | 0.0129 | 0.0647 | 0.1400 | 0.0008 | 2.43 |
| 17 | 3.57 | 0.0162 | 0.0779 | 0.1663 | 0.0012 | 2.01 |
| 18 | 3.57 | 0.0220 | 0.1010 | 0.2134 | 0.0013 | 1.56 |
| 19 | 3.58 | 0.0168 | 0.0818 | 0.1745 | 0.0014 | 1.91 |
| 20 | 3.59 | 0.0270 | 0.1196 | 0.2518 | 0.0014 | 1.32 |
| 21 | 3.62 | 0.0138 | 0.0675 | 0.1450 | 0.0014 | 2.31 |
| 22 | 3.66 | 0.0109 | 0.0571 | 0.1248 | 0.0011 | 2.74 |
| 23 | 3.68 | 0.0167 | 0.0765 | 0.1623 | 0.0013 | 2.05 |
| 24 | 3.72 | 0.0132 | 0.0640 | 0.1365 | 0.0009 | 2.45 |
| 25 | 3.72 | 0.0109 | 0.0561 | 0.1218 | 0.0008 | 2.80 |
| 26 | 3.74 | 0.0117 | 0.0600 | 0.1296 | 0.0014 | 2.59 |
| 27 | 3.75 | 0.0102 | 0.0522 | 0.1126 | 0.0011 | 2.99 |
| 28 | 3.86 | 0.0079 | 0.0382 | 0.0809 | 0.0008 | 4.08 |
| 29 | 3.88 | 0.0114 | 0.0594 | 0.1288 | 0.0009 | 2.64 |
| 30 | 3.92 | 0.0077 | 0.0385 | 0.0819 | 0.0012 | 4.01 |
| 31 | 3.95 | 0.0132 | 0.0645 | 0.1385 | 0.0012 | 2.42 |
| 32 | 4.08 | 0.0173 | 0.0913 | 0.1971 | 0.0009 | 1.73 |
| 33 | 4.26 | 0.0141 | 0.0742 | 0.1610 | 0.0009 | 2.12 |
| 34 | 4.34 | 0.0166 | 0.0860 | 0.1861 | 0.0008 | 1.83 |
| 35 | 4.39 | 0.0151 | 0.0796 | 0.1725 | 0.0012 | 1.97 |
| 36 | 4.41 | 0.0205 | 0.1010 | 0.2168 | 0.0011 | 1.56 |
| 37 | 4.53 | 0.0080 | 0.0345 | 0.0723 | 0.0003 | 4.57 |
| 38 | 4.53 | 0.0094 | 0.0403 | 0.0844 | 0.0003 | 3.93 |
| 39 | 4.54 | 0.0081 | 0.0347 | 0.0727 | 0.0003 | 4.55 |
| 40 | 4.77 | 0.0089 | 0.0465 | 0.1000 | 0.0006 | 3.38 |
| 41 | 4.84 | 0.0089 | 0.0453 | 0.0973 | 0.0002 | 3.49 |
| 42 | 4.96 | 0.0099 | 0.0489 | 0.1041 | 0.0003 | 3.24 |
| 43 | 5.19 | 0.0300 | 0.1359 | 0.2894 | 0.0003 | 1.17 |
| 44 | 5.25 | 0.0291 | 0.1305 | 0.2780 | 0.0001 | 1.22 |
| 45 | 5.48 | 0.0240 | 0.1133 | 0.2466 | 0.0023 | 1.38 |
| 46 | 5.53 | 0.0246 | 0.1113 | 0.2389 | 0.0023 | 1.40 |
| 47 | 5.56 | 0.0254 | 0.1160 | 0.2498 | 0.0019 | 1.35 |
| 48 | 5.58 | 0.0243 | 0.1124 | 0.2443 | 0.0023 | 1.39 |
| 49 | 5.59 | 0.0302 | 0.1258 | 0.2682 | 0.0023 | 1.24 |
| 50 | 5.66 | 0.0477 | 0.1834 | 0.3897 | 0.0009 | 0.863 |
| 51 | 5.71 | 0.0314 | 0.1239 | 0.2636 | 0.0021 | 1.26 |
| 52 | 5.77 | 0.0453 | 0.1706 | 0.3611 | 0.0019 | 0.922 |
| 53 | 5.81 | 0.0450 | 0.1655 | 0.3479 | 0.0019 | 0.951 |
| 54 | 5.84 | 0.0292 | 0.1212 | 0.2623 | 0.0036 | 1.27 |
| 55 | 5.92 | 0.0585 | 0.2069 | 0.4328 | 0.0013 | 0.765 |
| 56 | 5.96 | 0.0370 | 0.1496 | 0.3267 | 0.0041 | 1.04 |
| 57 | 6.00 | 0.0662 | 0.2261 | 0.4727 | 0.0011 | 0.700 |
| 58 | 6.01 | 0.0385 | 0.1488 | 0.3190 | 0.0025 | 1.05 |
| 59 | 6.03 | 0.0309 | 0.1289 | 0.2835 | 0.0044 | 1.19 |
| 60 | 6.08 | 0.0507 | 0.1743 | 0.3640 | 0.0018 | 0.904 |
| 61 | 6.30 | 0.0791 | 0.2569 | 0.5278 | 0.0002 | 0.619 |
| 62 | 6.81 | 0.0849 | 0.2775 | 0.5899 | 0.0006 | 0.572 |
| 63 | 6.83 | 0.0817 | 0.2737 | 0.5799 | 0.0007 | 0.580 |
| 64 | 6.87 | 0.0557 | 0.2015 | 0.4309 | 0.0023 | 0.781 |
| 65 | 6.92 | 0.0606 | 0.2372 | 0.5124 | 0.0036 | 0.661 |
| 66 | 7.03 | 0.1137 | 0.3430 | 0.6987 | 0.0005 | 0.463 |
| 67 | 7.10 | 0.0950 | 0.2837 | 0.5769 | 0.0005 | 0.560 |
| 68 | 7.12 | 0.0904 | 0.2718 | 0.5535 | 0.0002 | 0.585 |
| 69 | 7.14 | 0.0514 | 0.1740 | 0.3679 | 0.0019 | 0.905 |
| 70 | 7.35 | 0.0490 | 0.1891 | 0.4089 | 0.0052 | 0.819 |
| 71 | 7.42 | 0.0577 | 0.2521 | 0.5530 | 0.0014 | 0.628 |
| 72 | 7.66 | 0.1094 | 0.3367 | 0.6958 | 0.0012 | 0.471 |
| 73 | 7.67 | 0.0701 | 0.2433 | 0.5166 | 0.0014 | 0.650 |
| 74 | 7.80 | 0.0611 | 0.2383 | 0.5151 | 0.0026 | 0.661 |
| 75 | 7.96 | 0.0477 | 0.1809 | 0.3901 | 0.0031 | 0.865 |
| 76 | 7.96 | 0.0559 | 0.2204 | 0.4775 | 0.0018 | 0.716 |
| 77 | 7.98 | 0.0867 | 0.2503 | 0.5108 | 0.0009 | 0.634 |
| 78 | 8.00 | 0.0864 | 0.2685 | 0.5602 | 0.0017 | 0.589 |
| 79 | 8.08 | 0.0749 | 0.2283 | 0.4729 | 0.0013 | 0.693 |
| 80 | 8.23 | 0.0588 | 0.1823 | 0.3800 | 0.0012 | 0.867 |
| 81 | 8.28 | 0.0722 | 0.2260 | 0.4722 | 0.0020 | 0.698 |
| 82 | 8.31 | 0.0588 | 0.1943 | 0.4117 | 0.0020 | 0.811 |
| 83 | 8.44 | 0.0530 | 0.1787 | 0.3798 | 0.0028 | 0.877 |
| 84 | 8.49 | 0.0688 | 0.2156 | 0.4557 | 0.0023 | 0.730 |
| 85 | 8.58 | 0.0769 | 0.2454 | 0.5135 | 0.0017 | 0.644 |
| 86 | 8.75 | 0.0766 | 0.2762 | 0.5884 | 0.0043 | 0.568 |
| 87 | 8.85 | 0.0815 | 0.2568 | 0.5355 | 0.0023 | 0.614 |
| 88 | 8.91 | 0.0885 | 0.2394 | 0.4810 | 0.0007 | 0.663 |
| 89 | 8.94 | 0.1070 | 0.2877 | 0.5786 | 0.0007 | 0.552 |
| 90 | 8.97 | 0.0850 | 0.2651 | 0.5521 | 0.0010 | 0.598 |
| 91 | 9.02 | 0.1155 | 0.3012 | 0.6017 | 0.0005 | 0.527 |
| 92 | 9.14 | 0.0919 | 0.2747 | 0.5737 | 0.0022 | 0.575 |
| 93 | 9.17 | 0.0759 | 0.2465 | 0.5230 | 0.0025 | 0.639 |
| 94 | 9.35 | 0.0972 | 0.2592 | 0.5238 | 0.0006 | 0.613 |
| 95 | 9.46 | 0.0676 | 0.2315 | 0.4964 | 0.0028 | 0.679 |
| 96 | 9.55 | 0.0595 | 0.2079 | 0.4486 | 0.0030 | 0.755 |
| 97 | 9.65 | 0.0857 | 0.2920 | 0.6321 | 0.0036 | 0.538 |
| 98 | 9.70 | 0.0612 | 0.2016 | 0.4302 | 0.0022 | 0.781 |
| 99 | 9.72 | 0.0793 | 0.2471 | 0.5232 | 0.0029 | 0.637 |
| 100 | 9.82 | 0.0778 | 0.2598 | 0.5593 | 0.0036 | 0.604 |
| 101 | 9.89 | 0.0696 | 0.2134 | 0.4514 | 0.0020 | 0.739 |
| 102 | 9.97 | 0.0650 | 0.2142 | 0.4573 | 0.0024 | 0.735 |
| 103 | 10.25 | 0.0529 | 0.1753 | 0.3762 | 0.0020 | 0.898 |
| 104 | 10.28 | 0.0579 | 0.1653 | 0.3406 | 0.0015 | 0.954 |
| 105 | 10.38 | 0.0505 | 0.1761 | 0.3809 | 0.0036 | 0.885 |
| 106 | 10.40 | 0.0520 | 0.1666 | 0.3533 | 0.0020 | 0.944 |
| 107 | 10.79 | 0.0605 | 0.1880 | 0.3924 | 0.0026 | 0.835 |
| 108 | 10.84 | 0.0568 | 0.1777 | 0.3718 | 0.0021 | 0.885 |
| 109 | 10.92 | 0.0562 | 0.1589 | 0.3264 | 0.0021 | 0.988 |
| 110 | 11.17 | 0.0756 | 0.2166 | 0.4451 | 0.0031 | 0.725 |
| 111 | 11.33 | 0.0737 | 0.2129 | 0.4378 | 0.0042 | 0.733 |
| 112 | 11.35 | 0.1009 | 0.3132 | 0.6540 | 0.0032 | 0.503 |
| 113 | 11.41 | 0.0908 | 0.2715 | 0.5629 | 0.0019 | 0.582 |
| 114 | 11.46 | 0.0652 | 0.2193 | 0.4679 | 0.0044 | 0.711 |
| 115 | 11.57 | 0.0587 | 0.1518 | 0.3055 | 0.0005 | 1.05 |
| 116 | 11.63 | 0.0723 | 0.2164 | 0.4520 | 0.0017 | 0.730 |
| 117 | 11.70 | 0.0655 | 0.1815 | 0.3707 | 0.0021 | 0.867 |
| 118 | 11.76 | 0.0480 | 0.1573 | 0.3309 | 0.0044 | 0.984 |
| 119 | 11.77 | 0.0496 | 0.1657 | 0.3555 | 0.0086 | 0.913 |
| 120 | 11.87 | 0.0588 | 0.1571 | 0.3191 | 0.0006 | 1.01 |
| 121 | 11.90 | 0.0725 | 0.2279 | 0.4776 | 0.0005 | 0.697 |
| 122 | 11.93 | 0.0627 | 0.1651 | 0.3346 | 0.0003 | 0.962 |
| 123 | 12.02 | 0.0560 | 0.1654 | 0.3433 | 0.0007 | 0.958 |
| 124 | 12.14 | 0.0610 | 0.1848 | 0.3844 | 0.0016 | 0.854 |
| 125 | 12.16 | 0.0582 | 0.1541 | 0.3117 | 0.0007 | 1.03 |
| 126 | 12.17 | 0.0594 | 0.1691 | 0.3482 | 0.0013 | 0.934 |
| 127 | 12.24 | 0.0583 | 0.1640 | 0.3391 | 0.0028 | 0.954 |
| 128 | 12.25 | 0.0703 | 0.1901 | 0.3877 | 0.0013 | 0.831 |
| 129 | 12.31 | 0.0591 | 0.1691 | 0.3510 | 0.0016 | 0.932 |
| 130 | 12.36 | 0.0579 | 0.1609 | 0.3311 | 0.0015 | 0.980 |
| 131 | 12.40 | 0.0803 | 0.2593 | 0.5501 | 0.0026 | 0.608 |
| 132 | 13.48 | 0.0580 | 0.1300 | 0.2541 | 0.0006 | 1.22 |
| 133 | 13.52 | 0.0514 | 0.1126 | 0.2189 | 0.0003 | 1.41 |
| 134 | 13.58 | 0.0537 | 0.1185 | 0.2312 | 0.0001 | 1.34 |
| 135 | 13.79 | 0.0772 | 0.1895 | 0.3822 | 0.0005 | 0.837 |
| 136 | 14.46 | 0.2809 | 0.7742 | 1.5851 | 0.0012 | 0.205 |
| 137 | 14.58 | 0.1175 | 0.2980 | 0.6053 | 0.0018 | 0.531 |
| 138 | 14.68 | 0.2867 | 0.6552 | 1.2921 | 0.0041 | 0.241 |
| 139 | 14.71 | 0.1887 | 0.4493 | 0.8946 | 0.0025 | 0.352 |
| 140 | 14.74 | 0.2244 | 0.5924 | 1.2000 | 0.0034 | 0.267 |
| 141 | 14.79 | 0.2568 | 0.5809 | 1.1460 | 0.0045 | 0.272 |
| 142 | 14.86 | 0.1765 | 0.4015 | 0.7948 | 0.0044 | 0.392 |
| 143 | 14.90 | 0.1123 | 0.2623 | 0.5212 | 0.0059 | 0.593 |
| 144 | 14.92 | 0.1829 | 0.4233 | 0.8399 | 0.0032 | 0.373 |
| 145 | 15.02 | 0.1379 | 0.3266 | 0.6533 | 0.0038 | 0.482 |
| 146 | 15.14 | 0.0652 | 0.1562 | 0.3153 | 0.0047 | 0.990 |
| 147 | 15.20 | 0.0840 | 0.2130 | 0.4338 | 0.0030 | 0.737 |
| 148 | 15.30 | 0.0762 | 0.1668 | 0.3291 | 0.0046 | 0.928 |
| 149 | 15.36 | 0.1878 | 0.4237 | 0.8374 | 0.0014 | 0.374 |
| 150 | 15.65 | 0.1772 | 0.3654 | 0.7075 | 0.0021 | 0.433 |
| 151 | 16.08 | 0.3231 | 0.6686 | 1.3008 | 0.0010 | 0.238 |
| 152 | 16.42 | 0.2801 | 0.5871 | 1.1534 | 0.0008 | 0.271 |
| 153 | 17.69 | 0.2051 | 0.4434 | 0.8754 | 0.0029 | 0.357 |
| 154 | 17.79 | 0.2046 | 0.4391 | 0.8647 | 0.0038 | 0.359 |
| 155 | 17.81 | 0.2875 | 0.6284 | 1.2367 | 0.0023 | 0.252 |
| 156 | 17.97 | 0.3562 | 0.7359 | 1.4233 | 0.0071 | 0.214 |
| 157 | 18.13 | 0.3736 | 0.7287 | 1.3880 | 0.0078 | 0.216 |
| 158 | 18.17 | 0.3874 | 0.7880 | 1.5151 | 0.0114 | 0.199 |
| 159 | 18.21 | 0.3259 | 0.6420 | 1.2271 | 0.0083 | 0.245 |
| 160 | 18.24 | 0.3904 | 0.7599 | 1.4427 | 0.0033 | 0.209 |
| 161 | 18.39 | 0.4056 | 0.7772 | 1.4690 | 0.0053 | 0.203 |
| 162 | 18.47 | 0.3347 | 0.6510 | 1.2390 | 0.0068 | 0.242 |
| 163 | 18.48 | 0.3842 | 0.7412 | 1.4042 | 0.0053 | 0.213 |
| 164 | 18.53 | 0.3914 | 0.7505 | 1.4224 | 0.0042 | 0.211 |
| 165 | 18.62 | 0.3716 | 0.7226 | 1.3728 | 0.0021 | 0.220 |
| 166 | 18.81 | 0.3359 | 0.6390 | 1.2085 | 0.0031 | 0.248 |
| 167 | 18.82 | 0.3470 | 0.6785 | 1.2954 | 0.0056 | 0.233 |
| 168 | 19.91 | 0.3369 | 0.6005 | 1.1122 | 0.0026 | 0.264 |
| 169 | 20.78 | 0.3800 | 0.6940 | 1.2896 | 0.0011 | 0.229 |
| 170 | 23.04 | 0.2960 | 0.4927 | 0.8783 | 0.0000 | 0.323 |
| 171 | 23.89 | 0.5259 | 0.8004 | 1.3847 | 0.0076 | 0.197 |
| 172 | 24.00 | 0.5323 | 0.8119 | 1.4047 | 0.0115 | 0.193 |
| 173 | 24.34 | 0.5209 | 0.7861 | 1.3545 | 0.0069 | 0.201 |
| 174 | 24.43 | 0.5116 | 0.7707 | 1.3268 | 0.0055 | 0.205 |
| 175 | 24.60 | 0.4536 | 0.6807 | 1.1701 | 0.0024 | 0.233 |
| 176 | 24.74 | 0.4979 | 0.7449 | 1.2789 | 0.0021 | 0.213 |
| 177 | 24.81 | 0.4504 | 0.6687 | 1.1457 | 0.0108 | 0.234 |
| 178 | 25.11 | 0.4151 | 0.6095 | 1.0396 | 0.0147 | 0.255 |
| 179 | 25.17 | 0.4353 | 0.6332 | 1.0767 | 0.0022 | 0.251 |
| 180 | 25.83 | 0.4253 | 0.6269 | 1.0671 | 0.0000 | 0.254 |

Over the whole mesh at 300 K, with the branches numbered by frequency and the means weighted by heat capacity:

| Branch | Mean THz | Heat capacity (kJ/(m³ K)) | Mean speed (km/s) | Mean width (THz) | Particle conductivity (mW/(m K)) |
| --- | --- | --- | --- | --- | --- |
| 1 | 2.14 | 19.6 | 2.688 | 0.0538 | 435.9 |
| 2 | 2.23 | 19.5 | 2.865 | 0.0293 | 529.6 |
| 3 | 2.55 | 19.5 | 3.425 | 0.1140 | 255.8 |
| 4 | 2.77 | 19.7 | 2.951 | 0.0613 | 617.1 |
| 5 | 2.94 | 19.7 | 2.623 | 0.0907 | 104.1 |
| 6 | 3.04 | 19.7 | 1.960 | 0.0769 | 71.1 |
| 7 | 3.18 | 19.6 | 1.187 | 0.0607 | 33.0 |
| 8 | 3.24 | 19.6 | 1.153 | 0.0629 | 31.8 |
| 9 | 3.30 | 19.6 | 0.807 | 0.0647 | 16.5 |
| 10 | 3.34 | 19.6 | 1.050 | 0.0651 | 58.4 |
| 11 | 3.39 | 19.6 | 0.755 | 0.0660 | 15.8 |
| 12 | 3.43 | 19.6 | 0.469 | 0.0651 | 5.1 |
| 13 | 3.47 | 19.6 | 0.374 | 0.0658 | 3.5 |
| 14 | 3.49 | 19.6 | 0.407 | 0.0681 | 4.8 |
| 15 | 3.52 | 19.5 | 0.321 | 0.0724 | 3.7 |
| 16 | 3.56 | 19.5 | 0.254 | 0.0751 | 1.7 |
| 17 | 3.59 | 19.5 | 0.310 | 0.0748 | 2.4 |
| 18 | 3.61 | 19.5 | 0.226 | 0.0716 | 1.3 |
| 19 | 3.64 | 19.5 | 0.291 | 0.0699 | 2.1 |
| 20 | 3.67 | 19.5 | 0.405 | 0.0693 | 9.9 |
| 21 | 3.71 | 19.5 | 0.381 | 0.0677 | 4.6 |
| 22 | 3.73 | 19.5 | 0.491 | 0.0639 | 8.5 |
| 23 | 3.76 | 19.5 | 0.467 | 0.0629 | 7.0 |
| 24 | 3.80 | 19.5 | 0.589 | 0.0595 | 12.6 |
| 25 | 3.83 | 19.5 | 0.568 | 0.0594 | 9.9 |
| 26 | 3.87 | 19.4 | 0.677 | 0.0587 | 13.8 |
| 27 | 3.91 | 19.4 | 0.586 | 0.0596 | 9.8 |
| 28 | 3.95 | 19.4 | 0.546 | 0.0571 | 9.0 |
| 29 | 3.99 | 19.4 | 0.716 | 0.0558 | 16.3 |
| 30 | 4.03 | 19.4 | 0.677 | 0.0594 | 11.8 |
| 31 | 4.07 | 19.4 | 0.765 | 0.0584 | 19.7 |
| 32 | 4.14 | 19.3 | 0.627 | 0.0668 | 10.9 |
| 33 | 4.19 | 19.3 | 0.580 | 0.0642 | 10.1 |
| 34 | 4.24 | 19.3 | 0.716 | 0.0664 | 15.5 |
| 35 | 4.28 | 19.3 | 0.534 | 0.0658 | 8.4 |
| 36 | 4.35 | 19.3 | 0.444 | 0.0663 | 5.7 |
| 37 | 4.40 | 19.3 | 0.564 | 0.0693 | 6.8 |
| 38 | 4.45 | 19.2 | 0.933 | 0.0746 | 25.4 |
| 39 | 4.50 | 19.2 | 1.400 | 0.0820 | 40.0 |
| 40 | 4.61 | 19.2 | 2.276 | 0.1000 | 74.1 |
| 41 | 4.72 | 19.1 | 2.137 | 0.0987 | 65.5 |
| 42 | 4.85 | 19.1 | 2.018 | 0.0955 | 58.0 |
| 43 | 5.03 | 19.0 | 1.648 | 0.0829 | 46.1 |
| 44 | 5.11 | 19.0 | 1.053 | 0.0742 | 22.8 |
| 45 | 5.19 | 19.0 | 1.097 | 0.0798 | 20.2 |
| 46 | 5.27 | 18.9 | 1.162 | 0.0820 | 21.6 |
| 47 | 5.37 | 18.9 | 1.640 | 0.1053 | 35.6 |
| 48 | 5.42 | 18.9 | 1.364 | 0.1069 | 26.0 |
| 49 | 5.47 | 18.8 | 1.520 | 0.1077 | 32.3 |
| 50 | 5.52 | 18.8 | 1.395 | 0.1138 | 26.0 |
| 51 | 5.58 | 18.8 | 1.241 | 0.1117 | 19.1 |
| 52 | 5.64 | 18.8 | 1.385 | 0.1279 | 20.3 |
| 53 | 5.71 | 18.7 | 1.339 | 0.1285 | 19.3 |
| 54 | 5.77 | 18.7 | 1.080 | 0.1256 | 11.8 |
| 55 | 5.84 | 18.7 | 1.268 | 0.1384 | 16.2 |
| 56 | 5.89 | 18.6 | 1.381 | 0.1499 | 17.5 |
| 57 | 5.94 | 18.6 | 1.383 | 0.1656 | 15.9 |
| 58 | 6.02 | 18.6 | 1.248 | 0.1633 | 13.5 |
| 59 | 6.08 | 18.6 | 1.547 | 0.1680 | 18.9 |
| 60 | 6.15 | 18.5 | 1.528 | 0.1750 | 16.9 |
| 61 | 6.25 | 18.5 | 1.893 | 0.2026 | 25.4 |
| 62 | 6.37 | 18.4 | 2.298 | 0.2056 | 31.7 |
| 63 | 6.50 | 18.4 | 2.027 | 0.2075 | 26.4 |
| 64 | 6.60 | 18.3 | 2.342 | 0.2198 | 32.8 |
| 65 | 6.74 | 18.2 | 2.384 | 0.2373 | 31.0 |
| 66 | 6.87 | 18.2 | 1.929 | 0.2508 | 20.0 |
| 67 | 6.98 | 18.1 | 1.777 | 0.2556 | 15.9 |
| 68 | 7.07 | 18.1 | 1.807 | 0.2595 | 17.3 |
| 69 | 7.26 | 18.0 | 1.947 | 0.2740 | 17.6 |
| 70 | 7.37 | 17.9 | 1.776 | 0.2636 | 15.8 |
| 71 | 7.54 | 17.8 | 1.498 | 0.2731 | 11.4 |
| 72 | 7.66 | 17.7 | 1.389 | 0.2690 | 10.3 |
| 73 | 7.75 | 17.7 | 1.075 | 0.2658 | 6.1 |
| 74 | 7.83 | 17.6 | 1.268 | 0.2568 | 8.7 |
| 75 | 7.90 | 17.6 | 1.227 | 0.2517 | 7.2 |
| 76 | 7.98 | 17.5 | 1.346 | 0.2425 | 11.0 |
| 77 | 8.06 | 17.5 | 1.502 | 0.2356 | 13.5 |
| 78 | 8.13 | 17.5 | 1.403 | 0.2318 | 12.0 |
| 79 | 8.22 | 17.4 | 1.397 | 0.2366 | 10.9 |
| 80 | 8.30 | 17.4 | 1.395 | 0.2333 | 11.7 |
| 81 | 8.38 | 17.3 | 1.240 | 0.2332 | 9.5 |
| 82 | 8.45 | 17.3 | 1.040 | 0.2365 | 6.1 |
| 83 | 8.54 | 17.2 | 1.069 | 0.2405 | 6.4 |
| 84 | 8.63 | 17.2 | 1.026 | 0.2467 | 5.2 |
| 85 | 8.70 | 17.1 | 1.070 | 0.2542 | 5.7 |
| 86 | 8.78 | 17.1 | 0.968 | 0.2594 | 4.7 |
| 87 | 8.89 | 17.0 | 1.003 | 0.2604 | 5.6 |
| 88 | 8.96 | 17.0 | 1.051 | 0.2631 | 5.7 |
| 89 | 9.05 | 16.9 | 1.035 | 0.2693 | 4.6 |
| 90 | 9.13 | 16.9 | 0.991 | 0.2731 | 4.3 |
| 91 | 9.21 | 16.8 | 0.875 | 0.2662 | 3.5 |
| 92 | 9.31 | 16.7 | 0.902 | 0.2643 | 3.8 |
| 93 | 9.41 | 16.7 | 0.966 | 0.2599 | 4.5 |
| 94 | 9.49 | 16.6 | 1.037 | 0.2552 | 5.3 |
| 95 | 9.58 | 16.6 | 0.914 | 0.2498 | 4.2 |
| 96 | 9.69 | 16.5 | 1.076 | 0.2367 | 5.3 |
| 97 | 9.78 | 16.4 | 1.083 | 0.2281 | 6.4 |
| 98 | 9.87 | 16.4 | 1.052 | 0.2116 | 6.2 |
| 99 | 9.95 | 16.3 | 0.975 | 0.2059 | 5.2 |
| 100 | 10.03 | 16.3 | 0.913 | 0.1984 | 5.0 |
| 101 | 10.10 | 16.2 | 1.016 | 0.1969 | 6.0 |
| 102 | 10.17 | 16.2 | 0.828 | 0.1942 | 4.6 |
| 103 | 10.25 | 16.1 | 0.959 | 0.1892 | 5.6 |
| 104 | 10.32 | 16.1 | 1.433 | 0.1944 | 13.0 |
| 105 | 10.39 | 16.0 | 1.242 | 0.1850 | 9.9 |
| 106 | 10.48 | 16.0 | 1.128 | 0.1776 | 8.0 |
| 107 | 10.58 | 15.9 | 1.090 | 0.1739 | 7.7 |
| 108 | 10.66 | 15.8 | 1.199 | 0.1732 | 9.8 |
| 109 | 10.74 | 15.8 | 1.282 | 0.1772 | 10.3 |
| 110 | 10.81 | 15.7 | 1.349 | 0.1740 | 11.8 |
| 111 | 10.89 | 15.7 | 1.389 | 0.1836 | 11.4 |
| 112 | 10.99 | 15.6 | 1.005 | 0.1843 | 6.4 |
| 113 | 11.09 | 15.5 | 1.222 | 0.1938 | 9.2 |
| 114 | 11.21 | 15.5 | 1.313 | 0.1916 | 10.1 |
| 115 | 11.30 | 15.4 | 1.258 | 0.1926 | 9.1 |
| 116 | 11.38 | 15.3 | 1.241 | 0.1903 | 8.4 |
| 117 | 11.47 | 15.3 | 1.229 | 0.1907 | 8.2 |
| 118 | 11.56 | 15.2 | 1.037 | 0.1845 | 6.7 |
| 119 | 11.68 | 15.1 | 1.083 | 0.1908 | 6.8 |
| 120 | 11.77 | 15.1 | 1.416 | 0.2010 | 10.9 |
| 121 | 12.03 | 14.9 | 1.094 | 0.1954 | 6.4 |
| 122 | 12.14 | 14.8 | 1.248 | 0.1748 | 9.4 |
| 123 | 12.28 | 14.7 | 1.735 | 0.1972 | 14.5 |
| 124 | 12.38 | 14.6 | 1.331 | 0.1682 | 10.0 |
| 125 | 12.51 | 14.5 | 1.290 | 0.1692 | 9.2 |
| 126 | 12.63 | 14.4 | 1.216 | 0.1711 | 8.5 |
| 127 | 12.73 | 14.4 | 1.200 | 0.1732 | 8.2 |
| 128 | 12.81 | 14.3 | 1.111 | 0.1645 | 7.3 |
| 129 | 12.95 | 14.2 | 1.620 | 0.1706 | 20.9 |
| 130 | 13.09 | 14.1 | 1.281 | 0.1607 | 11.3 |
| 131 | 13.25 | 14.0 | 1.586 | 0.1645 | 24.9 |
| 132 | 13.40 | 13.9 | 0.846 | 0.1534 | 4.5 |
| 133 | 13.81 | 13.6 | 0.842 | 0.1720 | 4.9 |
| 134 | 13.96 | 13.5 | 0.912 | 0.1829 | 5.3 |
| 135 | 14.10 | 13.4 | 0.845 | 0.2080 | 3.9 |
| 136 | 14.32 | 13.2 | 0.724 | 0.2695 | 2.0 |
| 137 | 14.49 | 13.1 | 0.462 | 0.4451 | 0.7 |
| 138 | 14.57 | 13.0 | 0.358 | 0.5340 | 0.3 |
| 139 | 14.63 | 13.0 | 0.331 | 0.5452 | 0.3 |
| 140 | 14.67 | 12.9 | 0.371 | 0.5464 | 0.3 |
| 141 | 14.74 | 12.9 | 0.382 | 0.4444 | 0.3 |
| 142 | 14.79 | 12.8 | 0.372 | 0.4323 | 0.3 |
| 143 | 14.86 | 12.8 | 0.373 | 0.4061 | 0.4 |
| 144 | 14.91 | 12.7 | 0.418 | 0.3751 | 0.4 |
| 145 | 14.99 | 12.7 | 0.622 | 0.3266 | 1.1 |
| 146 | 15.08 | 12.6 | 0.630 | 0.2906 | 1.3 |
| 147 | 15.19 | 12.5 | 0.787 | 0.3363 | 1.6 |
| 148 | 15.30 | 12.5 | 0.706 | 0.3151 | 1.4 |
| 149 | 15.50 | 12.3 | 1.047 | 0.3680 | 2.7 |
| 150 | 15.69 | 12.2 | 1.189 | 0.4262 | 2.9 |
| 151 | 16.09 | 11.9 | 1.652 | 0.5627 | 3.7 |
| 152 | 16.48 | 11.6 | 1.738 | 0.6206 | 4.1 |
| 153 | 17.67 | 10.7 | 0.916 | 0.5159 | 1.2 |
| 154 | 17.84 | 10.6 | 0.573 | 0.5803 | 0.4 |
| 155 | 17.94 | 10.5 | 0.497 | 0.6462 | 0.3 |
| 156 | 18.00 | 10.5 | 0.398 | 0.6863 | 0.2 |
| 157 | 18.08 | 10.4 | 0.381 | 0.7006 | 0.2 |
| 158 | 18.15 | 10.4 | 0.307 | 0.7273 | 0.1 |
| 159 | 18.20 | 10.3 | 0.270 | 0.7334 | 0.1 |
| 160 | 18.27 | 10.3 | 0.364 | 0.7253 | 0.1 |
| 161 | 18.35 | 10.2 | 0.428 | 0.7006 | 0.2 |
| 162 | 18.41 | 10.2 | 0.356 | 0.6935 | 0.1 |
| 163 | 18.48 | 10.1 | 0.312 | 0.6866 | 0.1 |
| 164 | 18.57 | 10.1 | 0.333 | 0.6716 | 0.1 |
| 165 | 18.73 | 10.0 | 0.540 | 0.6733 | 0.4 |
| 166 | 18.91 | 9.8 | 0.612 | 0.6184 | 0.4 |
| 167 | 19.75 | 9.3 | 1.101 | 0.6263 | 2.7 |
| 168 | 20.26 | 8.9 | 1.219 | 0.6571 | 3.9 |
| 169 | 21.39 | 8.2 | 2.410 | 0.8012 | 6.0 |
| 170 | 22.53 | 7.5 | 1.678 | 0.6356 | 2.4 |
| 171 | 23.81 | 6.8 | 0.629 | 0.7675 | 0.2 |
| 172 | 24.03 | 6.6 | 0.626 | 0.8004 | 0.2 |
| 173 | 24.25 | 6.5 | 0.694 | 0.7885 | 0.3 |
| 174 | 24.40 | 6.4 | 0.544 | 0.7517 | 0.2 |
| 175 | 24.68 | 6.3 | 0.313 | 0.7269 | 0.1 |
| 176 | 24.84 | 6.2 | 0.358 | 0.7260 | 0.1 |
| 177 | 24.95 | 6.1 | 0.414 | 0.7140 | 0.1 |
| 178 | 25.11 | 6.0 | 0.354 | 0.7112 | 0.1 |
| 179 | 25.31 | 5.9 | 0.452 | 0.6816 | 0.1 |
| 180 | 25.60 | 5.8 | 0.562 | 0.6738 | 0.2 |

The heat capacity comes to 2.83 MJ/(m³ K), and the last column to 3.86 W/(m K). The mean mode moves at 1.12 km/s and has a width of 0.22 THz, against a mean spacing between branches of 25.82/180 = 0.14 THz. Weighted by the particle conductivity, the median speed is 3.66 km/s, the median lifetime 3.1 ps and the median mean free path 7.0 nm.

#### The conductivity

Conductivities are in W/(m K). x, y and z are the Cartesian axes in which the conventional cell's unit vectors are a = (−0.333, −0.943, 0.000), b = (−1.000, 0.000, 0.000), c = (−0.168, −0.470, −0.867).

| T (K) | xx | yy | zz | yz | xz | xy | Mean as particles | Mean between branches | Mean in total | Width ÷ frequency, capped at 100%, mean by heat capacity |
| --- | --- | --- | --- | --- | --- | --- | --- | --- | --- | --- |
| 50 | 37.839 | 40.001 | 35.971 | 0.528 | −0.159 | 0.592 | 37.644 | 0.293 | 37.937 | 0.1% |
| 100 | 14.761 | 15.087 | 13.296 | 0.155 | −0.097 | 0.298 | 13.100 | 1.281 | 14.381 | 0.6% |
| 150 | 10.272 | 10.349 | 9.160 | 0.108 | −0.087 | 0.234 | 8.051 | 1.876 | 9.927 | 1.0% |
| 200 | 8.338 | 8.347 | 7.441 | 0.093 | −0.080 | 0.195 | 5.887 | 2.155 | 8.042 | 1.4% |
| 300 | 6.397 | 6.368 | 5.752 | 0.077 | −0.066 | 0.143 | 3.859 | 2.314 | 6.172 | 2.3% |
| 400 | 5.353 | 5.315 | 4.855 | 0.065 | −0.054 | 0.111 | 2.877 | 2.297 | 5.174 | 3.2% |
| 500 | 4.680 | 4.641 | 4.279 | 0.056 | −0.045 | 0.090 | 2.296 | 2.238 | 4.534 | 4.0% |
| 600 | 4.205 | 4.168 | 3.873 | 0.049 | −0.038 | 0.076 | 1.911 | 2.171 | 4.082 | 4.9% |
| 750 | 3.702 | 3.668 | 3.441 | 0.041 | −0.031 | 0.060 | 1.527 | 2.077 | 3.604 | 6.1% |
| 900 | 3.348 | 3.317 | 3.134 | 0.036 | −0.026 | 0.050 | 1.272 | 1.995 | 3.267 | 7.4% |

At 300 K the principal values are 5.73, 6.26 and 6.53, and the terms between branches give 37% of the mean. From 300 to 600 K the mean goes as T to the power −0.60, where particles with a classical heat capacity would give −1. The value at 50 K hangs on few modes, and is the least sure.

With the heat capacity C, the mean conductivity gives the diffusivity κ/C, which sets how fast a change of temperature spreads, and the effusivity √(κC), which sets how much heat a surface takes up.

| T (K) | κ (W/(m K)) | C (MJ/(m³ K)) | Diffusivity (mm²/s) | Effusivity (W √s/(m² K)) |
| --- | --- | --- | --- | --- |
| 100 | 14.4 | 1.21 | 11.9 | 4170 |
| 300 | 6.17 | 2.83 | 2.18 | 4180 |
| 600 | 4.08 | 3.37 | 1.21 | 3710 |

#### Which phonons carry it

| Frequency (THz) | Particle conductivity at 300 K (mW/(m K)) |
| --- | --- |
| 0.00 to 1.29 | 90.5 |
| 1.29 to 2.58 | 1326.3 |
| 2.58 to 3.87 | 834.5 |
| 3.87 to 5.17 | 474.5 |
| 5.17 to 6.46 | 377.0 |
| 6.46 to 7.75 | 204.1 |
| 7.75 to 9.04 | 127.0 |
| 9.04 to 10.33 | 82.1 |
| 10.33 to 11.62 | 134.1 |
| 11.62 to 12.91 | 120.1 |
| 12.91 to 14.21 | 44.0 |
| 14.21 to 15.50 | 11.9 |
| 15.50 to 16.79 | 12.0 |
| 16.79 to 18.08 | 2.2 |
| 18.08 to 19.37 | 1.8 |
| 19.37 to 20.66 | 7.0 |
| 20.66 to 21.95 | 5.3 |
| 21.95 to 23.25 | 2.6 |
| 23.25 to 24.54 | 0.9 |
| 24.54 to 25.83 | 0.6 |

| Mean free path up to (nm) | Share of the particle conductivity |
| --- | --- |
| 0.48 | 0.6% |
| 0.96 | 4.0% |
| 1.9 | 16.5% |
| 3.9 | 33.2% |
| 7.7 | 53.3% |
| 15 | 58.8% |
| 31 | 65.6% |
| 62 | 85.4% |

Walls a distance L apart add a rate of about v/L to each mode. This is the mean conductivity with them, taking the terms between branches as unchanged, beside that of an isotopically pure crystal.

| T (K) | Large crystal | L = 10 nm | L = 30 nm | L = 100 nm | L = 1,000 nm | No isotopes |
| --- | --- | --- | --- | --- | --- | --- |
| 100 | 14.4 | 3.73 | 5.65 | 8.22 | 12.7 | 14.6 |
| 300 | 6.17 | 4.28 | 4.94 | 5.55 | 6.08 | 6.19 |
| 600 | 4.08 | 3.41 | 3.70 | 3.92 | 4.06 | 4.09 |

#### Convergence

At 300 K, as means over directions in W/(m K):

| Run | Wave vectors | Range of the constants (Å) | As particles | Between branches | Total |
| --- | --- | --- | --- | --- | --- |
| Main | 64 | 4.90 | 3.859 | 2.314 | 6.172 |
| Coarser mesh | 27 | 4.90 | 3.410 | 2.220 | 5.630 |
| Coarser mesh and shorter range | 27 | 4.09 | 3.379 | 2.211 | 5.590 |

The bar below also uses the test against r²SCAN+rVV10 that was made for the thermal expansion, in which the potential's harmonic forces were 0.99 times DFT's, and its anharmonic ones 0.98 times.

The runs' differences give an error bar on the mean at 300 K. Where the finer mesh gives more, what a mesh misses is taken to go as its spacing. The particle part goes as the harmonic constants to the power 3.5, over the square of the cubic ones, and the coherence roughly as the root of the harmonic ones. Scaling each set to match DFT's forces gives the last two rows.

| Source | Arithmetic | Change (W/(m K)) |
| --- | --- | --- |
| Mesh, carried on to an endless one | (6.172 − 5.630)/(∛(64/27) − 1) | 1.626 |
| Range of the constants | 5.590 − 5.630 | −0.040 |
| The potential against DFT, in the particle part | 3.859 × (0.98²/0.99^3.5 − 1) | −0.020 |
| The potential against DFT, in the coherence | 2.314 × (1/√0.99 − 1) | 0.012 |

The root of the sum of their squares is 1.627 W/(m K).

A finite mesh misses the longest sound waves, and relaxation times treat collisions that keep the crystal momentum as if they resisted the flow. Both tend to make the value too low, and leaving out four-phonon scattering and defects makes it too high.

### The polymorph's values

| T (K) | Mean over directions (W/(m K)) | Share from coherence between branches | Spread among orderings |
| --- | --- | --- | --- |
| 100 | 13.6 | 10% | 0.74 |
| 200 | 7.63 | 30% | 0.27 |
| 300 | 5.94 | 42% | 0.16 |
| 600 | 4.01 | 57% | 0.065 |
| 900 | 3.23 | 65% | 0.039 |

At 300 K the mean is 5.9 ± 1.6 W/(m K). That bar is the mean's alone, and covers the mesh and the range of the third-order constants, and the potential's difference from DFT. It doesn't cover the harmonic supercell's size, four-phonon scattering, the shift of frequencies with temperature or defects, which may matter more.

At 300 K ordering F1-2 conducts 5.82, 5.32 and 6.08 W/(m K) along its conventional axes a, b and c. Half of its particle part comes from mean free paths under 9.0 nm, and grains of 30 nm would bring the average over the orderings down to 4.77 W/(m K).

The error bar is the weighted mean of the orderings' own, which are 1.711 for ordering F1-2, 1.428 for ordering F1-1 and 1.627 for ordering F1-3. A screw axis or glide plane pairs bands on the zone's faces. Where the mesh has points there, their heat can be counted as coherence, so that share may be too high and the particle part too low. The total is hardly affected, but the figures for grains and free paths rest on the particle part. The cell of ordering F1-2 nearly repeats one of 10 atoms. In such a cell this method tends to give too low a conductivity and too high a share from coherence, which the bar doesn't cover. The cell of ordering F1-1 nearly repeats one of 10 atoms. In such a cell this method tends to give too low a conductivity and too high a share from coherence, which the bar doesn't cover. The cell of ordering F1-3 nearly repeats one of 10 atoms. In such a cell this method tends to give too low a conductivity and too high a share from coherence, which the bar doesn't cover. The potential has no spins, so magnetic order, its heat capacity and its coupling to the lattice are left out. No separate long-range electric term is added to the phonons, so the splitting of longitudinal from transverse optical modes is missing at Γ and rough near it. The values are for a perfect crystal, and assume that the phase survives at each temperature.



## Local structure and the atoms' vibrations of polymorph F1

The phonons here are calculated in the learned interatomic potential that was used for the structure search.

Total scattering and X-ray absorption fine structure see distances between atoms, blurred by vibration. Neighbours tend to move together, so the blur is less than their separate motions would give. For two atoms joined by the unit vector d, the mean square relative displacement is σ² = d·U₁·d + d·U₂·d − 2⟨(d·u₁)(d·u₂)⟩, where U is an atom's own mean square displacement and the last term is summed over all the phonons with their phases.

Polymorph F1 is an ensemble of orderings. This covers ordering F1-2 (Cc, 60 atoms), ordering F1-1 (P1, 60 atoms) and ordering F1-3 (P-1, 60 atoms), which stand for 48%, 45% and 7% of its weight at 300 K, each for itself and for any uncalculated orderings that are assigned to it.

### Ordering F1-2

The phonons are the learned potential's, from a supercell of 3480 atoms and a mesh of 6×6×6 wave vectors. Distances are those of its static structure, with no thermal expansion.

#### Near contacts

Each row is a set of contacts that symmetry makes equal, in the first shell of its two elements. Two elements are listed if their shortest distance is within 1.25 times the larger of their nearest-neighbour distances. A shell ends at the widest gap in their distances that begins within 1.35 times the shortest. σ² is in Å². The last column is the share of the two atoms' separate motion at 300 K that their moving together removes.

| Pair | Length (Å) | In the primitive cell | σ² at 20 K | σ² at 100 K | σ² at 200 K | σ² at 300 K | σ² at 450 K | σ² at 600 K | Correlation |
| --- | --- | --- | --- | --- | --- | --- | --- | --- | --- |
| Ti–O | 1.864 | 2 | 0.0024 | 0.0024 | 0.0027 | 0.0031 | 0.0039 | 0.0048 | 42% |
| Ti–O | 1.884 | 2 | 0.0025 | 0.0026 | 0.0029 | 0.0034 | 0.0044 | 0.0054 | 39% |
| Ti–O | 1.894 | 2 | 0.0025 | 0.0026 | 0.0030 | 0.0035 | 0.0045 | 0.0056 | 37% |
| Ti–O | 1.900 | 2 | 0.0026 | 0.0027 | 0.0031 | 0.0036 | 0.0047 | 0.0058 | 37% |
| Ti–O | 1.914 | 2 | 0.0028 | 0.0029 | 0.0034 | 0.0041 | 0.0054 | 0.0067 | 34% |
| Ti–O | 1.950 | 2 | 0.0031 | 0.0032 | 0.0039 | 0.0047 | 0.0063 | 0.0080 | 27% |
| Ti–O | 1.951 | 2 | 0.0029 | 0.0030 | 0.0035 | 0.0042 | 0.0055 | 0.0070 | 28% |
| Ti–O | 1.955 | 2 | 0.0031 | 0.0033 | 0.0039 | 0.0049 | 0.0065 | 0.0082 | 26% |
| Ti–O | 1.955 | 2 | 0.0031 | 0.0033 | 0.0039 | 0.0049 | 0.0065 | 0.0082 | 25% |
| Ti–O | 1.956 | 2 | 0.0031 | 0.0032 | 0.0039 | 0.0048 | 0.0063 | 0.0081 | 26% |
| Ti–O | 1.960 | 2 | 0.0029 | 0.0030 | 0.0035 | 0.0042 | 0.0055 | 0.0069 | 25% |
| Ti–O | 1.960 | 2 | 0.0031 | 0.0033 | 0.0040 | 0.0049 | 0.0066 | 0.0084 | 26% |
| Ti–O | 1.962 | 2 | 0.0030 | 0.0031 | 0.0036 | 0.0044 | 0.0058 | 0.0073 | 26% |
| Ti–O | 1.965 | 2 | 0.0032 | 0.0034 | 0.0041 | 0.0051 | 0.0068 | 0.0087 | 24% |
| Ti–O | 1.966 | 2 | 0.0032 | 0.0034 | 0.0041 | 0.0051 | 0.0068 | 0.0087 | 24% |
| Ti–O | 1.974 | 2 | 0.0030 | 0.0032 | 0.0038 | 0.0046 | 0.0061 | 0.0077 | 24% |
| Ti–O | 1.976 | 2 | 0.0032 | 0.0034 | 0.0041 | 0.0051 | 0.0069 | 0.0088 | 23% |
| Ti–O | 1.989 | 2 | 0.0031 | 0.0032 | 0.0039 | 0.0048 | 0.0064 | 0.0081 | 21% |
| Ge–O | 1.882 | 2 | 0.0025 | 0.0026 | 0.0028 | 0.0033 | 0.0043 | 0.0053 | 38% |
| Ge–O | 1.882 | 2 | 0.0025 | 0.0026 | 0.0029 | 0.0034 | 0.0044 | 0.0054 | 38% |
| Ge–O | 1.883 | 2 | 0.0025 | 0.0025 | 0.0028 | 0.0033 | 0.0043 | 0.0053 | 38% |
| Ge–O | 1.887 | 2 | 0.0025 | 0.0026 | 0.0029 | 0.0034 | 0.0044 | 0.0055 | 37% |
| Ge–O | 1.890 | 2 | 0.0026 | 0.0026 | 0.0030 | 0.0036 | 0.0046 | 0.0058 | 37% |
| Ge–O | 1.892 | 2 | 0.0026 | 0.0027 | 0.0030 | 0.0036 | 0.0047 | 0.0058 | 36% |
| Ge–O | 1.895 | 2 | 0.0026 | 0.0027 | 0.0031 | 0.0037 | 0.0048 | 0.0060 | 35% |
| Ge–O | 1.896 | 2 | 0.0026 | 0.0027 | 0.0031 | 0.0037 | 0.0048 | 0.0060 | 35% |
| Ge–O | 1.898 | 2 | 0.0026 | 0.0027 | 0.0031 | 0.0037 | 0.0048 | 0.0061 | 35% |
| Ge–O | 1.898 | 2 | 0.0026 | 0.0027 | 0.0031 | 0.0037 | 0.0048 | 0.0061 | 35% |
| Ge–O | 1.901 | 2 | 0.0027 | 0.0027 | 0.0031 | 0.0037 | 0.0049 | 0.0061 | 34% |
| Ge–O | 1.903 | 2 | 0.0026 | 0.0027 | 0.0030 | 0.0036 | 0.0047 | 0.0060 | 34% |
| Sr–O | 2.675 | 2 | 0.0051 | 0.0059 | 0.0085 | 0.0117 | 0.0167 | 0.0219 | 15% |
| Sr–O | 2.686 | 2 | 0.0051 | 0.0059 | 0.0086 | 0.0117 | 0.0168 | 0.0221 | 13% |
| Sr–O | 2.688 | 2 | 0.0051 | 0.0060 | 0.0087 | 0.0119 | 0.0171 | 0.0224 | 13% |
| Sr–O | 2.696 | 2 | 0.0052 | 0.0061 | 0.0089 | 0.0123 | 0.0177 | 0.0232 | 12% |
| Sr–O | 2.696 | 2 | 0.0051 | 0.0061 | 0.0089 | 0.0122 | 0.0175 | 0.0229 | 12% |
| Sr–O | 2.698 | 2 | 0.0052 | 0.0061 | 0.0089 | 0.0122 | 0.0175 | 0.0229 | 12% |
| Sr–O | 2.699 | 2 | 0.0051 | 0.0060 | 0.0088 | 0.0120 | 0.0173 | 0.0227 | 11% |
| Sr–O | 2.700 | 2 | 0.0052 | 0.0062 | 0.0090 | 0.0124 | 0.0178 | 0.0234 | 11% |
| Sr–O | 2.700 | 2 | 0.0051 | 0.0060 | 0.0087 | 0.0120 | 0.0172 | 0.0225 | 11% |
| Sr–O | 2.702 | 2 | 0.0051 | 0.0060 | 0.0088 | 0.0120 | 0.0173 | 0.0227 | 13% |
| Sr–O | 2.703 | 2 | 0.0052 | 0.0062 | 0.0090 | 0.0124 | 0.0178 | 0.0233 | 11% |
| Sr–O | 2.703 | 2 | 0.0052 | 0.0062 | 0.0090 | 0.0125 | 0.0179 | 0.0235 | 11% |
| Sr–O | 2.705 | 2 | 0.0051 | 0.0061 | 0.0089 | 0.0122 | 0.0175 | 0.0230 | 11% |
| Sr–O | 2.705 | 2 | 0.0052 | 0.0062 | 0.0090 | 0.0124 | 0.0179 | 0.0235 | 11% |
| Sr–O | 2.708 | 2 | 0.0052 | 0.0062 | 0.0090 | 0.0124 | 0.0178 | 0.0234 | 11% |
| Sr–O | 2.709 | 2 | 0.0052 | 0.0062 | 0.0090 | 0.0124 | 0.0178 | 0.0234 | 11% |
| Sr–O | 2.709 | 2 | 0.0053 | 0.0064 | 0.0094 | 0.0130 | 0.0187 | 0.0245 | 12% |
| Sr–O | 2.710 | 2 | 0.0054 | 0.0064 | 0.0094 | 0.0130 | 0.0187 | 0.0245 | 12% |
| Sr–O | 2.710 | 2 | 0.0051 | 0.0061 | 0.0089 | 0.0122 | 0.0175 | 0.0230 | 12% |
| Sr–O | 2.711 | 2 | 0.0052 | 0.0062 | 0.0092 | 0.0126 | 0.0182 | 0.0238 | 10% |
| Sr–O | 2.712 | 2 | 0.0052 | 0.0062 | 0.0090 | 0.0125 | 0.0179 | 0.0235 | 11% |
| Sr–O | 2.714 | 2 | 0.0054 | 0.0064 | 0.0095 | 0.0131 | 0.0188 | 0.0247 | 11% |
| Sr–O | 2.716 | 2 | 0.0052 | 0.0061 | 0.0089 | 0.0122 | 0.0176 | 0.0230 | 10% |
| Sr–O | 2.716 | 2 | 0.0052 | 0.0062 | 0.0092 | 0.0126 | 0.0182 | 0.0239 | 10% |
| Sr–O | 2.717 | 2 | 0.0054 | 0.0065 | 0.0096 | 0.0132 | 0.0190 | 0.0250 | 11% |
| Sr–O | 2.718 | 2 | 0.0052 | 0.0063 | 0.0092 | 0.0127 | 0.0183 | 0.0240 | 9% |
| Sr–O | 2.718 | 2 | 0.0052 | 0.0062 | 0.0091 | 0.0125 | 0.0180 | 0.0236 | 10% |
| Sr–O | 2.718 | 2 | 0.0052 | 0.0062 | 0.0092 | 0.0126 | 0.0182 | 0.0239 | 9% |
| Sr–O | 2.719 | 2 | 0.0054 | 0.0064 | 0.0095 | 0.0131 | 0.0188 | 0.0247 | 10% |
| Sr–O | 2.721 | 2 | 0.0053 | 0.0063 | 0.0093 | 0.0128 | 0.0184 | 0.0241 | 9% |
| Sr–O | 2.722 | 2 | 0.0053 | 0.0063 | 0.0093 | 0.0128 | 0.0185 | 0.0242 | 9% |
| Sr–O | 2.723 | 2 | 0.0052 | 0.0063 | 0.0092 | 0.0127 | 0.0182 | 0.0239 | 9% |
| Sr–O | 2.723 | 2 | 0.0053 | 0.0063 | 0.0093 | 0.0128 | 0.0184 | 0.0241 | 9% |
| Sr–O | 2.724 | 2 | 0.0054 | 0.0064 | 0.0095 | 0.0131 | 0.0188 | 0.0247 | 11% |
| Sr–O | 2.725 | 2 | 0.0052 | 0.0063 | 0.0092 | 0.0127 | 0.0183 | 0.0240 | 9% |
| Sr–O | 2.726 | 2 | 0.0054 | 0.0065 | 0.0096 | 0.0133 | 0.0192 | 0.0252 | 10% |
| Sr–O | 2.727 | 2 | 0.0052 | 0.0063 | 0.0092 | 0.0127 | 0.0183 | 0.0240 | 8% |
| Sr–O | 2.728 | 2 | 0.0052 | 0.0062 | 0.0090 | 0.0124 | 0.0178 | 0.0233 | 8% |
| Sr–O | 2.733 | 2 | 0.0054 | 0.0065 | 0.0096 | 0.0133 | 0.0191 | 0.0251 | 9% |
| Sr–O | 2.733 | 2 | 0.0053 | 0.0063 | 0.0093 | 0.0129 | 0.0186 | 0.0244 | 8% |
| Sr–O | 2.734 | 2 | 0.0053 | 0.0065 | 0.0096 | 0.0132 | 0.0191 | 0.0251 | 8% |
| Sr–O | 2.735 | 2 | 0.0054 | 0.0065 | 0.0097 | 0.0134 | 0.0193 | 0.0253 | 10% |
| Sr–O | 2.738 | 2 | 0.0053 | 0.0064 | 0.0095 | 0.0131 | 0.0188 | 0.0247 | 7% |
| Sr–O | 2.739 | 2 | 0.0055 | 0.0066 | 0.0099 | 0.0137 | 0.0198 | 0.0260 | 8% |
| Sr–O | 2.739 | 2 | 0.0053 | 0.0064 | 0.0094 | 0.0130 | 0.0187 | 0.0246 | 8% |
| Sr–O | 2.739 | 2 | 0.0053 | 0.0064 | 0.0094 | 0.0130 | 0.0187 | 0.0246 | 7% |
| Sr–O | 2.739 | 2 | 0.0054 | 0.0065 | 0.0097 | 0.0134 | 0.0193 | 0.0254 | 10% |
| Sr–O | 2.739 | 2 | 0.0052 | 0.0063 | 0.0092 | 0.0127 | 0.0183 | 0.0240 | 7% |
| Sr–O | 2.739 | 2 | 0.0053 | 0.0065 | 0.0096 | 0.0133 | 0.0192 | 0.0252 | 7% |
| Sr–O | 2.739 | 2 | 0.0053 | 0.0064 | 0.0094 | 0.0130 | 0.0187 | 0.0245 | 7% |
| Sr–O | 2.741 | 2 | 0.0052 | 0.0063 | 0.0092 | 0.0127 | 0.0183 | 0.0240 | 9% |
| Sr–O | 2.742 | 2 | 0.0053 | 0.0064 | 0.0095 | 0.0131 | 0.0189 | 0.0248 | 7% |
| Sr–O | 2.743 | 2 | 0.0054 | 0.0065 | 0.0097 | 0.0135 | 0.0194 | 0.0255 | 7% |
| Sr–O | 2.744 | 2 | 0.0053 | 0.0064 | 0.0095 | 0.0131 | 0.0188 | 0.0247 | 7% |
| Sr–O | 2.744 | 2 | 0.0054 | 0.0065 | 0.0096 | 0.0133 | 0.0192 | 0.0252 | 9% |
| Sr–O | 2.746 | 2 | 0.0055 | 0.0067 | 0.0100 | 0.0139 | 0.0200 | 0.0263 | 8% |
| Sr–O | 2.746 | 2 | 0.0054 | 0.0065 | 0.0097 | 0.0134 | 0.0194 | 0.0254 | 9% |
| Sr–O | 2.746 | 2 | 0.0053 | 0.0064 | 0.0095 | 0.0131 | 0.0188 | 0.0248 | 7% |
| Sr–O | 2.748 | 2 | 0.0055 | 0.0067 | 0.0101 | 0.0140 | 0.0201 | 0.0265 | 8% |
| Sr–O | 2.748 | 2 | 0.0055 | 0.0066 | 0.0099 | 0.0137 | 0.0198 | 0.0260 | 7% |
| Sr–O | 2.750 | 2 | 0.0055 | 0.0067 | 0.0100 | 0.0139 | 0.0200 | 0.0263 | 8% |
| Sr–O | 2.750 | 2 | 0.0054 | 0.0066 | 0.0098 | 0.0135 | 0.0195 | 0.0256 | 8% |
| Sr–O | 2.750 | 2 | 0.0055 | 0.0066 | 0.0098 | 0.0136 | 0.0196 | 0.0258 | 7% |
| Sr–O | 2.752 | 2 | 0.0055 | 0.0066 | 0.0099 | 0.0137 | 0.0198 | 0.0260 | 8% |
| Sr–O | 2.756 | 2 | 0.0055 | 0.0067 | 0.0100 | 0.0139 | 0.0200 | 0.0263 | 8% |
| Sr–O | 2.756 | 2 | 0.0053 | 0.0065 | 0.0096 | 0.0133 | 0.0191 | 0.0251 | 6% |
| Sr–O | 2.756 | 2 | 0.0053 | 0.0064 | 0.0095 | 0.0132 | 0.0190 | 0.0250 | 5% |
| Sr–O | 2.757 | 2 | 0.0053 | 0.0064 | 0.0095 | 0.0131 | 0.0189 | 0.0248 | 7% |
| Sr–O | 2.757 | 2 | 0.0055 | 0.0067 | 0.0101 | 0.0140 | 0.0202 | 0.0265 | 7% |
| Sr–O | 2.759 | 2 | 0.0054 | 0.0066 | 0.0098 | 0.0136 | 0.0196 | 0.0257 | 5% |
| Sr–O | 2.762 | 2 | 0.0055 | 0.0067 | 0.0100 | 0.0138 | 0.0199 | 0.0262 | 7% |
| Sr–O | 2.762 | 2 | 0.0056 | 0.0068 | 0.0102 | 0.0142 | 0.0205 | 0.0269 | 6% |
| Ru–O | 1.911 | 2 | 0.0020 | 0.0021 | 0.0022 | 0.0025 | 0.0031 | 0.0038 | 48% |
| Ru–O | 1.921 | 2 | 0.0021 | 0.0021 | 0.0023 | 0.0026 | 0.0032 | 0.0039 | 46% |
| Ru–O | 1.969 | 2 | 0.0020 | 0.0020 | 0.0021 | 0.0024 | 0.0030 | 0.0036 | 47% |
| Ru–O | 1.973 | 2 | 0.0020 | 0.0020 | 0.0022 | 0.0024 | 0.0030 | 0.0036 | 48% |
| Ru–O | 1.978 | 2 | 0.0019 | 0.0020 | 0.0021 | 0.0024 | 0.0029 | 0.0036 | 47% |
| Ru–O | 1.981 | 2 | 0.0020 | 0.0020 | 0.0022 | 0.0025 | 0.0031 | 0.0037 | 47% |
| Sr–Ti | 3.294 | 2 | 0.0023 | 0.0027 | 0.0039 | 0.0054 | 0.0078 | 0.0102 | 36% |
| Sr–Ti | 3.298 | 2 | 0.0023 | 0.0027 | 0.0040 | 0.0054 | 0.0078 | 0.0103 | 35% |
| Sr–Ti | 3.298 | 2 | 0.0023 | 0.0027 | 0.0039 | 0.0054 | 0.0077 | 0.0101 | 36% |
| Sr–Ti | 3.305 | 2 | 0.0023 | 0.0027 | 0.0039 | 0.0054 | 0.0077 | 0.0101 | 35% |
| Sr–Ti | 3.314 | 2 | 0.0024 | 0.0028 | 0.0041 | 0.0057 | 0.0082 | 0.0107 | 34% |
| Sr–Ti | 3.326 | 2 | 0.0024 | 0.0028 | 0.0042 | 0.0058 | 0.0084 | 0.0110 | 33% |
| Sr–Ti | 3.329 | 2 | 0.0024 | 0.0028 | 0.0041 | 0.0057 | 0.0082 | 0.0108 | 34% |
| Sr–Ti | 3.331 | 2 | 0.0024 | 0.0029 | 0.0042 | 0.0059 | 0.0084 | 0.0111 | 33% |
| Sr–Ti | 3.331 | 2 | 0.0024 | 0.0028 | 0.0042 | 0.0058 | 0.0084 | 0.0110 | 33% |
| Sr–Ti | 3.333 | 2 | 0.0024 | 0.0029 | 0.0043 | 0.0059 | 0.0085 | 0.0111 | 33% |
| Sr–Ti | 3.333 | 2 | 0.0024 | 0.0029 | 0.0042 | 0.0058 | 0.0084 | 0.0111 | 34% |
| Sr–Ti | 3.333 | 2 | 0.0024 | 0.0028 | 0.0042 | 0.0058 | 0.0083 | 0.0109 | 33% |
| Sr–Ti | 3.336 | 2 | 0.0024 | 0.0028 | 0.0042 | 0.0058 | 0.0083 | 0.0109 | 33% |
| Sr–Ti | 3.341 | 2 | 0.0024 | 0.0029 | 0.0042 | 0.0059 | 0.0084 | 0.0111 | 33% |
| Sr–Ti | 3.342 | 2 | 0.0024 | 0.0028 | 0.0042 | 0.0058 | 0.0084 | 0.0110 | 32% |
| Sr–Ti | 3.355 | 2 | 0.0024 | 0.0029 | 0.0042 | 0.0059 | 0.0085 | 0.0111 | 31% |
| Sr–Ti | 3.356 | 2 | 0.0024 | 0.0029 | 0.0043 | 0.0059 | 0.0086 | 0.0113 | 32% |
| Sr–Ti | 3.358 | 2 | 0.0024 | 0.0029 | 0.0043 | 0.0060 | 0.0086 | 0.0113 | 32% |
| Sr–Ti | 3.359 | 2 | 0.0024 | 0.0029 | 0.0043 | 0.0060 | 0.0086 | 0.0113 | 32% |
| Sr–Ti | 3.364 | 2 | 0.0024 | 0.0029 | 0.0043 | 0.0059 | 0.0086 | 0.0112 | 31% |
| Sr–Ti | 3.364 | 2 | 0.0024 | 0.0030 | 0.0045 | 0.0062 | 0.0090 | 0.0118 | 31% |
| Sr–Ti | 3.368 | 2 | 0.0024 | 0.0030 | 0.0045 | 0.0062 | 0.0090 | 0.0118 | 31% |
| Sr–Ti | 3.387 | 2 | 0.0025 | 0.0030 | 0.0045 | 0.0063 | 0.0091 | 0.0120 | 29% |
| Sr–Ti | 3.397 | 2 | 0.0025 | 0.0030 | 0.0046 | 0.0064 | 0.0092 | 0.0122 | 29% |
| Sr–Ge | 3.315 | 2 | 0.0022 | 0.0028 | 0.0044 | 0.0062 | 0.0090 | 0.0119 | 24% |
| Sr–Ge | 3.320 | 2 | 0.0023 | 0.0028 | 0.0045 | 0.0063 | 0.0092 | 0.0121 | 24% |
| Sr–Ge | 3.325 | 2 | 0.0022 | 0.0028 | 0.0043 | 0.0061 | 0.0088 | 0.0116 | 24% |
| Sr–Ge | 3.325 | 2 | 0.0023 | 0.0028 | 0.0044 | 0.0063 | 0.0091 | 0.0120 | 24% |
| Sr–Ge | 3.326 | 2 | 0.0022 | 0.0028 | 0.0043 | 0.0061 | 0.0088 | 0.0116 | 24% |
| Sr–Ge | 3.327 | 2 | 0.0022 | 0.0028 | 0.0043 | 0.0061 | 0.0089 | 0.0117 | 24% |
| Sr–Ge | 3.327 | 2 | 0.0022 | 0.0028 | 0.0043 | 0.0061 | 0.0089 | 0.0117 | 24% |
| Sr–Ge | 3.330 | 2 | 0.0023 | 0.0029 | 0.0045 | 0.0063 | 0.0092 | 0.0121 | 24% |
| Sr–Ge | 3.333 | 2 | 0.0022 | 0.0028 | 0.0043 | 0.0061 | 0.0088 | 0.0116 | 24% |
| Sr–Ge | 3.334 | 2 | 0.0022 | 0.0028 | 0.0044 | 0.0062 | 0.0090 | 0.0118 | 23% |
| Sr–Ge | 3.334 | 2 | 0.0022 | 0.0028 | 0.0043 | 0.0061 | 0.0088 | 0.0117 | 23% |
| Sr–Ge | 3.336 | 2 | 0.0022 | 0.0028 | 0.0043 | 0.0061 | 0.0089 | 0.0117 | 23% |
| Sr–Ge | 3.342 | 2 | 0.0022 | 0.0028 | 0.0044 | 0.0061 | 0.0089 | 0.0118 | 23% |
| Sr–Ge | 3.344 | 2 | 0.0022 | 0.0028 | 0.0043 | 0.0061 | 0.0089 | 0.0117 | 23% |
| Sr–Ge | 3.345 | 2 | 0.0022 | 0.0028 | 0.0044 | 0.0062 | 0.0090 | 0.0118 | 23% |
| Sr–Ge | 3.351 | 2 | 0.0022 | 0.0028 | 0.0044 | 0.0062 | 0.0090 | 0.0119 | 23% |
| Sr–Ru | 3.341 | 2 | 0.0020 | 0.0026 | 0.0041 | 0.0058 | 0.0084 | 0.0111 | 22% |
| Sr–Ru | 3.343 | 2 | 0.0020 | 0.0026 | 0.0040 | 0.0057 | 0.0084 | 0.0111 | 22% |
| Sr–Ru | 3.348 | 2 | 0.0020 | 0.0025 | 0.0039 | 0.0056 | 0.0081 | 0.0107 | 23% |
| Sr–Ru | 3.352 | 2 | 0.0020 | 0.0026 | 0.0041 | 0.0058 | 0.0084 | 0.0111 | 22% |
| Sr–Ru | 3.356 | 2 | 0.0020 | 0.0026 | 0.0041 | 0.0058 | 0.0085 | 0.0112 | 21% |
| Sr–Ru | 3.362 | 2 | 0.0020 | 0.0025 | 0.0040 | 0.0056 | 0.0082 | 0.0109 | 21% |
| Sr–Ru | 3.365 | 2 | 0.0020 | 0.0025 | 0.0040 | 0.0056 | 0.0082 | 0.0108 | 21% |
| Sr–Ru | 3.367 | 2 | 0.0020 | 0.0025 | 0.0040 | 0.0056 | 0.0082 | 0.0108 | 21% |

Where a shell is narrow, a measurement sees its thermal σ² and the static variance of its lengths added together. By kind, and split at any gap of over 0.2 Å, these are:

| Pair | Contacts in the primitive cell | Mean length (Å) | Static variance (Å²) | Thermal σ² at 20 K (Å²) | At 300 K | Range of lengths (Å) | Range of σ² at 300 K |
| --- | --- | --- | --- | --- | --- | --- | --- |
| Ti–O | 36 | 1.943 | 0.0012 | 0.0029 | 0.0044 | 1.864 to 1.989 | 0.0031 to 0.0051 |
| Ge–O | 24 | 1.892 | 0.0001 | 0.0026 | 0.0036 | 1.882 to 1.903 | 0.0033 to 0.0037 |
| Sr–O | 144 | 2.727 | 0.0004 | 0.0053 | 0.0129 | 2.675 to 2.762 | 0.0117 to 0.0142 |
| Ru–O | 12 | 1.956 | 0.0008 | 0.0020 | 0.0025 | 1.911 to 1.981 | 0.0024 to 0.0026 |
| Sr–Ti | 48 | 3.340 | 0.0007 | 0.0024 | 0.0058 | 3.294 to 3.397 | 0.0054 to 0.0064 |
| Sr–Ge | 32 | 3.332 | 0.0001 | 0.0022 | 0.0061 | 3.315 to 3.351 | 0.0061 to 0.0063 |
| Sr–Ru | 16 | 3.354 | 0.0001 | 0.0020 | 0.0057 | 3.341 to 3.367 | 0.0056 to 0.0058 |

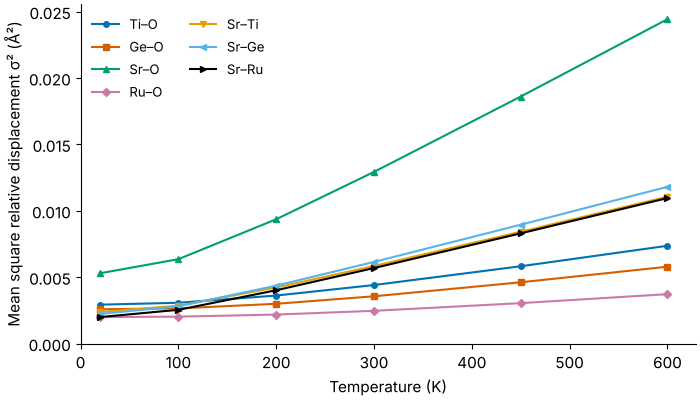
The mean σ² of each kind of near contact in ordering F1-2. A stiff bond has a small value that rises slowly.

#### Pair distribution

Every pair within 13.5 Å adds a Gaussian of variance σ² at its distance. With ρᵢⱼ(r) the pairs of two elements per Å and per atom, each counted from both of its atoms, ρ the atoms per Å³ and w an element's weight, G(r) = Σ wᵢ·wⱼ·ρᵢⱼ(r)/(⟨w⟩²·r) − 4πr·ρ. Here ρ = 1/11.467. For X-rays w is taken as the atomic number, and for neutrons it is the natural element's scattering length in pymatgen's table. That length is negative for Ti, whose pairs with the other elements give negative peaks. At 300 K, in 1/Å²:

| r (Å) | X-rays | neutrons |
| --- | --- | --- |
| 1.20 | −1.31 | −1.31 |
| 1.30 | −1.42 | −1.42 |
| 1.40 | −1.53 | −1.53 |
| 1.50 | −1.64 | −1.64 |
| 1.60 | −1.75 | −1.75 |
| 1.70 | −1.84 | −1.84 |
| 1.80 | −0.91 | −0.79 |
| 1.90 | 2.51 | 1.82 |
| 2.00 | 0.64 | −1.42 |
| 2.10 | −2.06 | −2.47 |
| 2.20 | −2.41 | −2.42 |
| 2.30 | −2.51 | −2.51 |
| 2.40 | −2.52 | −2.45 |
| 2.50 | −1.79 | −0.95 |
| 2.60 | 0.98 | 5.93 |
| 2.70 | 3.98 | 14.52 |
| 2.80 | 2.39 | 10.25 |
| 2.90 | −1.24 | 0.93 |
| 3.00 | −2.95 | −2.69 |
| 3.10 | −3.20 | −3.32 |
| 3.20 | −0.01 | −2.94 |
| 3.30 | 10.63 | −1.25 |
| 3.40 | 8.14 | −1.77 |
| 3.50 | −1.77 | −3.45 |
| 3.60 | −3.59 | −3.39 |
| 3.70 | −1.93 | −1.89 |
| 3.80 | 4.22 | −0.27 |
| 3.90 | 4.90 | −0.45 |
| 4.00 | −1.87 | −2.08 |
| 4.10 | −3.49 | −3.76 |
| 4.20 | −1.27 | −2.80 |
| 4.30 | 1.49 | −0.37 |
| 4.40 | −0.48 | −1.31 |
| 4.50 | −2.88 | −1.47 |
| 4.60 | −0.46 | 5.65 |
| 4.70 | 3.10 | 13.46 |
| 4.80 | 1.08 | 9.35 |
| 4.90 | −3.30 | −0.10 |
| 5.00 | −5.18 | −4.54 |
| 5.10 | −5.54 | −5.44 |
| 5.20 | −5.25 | −5.12 |
| 5.30 | −2.40 | −2.40 |
| 5.40 | 6.65 | 4.34 |
| 5.50 | 7.01 | 4.46 |
| 5.60 | −1.46 | −2.02 |
| 5.70 | −1.62 | −2.95 |
| 5.80 | −0.20 | −1.56 |
| 5.90 | −2.12 | −1.15 |
| 6.00 | −1.79 | 3.76 |
| 6.10 | −0.66 | 7.31 |
| 6.20 | −0.83 | 2.77 |
| 6.30 | 7.34 | −1.74 |
| 6.40 | 16.09 | −2.19 |
| 6.50 | 4.80 | −4.15 |
| 6.60 | −0.58 | −4.28 |
| 6.70 | 0.30 | −4.11 |
| 6.80 | −3.34 | −4.32 |
| 6.90 | −3.03 | −3.23 |
| 7.00 | −2.28 | −1.20 |
| 7.10 | −0.41 | 7.43 |
| 7.20 | 2.57 | 16.29 |
| 7.30 | −0.27 | 10.18 |
| 7.40 | −5.43 | −1.66 |
| 7.50 | −7.40 | −6.68 |
| 7.60 | −6.02 | −6.17 |
| 7.70 | −2.74 | −4.15 |
| 7.80 | −3.26 | −4.78 |
| 7.90 | −1.72 | −3.35 |
| 8.00 | −0.87 | 0.22 |

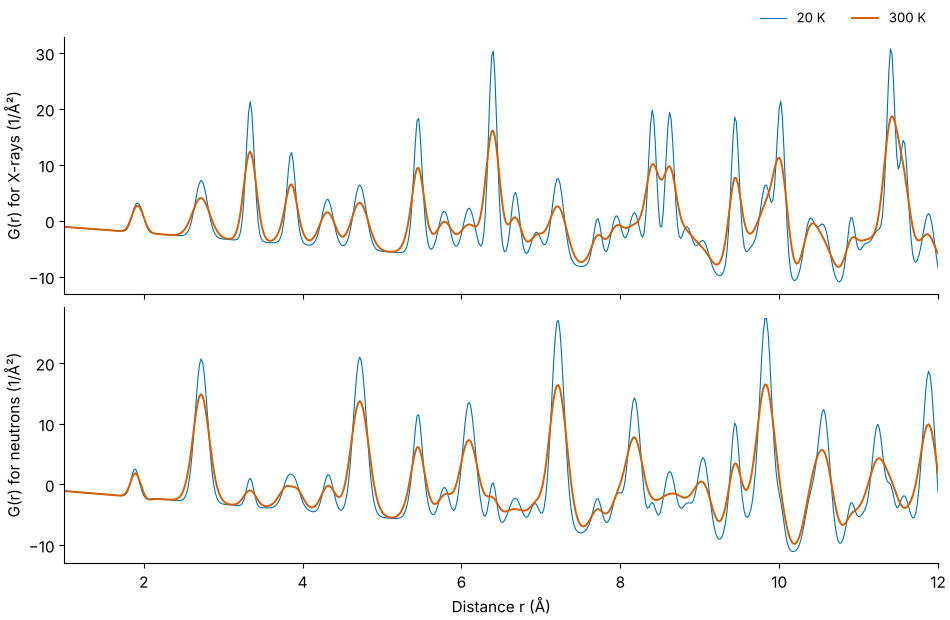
The reduced pair distribution function of ordering F1-2 at 20 and 300 K, weighted for X-rays and for neutrons. The peaks' widths come from harmonic vibration alone, with no instrument's blur.

#### Kinetic energies and isotopes

An atom's kinetic energy K is half of its share of every mode's energy, and its mean force constant is its mass times its mean square angular frequency. K exceeds the classical 3kT/2 by an amount that, when hot, goes as the force constant over the mass, so among one element's sites the stiffest draws the heavy isotopes most. Modes too soft to count elsewhere are given their classical energy here. For a nominal isotope one unit heavier than the element's mean mass m, whether or not it has one, ln β = (K/kT − 3/2)/(m + 1), to first order in the mass. For the first site below at 300 K that is (52.705/25.852 − 1.5)/(16.00 + 1) = 31.69×10⁻³. Between two phases at equilibrium the difference of their 1000 ln β is the vibrational part of the fractionation, per thousand. In the heaviest elements the nucleus's size matters more.

| Element | Atoms | Nearest neighbour (Å) | K at 20 K (meV) | K at 300 K | K at 600 K | Force constant (N/m) | 1000 ln β at 300 K | At 600 K |
| --- | --- | --- | --- | --- | --- | --- | --- | --- |
| O | 2 | 1.890 | 38.930 | 52.705 | 85.136 | 199 | 31.69 | 8.62 |
| O | 2 | 1.887 | 39.165 | 52.825 | 85.203 | 201 | 31.96 | 8.70 |
| O | 2 | 1.911 | 38.974 | 53.007 | 85.353 | 205 | 32.38 | 8.87 |
| O | 2 | 1.894 | 40.178 | 53.883 | 85.879 | 219 | 34.37 | 9.47 |
| O | 2 | 1.884 | 40.054 | 53.785 | 85.818 | 218 | 34.15 | 9.40 |
| O | 2 | 1.921 | 39.211 | 53.134 | 85.427 | 207 | 32.67 | 8.96 |
| O | 2 | 1.898 | 38.730 | 52.544 | 85.039 | 196 | 31.32 | 8.51 |
| O | 2 | 1.895 | 38.600 | 52.447 | 84.981 | 195 | 31.10 | 8.45 |
| O | 2 | 1.864 | 40.917 | 54.442 | 86.224 | 229 | 35.64 | 9.86 |
| O | 2 | 1.898 | 38.750 | 52.555 | 85.046 | 196 | 31.35 | 8.52 |
| O | 2 | 1.882 | 39.294 | 52.870 | 85.223 | 201 | 32.07 | 8.72 |
| O | 2 | 1.901 | 38.716 | 52.543 | 85.040 | 196 | 31.32 | 8.51 |
| O | 2 | 1.882 | 38.840 | 52.632 | 85.090 | 197 | 31.52 | 8.57 |
| O | 2 | 1.896 | 38.610 | 52.450 | 84.982 | 195 | 31.11 | 8.45 |
| O | 2 | 1.903 | 39.564 | 53.155 | 85.404 | 206 | 32.71 | 8.93 |
| O | 2 | 1.883 | 39.548 | 53.110 | 85.374 | 205 | 32.61 | 8.90 |
| O | 2 | 1.900 | 39.998 | 53.722 | 85.776 | 217 | 34.01 | 9.35 |
| O | 2 | 1.892 | 38.850 | 52.618 | 85.081 | 197 | 31.49 | 8.56 |
| Ti | 2 | 1.884 | 30.178 | 47.278 | 82.033 | 346 | 6.73 | 1.77 |
| Ti | 2 | 1.864 | 29.984 | 47.184 | 81.980 | 342 | 6.65 | 1.75 |
| Ti | 2 | 1.894 | 30.253 | 47.295 | 82.039 | 347 | 6.74 | 1.77 |
| Ge | 2 | 1.882 | 25.917 | 45.138 | 80.870 | 387 | 3.34 | 0.87 |
| Ge | 2 | 1.882 | 25.965 | 45.169 | 80.887 | 389 | 3.36 | 0.87 |
| Sr | 2 | 2.696 | 12.668 | 40.326 | 78.343 | 110 | 0.68 | 0.17 |
| Sr | 2 | 2.700 | 12.674 | 40.326 | 78.343 | 110 | 0.68 | 0.17 |
| Sr | 2 | 2.686 | 12.945 | 40.404 | 78.383 | 116 | 0.71 | 0.18 |
| Sr | 2 | 2.675 | 12.950 | 40.405 | 78.384 | 116 | 0.71 | 0.18 |
| Sr | 2 | 2.705 | 12.944 | 40.404 | 78.383 | 116 | 0.71 | 0.18 |
| Sr | 2 | 2.702 | 12.943 | 40.403 | 78.382 | 116 | 0.71 | 0.18 |
| Ru | 2 | 1.911 | 26.732 | 45.873 | 81.303 | 613 | 2.69 | 0.71 |

### Ordering F1-1

The phonons are the learned potential's, from a supercell of 3480 atoms and a mesh of 6×6×6 wave vectors. Distances are those of its static structure, with no thermal expansion.

#### Near contacts

Each row is a set of contacts that symmetry makes equal, in the first shell of its two elements. Two elements are listed if their shortest distance is within 1.25 times the larger of their nearest-neighbour distances. A shell ends at the widest gap in their distances that begins within 1.35 times the shortest. σ² is in Å². The last column is the share of the two atoms' separate motion at 300 K that their moving together removes.

| Pair | Length (Å) | In the primitive cell | σ² at 20 K | σ² at 100 K | σ² at 200 K | σ² at 300 K | σ² at 450 K | σ² at 600 K | Correlation |
| --- | --- | --- | --- | --- | --- | --- | --- | --- | --- |
| Ti–O | 1.890 | 1 | 0.0026 | 0.0026 | 0.0030 | 0.0035 | 0.0045 | 0.0056 | 38% |
| Ti–O | 1.891 | 1 | 0.0025 | 0.0026 | 0.0030 | 0.0035 | 0.0045 | 0.0056 | 38% |
| Ti–O | 1.892 | 1 | 0.0026 | 0.0026 | 0.0030 | 0.0035 | 0.0045 | 0.0056 | 37% |
| Ti–O | 1.893 | 1 | 0.0025 | 0.0026 | 0.0030 | 0.0035 | 0.0045 | 0.0056 | 38% |
| Ti–O | 1.896 | 1 | 0.0026 | 0.0027 | 0.0030 | 0.0036 | 0.0046 | 0.0058 | 37% |
| Ti–O | 1.896 | 1 | 0.0026 | 0.0027 | 0.0030 | 0.0036 | 0.0046 | 0.0057 | 37% |
| Ti–O | 1.903 | 1 | 0.0026 | 0.0027 | 0.0031 | 0.0037 | 0.0048 | 0.0060 | 36% |
| Ti–O | 1.908 | 1 | 0.0027 | 0.0028 | 0.0031 | 0.0037 | 0.0048 | 0.0061 | 36% |
| Ti–O | 1.912 | 1 | 0.0028 | 0.0029 | 0.0034 | 0.0041 | 0.0053 | 0.0067 | 33% |
| Ti–O | 1.917 | 1 | 0.0029 | 0.0030 | 0.0035 | 0.0043 | 0.0056 | 0.0071 | 31% |
| Ti–O | 1.918 | 1 | 0.0029 | 0.0030 | 0.0035 | 0.0042 | 0.0055 | 0.0070 | 33% |
| Ti–O | 1.920 | 1 | 0.0028 | 0.0030 | 0.0034 | 0.0041 | 0.0054 | 0.0068 | 33% |
| Ti–O | 1.948 | 1 | 0.0031 | 0.0032 | 0.0039 | 0.0048 | 0.0063 | 0.0081 | 26% |
| Ti–O | 1.951 | 1 | 0.0030 | 0.0031 | 0.0036 | 0.0043 | 0.0057 | 0.0072 | 27% |
| Ti–O | 1.952 | 1 | 0.0031 | 0.0033 | 0.0040 | 0.0050 | 0.0067 | 0.0085 | 25% |
| Ti–O | 1.952 | 1 | 0.0031 | 0.0033 | 0.0040 | 0.0050 | 0.0066 | 0.0084 | 25% |
| Ti–O | 1.953 | 1 | 0.0029 | 0.0030 | 0.0035 | 0.0042 | 0.0055 | 0.0069 | 28% |
| Ti–O | 1.953 | 1 | 0.0029 | 0.0030 | 0.0035 | 0.0043 | 0.0056 | 0.0071 | 28% |
| Ti–O | 1.954 | 1 | 0.0031 | 0.0033 | 0.0039 | 0.0049 | 0.0065 | 0.0083 | 25% |
| Ti–O | 1.955 | 1 | 0.0031 | 0.0033 | 0.0039 | 0.0049 | 0.0065 | 0.0082 | 25% |
| Ti–O | 1.958 | 1 | 0.0030 | 0.0031 | 0.0036 | 0.0044 | 0.0058 | 0.0073 | 27% |
| Ti–O | 1.960 | 1 | 0.0029 | 0.0031 | 0.0036 | 0.0043 | 0.0057 | 0.0072 | 26% |
| Ti–O | 1.960 | 1 | 0.0029 | 0.0031 | 0.0036 | 0.0043 | 0.0057 | 0.0072 | 26% |
| Ti–O | 1.960 | 1 | 0.0031 | 0.0033 | 0.0040 | 0.0049 | 0.0066 | 0.0084 | 24% |
| Ti–O | 1.962 | 1 | 0.0031 | 0.0032 | 0.0038 | 0.0047 | 0.0063 | 0.0080 | 22% |
| Ti–O | 1.962 | 1 | 0.0031 | 0.0033 | 0.0040 | 0.0050 | 0.0067 | 0.0085 | 25% |
| Ti–O | 1.963 | 1 | 0.0030 | 0.0031 | 0.0037 | 0.0045 | 0.0059 | 0.0075 | 26% |
| Ti–O | 1.964 | 1 | 0.0031 | 0.0033 | 0.0039 | 0.0048 | 0.0065 | 0.0082 | 26% |
| Ti–O | 1.964 | 1 | 0.0031 | 0.0033 | 0.0039 | 0.0048 | 0.0064 | 0.0082 | 22% |
| Ti–O | 1.966 | 1 | 0.0031 | 0.0033 | 0.0040 | 0.0049 | 0.0066 | 0.0084 | 25% |
| Ti–O | 1.969 | 1 | 0.0030 | 0.0032 | 0.0037 | 0.0045 | 0.0060 | 0.0076 | 26% |
| Ti–O | 1.974 | 1 | 0.0032 | 0.0034 | 0.0042 | 0.0052 | 0.0070 | 0.0089 | 24% |
| Ti–O | 1.974 | 1 | 0.0032 | 0.0034 | 0.0041 | 0.0051 | 0.0069 | 0.0088 | 23% |
| Ti–O | 1.980 | 1 | 0.0031 | 0.0033 | 0.0039 | 0.0048 | 0.0064 | 0.0082 | 21% |
| Ti–O | 1.982 | 1 | 0.0032 | 0.0034 | 0.0042 | 0.0053 | 0.0071 | 0.0091 | 23% |
| Ti–O | 1.986 | 1 | 0.0031 | 0.0033 | 0.0040 | 0.0049 | 0.0066 | 0.0084 | 20% |
| Ge–O | 1.878 | 1 | 0.0025 | 0.0025 | 0.0028 | 0.0033 | 0.0043 | 0.0053 | 39% |
| Ge–O | 1.879 | 1 | 0.0025 | 0.0025 | 0.0028 | 0.0033 | 0.0042 | 0.0053 | 39% |
| Ge–O | 1.880 | 1 | 0.0025 | 0.0026 | 0.0029 | 0.0034 | 0.0043 | 0.0054 | 39% |
| Ge–O | 1.881 | 1 | 0.0025 | 0.0025 | 0.0028 | 0.0033 | 0.0043 | 0.0053 | 38% |
| Ge–O | 1.881 | 1 | 0.0025 | 0.0025 | 0.0028 | 0.0033 | 0.0043 | 0.0053 | 39% |
| Ge–O | 1.882 | 1 | 0.0025 | 0.0025 | 0.0028 | 0.0033 | 0.0042 | 0.0053 | 37% |
| Ge–O | 1.882 | 1 | 0.0025 | 0.0025 | 0.0028 | 0.0033 | 0.0042 | 0.0053 | 37% |
| Ge–O | 1.887 | 1 | 0.0025 | 0.0026 | 0.0029 | 0.0034 | 0.0044 | 0.0055 | 37% |
| Ge–O | 1.887 | 1 | 0.0026 | 0.0026 | 0.0030 | 0.0035 | 0.0045 | 0.0057 | 37% |
| Ge–O | 1.888 | 1 | 0.0025 | 0.0026 | 0.0029 | 0.0034 | 0.0044 | 0.0055 | 37% |
| Ge–O | 1.890 | 1 | 0.0026 | 0.0026 | 0.0030 | 0.0035 | 0.0046 | 0.0057 | 37% |
| Ge–O | 1.890 | 1 | 0.0026 | 0.0027 | 0.0030 | 0.0036 | 0.0046 | 0.0058 | 36% |
| Ge–O | 1.891 | 1 | 0.0026 | 0.0027 | 0.0030 | 0.0036 | 0.0046 | 0.0058 | 37% |
| Ge–O | 1.893 | 1 | 0.0025 | 0.0026 | 0.0029 | 0.0035 | 0.0045 | 0.0057 | 36% |
| Ge–O | 1.894 | 1 | 0.0026 | 0.0027 | 0.0030 | 0.0036 | 0.0047 | 0.0059 | 35% |
| Ge–O | 1.896 | 1 | 0.0026 | 0.0027 | 0.0030 | 0.0036 | 0.0047 | 0.0059 | 35% |
| Ge–O | 1.897 | 1 | 0.0026 | 0.0027 | 0.0031 | 0.0037 | 0.0048 | 0.0060 | 35% |
| Ge–O | 1.897 | 1 | 0.0026 | 0.0027 | 0.0031 | 0.0036 | 0.0047 | 0.0059 | 35% |
| Ge–O | 1.897 | 1 | 0.0026 | 0.0026 | 0.0030 | 0.0035 | 0.0046 | 0.0058 | 35% |
| Ge–O | 1.899 | 1 | 0.0026 | 0.0027 | 0.0031 | 0.0037 | 0.0048 | 0.0061 | 34% |
| Ge–O | 1.899 | 1 | 0.0026 | 0.0027 | 0.0030 | 0.0036 | 0.0047 | 0.0059 | 34% |
| Ge–O | 1.905 | 1 | 0.0027 | 0.0028 | 0.0032 | 0.0039 | 0.0051 | 0.0064 | 33% |
| Ge–O | 1.905 | 1 | 0.0026 | 0.0027 | 0.0031 | 0.0037 | 0.0048 | 0.0060 | 33% |
| Ge–O | 1.907 | 1 | 0.0027 | 0.0028 | 0.0032 | 0.0039 | 0.0051 | 0.0064 | 32% |
| Sr–O | 2.694 | 1 | 0.0051 | 0.0060 | 0.0088 | 0.0121 | 0.0173 | 0.0227 | 12% |
| Sr–O | 2.696 | 1 | 0.0052 | 0.0061 | 0.0089 | 0.0122 | 0.0176 | 0.0231 | 12% |
| Sr–O | 2.696 | 1 | 0.0051 | 0.0060 | 0.0087 | 0.0119 | 0.0171 | 0.0224 | 12% |
| Sr–O | 2.697 | 1 | 0.0051 | 0.0060 | 0.0087 | 0.0119 | 0.0171 | 0.0225 | 13% |
| Sr–O | 2.698 | 1 | 0.0053 | 0.0063 | 0.0091 | 0.0126 | 0.0181 | 0.0237 | 13% |
| Sr–O | 2.699 | 1 | 0.0052 | 0.0061 | 0.0090 | 0.0123 | 0.0177 | 0.0232 | 12% |
| Sr–O | 2.700 | 1 | 0.0051 | 0.0061 | 0.0088 | 0.0121 | 0.0174 | 0.0229 | 11% |
| Sr–O | 2.700 | 1 | 0.0051 | 0.0061 | 0.0089 | 0.0122 | 0.0175 | 0.0230 | 11% |
| Sr–O | 2.700 | 1 | 0.0051 | 0.0060 | 0.0088 | 0.0121 | 0.0173 | 0.0227 | 12% |
| Sr–O | 2.701 | 1 | 0.0052 | 0.0061 | 0.0090 | 0.0123 | 0.0177 | 0.0232 | 12% |
| Sr–O | 2.702 | 1 | 0.0051 | 0.0061 | 0.0088 | 0.0121 | 0.0174 | 0.0228 | 11% |
| Sr–O | 2.702 | 1 | 0.0051 | 0.0060 | 0.0087 | 0.0120 | 0.0171 | 0.0225 | 11% |
| Sr–O | 2.702 | 1 | 0.0051 | 0.0061 | 0.0088 | 0.0121 | 0.0173 | 0.0228 | 11% |
| Sr–O | 2.702 | 1 | 0.0052 | 0.0061 | 0.0089 | 0.0123 | 0.0176 | 0.0231 | 11% |
| Sr–O | 2.702 | 1 | 0.0051 | 0.0061 | 0.0088 | 0.0121 | 0.0174 | 0.0228 | 11% |
| Sr–O | 2.702 | 1 | 0.0053 | 0.0063 | 0.0092 | 0.0127 | 0.0182 | 0.0239 | 13% |
| Sr–O | 2.703 | 1 | 0.0052 | 0.0061 | 0.0089 | 0.0122 | 0.0175 | 0.0230 | 11% |
| Sr–O | 2.703 | 1 | 0.0052 | 0.0061 | 0.0090 | 0.0123 | 0.0177 | 0.0232 | 11% |
| Sr–O | 2.704 | 1 | 0.0051 | 0.0061 | 0.0088 | 0.0121 | 0.0174 | 0.0228 | 12% |
| Sr–O | 2.705 | 1 | 0.0052 | 0.0061 | 0.0089 | 0.0123 | 0.0176 | 0.0231 | 12% |
| Sr–O | 2.706 | 1 | 0.0052 | 0.0061 | 0.0089 | 0.0123 | 0.0176 | 0.0231 | 11% |
| Sr–O | 2.706 | 1 | 0.0052 | 0.0062 | 0.0091 | 0.0126 | 0.0180 | 0.0237 | 10% |
| Sr–O | 2.707 | 1 | 0.0052 | 0.0062 | 0.0090 | 0.0124 | 0.0178 | 0.0233 | 10% |
| Sr–O | 2.708 | 1 | 0.0052 | 0.0062 | 0.0090 | 0.0124 | 0.0179 | 0.0235 | 10% |
| Sr–O | 2.709 | 1 | 0.0051 | 0.0060 | 0.0087 | 0.0120 | 0.0172 | 0.0226 | 10% |
| Sr–O | 2.712 | 1 | 0.0052 | 0.0062 | 0.0091 | 0.0126 | 0.0181 | 0.0237 | 10% |
| Sr–O | 2.712 | 1 | 0.0054 | 0.0064 | 0.0095 | 0.0131 | 0.0189 | 0.0248 | 11% |
| Sr–O | 2.712 | 1 | 0.0052 | 0.0062 | 0.0091 | 0.0125 | 0.0180 | 0.0236 | 10% |
| Sr–O | 2.712 | 1 | 0.0052 | 0.0061 | 0.0089 | 0.0122 | 0.0176 | 0.0230 | 10% |
| Sr–O | 2.713 | 1 | 0.0054 | 0.0064 | 0.0095 | 0.0131 | 0.0188 | 0.0247 | 11% |
| Sr–O | 2.713 | 1 | 0.0052 | 0.0062 | 0.0091 | 0.0126 | 0.0181 | 0.0237 | 10% |
| Sr–O | 2.713 | 1 | 0.0051 | 0.0061 | 0.0089 | 0.0122 | 0.0176 | 0.0231 | 10% |
| Sr–O | 2.714 | 1 | 0.0052 | 0.0062 | 0.0091 | 0.0126 | 0.0181 | 0.0237 | 10% |
| Sr–O | 2.714 | 1 | 0.0054 | 0.0064 | 0.0095 | 0.0131 | 0.0188 | 0.0247 | 12% |
| Sr–O | 2.714 | 1 | 0.0054 | 0.0064 | 0.0094 | 0.0130 | 0.0188 | 0.0246 | 12% |
| Sr–O | 2.714 | 1 | 0.0053 | 0.0064 | 0.0094 | 0.0129 | 0.0186 | 0.0244 | 12% |
| Sr–O | 2.714 | 1 | 0.0052 | 0.0063 | 0.0092 | 0.0127 | 0.0182 | 0.0239 | 9% |
| Sr–O | 2.715 | 1 | 0.0052 | 0.0062 | 0.0091 | 0.0125 | 0.0180 | 0.0236 | 9% |
| Sr–O | 2.715 | 1 | 0.0051 | 0.0061 | 0.0089 | 0.0122 | 0.0176 | 0.0231 | 10% |
| Sr–O | 2.715 | 1 | 0.0052 | 0.0062 | 0.0092 | 0.0126 | 0.0181 | 0.0238 | 10% |
| Sr–O | 2.715 | 1 | 0.0054 | 0.0064 | 0.0094 | 0.0130 | 0.0187 | 0.0245 | 12% |
| Sr–O | 2.715 | 1 | 0.0052 | 0.0062 | 0.0092 | 0.0126 | 0.0182 | 0.0238 | 10% |
| Sr–O | 2.715 | 1 | 0.0054 | 0.0064 | 0.0095 | 0.0131 | 0.0189 | 0.0248 | 11% |
| Sr–O | 2.716 | 1 | 0.0052 | 0.0061 | 0.0089 | 0.0123 | 0.0176 | 0.0231 | 11% |
| Sr–O | 2.717 | 1 | 0.0052 | 0.0062 | 0.0090 | 0.0124 | 0.0178 | 0.0234 | 9% |
| Sr–O | 2.717 | 1 | 0.0054 | 0.0064 | 0.0094 | 0.0130 | 0.0187 | 0.0246 | 12% |
| Sr–O | 2.717 | 1 | 0.0052 | 0.0062 | 0.0090 | 0.0124 | 0.0179 | 0.0235 | 9% |
| Sr–O | 2.717 | 1 | 0.0054 | 0.0065 | 0.0097 | 0.0134 | 0.0193 | 0.0253 | 10% |
| Sr–O | 2.717 | 1 | 0.0052 | 0.0062 | 0.0092 | 0.0126 | 0.0182 | 0.0238 | 10% |
| Sr–O | 2.718 | 1 | 0.0051 | 0.0061 | 0.0089 | 0.0122 | 0.0175 | 0.0229 | 9% |
| Sr–O | 2.718 | 1 | 0.0052 | 0.0063 | 0.0092 | 0.0127 | 0.0182 | 0.0239 | 9% |
| Sr–O | 2.719 | 1 | 0.0052 | 0.0063 | 0.0092 | 0.0127 | 0.0183 | 0.0240 | 10% |
| Sr–O | 2.720 | 1 | 0.0053 | 0.0063 | 0.0093 | 0.0129 | 0.0185 | 0.0243 | 9% |
| Sr–O | 2.720 | 1 | 0.0052 | 0.0062 | 0.0090 | 0.0124 | 0.0178 | 0.0233 | 10% |
| Sr–O | 2.721 | 1 | 0.0053 | 0.0064 | 0.0094 | 0.0130 | 0.0187 | 0.0245 | 11% |
| Sr–O | 2.721 | 1 | 0.0052 | 0.0062 | 0.0091 | 0.0125 | 0.0179 | 0.0236 | 9% |
| Sr–O | 2.721 | 1 | 0.0054 | 0.0065 | 0.0095 | 0.0132 | 0.0190 | 0.0249 | 10% |
| Sr–O | 2.721 | 1 | 0.0052 | 0.0062 | 0.0092 | 0.0126 | 0.0182 | 0.0239 | 10% |
| Sr–O | 2.722 | 1 | 0.0052 | 0.0062 | 0.0092 | 0.0126 | 0.0182 | 0.0239 | 9% |
| Sr–O | 2.722 | 1 | 0.0053 | 0.0063 | 0.0093 | 0.0128 | 0.0184 | 0.0241 | 9% |
| Sr–O | 2.722 | 1 | 0.0053 | 0.0063 | 0.0093 | 0.0129 | 0.0185 | 0.0243 | 9% |
| Sr–O | 2.722 | 1 | 0.0052 | 0.0063 | 0.0092 | 0.0127 | 0.0183 | 0.0241 | 8% |
| Sr–O | 2.724 | 1 | 0.0052 | 0.0063 | 0.0093 | 0.0128 | 0.0184 | 0.0241 | 8% |
| Sr–O | 2.725 | 1 | 0.0053 | 0.0063 | 0.0093 | 0.0129 | 0.0185 | 0.0243 | 9% |
| Sr–O | 2.725 | 1 | 0.0052 | 0.0062 | 0.0090 | 0.0124 | 0.0179 | 0.0235 | 10% |
| Sr–O | 2.726 | 1 | 0.0052 | 0.0062 | 0.0090 | 0.0124 | 0.0178 | 0.0233 | 8% |
| Sr–O | 2.726 | 1 | 0.0054 | 0.0065 | 0.0097 | 0.0134 | 0.0193 | 0.0254 | 10% |
| Sr–O | 2.726 | 1 | 0.0054 | 0.0065 | 0.0097 | 0.0134 | 0.0193 | 0.0254 | 10% |
| Sr–O | 2.727 | 1 | 0.0052 | 0.0063 | 0.0093 | 0.0128 | 0.0184 | 0.0242 | 8% |
| Sr–O | 2.727 | 1 | 0.0053 | 0.0064 | 0.0095 | 0.0131 | 0.0188 | 0.0247 | 8% |
| Sr–O | 2.727 | 1 | 0.0052 | 0.0063 | 0.0093 | 0.0128 | 0.0185 | 0.0242 | 8% |
| Sr–O | 2.727 | 1 | 0.0054 | 0.0065 | 0.0096 | 0.0133 | 0.0191 | 0.0251 | 10% |
| Sr–O | 2.727 | 1 | 0.0052 | 0.0062 | 0.0091 | 0.0125 | 0.0180 | 0.0236 | 10% |
| Sr–O | 2.728 | 1 | 0.0054 | 0.0065 | 0.0096 | 0.0133 | 0.0192 | 0.0252 | 10% |
| Sr–O | 2.729 | 1 | 0.0053 | 0.0064 | 0.0094 | 0.0130 | 0.0187 | 0.0245 | 8% |
| Sr–O | 2.729 | 1 | 0.0054 | 0.0065 | 0.0096 | 0.0133 | 0.0191 | 0.0251 | 10% |
| Sr–O | 2.729 | 1 | 0.0052 | 0.0063 | 0.0092 | 0.0127 | 0.0182 | 0.0239 | 8% |
| Sr–O | 2.729 | 1 | 0.0054 | 0.0066 | 0.0097 | 0.0135 | 0.0194 | 0.0255 | 10% |
| Sr–O | 2.730 | 1 | 0.0052 | 0.0062 | 0.0091 | 0.0126 | 0.0181 | 0.0238 | 9% |
| Sr–O | 2.730 | 1 | 0.0053 | 0.0063 | 0.0093 | 0.0129 | 0.0186 | 0.0244 | 8% |
| Sr–O | 2.731 | 1 | 0.0052 | 0.0063 | 0.0092 | 0.0127 | 0.0183 | 0.0240 | 7% |
| Sr–O | 2.731 | 1 | 0.0055 | 0.0066 | 0.0098 | 0.0136 | 0.0196 | 0.0258 | 10% |
| Sr–O | 2.731 | 1 | 0.0052 | 0.0062 | 0.0092 | 0.0126 | 0.0181 | 0.0238 | 9% |
| Sr–O | 2.731 | 1 | 0.0053 | 0.0063 | 0.0092 | 0.0127 | 0.0183 | 0.0240 | 8% |
| Sr–O | 2.731 | 1 | 0.0052 | 0.0063 | 0.0093 | 0.0128 | 0.0184 | 0.0242 | 9% |
| Sr–O | 2.732 | 1 | 0.0053 | 0.0063 | 0.0094 | 0.0129 | 0.0186 | 0.0244 | 9% |
| Sr–O | 2.733 | 1 | 0.0053 | 0.0063 | 0.0093 | 0.0128 | 0.0184 | 0.0241 | 9% |
| Sr–O | 2.733 | 1 | 0.0052 | 0.0063 | 0.0092 | 0.0126 | 0.0182 | 0.0238 | 8% |
| Sr–O | 2.733 | 1 | 0.0053 | 0.0065 | 0.0096 | 0.0133 | 0.0192 | 0.0252 | 8% |
| Sr–O | 2.733 | 1 | 0.0054 | 0.0066 | 0.0097 | 0.0134 | 0.0194 | 0.0255 | 10% |
| Sr–O | 2.733 | 1 | 0.0053 | 0.0064 | 0.0095 | 0.0131 | 0.0189 | 0.0249 | 8% |
| Sr–O | 2.733 | 1 | 0.0053 | 0.0063 | 0.0093 | 0.0128 | 0.0184 | 0.0241 | 9% |
| Sr–O | 2.733 | 1 | 0.0053 | 0.0063 | 0.0093 | 0.0128 | 0.0184 | 0.0241 | 8% |
| Sr–O | 2.733 | 1 | 0.0053 | 0.0063 | 0.0094 | 0.0129 | 0.0186 | 0.0244 | 7% |
| Sr–O | 2.734 | 1 | 0.0052 | 0.0063 | 0.0092 | 0.0127 | 0.0183 | 0.0240 | 9% |
| Sr–O | 2.734 | 1 | 0.0053 | 0.0064 | 0.0094 | 0.0130 | 0.0188 | 0.0246 | 7% |
| Sr–O | 2.735 | 1 | 0.0052 | 0.0062 | 0.0092 | 0.0126 | 0.0182 | 0.0239 | 8% |
| Sr–O | 2.735 | 1 | 0.0052 | 0.0063 | 0.0092 | 0.0127 | 0.0183 | 0.0240 | 7% |
| Sr–O | 2.735 | 1 | 0.0054 | 0.0065 | 0.0097 | 0.0134 | 0.0193 | 0.0254 | 9% |
| Sr–O | 2.736 | 1 | 0.0052 | 0.0062 | 0.0091 | 0.0125 | 0.0180 | 0.0237 | 7% |
| Sr–O | 2.736 | 1 | 0.0054 | 0.0066 | 0.0097 | 0.0135 | 0.0194 | 0.0256 | 10% |
| Sr–O | 2.736 | 1 | 0.0052 | 0.0063 | 0.0092 | 0.0127 | 0.0182 | 0.0239 | 7% |
| Sr–O | 2.736 | 1 | 0.0054 | 0.0065 | 0.0096 | 0.0134 | 0.0192 | 0.0253 | 7% |
| Sr–O | 2.737 | 1 | 0.0053 | 0.0064 | 0.0096 | 0.0132 | 0.0190 | 0.0250 | 7% |
| Sr–O | 2.737 | 1 | 0.0052 | 0.0063 | 0.0092 | 0.0127 | 0.0182 | 0.0239 | 8% |
| Sr–O | 2.738 | 1 | 0.0054 | 0.0065 | 0.0096 | 0.0133 | 0.0191 | 0.0251 | 10% |
| Sr–O | 2.738 | 1 | 0.0054 | 0.0065 | 0.0096 | 0.0133 | 0.0191 | 0.0251 | 9% |
| Sr–O | 2.739 | 1 | 0.0054 | 0.0066 | 0.0098 | 0.0135 | 0.0195 | 0.0257 | 9% |
| Sr–O | 2.739 | 1 | 0.0052 | 0.0063 | 0.0092 | 0.0127 | 0.0183 | 0.0241 | 7% |
| Sr–O | 2.740 | 1 | 0.0053 | 0.0064 | 0.0094 | 0.0129 | 0.0186 | 0.0245 | 7% |
| Sr–O | 2.740 | 1 | 0.0053 | 0.0064 | 0.0096 | 0.0132 | 0.0190 | 0.0250 | 7% |
| Sr–O | 2.741 | 1 | 0.0052 | 0.0063 | 0.0092 | 0.0127 | 0.0182 | 0.0239 | 7% |
| Sr–O | 2.741 | 1 | 0.0055 | 0.0066 | 0.0099 | 0.0137 | 0.0198 | 0.0260 | 9% |
| Sr–O | 2.741 | 1 | 0.0052 | 0.0063 | 0.0092 | 0.0127 | 0.0182 | 0.0239 | 9% |
| Sr–O | 2.741 | 1 | 0.0053 | 0.0064 | 0.0094 | 0.0130 | 0.0187 | 0.0245 | 8% |
| Sr–O | 2.742 | 1 | 0.0054 | 0.0065 | 0.0096 | 0.0133 | 0.0192 | 0.0252 | 9% |
| Sr–O | 2.742 | 1 | 0.0055 | 0.0067 | 0.0100 | 0.0138 | 0.0200 | 0.0262 | 8% |
| Sr–O | 2.742 | 1 | 0.0052 | 0.0062 | 0.0091 | 0.0125 | 0.0180 | 0.0237 | 9% |
| Sr–O | 2.742 | 1 | 0.0053 | 0.0064 | 0.0094 | 0.0130 | 0.0186 | 0.0245 | 8% |
| Sr–O | 2.743 | 1 | 0.0054 | 0.0065 | 0.0097 | 0.0135 | 0.0194 | 0.0256 | 7% |
| Sr–O | 2.743 | 1 | 0.0054 | 0.0066 | 0.0098 | 0.0136 | 0.0196 | 0.0258 | 9% |
| Sr–O | 2.743 | 1 | 0.0054 | 0.0065 | 0.0096 | 0.0133 | 0.0192 | 0.0253 | 9% |
| Sr–O | 2.744 | 1 | 0.0054 | 0.0066 | 0.0097 | 0.0135 | 0.0194 | 0.0255 | 9% |
| Sr–O | 2.745 | 1 | 0.0055 | 0.0066 | 0.0098 | 0.0136 | 0.0196 | 0.0258 | 8% |
| Sr–O | 2.745 | 1 | 0.0055 | 0.0067 | 0.0100 | 0.0139 | 0.0200 | 0.0263 | 8% |
| Sr–O | 2.745 | 1 | 0.0054 | 0.0065 | 0.0097 | 0.0135 | 0.0194 | 0.0255 | 7% |
| Sr–O | 2.746 | 1 | 0.0055 | 0.0066 | 0.0098 | 0.0136 | 0.0197 | 0.0258 | 9% |
| Sr–O | 2.748 | 1 | 0.0054 | 0.0066 | 0.0098 | 0.0136 | 0.0196 | 0.0258 | 6% |
| Sr–O | 2.748 | 1 | 0.0055 | 0.0066 | 0.0099 | 0.0137 | 0.0197 | 0.0259 | 8% |
| Sr–O | 2.751 | 1 | 0.0053 | 0.0064 | 0.0094 | 0.0130 | 0.0187 | 0.0246 | 7% |
| Sr–O | 2.751 | 1 | 0.0055 | 0.0067 | 0.0100 | 0.0138 | 0.0199 | 0.0262 | 7% |
| Sr–O | 2.752 | 1 | 0.0054 | 0.0065 | 0.0097 | 0.0135 | 0.0195 | 0.0256 | 6% |
| Sr–O | 2.752 | 1 | 0.0055 | 0.0067 | 0.0101 | 0.0140 | 0.0202 | 0.0266 | 7% |
| Sr–O | 2.752 | 1 | 0.0056 | 0.0068 | 0.0102 | 0.0142 | 0.0205 | 0.0269 | 8% |
| Sr–O | 2.752 | 1 | 0.0055 | 0.0067 | 0.0100 | 0.0138 | 0.0199 | 0.0262 | 7% |
| Sr–O | 2.754 | 1 | 0.0055 | 0.0067 | 0.0100 | 0.0139 | 0.0201 | 0.0265 | 7% |
| Sr–O | 2.754 | 1 | 0.0055 | 0.0067 | 0.0100 | 0.0138 | 0.0199 | 0.0262 | 7% |
| Sr–O | 2.755 | 1 | 0.0055 | 0.0068 | 0.0102 | 0.0141 | 0.0204 | 0.0268 | 7% |
| Sr–O | 2.755 | 1 | 0.0053 | 0.0064 | 0.0095 | 0.0131 | 0.0189 | 0.0248 | 7% |
| Sr–O | 2.756 | 1 | 0.0055 | 0.0067 | 0.0099 | 0.0137 | 0.0198 | 0.0260 | 8% |
| Sr–O | 2.759 | 1 | 0.0055 | 0.0067 | 0.0100 | 0.0139 | 0.0201 | 0.0264 | 7% |
| Sr–O | 2.760 | 1 | 0.0055 | 0.0067 | 0.0100 | 0.0138 | 0.0199 | 0.0262 | 8% |
| Sr–O | 2.761 | 1 | 0.0055 | 0.0067 | 0.0100 | 0.0139 | 0.0201 | 0.0264 | 7% |
| Sr–O | 2.761 | 1 | 0.0055 | 0.0067 | 0.0099 | 0.0137 | 0.0198 | 0.0260 | 7% |
| Ru–O | 1.917 | 1 | 0.0021 | 0.0021 | 0.0023 | 0.0026 | 0.0033 | 0.0040 | 47% |
| Ru–O | 1.919 | 1 | 0.0021 | 0.0021 | 0.0023 | 0.0026 | 0.0033 | 0.0040 | 47% |
| Ru–O | 1.930 | 1 | 0.0021 | 0.0022 | 0.0024 | 0.0027 | 0.0034 | 0.0042 | 45% |
| Ru–O | 1.930 | 1 | 0.0021 | 0.0022 | 0.0024 | 0.0027 | 0.0034 | 0.0042 | 45% |
| Ru–O | 1.972 | 1 | 0.0020 | 0.0020 | 0.0022 | 0.0024 | 0.0030 | 0.0036 | 47% |
| Ru–O | 1.972 | 1 | 0.0020 | 0.0020 | 0.0022 | 0.0024 | 0.0030 | 0.0037 | 48% |
| Ru–O | 1.972 | 1 | 0.0020 | 0.0020 | 0.0022 | 0.0025 | 0.0030 | 0.0037 | 48% |
| Ru–O | 1.973 | 1 | 0.0020 | 0.0020 | 0.0021 | 0.0024 | 0.0030 | 0.0036 | 48% |
| Ru–O | 1.973 | 1 | 0.0020 | 0.0020 | 0.0022 | 0.0024 | 0.0030 | 0.0037 | 47% |
| Ru–O | 1.974 | 1 | 0.0020 | 0.0020 | 0.0022 | 0.0024 | 0.0030 | 0.0036 | 47% |
| Ru–O | 1.977 | 1 | 0.0020 | 0.0020 | 0.0022 | 0.0025 | 0.0031 | 0.0038 | 47% |
| Ru–O | 1.981 | 1 | 0.0020 | 0.0021 | 0.0022 | 0.0025 | 0.0031 | 0.0038 | 47% |
| Sr–Ti | 3.293 | 1 | 0.0023 | 0.0027 | 0.0040 | 0.0055 | 0.0079 | 0.0104 | 36% |
| Sr–Ti | 3.300 | 1 | 0.0023 | 0.0027 | 0.0040 | 0.0055 | 0.0078 | 0.0103 | 36% |
| Sr–Ti | 3.306 | 1 | 0.0023 | 0.0028 | 0.0040 | 0.0056 | 0.0080 | 0.0105 | 35% |
| Sr–Ti | 3.308 | 1 | 0.0023 | 0.0027 | 0.0040 | 0.0054 | 0.0078 | 0.0103 | 35% |
| Sr–Ti | 3.309 | 1 | 0.0023 | 0.0028 | 0.0041 | 0.0056 | 0.0081 | 0.0106 | 35% |
| Sr–Ti | 3.309 | 1 | 0.0023 | 0.0027 | 0.0040 | 0.0055 | 0.0080 | 0.0105 | 35% |
| Sr–Ti | 3.310 | 1 | 0.0023 | 0.0027 | 0.0040 | 0.0055 | 0.0079 | 0.0103 | 35% |
| Sr–Ti | 3.312 | 1 | 0.0023 | 0.0027 | 0.0039 | 0.0054 | 0.0078 | 0.0102 | 34% |
| Sr–Ti | 3.312 | 1 | 0.0023 | 0.0027 | 0.0040 | 0.0055 | 0.0079 | 0.0103 | 35% |
| Sr–Ti | 3.313 | 1 | 0.0024 | 0.0028 | 0.0041 | 0.0057 | 0.0082 | 0.0107 | 34% |
| Sr–Ti | 3.314 | 1 | 0.0023 | 0.0028 | 0.0040 | 0.0056 | 0.0080 | 0.0105 | 34% |
| Sr–Ti | 3.315 | 1 | 0.0024 | 0.0028 | 0.0041 | 0.0057 | 0.0082 | 0.0108 | 34% |
| Sr–Ti | 3.316 | 1 | 0.0023 | 0.0027 | 0.0040 | 0.0055 | 0.0079 | 0.0104 | 35% |
| Sr–Ti | 3.317 | 1 | 0.0023 | 0.0028 | 0.0040 | 0.0056 | 0.0080 | 0.0105 | 34% |
| Sr–Ti | 3.321 | 1 | 0.0023 | 0.0028 | 0.0041 | 0.0057 | 0.0082 | 0.0107 | 34% |
| Sr–Ti | 3.322 | 1 | 0.0024 | 0.0028 | 0.0041 | 0.0057 | 0.0082 | 0.0108 | 34% |
| Sr–Ti | 3.322 | 1 | 0.0024 | 0.0028 | 0.0041 | 0.0057 | 0.0082 | 0.0107 | 34% |
| Sr–Ti | 3.324 | 1 | 0.0024 | 0.0028 | 0.0041 | 0.0057 | 0.0082 | 0.0108 | 34% |
| Sr–Ti | 3.325 | 1 | 0.0024 | 0.0028 | 0.0041 | 0.0057 | 0.0082 | 0.0108 | 34% |
| Sr–Ti | 3.325 | 1 | 0.0024 | 0.0028 | 0.0042 | 0.0058 | 0.0083 | 0.0109 | 34% |
| Sr–Ti | 3.325 | 1 | 0.0024 | 0.0028 | 0.0041 | 0.0057 | 0.0082 | 0.0108 | 34% |
| Sr–Ti | 3.333 | 1 | 0.0024 | 0.0028 | 0.0041 | 0.0057 | 0.0083 | 0.0108 | 33% |
| Sr–Ti | 3.334 | 1 | 0.0024 | 0.0028 | 0.0042 | 0.0058 | 0.0084 | 0.0110 | 33% |
| Sr–Ti | 3.334 | 1 | 0.0024 | 0.0028 | 0.0042 | 0.0058 | 0.0083 | 0.0110 | 33% |
| Sr–Ti | 3.335 | 1 | 0.0024 | 0.0028 | 0.0042 | 0.0058 | 0.0084 | 0.0110 | 33% |
| Sr–Ti | 3.338 | 1 | 0.0024 | 0.0028 | 0.0042 | 0.0058 | 0.0083 | 0.0110 | 33% |
| Sr–Ti | 3.339 | 1 | 0.0024 | 0.0029 | 0.0043 | 0.0059 | 0.0085 | 0.0112 | 32% |
| Sr–Ti | 3.340 | 1 | 0.0024 | 0.0029 | 0.0043 | 0.0059 | 0.0085 | 0.0112 | 33% |
| Sr–Ti | 3.342 | 1 | 0.0024 | 0.0028 | 0.0042 | 0.0058 | 0.0084 | 0.0110 | 33% |
| Sr–Ti | 3.342 | 1 | 0.0024 | 0.0029 | 0.0042 | 0.0058 | 0.0084 | 0.0111 | 33% |
| Sr–Ti | 3.349 | 1 | 0.0024 | 0.0029 | 0.0043 | 0.0059 | 0.0085 | 0.0112 | 32% |
| Sr–Ti | 3.350 | 1 | 0.0024 | 0.0029 | 0.0042 | 0.0059 | 0.0085 | 0.0111 | 32% |
| Sr–Ti | 3.351 | 1 | 0.0024 | 0.0029 | 0.0042 | 0.0059 | 0.0085 | 0.0111 | 32% |
| Sr–Ti | 3.355 | 1 | 0.0024 | 0.0029 | 0.0042 | 0.0059 | 0.0085 | 0.0111 | 31% |
| Sr–Ti | 3.355 | 1 | 0.0024 | 0.0029 | 0.0044 | 0.0061 | 0.0088 | 0.0115 | 32% |
| Sr–Ti | 3.357 | 1 | 0.0024 | 0.0029 | 0.0043 | 0.0060 | 0.0087 | 0.0114 | 31% |
| Sr–Ti | 3.359 | 1 | 0.0024 | 0.0029 | 0.0043 | 0.0060 | 0.0086 | 0.0113 | 31% |
| Sr–Ti | 3.361 | 1 | 0.0024 | 0.0030 | 0.0044 | 0.0062 | 0.0089 | 0.0117 | 31% |
| Sr–Ti | 3.362 | 1 | 0.0024 | 0.0030 | 0.0044 | 0.0062 | 0.0089 | 0.0117 | 31% |
| Sr–Ti | 3.362 | 1 | 0.0024 | 0.0030 | 0.0044 | 0.0062 | 0.0089 | 0.0117 | 31% |
| Sr–Ti | 3.363 | 1 | 0.0024 | 0.0030 | 0.0044 | 0.0062 | 0.0089 | 0.0117 | 31% |
| Sr–Ti | 3.364 | 1 | 0.0024 | 0.0030 | 0.0044 | 0.0062 | 0.0089 | 0.0117 | 31% |
| Sr–Ti | 3.380 | 1 | 0.0025 | 0.0030 | 0.0045 | 0.0062 | 0.0090 | 0.0118 | 30% |
| Sr–Ti | 3.389 | 1 | 0.0025 | 0.0030 | 0.0046 | 0.0064 | 0.0092 | 0.0121 | 29% |
| Sr–Ti | 3.390 | 1 | 0.0025 | 0.0030 | 0.0046 | 0.0064 | 0.0092 | 0.0121 | 29% |
| Sr–Ti | 3.392 | 1 | 0.0025 | 0.0030 | 0.0046 | 0.0064 | 0.0092 | 0.0121 | 29% |
| Sr–Ti | 3.397 | 1 | 0.0025 | 0.0030 | 0.0046 | 0.0064 | 0.0092 | 0.0121 | 29% |
| Sr–Ti | 3.409 | 1 | 0.0025 | 0.0031 | 0.0047 | 0.0065 | 0.0094 | 0.0124 | 28% |
| Sr–Ge | 3.320 | 1 | 0.0022 | 0.0028 | 0.0043 | 0.0060 | 0.0088 | 0.0116 | 24% |
| Sr–Ge | 3.320 | 1 | 0.0022 | 0.0028 | 0.0043 | 0.0060 | 0.0087 | 0.0115 | 25% |
| Sr–Ge | 3.321 | 1 | 0.0023 | 0.0028 | 0.0044 | 0.0063 | 0.0091 | 0.0120 | 24% |
| Sr–Ge | 3.321 | 1 | 0.0023 | 0.0028 | 0.0044 | 0.0063 | 0.0091 | 0.0120 | 24% |
| Sr–Ge | 3.323 | 1 | 0.0023 | 0.0028 | 0.0044 | 0.0063 | 0.0091 | 0.0120 | 24% |
| Sr–Ge | 3.323 | 1 | 0.0022 | 0.0028 | 0.0043 | 0.0060 | 0.0088 | 0.0116 | 24% |
| Sr–Ge | 3.325 | 1 | 0.0022 | 0.0028 | 0.0044 | 0.0062 | 0.0090 | 0.0119 | 24% |
| Sr–Ge | 3.327 | 1 | 0.0022 | 0.0027 | 0.0042 | 0.0059 | 0.0085 | 0.0112 | 24% |
| Sr–Ge | 3.327 | 1 | 0.0022 | 0.0028 | 0.0043 | 0.0061 | 0.0088 | 0.0116 | 24% |
| Sr–Ge | 3.328 | 1 | 0.0023 | 0.0029 | 0.0045 | 0.0063 | 0.0092 | 0.0121 | 24% |
| Sr–Ge | 3.329 | 1 | 0.0022 | 0.0027 | 0.0042 | 0.0059 | 0.0085 | 0.0113 | 24% |
| Sr–Ge | 3.329 | 1 | 0.0022 | 0.0028 | 0.0044 | 0.0062 | 0.0091 | 0.0120 | 24% |
| Sr–Ge | 3.329 | 1 | 0.0023 | 0.0028 | 0.0045 | 0.0063 | 0.0091 | 0.0121 | 24% |
| Sr–Ge | 3.331 | 1 | 0.0023 | 0.0029 | 0.0045 | 0.0063 | 0.0092 | 0.0121 | 24% |
| Sr–Ge | 3.332 | 1 | 0.0023 | 0.0028 | 0.0044 | 0.0063 | 0.0091 | 0.0120 | 24% |
| Sr–Ge | 3.332 | 1 | 0.0022 | 0.0028 | 0.0043 | 0.0061 | 0.0088 | 0.0117 | 23% |
| Sr–Ge | 3.333 | 1 | 0.0023 | 0.0028 | 0.0044 | 0.0063 | 0.0091 | 0.0121 | 24% |
| Sr–Ge | 3.334 | 1 | 0.0022 | 0.0027 | 0.0042 | 0.0059 | 0.0085 | 0.0113 | 24% |
| Sr–Ge | 3.334 | 1 | 0.0022 | 0.0028 | 0.0043 | 0.0061 | 0.0089 | 0.0117 | 23% |
| Sr–Ge | 3.335 | 1 | 0.0022 | 0.0028 | 0.0043 | 0.0060 | 0.0087 | 0.0115 | 23% |
| Sr–Ge | 3.336 | 1 | 0.0022 | 0.0028 | 0.0043 | 0.0061 | 0.0088 | 0.0116 | 23% |
| Sr–Ge | 3.336 | 1 | 0.0022 | 0.0028 | 0.0043 | 0.0061 | 0.0088 | 0.0117 | 24% |
| Sr–Ge | 3.336 | 1 | 0.0022 | 0.0028 | 0.0043 | 0.0061 | 0.0089 | 0.0117 | 23% |
| Sr–Ge | 3.339 | 1 | 0.0023 | 0.0029 | 0.0045 | 0.0063 | 0.0092 | 0.0121 | 23% |
| Sr–Ge | 3.340 | 1 | 0.0023 | 0.0029 | 0.0045 | 0.0063 | 0.0092 | 0.0122 | 23% |
| Sr–Ge | 3.342 | 1 | 0.0022 | 0.0027 | 0.0043 | 0.0060 | 0.0087 | 0.0115 | 23% |
| Sr–Ge | 3.345 | 1 | 0.0022 | 0.0028 | 0.0043 | 0.0061 | 0.0089 | 0.0117 | 22% |
| Sr–Ge | 3.345 | 1 | 0.0022 | 0.0028 | 0.0044 | 0.0061 | 0.0089 | 0.0118 | 23% |
| Sr–Ge | 3.345 | 1 | 0.0022 | 0.0028 | 0.0043 | 0.0061 | 0.0089 | 0.0117 | 22% |
| Sr–Ge | 3.353 | 1 | 0.0022 | 0.0027 | 0.0042 | 0.0059 | 0.0086 | 0.0114 | 22% |
| Sr–Ge | 3.355 | 1 | 0.0022 | 0.0027 | 0.0042 | 0.0059 | 0.0086 | 0.0114 | 22% |
| Sr–Ge | 3.356 | 1 | 0.0022 | 0.0027 | 0.0042 | 0.0060 | 0.0087 | 0.0115 | 22% |
| Sr–Ru | 3.339 | 1 | 0.0020 | 0.0026 | 0.0041 | 0.0058 | 0.0085 | 0.0112 | 22% |
| Sr–Ru | 3.339 | 1 | 0.0020 | 0.0026 | 0.0041 | 0.0058 | 0.0085 | 0.0112 | 22% |
| Sr–Ru | 3.343 | 1 | 0.0020 | 0.0025 | 0.0040 | 0.0057 | 0.0083 | 0.0109 | 22% |
| Sr–Ru | 3.343 | 1 | 0.0020 | 0.0026 | 0.0041 | 0.0058 | 0.0085 | 0.0113 | 22% |
| Sr–Ru | 3.346 | 1 | 0.0020 | 0.0026 | 0.0041 | 0.0058 | 0.0084 | 0.0111 | 22% |
| Sr–Ru | 3.346 | 1 | 0.0020 | 0.0026 | 0.0041 | 0.0058 | 0.0085 | 0.0112 | 22% |
| Sr–Ru | 3.348 | 1 | 0.0020 | 0.0025 | 0.0040 | 0.0056 | 0.0082 | 0.0108 | 22% |
| Sr–Ru | 3.351 | 1 | 0.0020 | 0.0026 | 0.0041 | 0.0058 | 0.0084 | 0.0111 | 22% |
| Sr–Ru | 3.353 | 1 | 0.0020 | 0.0026 | 0.0041 | 0.0058 | 0.0085 | 0.0112 | 22% |
| Sr–Ru | 3.353 | 1 | 0.0020 | 0.0026 | 0.0041 | 0.0058 | 0.0085 | 0.0112 | 22% |
| Sr–Ru | 3.354 | 1 | 0.0020 | 0.0026 | 0.0041 | 0.0058 | 0.0085 | 0.0112 | 22% |
| Sr–Ru | 3.354 | 1 | 0.0020 | 0.0026 | 0.0041 | 0.0058 | 0.0085 | 0.0112 | 22% |
| Sr–Ru | 3.354 | 1 | 0.0020 | 0.0026 | 0.0041 | 0.0058 | 0.0085 | 0.0112 | 22% |
| Sr–Ru | 3.357 | 1 | 0.0020 | 0.0026 | 0.0041 | 0.0058 | 0.0085 | 0.0112 | 22% |
| Sr–Ru | 3.358 | 1 | 0.0020 | 0.0025 | 0.0040 | 0.0056 | 0.0082 | 0.0108 | 22% |
| Sr–Ru | 3.359 | 1 | 0.0020 | 0.0025 | 0.0040 | 0.0056 | 0.0082 | 0.0108 | 22% |

Where a shell is narrow, a measurement sees its thermal σ² and the static variance of its lengths added together. By kind, and split at any gap of over 0.2 Å, these are:

| Pair | Contacts in the primitive cell | Mean length (Å) | Static variance (Å²) | Thermal σ² at 20 K (Å²) | At 300 K | Range of lengths (Å) | Range of σ² at 300 K |
| --- | --- | --- | --- | --- | --- | --- | --- |
| Ti–O | 36 | 1.943 | 0.0009 | 0.0029 | 0.0044 | 1.890 to 1.986 | 0.0035 to 0.0053 |
| Ge–O | 24 | 1.891 | 0.0001 | 0.0026 | 0.0035 | 1.878 to 1.907 | 0.0033 to 0.0039 |
| Sr–O | 144 | 2.727 | 0.0003 | 0.0053 | 0.0129 | 2.694 to 2.761 | 0.0119 to 0.0142 |
| Ru–O | 12 | 1.958 | 0.0006 | 0.0020 | 0.0025 | 1.917 to 1.981 | 0.0024 to 0.0027 |
| Sr–Ti | 48 | 3.339 | 0.0008 | 0.0024 | 0.0058 | 3.293 to 3.409 | 0.0054 to 0.0065 |
| Sr–Ge | 32 | 3.334 | 0.0001 | 0.0022 | 0.0061 | 3.320 to 3.356 | 0.0059 to 0.0063 |
| Sr–Ru | 16 | 3.350 | 0.0000 | 0.0020 | 0.0058 | 3.339 to 3.359 | 0.0056 to 0.0058 |

#### Pair distribution

Every pair within 13.5 Å adds a Gaussian of variance σ² at its distance. With ρᵢⱼ(r) the pairs of two elements per Å and per atom, each counted from both of its atoms, ρ the atoms per Å³ and w an element's weight, G(r) = Σ wᵢ·wⱼ·ρᵢⱼ(r)/(⟨w⟩²·r) − 4πr·ρ. Here ρ = 1/11.463. For X-rays w is taken as the atomic number, and for neutrons it is the natural element's scattering length in pymatgen's table. That length is negative for Ti, whose pairs with the other elements give negative peaks. At 300 K, in 1/Å²:

| r (Å) | X-rays | neutrons |
| --- | --- | --- |
| 1.20 | −1.32 | −1.32 |
| 1.30 | −1.43 | −1.43 |
| 1.40 | −1.53 | −1.53 |
| 1.50 | −1.64 | −1.64 |
| 1.60 | −1.75 | −1.75 |
| 1.70 | −1.84 | −1.84 |
| 1.80 | −0.93 | −0.73 |
| 1.90 | 2.54 | 1.70 |
| 2.00 | 0.64 | −1.39 |
| 2.10 | −2.08 | −2.46 |
| 2.20 | −2.41 | −2.42 |
| 2.30 | −2.52 | −2.51 |
| 2.40 | −2.52 | −2.45 |
| 2.50 | −1.80 | −0.95 |
| 2.60 | 0.99 | 5.99 |
| 2.70 | 4.00 | 14.51 |
| 2.80 | 2.40 | 10.23 |
| 2.90 | −1.26 | 0.92 |
| 3.00 | −2.97 | −2.71 |
| 3.10 | −3.20 | −3.33 |
| 3.20 | 0.02 | −2.96 |
| 3.30 | 10.75 | −1.23 |
| 3.40 | 8.02 | −1.75 |
| 3.50 | −1.81 | −3.47 |
| 3.60 | −3.59 | −3.39 |
| 3.70 | −1.91 | −1.90 |
| 3.80 | 4.21 | −0.27 |
| 3.90 | 4.91 | −0.37 |
| 4.00 | −1.86 | −2.14 |
| 4.10 | −3.49 | −3.80 |
| 4.20 | −1.25 | −2.81 |
| 4.30 | 1.50 | −0.30 |
| 4.40 | −0.51 | −1.32 |
| 4.50 | −2.91 | −1.53 |
| 4.60 | −0.45 | 5.68 |
| 4.70 | 3.17 | 13.61 |
| 4.80 | 1.08 | 9.36 |
| 4.90 | −3.35 | −0.20 |
| 5.00 | −5.20 | −4.58 |
| 5.10 | −5.54 | −5.45 |
| 5.20 | −5.24 | −5.10 |
| 5.30 | −2.35 | −2.35 |
| 5.40 | 6.69 | 4.36 |
| 5.50 | 6.98 | 4.42 |
| 5.60 | −1.48 | −2.04 |
| 5.70 | −1.63 | −2.93 |
| 5.80 | −0.23 | −1.53 |
| 5.90 | −2.09 | −1.17 |
| 6.00 | −1.76 | 3.81 |
| 6.10 | −0.64 | 7.33 |
| 6.20 | −0.82 | 2.72 |
| 6.30 | 7.38 | −1.77 |
| 6.40 | 16.08 | −2.18 |
| 6.50 | 4.75 | −4.18 |
| 6.60 | −0.56 | −4.28 |
| 6.70 | 0.28 | −4.10 |
| 6.80 | −3.34 | −4.35 |
| 6.90 | −3.03 | −3.20 |
| 7.00 | −2.30 | −1.14 |
| 7.10 | −0.37 | 7.53 |
| 7.20 | 2.58 | 16.29 |
| 7.30 | −0.31 | 10.08 |
| 7.40 | −5.47 | −1.74 |
| 7.50 | −7.40 | −6.69 |
| 7.60 | −5.97 | −6.14 |
| 7.70 | −2.79 | −4.19 |
| 7.80 | −3.30 | −4.79 |
| 7.90 | −1.69 | −3.27 |
| 8.00 | −0.86 | 0.30 |

#### Kinetic energies and isotopes

An atom's kinetic energy K is half of its share of every mode's energy, and its mean force constant is its mass times its mean square angular frequency. K exceeds the classical 3kT/2 by an amount that, when hot, goes as the force constant over the mass, so among one element's sites the stiffest draws the heavy isotopes most. Modes too soft to count elsewhere are given their classical energy here. For a nominal isotope one unit heavier than the element's mean mass m, whether or not it has one, ln β = (K/kT − 3/2)/(m + 1), to first order in the mass. For the first site below at 300 K that is (52.842/25.852 − 1.5)/(16.00 + 1) = 32.00×10⁻³. Between two phases at equilibrium the difference of their 1000 ln β is the vibrational part of the fractionation, per thousand. In the heaviest elements the nucleus's size matters more.

| Element | Atoms | Nearest neighbour (Å) | K at 20 K (meV) | K at 300 K | K at 600 K | Force constant (N/m) | 1000 ln β at 300 K | At 600 K |
| --- | --- | --- | --- | --- | --- | --- | --- | --- |
| O | 1 | 1.880 | 39.089 | 52.842 | 85.220 | 201 | 32.00 | 8.72 |
| O | 1 | 1.882 | 39.411 | 53.003 | 85.309 | 203 | 32.37 | 8.82 |
| O | 1 | 1.881 | 39.288 | 52.901 | 85.246 | 202 | 32.14 | 8.75 |
| O | 1 | 1.881 | 39.600 | 53.144 | 85.394 | 206 | 32.69 | 8.92 |
| O | 1 | 1.899 | 38.693 | 52.557 | 85.053 | 197 | 31.35 | 8.53 |
| O | 1 | 1.887 | 39.141 | 52.827 | 85.208 | 201 | 31.97 | 8.71 |
| O | 1 | 1.897 | 38.716 | 52.547 | 85.042 | 196 | 31.33 | 8.52 |
| O | 1 | 1.919 | 38.830 | 52.833 | 85.240 | 202 | 31.98 | 8.74 |
| O | 1 | 1.890 | 39.932 | 53.643 | 85.726 | 215 | 33.83 | 9.30 |
| O | 1 | 1.896 | 38.675 | 52.521 | 85.029 | 196 | 31.27 | 8.50 |
| O | 1 | 1.882 | 39.408 | 53.000 | 85.307 | 203 | 32.36 | 8.82 |
| O | 1 | 1.897 | 39.092 | 52.754 | 85.160 | 199 | 31.80 | 8.65 |
| O | 1 | 1.917 | 38.712 | 52.762 | 85.199 | 201 | 31.82 | 8.70 |
| O | 1 | 1.894 | 38.690 | 52.530 | 85.032 | 196 | 31.29 | 8.51 |
| O | 1 | 1.896 | 39.887 | 53.605 | 85.703 | 215 | 33.74 | 9.27 |
| O | 1 | 1.896 | 40.078 | 53.776 | 85.809 | 217 | 34.13 | 9.39 |
| O | 1 | 1.930 | 38.648 | 52.720 | 85.177 | 200 | 31.73 | 8.67 |
| O | 1 | 1.903 | 39.904 | 53.628 | 85.716 | 215 | 33.79 | 9.28 |
| O | 1 | 1.893 | 40.155 | 53.848 | 85.856 | 219 | 34.29 | 9.44 |
| O | 1 | 1.892 | 40.121 | 53.834 | 85.848 | 219 | 34.26 | 9.43 |
| O | 1 | 1.891 | 38.766 | 52.526 | 85.020 | 196 | 31.28 | 8.49 |
| O | 1 | 1.890 | 38.893 | 52.638 | 85.090 | 197 | 31.54 | 8.57 |
| O | 1 | 1.887 | 38.837 | 52.596 | 85.065 | 197 | 31.44 | 8.54 |
| O | 1 | 1.905 | 38.497 | 52.380 | 84.944 | 194 | 30.95 | 8.41 |
| O | 1 | 1.905 | 39.307 | 52.984 | 85.307 | 203 | 32.33 | 8.82 |
| O | 1 | 1.899 | 39.601 | 53.221 | 85.451 | 207 | 32.87 | 8.98 |
| O | 1 | 1.907 | 38.358 | 52.291 | 84.893 | 192 | 30.75 | 8.35 |
| O | 1 | 1.930 | 38.541 | 52.651 | 85.136 | 199 | 31.57 | 8.62 |
| O | 1 | 1.891 | 40.117 | 53.819 | 85.836 | 218 | 34.23 | 9.42 |
| O | 1 | 1.908 | 39.849 | 53.568 | 85.678 | 214 | 33.66 | 9.24 |
| O | 1 | 1.888 | 39.415 | 52.995 | 85.303 | 203 | 32.35 | 8.81 |
| O | 1 | 1.890 | 38.803 | 52.604 | 85.075 | 197 | 31.46 | 8.55 |
| O | 1 | 1.879 | 39.383 | 53.003 | 85.312 | 204 | 32.37 | 8.82 |
| O | 1 | 1.897 | 39.548 | 53.170 | 85.418 | 207 | 32.75 | 8.95 |
| O | 1 | 1.893 | 39.726 | 53.287 | 85.486 | 208 | 33.02 | 9.02 |
| O | 1 | 1.878 | 38.801 | 52.627 | 85.090 | 198 | 31.51 | 8.57 |
| Ti | 1 | 1.891 | 30.258 | 47.288 | 82.034 | 346 | 6.74 | 1.77 |
| Ti | 1 | 1.890 | 30.015 | 47.190 | 81.984 | 343 | 6.66 | 1.75 |
| Ti | 1 | 1.896 | 29.949 | 47.158 | 81.967 | 341 | 6.63 | 1.75 |
| Ti | 1 | 1.892 | 30.280 | 47.316 | 82.051 | 348 | 6.76 | 1.78 |
| Ti | 1 | 1.912 | 29.635 | 47.017 | 81.892 | 335 | 6.52 | 1.72 |
| Ti | 1 | 1.896 | 30.155 | 47.238 | 82.007 | 344 | 6.70 | 1.76 |
| Ge | 1 | 1.881 | 26.036 | 45.200 | 80.905 | 392 | 3.37 | 0.88 |
| Ge | 1 | 1.882 | 25.994 | 45.173 | 80.890 | 390 | 3.36 | 0.88 |
| Ge | 1 | 1.887 | 25.831 | 45.098 | 80.847 | 385 | 3.32 | 0.86 |
| Ge | 1 | 1.878 | 26.149 | 45.272 | 80.944 | 396 | 3.41 | 0.89 |
| Sr | 1 | 2.696 | 12.937 | 40.399 | 78.381 | 115 | 0.71 | 0.18 |
| Sr | 1 | 2.707 | 12.667 | 40.323 | 78.341 | 110 | 0.67 | 0.17 |
| Sr | 1 | 2.699 | 12.682 | 40.329 | 78.344 | 110 | 0.68 | 0.17 |
| Sr | 1 | 2.694 | 12.665 | 40.323 | 78.341 | 110 | 0.67 | 0.17 |
| Sr | 1 | 2.701 | 12.655 | 40.322 | 78.341 | 110 | 0.67 | 0.17 |
| Sr | 1 | 2.704 | 12.941 | 40.402 | 78.382 | 116 | 0.71 | 0.18 |
| Sr | 1 | 2.698 | 12.670 | 40.326 | 78.342 | 110 | 0.68 | 0.17 |
| Sr | 1 | 2.696 | 13.220 | 40.481 | 78.423 | 121 | 0.74 | 0.19 |
| Sr | 1 | 2.702 | 12.943 | 40.404 | 78.383 | 116 | 0.71 | 0.18 |
| Sr | 1 | 2.700 | 12.937 | 40.400 | 78.381 | 115 | 0.71 | 0.18 |
| Sr | 1 | 2.697 | 13.204 | 40.476 | 78.421 | 121 | 0.74 | 0.19 |
| Sr | 1 | 2.712 | 12.668 | 40.328 | 78.343 | 110 | 0.68 | 0.17 |
| Ru | 1 | 1.919 | 26.641 | 45.822 | 81.273 | 608 | 2.67 | 0.70 |
| Ru | 1 | 1.917 | 26.589 | 45.796 | 81.259 | 606 | 2.66 | 0.70 |

### Ordering F1-3

The phonons are the learned potential's, from a supercell of 3240 atoms and a mesh of 6×6×6 wave vectors. Distances are those of its static structure, with no thermal expansion.

#### Near contacts

Each row is a set of contacts that symmetry makes equal, in the first shell of its two elements. Two elements are listed if their shortest distance is within 1.25 times the larger of their nearest-neighbour distances. A shell ends at the widest gap in their distances that begins within 1.35 times the shortest. σ² is in Å². The last column is the share of the two atoms' separate motion at 300 K that their moving together removes.

| Pair | Length (Å) | In the primitive cell | σ² at 20 K | σ² at 100 K | σ² at 200 K | σ² at 300 K | σ² at 450 K | σ² at 600 K | Correlation |
| --- | --- | --- | --- | --- | --- | --- | --- | --- | --- |
| Ti–O | 1.857 | 2 | 0.0023 | 0.0024 | 0.0026 | 0.0030 | 0.0037 | 0.0046 | 43% |
| Ti–O | 1.894 | 2 | 0.0026 | 0.0027 | 0.0030 | 0.0035 | 0.0046 | 0.0057 | 38% |
| Ti–O | 1.896 | 2 | 0.0026 | 0.0027 | 0.0030 | 0.0036 | 0.0046 | 0.0057 | 37% |
| Ti–O | 1.898 | 2 | 0.0026 | 0.0027 | 0.0031 | 0.0036 | 0.0047 | 0.0058 | 36% |
| Ti–O | 1.921 | 2 | 0.0029 | 0.0030 | 0.0035 | 0.0042 | 0.0056 | 0.0070 | 32% |
| Ti–O | 1.948 | 2 | 0.0030 | 0.0032 | 0.0038 | 0.0047 | 0.0062 | 0.0079 | 28% |
| Ti–O | 1.953 | 2 | 0.0031 | 0.0033 | 0.0039 | 0.0049 | 0.0065 | 0.0083 | 25% |
| Ti–O | 1.954 | 2 | 0.0031 | 0.0033 | 0.0039 | 0.0049 | 0.0065 | 0.0083 | 25% |
| Ti–O | 1.954 | 2 | 0.0030 | 0.0031 | 0.0036 | 0.0044 | 0.0058 | 0.0074 | 27% |
| Ti–O | 1.956 | 2 | 0.0029 | 0.0031 | 0.0036 | 0.0043 | 0.0057 | 0.0072 | 27% |
| Ti–O | 1.957 | 2 | 0.0031 | 0.0033 | 0.0039 | 0.0048 | 0.0064 | 0.0081 | 26% |
| Ti–O | 1.964 | 2 | 0.0032 | 0.0034 | 0.0041 | 0.0051 | 0.0068 | 0.0086 | 25% |
| Ti–O | 1.965 | 2 | 0.0029 | 0.0030 | 0.0034 | 0.0041 | 0.0054 | 0.0067 | 24% |
| Ti–O | 1.968 | 2 | 0.0032 | 0.0034 | 0.0041 | 0.0051 | 0.0069 | 0.0088 | 24% |
| Ti–O | 1.969 | 2 | 0.0032 | 0.0034 | 0.0041 | 0.0051 | 0.0068 | 0.0087 | 24% |
| Ti–O | 1.970 | 2 | 0.0032 | 0.0034 | 0.0041 | 0.0051 | 0.0068 | 0.0087 | 24% |
| Ti–O | 1.970 | 2 | 0.0030 | 0.0031 | 0.0037 | 0.0045 | 0.0059 | 0.0075 | 26% |
| Ti–O | 1.980 | 2 | 0.0031 | 0.0033 | 0.0039 | 0.0048 | 0.0065 | 0.0082 | 21% |
| Ge–O | 1.881 | 2 | 0.0025 | 0.0026 | 0.0028 | 0.0033 | 0.0043 | 0.0054 | 39% |
| Ge–O | 1.883 | 2 | 0.0025 | 0.0025 | 0.0028 | 0.0033 | 0.0043 | 0.0054 | 38% |
| Ge–O | 1.887 | 2 | 0.0026 | 0.0026 | 0.0030 | 0.0035 | 0.0045 | 0.0057 | 37% |
| Ge–O | 1.891 | 2 | 0.0026 | 0.0027 | 0.0030 | 0.0036 | 0.0046 | 0.0058 | 37% |
| Ge–O | 1.892 | 2 | 0.0026 | 0.0027 | 0.0030 | 0.0036 | 0.0046 | 0.0058 | 36% |
| Ge–O | 1.893 | 2 | 0.0026 | 0.0027 | 0.0030 | 0.0036 | 0.0046 | 0.0058 | 36% |
| Ge–O | 1.894 | 2 | 0.0026 | 0.0027 | 0.0030 | 0.0036 | 0.0047 | 0.0059 | 36% |
| Ge–O | 1.895 | 2 | 0.0026 | 0.0027 | 0.0030 | 0.0036 | 0.0047 | 0.0059 | 35% |
| Ge–O | 1.896 | 2 | 0.0026 | 0.0027 | 0.0031 | 0.0037 | 0.0048 | 0.0060 | 35% |
| Ge–O | 1.897 | 2 | 0.0026 | 0.0027 | 0.0031 | 0.0037 | 0.0048 | 0.0060 | 35% |
| Ge–O | 1.900 | 2 | 0.0027 | 0.0027 | 0.0031 | 0.0037 | 0.0049 | 0.0061 | 34% |
| Ge–O | 1.901 | 2 | 0.0026 | 0.0027 | 0.0030 | 0.0036 | 0.0047 | 0.0060 | 34% |
| Sr–O | 2.686 | 2 | 0.0051 | 0.0061 | 0.0088 | 0.0121 | 0.0174 | 0.0228 | 13% |
| Sr–O | 2.686 | 2 | 0.0051 | 0.0060 | 0.0087 | 0.0119 | 0.0171 | 0.0225 | 13% |
| Sr–O | 2.689 | 2 | 0.0051 | 0.0060 | 0.0088 | 0.0120 | 0.0173 | 0.0227 | 13% |
| Sr–O | 2.691 | 2 | 0.0051 | 0.0060 | 0.0087 | 0.0119 | 0.0171 | 0.0224 | 12% |
| Sr–O | 2.693 | 2 | 0.0052 | 0.0061 | 0.0089 | 0.0123 | 0.0177 | 0.0232 | 12% |
| Sr–O | 2.696 | 2 | 0.0051 | 0.0060 | 0.0087 | 0.0120 | 0.0172 | 0.0225 | 13% |
| Sr–O | 2.696 | 2 | 0.0051 | 0.0060 | 0.0087 | 0.0120 | 0.0172 | 0.0225 | 12% |
| Sr–O | 2.698 | 2 | 0.0051 | 0.0060 | 0.0087 | 0.0120 | 0.0172 | 0.0226 | 12% |
| Sr–O | 2.698 | 2 | 0.0051 | 0.0060 | 0.0088 | 0.0121 | 0.0173 | 0.0227 | 11% |
| Sr–O | 2.702 | 2 | 0.0052 | 0.0062 | 0.0090 | 0.0125 | 0.0179 | 0.0235 | 12% |
| Sr–O | 2.704 | 2 | 0.0052 | 0.0061 | 0.0089 | 0.0122 | 0.0175 | 0.0230 | 11% |
| Sr–O | 2.709 | 2 | 0.0051 | 0.0061 | 0.0089 | 0.0122 | 0.0175 | 0.0229 | 12% |
| Sr–O | 2.712 | 2 | 0.0052 | 0.0062 | 0.0091 | 0.0125 | 0.0180 | 0.0237 | 10% |
| Sr–O | 2.713 | 2 | 0.0052 | 0.0062 | 0.0090 | 0.0124 | 0.0178 | 0.0234 | 10% |
| Sr–O | 2.714 | 2 | 0.0052 | 0.0062 | 0.0091 | 0.0126 | 0.0181 | 0.0238 | 10% |
| Sr–O | 2.714 | 2 | 0.0052 | 0.0062 | 0.0090 | 0.0124 | 0.0179 | 0.0235 | 10% |
| Sr–O | 2.714 | 2 | 0.0052 | 0.0063 | 0.0092 | 0.0127 | 0.0183 | 0.0240 | 10% |
| Sr–O | 2.715 | 2 | 0.0054 | 0.0065 | 0.0096 | 0.0132 | 0.0191 | 0.0250 | 11% |
| Sr–O | 2.716 | 2 | 0.0052 | 0.0062 | 0.0091 | 0.0126 | 0.0181 | 0.0238 | 10% |
| Sr–O | 2.716 | 2 | 0.0052 | 0.0061 | 0.0089 | 0.0123 | 0.0176 | 0.0231 | 9% |
| Sr–O | 2.716 | 2 | 0.0053 | 0.0063 | 0.0092 | 0.0127 | 0.0183 | 0.0240 | 10% |
| Sr–O | 2.716 | 2 | 0.0052 | 0.0063 | 0.0092 | 0.0127 | 0.0182 | 0.0239 | 10% |
| Sr–O | 2.717 | 2 | 0.0052 | 0.0061 | 0.0090 | 0.0123 | 0.0177 | 0.0232 | 9% |
| Sr–O | 2.718 | 2 | 0.0052 | 0.0062 | 0.0091 | 0.0125 | 0.0180 | 0.0236 | 10% |
| Sr–O | 2.720 | 2 | 0.0052 | 0.0063 | 0.0092 | 0.0127 | 0.0183 | 0.0240 | 9% |
| Sr–O | 2.720 | 2 | 0.0052 | 0.0063 | 0.0093 | 0.0128 | 0.0184 | 0.0241 | 9% |
| Sr–O | 2.720 | 2 | 0.0054 | 0.0065 | 0.0096 | 0.0132 | 0.0191 | 0.0250 | 11% |
| Sr–O | 2.720 | 2 | 0.0052 | 0.0063 | 0.0092 | 0.0128 | 0.0183 | 0.0241 | 10% |
| Sr–O | 2.721 | 2 | 0.0054 | 0.0064 | 0.0094 | 0.0130 | 0.0187 | 0.0245 | 10% |
| Sr–O | 2.722 | 2 | 0.0052 | 0.0062 | 0.0092 | 0.0127 | 0.0182 | 0.0239 | 9% |
| Sr–O | 2.723 | 2 | 0.0053 | 0.0063 | 0.0094 | 0.0129 | 0.0186 | 0.0244 | 8% |
| Sr–O | 2.724 | 2 | 0.0052 | 0.0062 | 0.0091 | 0.0126 | 0.0181 | 0.0238 | 8% |
| Sr–O | 2.726 | 2 | 0.0054 | 0.0065 | 0.0097 | 0.0134 | 0.0194 | 0.0254 | 10% |
| Sr–O | 2.726 | 2 | 0.0053 | 0.0063 | 0.0093 | 0.0128 | 0.0184 | 0.0241 | 9% |
| Sr–O | 2.727 | 2 | 0.0054 | 0.0066 | 0.0097 | 0.0134 | 0.0194 | 0.0255 | 10% |
| Sr–O | 2.727 | 2 | 0.0053 | 0.0064 | 0.0094 | 0.0130 | 0.0188 | 0.0246 | 11% |
| Sr–O | 2.728 | 2 | 0.0054 | 0.0064 | 0.0095 | 0.0131 | 0.0189 | 0.0248 | 10% |
| Sr–O | 2.728 | 2 | 0.0054 | 0.0064 | 0.0095 | 0.0131 | 0.0188 | 0.0247 | 11% |
| Sr–O | 2.729 | 2 | 0.0052 | 0.0063 | 0.0093 | 0.0128 | 0.0184 | 0.0242 | 8% |
| Sr–O | 2.729 | 2 | 0.0053 | 0.0064 | 0.0094 | 0.0130 | 0.0187 | 0.0246 | 8% |
| Sr–O | 2.731 | 2 | 0.0053 | 0.0063 | 0.0093 | 0.0128 | 0.0184 | 0.0242 | 9% |
| Sr–O | 2.734 | 2 | 0.0053 | 0.0063 | 0.0093 | 0.0129 | 0.0185 | 0.0243 | 7% |
| Sr–O | 2.736 | 2 | 0.0052 | 0.0063 | 0.0092 | 0.0127 | 0.0183 | 0.0241 | 9% |
| Sr–O | 2.736 | 2 | 0.0053 | 0.0065 | 0.0096 | 0.0133 | 0.0192 | 0.0253 | 7% |
| Sr–O | 2.736 | 2 | 0.0054 | 0.0066 | 0.0097 | 0.0134 | 0.0194 | 0.0254 | 9% |
| Sr–O | 2.736 | 2 | 0.0053 | 0.0064 | 0.0095 | 0.0131 | 0.0189 | 0.0249 | 7% |
| Sr–O | 2.737 | 2 | 0.0055 | 0.0066 | 0.0099 | 0.0137 | 0.0198 | 0.0260 | 9% |
| Sr–O | 2.737 | 2 | 0.0054 | 0.0066 | 0.0098 | 0.0135 | 0.0195 | 0.0256 | 9% |
| Sr–O | 2.737 | 2 | 0.0053 | 0.0064 | 0.0094 | 0.0130 | 0.0187 | 0.0246 | 8% |
| Sr–O | 2.738 | 2 | 0.0055 | 0.0067 | 0.0100 | 0.0138 | 0.0199 | 0.0262 | 8% |
| Sr–O | 2.739 | 2 | 0.0055 | 0.0067 | 0.0100 | 0.0139 | 0.0200 | 0.0263 | 9% |
| Sr–O | 2.740 | 2 | 0.0054 | 0.0066 | 0.0098 | 0.0135 | 0.0195 | 0.0256 | 9% |
| Sr–O | 2.742 | 2 | 0.0053 | 0.0065 | 0.0097 | 0.0134 | 0.0193 | 0.0253 | 7% |
| Sr–O | 2.742 | 2 | 0.0053 | 0.0065 | 0.0097 | 0.0134 | 0.0193 | 0.0253 | 7% |
| Sr–O | 2.743 | 2 | 0.0053 | 0.0064 | 0.0095 | 0.0131 | 0.0188 | 0.0247 | 6% |
| Sr–O | 2.744 | 2 | 0.0055 | 0.0066 | 0.0099 | 0.0137 | 0.0198 | 0.0260 | 9% |
| Sr–O | 2.744 | 2 | 0.0055 | 0.0066 | 0.0098 | 0.0136 | 0.0197 | 0.0259 | 8% |
| Sr–O | 2.744 | 2 | 0.0054 | 0.0065 | 0.0097 | 0.0135 | 0.0194 | 0.0255 | 6% |
| Sr–O | 2.744 | 2 | 0.0055 | 0.0066 | 0.0098 | 0.0136 | 0.0196 | 0.0257 | 9% |
| Sr–O | 2.745 | 2 | 0.0054 | 0.0066 | 0.0097 | 0.0135 | 0.0194 | 0.0255 | 8% |
| Sr–O | 2.745 | 2 | 0.0055 | 0.0067 | 0.0100 | 0.0139 | 0.0200 | 0.0263 | 9% |
| Sr–O | 2.747 | 2 | 0.0055 | 0.0068 | 0.0102 | 0.0142 | 0.0205 | 0.0269 | 8% |
| Sr–O | 2.748 | 2 | 0.0053 | 0.0064 | 0.0095 | 0.0131 | 0.0188 | 0.0247 | 7% |
| Sr–O | 2.751 | 2 | 0.0055 | 0.0067 | 0.0101 | 0.0140 | 0.0202 | 0.0266 | 7% |
| Sr–O | 2.751 | 2 | 0.0055 | 0.0068 | 0.0101 | 0.0141 | 0.0203 | 0.0267 | 7% |
| Sr–O | 2.751 | 2 | 0.0053 | 0.0065 | 0.0096 | 0.0133 | 0.0191 | 0.0252 | 6% |
| Sr–O | 2.754 | 2 | 0.0055 | 0.0066 | 0.0098 | 0.0136 | 0.0196 | 0.0258 | 8% |
| Sr–O | 2.755 | 2 | 0.0054 | 0.0065 | 0.0097 | 0.0134 | 0.0193 | 0.0254 | 6% |
| Sr–O | 2.755 | 2 | 0.0053 | 0.0065 | 0.0096 | 0.0133 | 0.0191 | 0.0251 | 6% |
| Sr–O | 2.755 | 2 | 0.0055 | 0.0066 | 0.0099 | 0.0137 | 0.0197 | 0.0259 | 9% |
| Sr–O | 2.757 | 2 | 0.0053 | 0.0064 | 0.0095 | 0.0131 | 0.0189 | 0.0248 | 7% |
| Sr–O | 2.761 | 2 | 0.0053 | 0.0065 | 0.0096 | 0.0133 | 0.0191 | 0.0251 | 5% |
| Ru–O | 1.916 | 2 | 0.0020 | 0.0021 | 0.0022 | 0.0025 | 0.0031 | 0.0038 | 46% |
| Ru–O | 1.917 | 2 | 0.0021 | 0.0021 | 0.0023 | 0.0026 | 0.0032 | 0.0040 | 48% |
| Ru–O | 1.971 | 2 | 0.0019 | 0.0019 | 0.0021 | 0.0023 | 0.0029 | 0.0035 | 47% |
| Ru–O | 1.973 | 2 | 0.0020 | 0.0020 | 0.0022 | 0.0024 | 0.0030 | 0.0037 | 47% |
| Ru–O | 1.976 | 2 | 0.0020 | 0.0020 | 0.0022 | 0.0024 | 0.0030 | 0.0037 | 48% |
| Ru–O | 1.977 | 2 | 0.0020 | 0.0020 | 0.0022 | 0.0025 | 0.0031 | 0.0038 | 47% |
| Sr–Ti | 3.292 | 2 | 0.0023 | 0.0027 | 0.0039 | 0.0054 | 0.0078 | 0.0102 | 36% |
| Sr–Ti | 3.294 | 2 | 0.0023 | 0.0027 | 0.0039 | 0.0054 | 0.0078 | 0.0102 | 36% |
| Sr–Ti | 3.303 | 2 | 0.0023 | 0.0027 | 0.0039 | 0.0054 | 0.0077 | 0.0102 | 35% |
| Sr–Ti | 3.304 | 2 | 0.0023 | 0.0027 | 0.0039 | 0.0054 | 0.0078 | 0.0102 | 35% |
| Sr–Ti | 3.316 | 2 | 0.0024 | 0.0028 | 0.0041 | 0.0057 | 0.0082 | 0.0108 | 34% |
| Sr–Ti | 3.318 | 2 | 0.0024 | 0.0028 | 0.0041 | 0.0057 | 0.0082 | 0.0108 | 34% |
| Sr–Ti | 3.332 | 2 | 0.0024 | 0.0029 | 0.0042 | 0.0058 | 0.0084 | 0.0111 | 33% |
| Sr–Ti | 3.332 | 2 | 0.0024 | 0.0028 | 0.0042 | 0.0058 | 0.0083 | 0.0109 | 34% |
| Sr–Ti | 3.334 | 2 | 0.0024 | 0.0029 | 0.0042 | 0.0059 | 0.0084 | 0.0111 | 33% |
| Sr–Ti | 3.334 | 2 | 0.0024 | 0.0028 | 0.0042 | 0.0058 | 0.0083 | 0.0109 | 33% |
| Sr–Ti | 3.336 | 2 | 0.0024 | 0.0028 | 0.0042 | 0.0058 | 0.0084 | 0.0110 | 33% |
| Sr–Ti | 3.337 | 2 | 0.0024 | 0.0029 | 0.0042 | 0.0059 | 0.0085 | 0.0111 | 33% |
| Sr–Ti | 3.340 | 2 | 0.0024 | 0.0028 | 0.0042 | 0.0058 | 0.0084 | 0.0110 | 33% |
| Sr–Ti | 3.343 | 2 | 0.0024 | 0.0029 | 0.0043 | 0.0060 | 0.0086 | 0.0113 | 32% |
| Sr–Ti | 3.344 | 2 | 0.0024 | 0.0028 | 0.0042 | 0.0058 | 0.0083 | 0.0110 | 32% |
| Sr–Ti | 3.345 | 2 | 0.0024 | 0.0028 | 0.0042 | 0.0058 | 0.0084 | 0.0110 | 32% |
| Sr–Ti | 3.358 | 2 | 0.0024 | 0.0030 | 0.0044 | 0.0061 | 0.0089 | 0.0117 | 31% |
| Sr–Ti | 3.359 | 2 | 0.0024 | 0.0030 | 0.0045 | 0.0062 | 0.0089 | 0.0117 | 31% |
| Sr–Ti | 3.361 | 2 | 0.0024 | 0.0029 | 0.0043 | 0.0060 | 0.0086 | 0.0114 | 31% |
| Sr–Ti | 3.363 | 2 | 0.0024 | 0.0029 | 0.0043 | 0.0059 | 0.0086 | 0.0113 | 31% |
| Sr–Ti | 3.364 | 2 | 0.0024 | 0.0029 | 0.0043 | 0.0060 | 0.0087 | 0.0114 | 31% |
| Sr–Ti | 3.368 | 2 | 0.0024 | 0.0029 | 0.0044 | 0.0060 | 0.0087 | 0.0115 | 31% |
| Sr–Ti | 3.386 | 2 | 0.0025 | 0.0030 | 0.0045 | 0.0063 | 0.0091 | 0.0120 | 29% |
| Sr–Ti | 3.387 | 2 | 0.0025 | 0.0030 | 0.0046 | 0.0064 | 0.0092 | 0.0121 | 30% |
| Sr–Ge | 3.322 | 2 | 0.0022 | 0.0028 | 0.0043 | 0.0060 | 0.0088 | 0.0116 | 24% |
| Sr–Ge | 3.323 | 2 | 0.0023 | 0.0028 | 0.0044 | 0.0063 | 0.0091 | 0.0120 | 24% |
| Sr–Ge | 3.328 | 2 | 0.0023 | 0.0029 | 0.0045 | 0.0063 | 0.0092 | 0.0121 | 24% |
| Sr–Ge | 3.328 | 2 | 0.0022 | 0.0028 | 0.0043 | 0.0061 | 0.0088 | 0.0117 | 24% |
| Sr–Ge | 3.328 | 2 | 0.0023 | 0.0029 | 0.0045 | 0.0063 | 0.0092 | 0.0121 | 24% |
| Sr–Ge | 3.329 | 2 | 0.0022 | 0.0028 | 0.0043 | 0.0061 | 0.0089 | 0.0117 | 24% |
| Sr–Ge | 3.329 | 2 | 0.0022 | 0.0028 | 0.0044 | 0.0062 | 0.0090 | 0.0118 | 24% |
| Sr–Ge | 3.331 | 2 | 0.0022 | 0.0028 | 0.0043 | 0.0060 | 0.0088 | 0.0116 | 24% |
| Sr–Ge | 3.331 | 2 | 0.0022 | 0.0028 | 0.0043 | 0.0061 | 0.0088 | 0.0117 | 24% |
| Sr–Ge | 3.333 | 2 | 0.0023 | 0.0029 | 0.0045 | 0.0064 | 0.0093 | 0.0122 | 23% |
| Sr–Ge | 3.338 | 2 | 0.0022 | 0.0028 | 0.0043 | 0.0061 | 0.0089 | 0.0117 | 23% |
| Sr–Ge | 3.338 | 2 | 0.0022 | 0.0028 | 0.0043 | 0.0061 | 0.0089 | 0.0117 | 23% |
| Sr–Ge | 3.338 | 2 | 0.0022 | 0.0028 | 0.0043 | 0.0061 | 0.0089 | 0.0117 | 23% |
| Sr–Ge | 3.340 | 2 | 0.0022 | 0.0028 | 0.0044 | 0.0062 | 0.0090 | 0.0118 | 23% |
| Sr–Ge | 3.343 | 2 | 0.0022 | 0.0028 | 0.0044 | 0.0062 | 0.0090 | 0.0118 | 23% |
| Sr–Ge | 3.350 | 2 | 0.0022 | 0.0028 | 0.0044 | 0.0062 | 0.0090 | 0.0119 | 22% |
| Sr–Ru | 3.344 | 2 | 0.0020 | 0.0026 | 0.0041 | 0.0058 | 0.0085 | 0.0112 | 22% |
| Sr–Ru | 3.345 | 2 | 0.0020 | 0.0026 | 0.0041 | 0.0058 | 0.0085 | 0.0112 | 22% |
| Sr–Ru | 3.347 | 2 | 0.0020 | 0.0026 | 0.0041 | 0.0058 | 0.0084 | 0.0111 | 22% |
| Sr–Ru | 3.347 | 2 | 0.0020 | 0.0026 | 0.0041 | 0.0058 | 0.0084 | 0.0111 | 22% |
| Sr–Ru | 3.354 | 2 | 0.0020 | 0.0025 | 0.0040 | 0.0056 | 0.0082 | 0.0108 | 22% |
| Sr–Ru | 3.356 | 2 | 0.0020 | 0.0025 | 0.0040 | 0.0056 | 0.0082 | 0.0108 | 21% |
| Sr–Ru | 3.362 | 2 | 0.0020 | 0.0025 | 0.0039 | 0.0056 | 0.0081 | 0.0107 | 21% |
| Sr–Ru | 3.364 | 2 | 0.0020 | 0.0025 | 0.0039 | 0.0056 | 0.0081 | 0.0108 | 22% |

Where a shell is narrow, a measurement sees its thermal σ² and the static variance of its lengths added together. By kind, and split at any gap of over 0.2 Å, these are:

| Pair | Contacts in the primitive cell | Mean length (Å) | Static variance (Å²) | Thermal σ² at 20 K (Å²) | At 300 K | Range of lengths (Å) | Range of σ² at 300 K |
| --- | --- | --- | --- | --- | --- | --- | --- |
| Ti–O | 36 | 1.943 | 0.0011 | 0.0029 | 0.0044 | 1.857 to 1.980 | 0.0030 to 0.0051 |
| Ge–O | 24 | 1.892 | 0.0000 | 0.0026 | 0.0036 | 1.881 to 1.901 | 0.0033 to 0.0037 |
| Sr–O | 144 | 2.727 | 0.0004 | 0.0053 | 0.0130 | 2.686 to 2.761 | 0.0119 to 0.0142 |
| Ru–O | 12 | 1.955 | 0.0007 | 0.0020 | 0.0025 | 1.916 to 1.977 | 0.0023 to 0.0026 |
| Sr–Ti | 48 | 3.340 | 0.0007 | 0.0024 | 0.0058 | 3.292 to 3.387 | 0.0054 to 0.0064 |
| Sr–Ge | 32 | 3.333 | 0.0001 | 0.0022 | 0.0062 | 3.322 to 3.350 | 0.0060 to 0.0064 |
| Sr–Ru | 16 | 3.352 | 0.0001 | 0.0020 | 0.0057 | 3.344 to 3.364 | 0.0056 to 0.0058 |

#### Pair distribution

Every pair within 13.5 Å adds a Gaussian of variance σ² at its distance. With ρᵢⱼ(r) the pairs of two elements per Å and per atom, each counted from both of its atoms, ρ the atoms per Å³ and w an element's weight, G(r) = Σ wᵢ·wⱼ·ρᵢⱼ(r)/(⟨w⟩²·r) − 4πr·ρ. Here ρ = 1/11.467. For X-rays w is taken as the atomic number, and for neutrons it is the natural element's scattering length in pymatgen's table. That length is negative for Ti, whose pairs with the other elements give negative peaks. At 300 K, in 1/Å²:

| r (Å) | X-rays | neutrons |
| --- | --- | --- |
| 1.20 | −1.32 | −1.32 |
| 1.30 | −1.42 | −1.42 |
| 1.40 | −1.53 | −1.53 |
| 1.50 | −1.64 | −1.64 |
| 1.60 | −1.75 | −1.75 |
| 1.70 | −1.84 | −1.84 |
| 1.80 | −0.92 | −0.81 |
| 1.90 | 2.52 | 1.85 |
| 2.00 | 0.64 | −1.43 |
| 2.10 | −2.07 | −2.47 |
| 2.20 | −2.41 | −2.42 |
| 2.30 | −2.51 | −2.51 |
| 2.40 | −2.52 | −2.45 |
| 2.50 | −1.80 | −0.96 |
| 2.60 | 0.98 | 5.93 |
| 2.70 | 3.98 | 14.54 |
| 2.80 | 2.40 | 10.26 |
| 2.90 | −1.25 | 0.92 |
| 3.00 | −2.96 | −2.70 |
| 3.10 | −3.20 | −3.32 |
| 3.20 | −0.03 | −2.95 |
| 3.30 | 10.67 | −1.23 |
| 3.40 | 8.15 | −1.77 |
| 3.50 | −1.80 | −3.46 |
| 3.60 | −3.59 | −3.39 |
| 3.70 | −1.94 | −1.90 |
| 3.80 | 4.24 | −0.26 |
| 3.90 | 4.91 | −0.43 |
| 4.00 | −1.88 | −2.10 |
| 4.10 | −3.50 | −3.77 |
| 4.20 | −1.27 | −2.81 |
| 4.30 | 1.51 | −0.37 |
| 4.40 | −0.49 | −1.31 |
| 4.50 | −2.90 | −1.48 |
| 4.60 | −0.47 | 5.64 |
| 4.70 | 3.14 | 13.51 |
| 4.80 | 1.10 | 9.38 |
| 4.90 | −3.32 | −0.13 |
| 5.00 | −5.19 | −4.55 |
| 5.10 | −5.54 | −5.44 |
| 5.20 | −5.25 | −5.12 |
| 5.30 | −2.42 | −2.40 |
| 5.40 | 6.67 | 4.35 |
| 5.50 | 7.05 | 4.47 |
| 5.60 | −1.49 | −2.02 |
| 5.70 | −1.62 | −2.95 |
| 5.80 | −0.20 | −1.58 |
| 5.90 | −2.12 | −1.15 |
| 6.00 | −1.79 | 3.78 |
| 6.10 | −0.67 | 7.33 |
| 6.20 | −0.85 | 2.77 |
| 6.30 | 7.33 | −1.75 |
| 6.40 | 16.14 | −2.20 |
| 6.50 | 4.80 | −4.15 |
| 6.60 | −0.58 | −4.28 |
| 6.70 | 0.29 | −4.11 |
| 6.80 | −3.37 | −4.32 |
| 6.90 | −3.01 | −3.23 |
| 7.00 | −2.27 | −1.20 |
| 7.10 | −0.42 | 7.46 |
| 7.20 | 2.56 | 16.28 |
| 7.30 | −0.28 | 10.16 |
| 7.40 | −5.44 | −1.67 |
| 7.50 | −7.40 | −6.69 |
| 7.60 | −6.00 | −6.16 |
| 7.70 | −2.75 | −4.13 |
| 7.80 | −3.30 | −4.77 |
| 7.90 | −1.70 | −3.36 |
| 8.00 | −0.85 | 0.21 |

#### Kinetic energies and isotopes

An atom's kinetic energy K is half of its share of every mode's energy, and its mean force constant is its mass times its mean square angular frequency. K exceeds the classical 3kT/2 by an amount that, when hot, goes as the force constant over the mass, so among one element's sites the stiffest draws the heavy isotopes most. Modes too soft to count elsewhere are given their classical energy here. For a nominal isotope one unit heavier than the element's mean mass m, whether or not it has one, ln β = (K/kT − 3/2)/(m + 1), to first order in the mass. For the first site below at 300 K that is (53.088/25.852 − 1.5)/(16.00 + 1) = 32.56×10⁻³. Between two phases at equilibrium the difference of their 1000 ln β is the vibrational part of the fractionation, per thousand. In the heaviest elements the nucleus's size matters more.

| Element | Atoms | Nearest neighbour (Å) | K at 20 K (meV) | K at 300 K | K at 600 K | Force constant (N/m) | 1000 ln β at 300 K | At 600 K |
| --- | --- | --- | --- | --- | --- | --- | --- | --- |
| O | 2 | 1.901 | 39.493 | 53.088 | 85.363 | 205 | 32.56 | 8.88 |
| O | 2 | 1.896 | 38.661 | 52.528 | 85.034 | 196 | 31.29 | 8.51 |
| O | 2 | 1.898 | 39.801 | 53.572 | 85.686 | 214 | 33.66 | 9.25 |
| O | 2 | 1.896 | 39.973 | 53.735 | 85.788 | 217 | 34.03 | 9.37 |
| O | 2 | 1.916 | 39.354 | 53.261 | 85.507 | 209 | 32.96 | 9.05 |
| O | 2 | 1.917 | 38.852 | 52.904 | 85.290 | 203 | 32.14 | 8.80 |
| O | 2 | 1.900 | 38.637 | 52.490 | 85.010 | 195 | 31.20 | 8.48 |
| O | 2 | 1.895 | 39.127 | 52.776 | 85.172 | 200 | 31.85 | 8.67 |
| O | 2 | 1.887 | 38.826 | 52.614 | 85.079 | 197 | 31.48 | 8.56 |
| O | 2 | 1.892 | 38.579 | 52.450 | 84.984 | 195 | 31.11 | 8.45 |
| O | 2 | 1.893 | 38.765 | 52.592 | 85.070 | 197 | 31.43 | 8.55 |
| O | 2 | 1.857 | 41.326 | 54.784 | 86.441 | 235 | 36.42 | 10.11 |
| O | 2 | 1.897 | 38.542 | 52.408 | 84.957 | 194 | 31.01 | 8.42 |
| O | 2 | 1.891 | 38.799 | 52.572 | 85.052 | 196 | 31.39 | 8.53 |
| O | 2 | 1.883 | 39.503 | 53.064 | 85.344 | 204 | 32.51 | 8.86 |
| O | 2 | 1.894 | 40.062 | 53.789 | 85.819 | 218 | 34.16 | 9.40 |
| O | 2 | 1.881 | 39.330 | 52.921 | 85.257 | 202 | 32.18 | 8.76 |
| O | 2 | 1.894 | 38.928 | 52.709 | 85.139 | 199 | 31.70 | 8.63 |
| Ti | 2 | 1.898 | 29.932 | 47.150 | 81.962 | 341 | 6.63 | 1.74 |
| Ti | 2 | 1.857 | 30.152 | 47.276 | 82.031 | 346 | 6.73 | 1.77 |
| Ti | 2 | 1.894 | 30.242 | 47.292 | 82.037 | 347 | 6.74 | 1.77 |
| Ge | 2 | 1.881 | 25.934 | 45.153 | 80.878 | 388 | 3.35 | 0.87 |
| Ge | 2 | 1.883 | 25.904 | 45.130 | 80.866 | 387 | 3.34 | 0.87 |
| Sr | 2 | 2.696 | 12.932 | 40.401 | 78.382 | 115 | 0.71 | 0.18 |
| Sr | 2 | 2.686 | 12.650 | 40.323 | 78.341 | 110 | 0.67 | 0.17 |
| Sr | 2 | 2.704 | 12.939 | 40.403 | 78.383 | 116 | 0.71 | 0.18 |
| Sr | 2 | 2.686 | 12.949 | 40.404 | 78.383 | 116 | 0.71 | 0.18 |
| Sr | 2 | 2.693 | 12.670 | 40.327 | 78.343 | 110 | 0.68 | 0.17 |
| Sr | 2 | 2.689 | 12.942 | 40.402 | 78.382 | 115 | 0.71 | 0.18 |
| Ru | 1 | 1.916 | 26.729 | 45.864 | 81.297 | 612 | 2.69 | 0.71 |
| Ru | 1 | 1.917 | 26.761 | 45.894 | 81.314 | 615 | 2.70 | 0.71 |

### Limits

The motion is harmonic, so the peaks are symmetric. These values have no error bar of their own. The potential has no spins, so magnetic order, its heat capacity and its coupling to the lattice are left out. No separate long-range electric term is added to the phonons, so the splitting of longitudinal from transverse optical modes is missing at Γ and rough near it.

## Optical properties of Sr6Ti3Ge2RuO18 in polymorph F1

Values are weighted means over 2 orderings of this polymorph, ordering F1-2 (Cc) (48%) and ordering F1-1 (P1) (45%), which together stand for 93% of its weight at 300 K. Each one's share includes the orderings that it stands for, which have no DFT of their own.

### Ordering F1-2 (Cc)

#### Set-up

The cell has 60 atoms, and these vectors in Å, which fix the axes x, y and z and all fractional coordinates: a₁ = (4.7404, -8.1970, -0.0008); a₂ = (4.7404, 8.1970, -0.0008); a₃ = (-3.1732, 0.0000, 8.9277). The ground state is that of r²SCAN+rVV10 in VASP, at 600 eV on a 2×2×2 mesh, with 496 valence electrons. A Hubbard U − J of 1.7 eV on the d shell of Ru is added, as calculated in VASP for this composition, chosen within the range tried to match HSE06's moment, and the structure is kept as it was relaxed, without a U and with the relaxation's own spins. The spins are in the lowest collinear order that was found for a cell of 60 atoms, with all parallel.

```
       N       E                     dE             d eps       ncg     rms          rms(c)
DAV:   1    -0.810978247332E+03   -0.81098E+03   -0.83391E-04  9510   0.195E-01    0.226E-02
DAV:   2    -0.810978252240E+03   -0.49075E-05   -0.59849E-05  6480   0.583E-02    0.190E-02
DAV:   3    -0.810978253539E+03   -0.12990E-05   -0.30972E-05  6480   0.430E-02    0.151E-02
DAV:   4    -0.810978254987E+03   -0.14485E-05   -0.22229E-05  6150   0.347E-02    0.122E-02
DAV:   5    -0.810978256297E+03   -0.13098E-05   -0.14633E-05  5850   0.302E-02
   1 F= -.81097826E+03 E0= -.81097826E+03  d E =-.186447E-18  mag=     4.0000
```

Its density was then held while many empty bands were found on other meshes. ε₂ is the sum of the squared dipoles of all the vertical transitions at each energy, broadened by Gaussians of 0.1 eV, since tetrahedra need too much memory in so large a cell. This treats electrons and holes as independent, so it has no excitons, no local fields and no transitions that need a phonon. These are the optical run's main settings.

```
ENCUT = 600
NBANDS = 450
ISMEAR = 0
SIGMA = 0.1
ISPIN = 2
LDAU = True
LDAUL = -1 -1 -1 -1 2
LDAUU = 0.0 0.0 0.0 0.0 1.7
METAGGA = R2SCAN
LUSE_VDW = True
BPARAM = 11.95
CPARAM = 0.0093
ICHARG = 11
LOPTICS = True
OMEGAMAX = 120
NEDOS = 12001
CSHIFT = 1e-06
```

#### Convergence

On the 2×2×1 mesh VASP's real part begins with the static tensor:

```
  frequency dependent      REAL DIELECTRIC FUNCTION (independent particle, no local field effects) density-density
     E(ev)        X           Y           Z
    0.000000    5.350784    5.503160    5.850808
```

On the 3×3×2 mesh VASP's real part begins with the static tensor:

```
  frequency dependent      REAL DIELECTRIC FUNCTION (independent particle, no local field effects) density-density
     E(ev)        X           Y           Z
    0.000000    5.366535    5.490553    5.797374
```

| Mesh | Distinct points | Bands | Complete to (eV) | Least direct gap (eV) | ε₁(0) along x | Along y | Along z | Mean |
| --- | --- | --- | --- | --- | --- | --- | --- | --- |
| 2×2×1 | 3 | 460 | 20.75 | 1.030 | 5.350 | 5.502 | 5.848 | 5.567 |
| 3×3×2 | 8 | 480 | 22.48 | 1.047 | 5.365 | 5.489 | 5.794 | 5.550 |

A run is complete up to its top band's lowest level, measured from the valence top. VASP rounds the number of bands up to suit its processors, so two meshes can have unlike numbers. The finer mesh is the one used from here on. As a check, the static limit was also summed directly from the dipoles at the mesh's points, as ε = 1 + (8π e²/V) Σ w r²/ΔE, where r² is the squared dipole as a mean over x, y and z, with e² = 14.400 eV Å, V = 693.77 Å³ and w each point's weight with its spins. That gives 5.550, against 5.551 from VASP. Up to 18 eV, where both runs are complete, this sum is 5.069 on the coarser mesh and 5.015 on the finer. The table shows how this sum and the oscillator strengths build up with the transitions' energy.

| Up to (eV) | ε₁(0) so far | Electrons' worth of strength |
| --- | --- | --- |
| 2 | 1.353 | 0.28 |
| 3 | 1.523 | 0.91 |
| 4 | 1.992 | 3.79 |
| 5 | 2.680 | 10.94 |
| 6 | 3.145 | 17.90 |
| 7 | 3.394 | 23.16 |
| 8 | 3.664 | 30.82 |
| 9 | 3.978 | 42.30 |
| 10 | 4.264 | 55.20 |
| 12 | 4.606 | 75.66 |
| 14 | 4.786 | 90.80 |
| 16 | 4.918 | 106.00 |
| 18 | 5.015 | 120.02 |
| 20 | 5.106 | 136.49 |
| 22 | 5.206 | 158.67 |
| 24 | 5.354 | 198.47 |
| 26 | 5.475 | 235.81 |
| 28 | 5.496 | 243.61 |
| 30 | 5.504 | 246.74 |
| all | 5.550 | 281.50 |

A complete set of bands would give about the cell's 496 electrons, so 215 are missing, all in transitions above 22.48 eV. One electron's strength at the energy ΔE adds (4π e² ħ²/mV)/ΔE² = 1.99 eV²/ΔE² to the static permittivity. So the permittivity here is too low, by at most 215 × 1.99/22.48² = 0.84, and by less as far as those transitions lie higher.

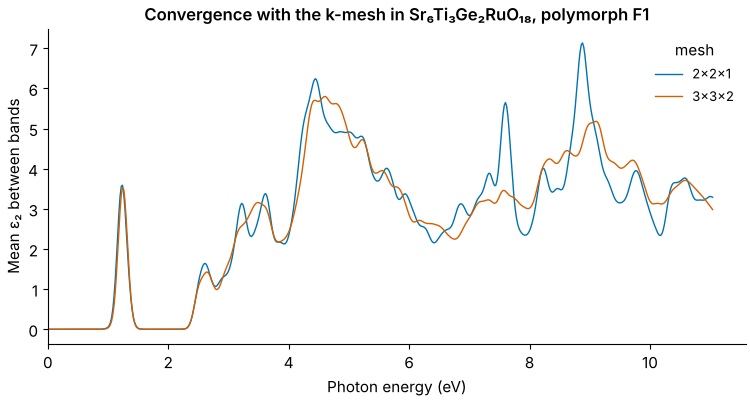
Ordering F1-2 (Cc). The mean ε₂ of transitions between bands on each k-mesh, as calculated, with no shift and no further smoothing.

#### The gap

The band edges were sought on the finer mesh and in a further run at the held density, at Γ and at the points where the band edges lay without a U. These are VASP's levels in eV round the gap, where the edges and the least direct gap lie.

```
 spin component 2
 k-point     6 :       0.3333    0.0000    0.5000
  band No.  band energies     occupation
    245       6.2911      1.00000
    246       6.3136      1.00000
    247       7.3785      0.00000
    248       7.5309      0.00000
 spin component 2
 k-point     1 :       0.0000    0.0000    0.0000
  band No.  band energies     occupation
    245       6.2232      1.00000
    246       6.2268      1.00000
    247       7.2736      0.00000
    248       7.5306      0.00000
```

So r²SCAN+rVV10+U has the valence top at (0.333, 0, 0.5), spin 2 and the conduction bottom at Γ, spin 2, and its gap is 7.2736 − 6.3136 = 0.960 eV. The least direct gap is 1.047 eV, at Γ, spin 2.

A semilocal functional tends to make gaps too narrow, so the levels were calculated again in the hybrid HSE06, with no U. A gap needs fewer k-points than a spectrum does. It was run at 500 eV on a 2×2×2 mesh, with the points where the band edges lay without a U added at no weight where the mesh lacks them. r²SCAN+U was run first with the same settings and no rVV10, to give the starting orbitals and a gap to compare with.

```
 spin component 1
 k-point     1 :       0.0000    0.0000    0.0000
  band No.  band energies     occupation
    249       5.8025      1.00000
    250       5.8147      1.00000
    251       8.7544      0.00000
    252       8.7751      0.00000
 k-point     2 :       0.5000    0.0000    0.0000
  band No.  band energies     occupation
    249       5.8031      1.00000
    250       5.8170      1.00000
    251       8.7448      0.00000
    252       8.8010      0.00000
 k-point     3 :       0.5000    0.5000    0.0000
  band No.  band energies     occupation
    249       5.8087      1.00000
    250       5.8115      1.00000
    251       8.7438      0.00000
    252       8.8009      0.00000
 k-point     4 :       0.0000    0.0000    0.5000
  band No.  band energies     occupation
    249       5.7976      1.00000
    250       5.7976      1.00000
    251       8.8115      0.00000
    252       8.8115      0.00000
 k-point     5 :       0.5000    0.0000    0.5000
  band No.  band energies     occupation
    249       5.8336      1.00000
    250       5.8449      1.00000
    251       8.7471      0.00000
    252       8.7809      0.00000
 k-point     6 :       0.5000    0.5000    0.5000
  band No.  band energies     occupation
    249       5.8394      1.00000
    250       5.8394      1.00000
    251       8.7580      0.00000
    252       8.7580      0.00000
 k-point     7 :       0.3333    0.0000    0.3333
  band No.  band energies     occupation
    249       5.8231      1.00000
    250       5.8314      1.00000
    251       8.7975      0.00000
    252       8.8058      0.00000
 spin component 2
 k-point     1 :       0.0000    0.0000    0.0000
  band No.  band energies     occupation
    245       6.2379      1.00000
    246       6.2410      1.00000
    247       7.2925      0.00000
    248       7.5469      0.00000
 k-point     2 :       0.5000    0.0000    0.0000
  band No.  band energies     occupation
    245       6.2810      1.00000
    246       6.3246      1.00000
    247       7.5354      0.00000
    248       7.5457      0.00000
 k-point     3 :       0.5000    0.5000    0.0000
  band No.  band energies     occupation
    245       6.3168      1.00000
    246       6.3324      1.00000
    247       7.3674      0.00000
    248       7.5487      0.00000
 k-point     4 :       0.0000    0.0000    0.5000
  band No.  band energies     occupation
    245       6.3081      1.00000
    246       6.3081      1.00000
    247       7.5206      0.00000
    248       7.5206      0.00000
 k-point     5 :       0.5000    0.0000    0.5000
  band No.  band energies     occupation
    245       6.2909      1.00000
    246       6.3327      1.00000
    247       7.3780      0.00000
    248       7.5580      0.00000
 k-point     6 :       0.5000    0.5000    0.5000
  band No.  band energies     occupation
    245       6.2858      1.00000
    246       6.2858      1.00000
    247       7.5694      0.00000
    248       7.5694      0.00000
 k-point     7 :       0.3333    0.0000    0.3333
  band No.  band energies     occupation
    245       6.3089      1.00000
    246       6.3232      1.00000
    247       7.4872      0.00000
    248       7.5485      0.00000
```

Its gap is 7.2925 − 6.3327 = 0.960 eV, and its least direct gap among these few points 1.035 eV. The hybrid then took these settings and cycles.

```
ENCUT = 500
NBANDS = 288
ISPIN = 2
GGA = PE
LHFCALC = True
HFSCREEN = 0.20787
PRECFOCK = Fast
```

```
       N       E                     dE             d eps       ncg     rms          rms(c)
DAV:   1    -0.611694919040E+03   -0.61169E+03   -0.85087E+00 14240   0.208E+01    0.116E+01
DAV:   2    -0.611594159756E+03    0.10076E+00   -0.82984E-01 15248   0.489E+00    0.136E+01
DAV:   3    -0.611543319824E+03    0.50840E-01   -0.18709E-01 15440   0.261E+00    0.129E+01
DAV:   4    -0.611541414687E+03    0.19051E-02   -0.39042E-02 14560   0.100E+00    0.105E+01
DAV:   5    -0.611537711335E+03    0.37034E-02   -0.99738E-03 10864   0.433E-01    0.815E+00
DAV:   6    -0.611536526802E+03    0.11845E-02   -0.24080E-03  5792   0.295E-01    0.615E+00
DAV:   7    -0.611536002791E+03    0.52401E-03   -0.14534E-03  4944   0.305E-01
   1 F= -.61153600E+03 E0= -.61153600E+03  d E =-.461161E-12  mag=     4.0000
```

These are its levels at every point that was run.

```
 spin component 1
 k-point     1 :       0.0000    0.0000    0.0000
  band No.  band energies     occupation
    249       5.1921      1.00000
    250       5.2079      1.00000
    251       9.1773      0.00000
    252       9.2407      0.00000
 k-point     2 :       0.5000    0.0000    0.0000
  band No.  band energies     occupation
    249       5.1942      1.00000
    250       5.2083      1.00000
    251       9.2223      0.00000
    252       9.2900      0.00000
 k-point     3 :       0.5000    0.5000    0.0000
  band No.  band energies     occupation
    249       5.1983      1.00000
    250       5.2016      1.00000
    251       9.2066      0.00000
    252       9.2385      0.00000
 k-point     4 :       0.0000    0.0000    0.5000
  band No.  band energies     occupation
    249       5.1888      1.00000
    250       5.1888      1.00000
    251       9.2986      0.00000
    252       9.2986      0.00000
 k-point     5 :       0.5000    0.0000    0.5000
  band No.  band energies     occupation
    249       5.2232      1.00000
    250       5.2356      1.00000
    251       9.2316      0.00000
    252       9.2650      0.00000
 k-point     6 :       0.5000    0.5000    0.5000
  band No.  band energies     occupation
    249       5.2298      1.00000
    250       5.2298      1.00000
    251       9.2432      0.00000
    252       9.2432      0.00000
 k-point     7 :       0.3333    0.0000    0.3333
  band No.  band energies     occupation
    249       5.2138      1.00000
    250       5.2214      1.00000
    251       9.2866      0.00000
    252       9.2957      0.00000
 spin component 2
 k-point     1 :       0.0000    0.0000    0.0000
  band No.  band energies     occupation
    245       5.6157      1.00000
    246       5.6194      1.00000
    247       7.4485      0.00000
    248       7.6935      0.00000
 k-point     2 :       0.5000    0.0000    0.0000
  band No.  band energies     occupation
    245       5.6519      1.00000
    246       5.6859      1.00000
    247       7.6919      0.00000
    248       7.7104      0.00000
 k-point     3 :       0.5000    0.5000    0.0000
  band No.  band energies     occupation
    245       5.6804      1.00000
    246       5.6911      1.00000
    247       7.5280      0.00000
    248       7.7147      0.00000
 k-point     4 :       0.0000    0.0000    0.5000
  band No.  band energies     occupation
    245       5.6698      1.00000
    246       5.6698      1.00000
    247       7.6880      0.00000
    248       7.6880      0.00000
 k-point     5 :       0.5000    0.0000    0.5000
  band No.  band energies     occupation
    245       5.6639      1.00000
    246       5.6935      1.00000
    247       7.5333      0.00000
    248       7.7267      0.00000
 k-point     6 :       0.5000    0.5000    0.5000
  band No.  band energies     occupation
    245       5.6568      1.00000
    246       5.6568      1.00000
    247       7.7238      0.00000
    248       7.7238      0.00000
 k-point     7 :       0.3333    0.0000    0.3333
  band No.  band energies     occupation
    245       5.6743      1.00000
    246       5.6871      1.00000
    247       7.6446      0.00000
    248       7.7122      0.00000
```

The valence top lies at (0.5, 0, 0.5) in spin 2 and the conduction bottom at Γ in spin 2, so the gap is 7.4485 − 5.6935 = 1.755 eV. Among these points the least direct gap is 1.829 eV, at Γ. At the same settings the hybrid thus changes the gap by +0.795 eV. Those settings, with no rVV10, a lower cutoff and fewer points, take the gap from r²SCAN+rVV10+U's 0.960 to 0.960 eV, which no error bar here covers. Against the gap of the spectrum's own bands, HSE06's lies 1.7550 − 0.9600 = 0.7950 eV higher. Moving all their empty levels up by that puts their least direct gap at 1.047 + 0.795 = 1.84 eV.

These are the gaps within each spin, from the levels of those two runs.

| Spin | r²SCAN+U (eV) | HSE06 (eV) | Change |
| --- | --- | --- | --- |
| 1 | 2.899 | 3.942 | +1.043 |
| 2 | 0.960 | 1.755 | +0.795 |

So one shift doesn't suit every transition. The table of error bars also has the values with all of them moved by 1.043 eV, which shows what that could do to the permittivity and index, and doesn't apply to the edge.

For an error bar both were run again on a 2×2×1 mesh. First r²SCAN+U, then HSE06:

```
 spin component 2
 k-point     3 :       0.5000    0.5000    0.0000
  band No.  band energies     occupation
    245       6.3160      1.00000
    246       6.3338      1.00000
    247       7.3669      0.00000
    248       7.5458      0.00000
 spin component 2
 k-point     1 :       0.0000    0.0000    0.0000
  band No.  band energies     occupation
    245       6.2357      1.00000
    246       6.2432      1.00000
    247       7.2926      0.00000
    248       7.5489      0.00000
```

```
 spin component 2
 k-point     4 :       0.3333    0.0000    0.3333
  band No.  band energies     occupation
    245       5.6796      1.00000
    246       5.6928      1.00000
    247       7.6408      0.00000
    248       7.7050      0.00000
 spin component 2
 k-point     1 :       0.0000    0.0000    0.0000
  band No.  band energies     occupation
    245       5.6088      1.00000
    246       5.6189      1.00000
    247       7.4487      0.00000
    248       7.6992      0.00000
```

Here the gaps are 7.2926 − 6.3338 = 0.959 eV and 7.4487 − 5.6928 = 1.756 eV, so the hybrid's change is +0.797 eV. HSE06's gaps on the two meshes differ by |1.7550 − 1.7559| = 0.0009 eV.

Heavy atoms' orbitals make up part of the band edges, so r²SCAN+U was also run with spinors and spin–orbit coupling, self-consistently on a 2×2×2 mesh with the points where the band edges lay without a U added, and with the spins along z. These are the edges without the coupling, and then with it, where each level holds one electron.

```
 spin component 2
 k-point     5 :       0.5000    0.0000    0.5000
  band No.  band energies     occupation
    245       6.2909      1.00000
    246       6.3327      1.00000
    247       7.3778      0.00000
    248       7.5579      0.00000
 spin component 2
 k-point     1 :       0.0000    0.0000    0.0000
  band No.  band energies     occupation
    245       6.2392      1.00000
    246       6.2395      1.00000
    247       7.2925      0.00000
    248       7.5451      0.00000
```

```
 k-point     4 :       0.5000    0.5000    0.0000
  band No.  band energies     occupation
    493       5.7841      1.00000
    494       5.8169      1.00000
    495       6.3050      1.00000
    496       6.3477      1.00000
    497       7.3561      0.00000
    498       7.5277      0.00000
    499       7.5593      0.00000
    500       7.6282      0.00000
 k-point     1 :       0.0000    0.0000    0.0000
  band No.  band energies     occupation
    493       5.7790      1.00000
    494       5.8200      1.00000
    495       6.2158      1.00000
    496       6.2673      1.00000
    497       7.2879      0.00000
    498       7.5174      0.00000
    499       7.5578      0.00000
    500       7.6892      0.00000
```

The gap goes from 7.2925 − 6.3327 = 0.960 eV to 7.2879 − 6.3477 = 0.940 eV, a change of -0.020 eV. Added to HSE06's gap, that gives 1.74 eV. The spectrum below leaves the coupling out.

#### Which transitions are allowed

A transition's oscillator strength along an axis is f = ΔE |r|² / (ħ²/2m), with r the dipole between its two states, read from VASP's file WAVEDER. It is added up over degenerate levels, for one spin. ħ²/2m is 3.810 eV Å². Here and below, physical constants are CODATA's. V1 is the highest filled band and C1 the lowest empty one. Here a transition counts as allowed if f reaches 0.05 along some axis, as forbidden if it stays under 0.001, and as weak in between. These are the lowest at the points of the further run, among those from at most the 11 highest filled bands to at most the 7 lowest empty ones, with r²SCAN+rVV10+U's own energies.

At Γ:

| ΔE (eV) | Spin | From | To | r² along x, y, z (Å²) | f along x | f along y | f along z | Kind |
| --- | --- | --- | --- | --- | --- | --- | --- | --- |
| 1.047 | 2 | V1 (Ru d 60% and O p 28%) | C1 (Ru d 54%, Ti d 26% and O p 16%) | 0.0000, 0.0000, 0.0003 | 0.0000 | 0.0000 | 0.0001 | forbidden |
| 1.050 | 2 | V2 (Ru d 60% and O p 28%) | C1 (Ru d 54%, Ti d 26% and O p 16%) | 0.0000, 0.0047, 0.0000 | 0.0000 | 0.0013 | 0.0000 | weak |
| 1.304 | 2 | V1 (Ru d 60% and O p 28%) | C2 (Ru d 64%, O p 22% and Ti d 11%) | 0.0000, 0.0534, 0.0000 | 0.0000 | 0.0183 | 0.0000 | weak |
| 1.307 | 2 | V2 (Ru d 60% and O p 28%) | C2 (Ru d 64%, O p 22% and Ti d 11%) | 0.1318, 0.0000, 0.3659 | 0.0452 | 0.0000 | 0.1256 | allowed |
| 1.311 | 2 | V1 (Ru d 60% and O p 28%) | C3 (Ru d 63%, O p 22% and Ti d 11%) | 0.1129, 0.0000, 0.3464 | 0.0388 | 0.0000 | 0.1192 | allowed |
| 1.314 | 2 | V2 (Ru d 60% and O p 28%) | C3 (Ru d 63%, O p 22% and Ti d 11%) | 0.0000, 0.0614, 0.0000 | 0.0000 | 0.0212 | 0.0000 | weak |
| 1.432 | 2 | V1 (Ru d 60% and O p 28%) | C4 (Ru d 68% and O p 21%) | 0.0000, 0.0083, 0.0000 | 0.0000 | 0.0031 | 0.0000 | weak |
| 1.435 | 2 | V2 (Ru d 60% and O p 28%) | C4 (Ru d 68% and O p 21%) | 0.0010, 0.0000, 0.0077 | 0.0004 | 0.0000 | 0.0029 | weak |
| 1.985 | 2 | V3+4 (O p 99%) | C1 (Ru d 54%, Ti d 26% and O p 16%) | 0.0000, 0.0000, 0.0000 | 0.0000 | 0.0000 | 0.0000 | forbidden |
| 2.012 | 2 | V5 (O p 99%) | C1 (Ru d 54%, Ti d 26% and O p 16%) | 0.0000, 0.0000, 0.0000 | 0.0000 | 0.0000 | 0.0000 | forbidden |
| 2.242 | 2 | V3+4 (O p 99%) | C2 (Ru d 64%, O p 22% and Ti d 11%) | 0.0000, 0.0001, 0.0001 | 0.0000 | 0.0000 | 0.0001 | forbidden |
| 2.249 | 2 | V3+4 (O p 99%) | C3 (Ru d 63%, O p 22% and Ti d 11%) | 0.0000, 0.0002, 0.0002 | 0.0000 | 0.0001 | 0.0001 | forbidden |

At (0.333, 0, 0.333):

| ΔE (eV) | Spin | From | To | r² along x, y, z (Å²) | f along x | f along y | f along z | Kind |
| --- | --- | --- | --- | --- | --- | --- | --- | --- |
| 1.160 | 2 | V1 (Ru d 60% and O p 31%) | C1 (Ru d 58%, O p 21% and Ti d 18%) | 0.0042, 0.0079, 0.0511 | 0.0013 | 0.0024 | 0.0155 | weak |
| 1.175 | 2 | V2 (Ru d 60% and O p 30%) | C1 (Ru d 58%, O p 21% and Ti d 18%) | 0.0010, 0.0242, 0.0191 | 0.0003 | 0.0075 | 0.0059 | weak |
| 1.221 | 2 | V1 (Ru d 60% and O p 31%) | C2 (Ru d 61%, O p 22% and Ti d 13%) | 0.0076, 0.1416, 0.0365 | 0.0024 | 0.0454 | 0.0117 | weak |
| 1.236 | 2 | V2 (Ru d 60% and O p 30%) | C2 (Ru d 61%, O p 22% and Ti d 13%) | 0.0478, 0.2679, 0.8446 | 0.0155 | 0.0869 | 0.2739 | allowed |
| 1.245 | 2 | V1 (Ru d 60% and O p 31%) | C3 (Ru d 62%, O p 23% and Ti d 13%) | 0.0502, 0.3427, 0.7992 | 0.0164 | 0.1119 | 0.2611 | allowed |
| 1.259 | 2 | V2 (Ru d 60% and O p 30%) | C3 (Ru d 62%, O p 23% and Ti d 13%) | 0.0128, 0.1226, 0.0357 | 0.0042 | 0.0405 | 0.0118 | weak |
| 1.295 | 2 | V1 (Ru d 60% and O p 31%) | C4 (Ru d 62%, O p 22% and Ti d 12%) | 0.0003, 0.0126, 0.0103 | 0.0001 | 0.0043 | 0.0035 | weak |
| 1.310 | 2 | V2 (Ru d 60% and O p 30%) | C4 (Ru d 62%, O p 22% and Ti d 12%) | 0.0002, 0.0162, 0.0269 | 0.0001 | 0.0056 | 0.0092 | weak |
| 2.326 | 2 | V3 (O p 98%) | C1 (Ru d 58%, O p 21% and Ti d 18%) | 0.0001, 0.0000, 0.0004 | 0.0001 | 0.0000 | 0.0002 | forbidden |
| 2.369 | 2 | V4 (O p 97%) | C1 (Ru d 58%, O p 21% and Ti d 18%) | 0.0000, 0.0002, 0.0002 | 0.0000 | 0.0001 | 0.0001 | forbidden |
| 2.387 | 2 | V3 (O p 98%) | C2 (Ru d 61%, O p 22% and Ti d 13%) | 0.0001, 0.0004, 0.0000 | 0.0001 | 0.0002 | 0.0000 | forbidden |
| 2.410 | 2 | V3 (O p 98%) | C3 (Ru d 62%, O p 23% and Ti d 13%) | 0.0004, 0.0001, 0.0000 | 0.0002 | 0.0001 | 0.0000 | forbidden |

The lowest transition, at Γ, goes from Ru d 60% and O p 28% to Ru d 54%, Ti d 26% and O p 16%. It is forbidden. The lowest allowed one at the points listed lies 0.189 eV higher, at (0.333, 0, 0.333).

#### The spectrum

These are rows of VASP's imaginary part, every 0.1 eV and then every 0.5, on the 3×3×2 mesh, from just under the gap, before any shift.

```
  frequency dependent IMAGINARY DIELECTRIC FUNCTION (independent particle, no local field effects) density-density
     E(ev)      X         Y         Z
    0.800000    0.000004    0.000010    0.000035
    0.900000    0.000385    0.000971    0.003069
    1.000000    0.007425    0.027926    0.069269
    1.100000    0.109988    0.525640    1.133410
    1.200000    0.749495    2.515137    5.652680
    1.300000    1.020041    2.111068    5.243855
    1.400000    0.249012    0.324208    0.910362
    1.500000    0.012307    0.011623    0.032841
    1.600000    0.000164    0.000211    0.000385
    1.700000    0.000001    0.000002    0.000002
    1.800000    0.000000    0.000000    0.000000
    1.900000    0.000000    0.000000    0.000001
    2.000000    0.000010    0.000010    0.000028
    2.100000    0.000197    0.000271    0.000600
    2.200000    0.001434    0.001509    0.002708
    2.300000    0.048097    0.013986    0.013099
    2.400000    0.734656    0.171494    0.147728
    2.500000    2.177513    0.572265    0.442179
    2.600000    2.376470    0.968320    0.793988
    2.700000    1.815427    1.080352    0.980177
    2.800000    1.193669    0.899136    0.884812
    2.900000    1.263174    1.263527    1.273502
    3.000000    1.622335    1.747584    1.559102
    3.100000    2.143078    2.274576    2.044693
    3.200000    2.608803    2.427313    2.626786
    3.300000    2.479316    3.077259    2.689239
    3.400000    2.505985    3.671287    2.822142
    3.500000    3.027869    3.568108    2.732805
    3.600000    2.974428    3.770745    2.462658
    3.700000    2.507927    3.197211    2.270443
    3.800000    2.222616    2.156136    2.205414
    3.900000    2.302843    2.113913    2.238489
    4.000000    2.490513    2.489498    2.280447
    4.100000    2.963092    2.879717    2.958405
    4.200000    3.339742    3.805943    4.004488
    4.300000    5.236776    4.560063    4.654200
    4.400000    6.452634    5.315721    5.231650
    4.500000    5.785204    5.659015    5.666569
    4.600000    5.505826    5.959889    5.907360
    4.700000    5.390330    5.739265    5.689234
    4.800000    5.326963    5.748230    5.781738
    4.900000    4.849575    5.498771    5.688129
    5.000000    4.540294    4.804449    5.129759
    5.100000    4.577082    4.382321    4.643606
    5.200000    4.763300    4.641583    4.726888
    5.300000    4.349282    4.457461    4.576818
    5.400000    3.976264    3.884356    3.986645
    5.500000    4.097297    3.727701    3.952299
    5.600000    3.983303    3.633438    4.069820
    5.700000    3.539350    3.707227    3.610768
    5.800000    3.528302    3.568181    3.529754
    5.900000    3.343142    3.251915    3.279477
    6.000000    2.821790    2.965899    2.758986
    6.100000    2.862829    2.569463    2.605545
    6.200000    3.007517    2.372963    2.727160
    6.300000    2.920618    2.492569    2.518425
    6.400000    2.736004    2.652777    2.500449
    6.500000    2.608673    2.522420    2.576572
    6.600000    2.467481    2.409189    2.403547
    6.700000    2.334295    2.335152    2.178730
    6.800000    2.315367    2.342506    2.167267
    6.900000    2.506766    2.637770    2.398345
    7.000000    2.694981    2.850700    2.743516
    7.100000    2.833286    3.182928    3.145469
    7.200000    2.954471    3.461660    3.163483
    7.300000    3.060010    3.426018    3.197500
    7.400000    3.063836    3.211524    3.178157
    7.500000    3.315833    3.349746    3.257075
    7.600000    3.468401    3.353935    3.483764
    7.700000    3.261905    3.165555    3.459430
    7.800000    3.139011    3.091598    3.357582
    7.900000    3.142152    2.996440    3.002024
    8.000000    2.968508    2.926917    3.151298
    8.100000    3.068354    3.157229    3.896813
    8.200000    3.926585    3.790838    4.088275
    8.300000    4.499461    4.385959    3.721106
    8.400000    4.521780    4.240263    3.790700
    8.500000    4.475713    4.166364    3.893277
    8.600000    4.491744    4.865199    3.966244
    8.700000    4.239937    4.908823    4.018406
    8.800000    4.299892    4.334060    4.386346
    8.900000    4.668270    4.547494    5.071063
    9.000000    4.796460    5.078259    5.532328
    9.100000    5.003162    4.961687    5.578645
    9.200000    5.044824    4.347171    5.110701
    9.300000    4.462299    4.091184    4.205881
    9.400000    4.066570    4.446579    3.973570
    9.500000    3.700780    4.475154    3.893276
    9.600000    3.848271    4.276052    4.119956
    9.700000    4.195169    4.198020    4.247508
    9.800000    4.119520    3.996482    3.936952
    9.900000    3.659118    3.681819    3.501896
   10.000000    3.219681    3.250933    3.124475
   10.100000    3.135086    3.214085    3.067822
   10.200000    3.008591    3.326823    3.006182
   10.300000    3.156758    3.445981    3.202500
   10.400000    3.405511    3.484114    3.593402
   10.500000    3.618442    3.466136    3.846740
   10.600000    3.561574    3.750024    3.853773
   10.700000    3.482755    3.656738    3.642953
   10.800000    3.394459    3.414504    3.481853
   10.900000    3.377690    3.120379    3.248294
   11.000000    3.281076    2.861036    3.063077
   11.500000    2.190299    2.367093    2.351560
   12.000000    2.309638    2.393187    2.438091
   12.500000    1.969149    1.890535    1.940398
   13.000000    1.501825    1.590848    1.525687
   13.500000    1.981109    1.977867    1.827805
   14.000000    1.507368    1.454290    1.549603
   14.500000    1.324231    1.170581    1.296486
   15.000000    1.319649    1.384200    1.474427
   15.500000    2.033351    2.027749    1.887209
   16.000000    1.925811    1.751450    1.952452
   16.500000    1.258637    1.284937    1.365708
   17.000000    1.197005    1.239491    1.197398
   17.500000    1.103941    1.134268    1.166508
   18.000000    1.285308    1.326972    1.260292
   18.500000    1.665064    1.604545    1.668580
   19.000000    1.305034    1.265950    1.363331
   19.500000    1.166336    1.217486    1.157407
   20.000000    1.472307    1.479086    1.492369
   20.500000    1.361515    1.327395    1.324551
   21.000000    1.568385    1.628769    1.641161
   21.500000    1.967557    2.029139    1.859391
   22.000000    1.939780    1.842858    1.935639
```

Every transition under 30 eV was moved up by the 0.795 eV that brings the gap to HSE06's, with its dipole kept, and ε₁ was found again. That takes the mean static permittivity from 5.55 to 4.96, with principal values from 4.82 to 5.13.

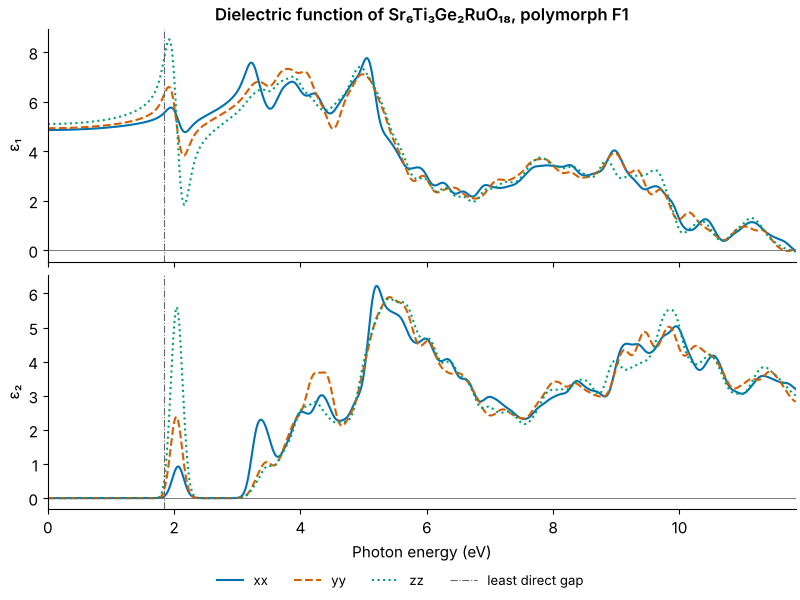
Ordering F1-2 (Cc). The real (top) and imaginary (bottom) diagonal parts of the dielectric tensor from independent transitions in r²SCAN+rVV10+U, moved up by 0.79 eV to HSE06's gap, smoothed by 0.05 eV.

The table gives the tensor that results, in the axes above, each value as a mean over 0.02 eV. The complex index is n + ik = √ε, the absorption coefficient is α = 4πk/λ, and the reflectance face on is |(√ε − 1)/(√ε + 1)|². In the table n, k and α are those of the mean of the tensor's diagonal, and R is the mean over its three principal polarisations.

| Energy (eV) | ε₁ xx | ε₁ yy | ε₁ zz | ε₁ xz | ε₂ xx | ε₂ yy | ε₂ zz | ε₂ xz | n | k | α (1/µm) | R (%) |
| --- | --- | --- | --- | --- | --- | --- | --- | --- | --- | --- | --- | --- |
| 0.0 | 4.86 | 4.93 | 5.10 | -0.09 | 0.00 | 0.00 | 0.00 | 0.00 | 2.227 | 0.000 | 0.00 | 14.5 |
| 0.5 | 4.88 | 4.96 | 5.14 | -0.10 | 0.00 | 0.00 | 0.00 | 0.00 | 2.235 | 0.000 | 0.00 | 14.6 |
| 0.9 | 4.95 | 5.04 | 5.26 | -0.12 | 0.00 | 0.00 | 0.00 | 0.00 | 2.254 | 0.000 | 0.00 | 14.8 |
| 1.0 | 4.97 | 5.07 | 5.31 | -0.13 | 0.00 | 0.00 | 0.00 | 0.00 | 2.262 | 0.000 | 0.00 | 15.0 |
| 1.1 | 4.99 | 5.10 | 5.37 | -0.15 | 0.00 | 0.00 | 0.00 | 0.00 | 2.270 | 0.000 | 0.00 | 15.1 |
| 1.2 | 5.02 | 5.14 | 5.44 | -0.16 | 0.00 | 0.00 | 0.00 | 0.00 | 2.281 | 0.000 | 0.00 | 15.2 |
| 1.3 | 5.06 | 5.20 | 5.52 | -0.18 | 0.00 | 0.00 | 0.00 | 0.00 | 2.293 | 0.000 | 0.00 | 15.4 |
| 1.4 | 5.10 | 5.26 | 5.63 | -0.21 | 0.00 | 0.00 | 0.00 | 0.00 | 2.309 | 0.000 | 0.00 | 15.6 |
| 1.5 | 5.15 | 5.34 | 5.79 | -0.24 | 0.00 | 0.00 | 0.00 | 0.00 | 2.329 | 0.000 | 0.00 | 15.9 |
| 1.6 | 5.21 | 5.45 | 6.00 | -0.30 | 0.00 | 0.00 | 0.00 | 0.00 | 2.357 | 0.000 | 0.00 | 16.3 |
| 1.7 | 5.30 | 5.63 | 6.36 | -0.39 | 0.00 | 0.00 | 0.00 | 0.00 | 2.401 | 0.000 | 0.00 | 16.9 |
| 1.8 | 5.43 | 5.99 | 7.10 | -0.59 | 0.00 | 0.00 | 0.00 | 0.00 | 2.485 | 0.000 | 0.00 | 18.0 |
| 1.9 | 5.71 | 6.74 | 8.75 | -1.06 | 0.13 | 0.62 | 1.30 | -0.32 | 2.662 | 0.128 | 2.47 | 20.4 |
| 2.0 | 5.80 | 6.12 | 7.69 | -0.96 | 0.79 | 2.58 | 5.79 | -1.63 | 2.622 | 0.582 | 11.80 | 22.1 |
| 2.1 | 4.89 | 3.73 | 1.91 | 0.87 | 0.99 | 1.97 | 5.00 | -1.75 | 1.989 | 0.667 | 14.20 | 18.7 |
| 2.2 | 4.73 | 3.94 | 1.92 | 1.13 | 0.22 | 0.29 | 0.84 | -0.36 | 1.882 | 0.120 | 2.67 | 10.1 |
| 2.3 | 5.08 | 4.60 | 3.48 | 0.62 | 0.01 | 0.01 | 0.03 | -0.01 | 2.096 | 0.004 | 0.09 | 12.4 |
| 2.4 | 5.28 | 4.91 | 4.15 | 0.41 | 0.00 | 0.00 | 0.00 | 0.00 | 2.187 | 0.000 | 0.00 | 13.8 |
| 2.5 | 5.43 | 5.11 | 4.51 | 0.31 | 0.00 | 0.00 | 0.00 | 0.00 | 2.239 | 0.000 | 0.00 | 14.6 |
| 2.6 | 5.57 | 5.26 | 4.76 | 0.25 | 0.00 | 0.00 | 0.00 | 0.00 | 2.280 | 0.000 | 0.00 | 15.2 |
| 2.7 | 5.71 | 5.41 | 4.97 | 0.21 | 0.00 | 0.00 | 0.00 | 0.00 | 2.316 | 0.000 | 0.00 | 15.7 |
| 2.8 | 5.88 | 5.56 | 5.16 | 0.17 | 0.00 | 0.00 | 0.00 | 0.00 | 2.353 | 0.000 | 0.00 | 16.3 |
| 2.9 | 6.09 | 5.73 | 5.35 | 0.14 | 0.00 | 0.00 | 0.00 | 0.00 | 2.393 | 0.000 | 0.00 | 16.8 |
| 3.0 | 6.39 | 5.93 | 5.56 | 0.10 | 0.00 | 0.00 | 0.00 | 0.00 | 2.441 | 0.000 | 0.01 | 17.5 |
| 3.1 | 6.91 | 6.20 | 5.83 | 0.02 | 0.06 | 0.02 | 0.01 | -0.01 | 2.513 | 0.006 | 0.18 | 18.5 |
| 3.2 | 7.72 | 6.59 | 6.18 | -0.09 | 0.80 | 0.19 | 0.16 | -0.18 | 2.614 | 0.073 | 2.37 | 19.9 |
| 3.3 | 7.26 | 6.82 | 6.40 | 0.13 | 2.21 | 0.59 | 0.45 | -0.44 | 2.621 | 0.207 | 6.91 | 20.4 |
| 3.4 | 6.20 | 6.79 | 6.54 | 0.43 | 2.35 | 1.01 | 0.80 | -0.34 | 2.566 | 0.270 | 9.31 | 19.9 |
| 3.5 | 5.62 | 6.54 | 6.36 | 0.53 | 1.82 | 1.07 | 0.98 | -0.10 | 2.498 | 0.258 | 9.15 | 18.8 |
| 3.6 | 5.89 | 6.84 | 6.60 | 0.41 | 1.17 | 0.89 | 0.91 | 0.05 | 2.546 | 0.194 | 7.09 | 19.2 |
| 3.7 | 6.51 | 7.26 | 6.85 | 0.38 | 1.27 | 1.30 | 1.29 | 0.02 | 2.634 | 0.244 | 9.14 | 20.5 |
| 3.8 | 6.73 | 7.35 | 6.92 | 0.39 | 1.65 | 1.79 | 1.57 | 0.03 | 2.665 | 0.314 | 12.08 | 21.2 |
| 3.9 | 6.87 | 7.23 | 7.06 | 0.53 | 2.19 | 2.29 | 2.08 | 0.02 | 2.687 | 0.407 | 16.07 | 21.9 |
| 4.0 | 6.41 | 7.13 | 6.69 | 0.60 | 2.60 | 2.43 | 2.64 | 0.31 | 2.642 | 0.483 | 19.59 | 21.7 |
| 4.1 | 6.19 | 7.28 | 6.30 | 0.52 | 2.45 | 3.05 | 2.67 | 0.44 | 2.619 | 0.521 | 21.63 | 21.5 |
| 4.2 | 6.38 | 6.62 | 6.13 | 0.34 | 2.53 | 3.71 | 2.83 | 0.71 | 2.592 | 0.583 | 24.84 | 21.7 |
| 4.3 | 6.16 | 6.01 | 5.69 | 0.15 | 3.07 | 3.64 | 2.75 | 0.60 | 2.519 | 0.626 | 27.27 | 21.1 |
| 4.4 | 5.59 | 5.54 | 5.65 | 0.09 | 2.94 | 3.77 | 2.46 | 0.89 | 2.446 | 0.625 | 27.86 | 20.4 |
| 4.5 | 5.48 | 4.75 | 5.75 | -0.57 | 2.47 | 3.10 | 2.24 | 0.84 | 2.372 | 0.549 | 25.06 | 19.1 |
| 4.6 | 5.90 | 5.19 | 6.07 | -0.71 | 2.23 | 2.13 | 2.22 | 0.23 | 2.434 | 0.450 | 20.99 | 18.9 |
| 4.7 | 6.24 | 6.07 | 6.27 | -0.45 | 2.30 | 2.13 | 2.24 | -0.01 | 2.527 | 0.439 | 20.94 | 20.0 |
| 4.8 | 6.73 | 6.49 | 6.81 | -0.32 | 2.53 | 2.49 | 2.30 | -0.05 | 2.626 | 0.465 | 22.60 | 21.4 |
| 4.9 | 6.93 | 7.01 | 7.44 | -0.25 | 2.97 | 2.93 | 3.02 | -0.03 | 2.725 | 0.545 | 27.08 | 23.1 |
| 5.0 | 7.66 | 7.13 | 7.35 | -0.28 | 3.38 | 3.85 | 4.05 | -0.10 | 2.798 | 0.672 | 34.05 | 24.8 |
| 5.1 | 7.81 | 6.94 | 6.91 | -0.14 | 5.35 | 4.60 | 4.72 | -0.22 | 2.823 | 0.866 | 44.77 | 26.5 |
| 5.2 | 5.91 | 6.33 | 6.44 | 0.01 | 6.47 | 5.33 | 5.22 | -0.18 | 2.706 | 1.048 | 55.23 | 27.1 |
| 5.3 | 4.74 | 5.74 | 5.88 | 0.15 | 5.75 | 5.64 | 5.65 | -0.07 | 2.582 | 1.100 | 59.10 | 26.5 |
| 5.4 | 4.48 | 4.94 | 5.09 | 0.14 | 5.50 | 5.97 | 5.92 | 0.17 | 2.489 | 1.165 | 63.74 | 26.4 |
| 5.5 | 4.10 | 4.28 | 4.48 | -0.14 | 5.41 | 5.76 | 5.72 | 0.31 | 2.384 | 1.181 | 65.84 | 25.8 |
| 5.6 | 3.61 | 3.76 | 4.07 | -0.36 | 5.31 | 5.75 | 5.77 | 0.02 | 2.302 | 1.219 | 69.17 | 25.7 |
| 5.7 | 3.26 | 3.07 | 3.36 | -0.13 | 4.82 | 5.47 | 5.67 | -0.12 | 2.174 | 1.223 | 70.66 | 24.8 |
| 5.8 | 3.33 | 2.70 | 2.85 | -0.11 | 4.53 | 4.75 | 5.11 | -0.04 | 2.073 | 1.157 | 67.99 | 23.1 |
| 5.9 | 3.37 | 3.03 | 2.91 | -0.09 | 4.58 | 4.38 | 4.63 | -0.01 | 2.073 | 1.092 | 65.31 | 22.1 |
| 6.0 | 3.01 | 2.95 | 2.92 | -0.23 | 4.75 | 4.67 | 4.72 | -0.01 | 2.064 | 1.142 | 69.43 | 22.8 |
| 6.1 | 2.56 | 2.36 | 2.39 | -0.26 | 4.33 | 4.44 | 4.55 | -0.22 | 1.937 | 1.147 | 70.93 | 22.1 |
| 6.2 | 2.70 | 2.35 | 2.39 | -0.05 | 3.96 | 3.87 | 3.98 | -0.34 | 1.888 | 1.043 | 65.51 | 19.9 |
| 6.3 | 2.74 | 2.48 | 2.59 | 0.05 | 4.10 | 3.72 | 3.96 | -0.25 | 1.912 | 1.026 | 65.54 | 19.8 |
| 6.4 | 2.30 | 2.54 | 2.30 | 0.20 | 3.99 | 3.62 | 4.04 | -0.27 | 1.862 | 1.044 | 67.69 | 19.8 |
| 6.5 | 2.30 | 2.49 | 2.13 | 0.26 | 3.50 | 3.69 | 3.59 | 0.04 | 1.813 | 0.991 | 65.28 | 18.5 |
| 6.6 | 2.42 | 2.22 | 2.19 | 0.01 | 3.52 | 3.56 | 3.53 | 0.04 | 1.800 | 0.983 | 65.74 | 18.2 |
| 6.7 | 2.11 | 2.10 | 1.94 | 0.07 | 3.33 | 3.25 | 3.27 | -0.04 | 1.721 | 0.954 | 64.81 | 17.2 |
| 6.8 | 2.28 | 2.07 | 2.01 | 0.01 | 2.81 | 2.94 | 2.74 | 0.03 | 1.682 | 0.842 | 58.00 | 14.9 |
| 6.9 | 2.68 | 2.22 | 2.46 | -0.07 | 2.87 | 2.56 | 2.61 | -0.08 | 1.745 | 0.768 | 53.68 | 14.1 |
| 7.0 | 2.59 | 2.58 | 2.47 | 0.09 | 3.00 | 2.39 | 2.71 | -0.23 | 1.769 | 0.763 | 54.13 | 14.2 |
| 7.1 | 2.53 | 2.86 | 2.54 | 0.23 | 2.90 | 2.49 | 2.51 | -0.02 | 1.785 | 0.738 | 53.11 | 14.0 |
| 7.2 | 2.51 | 2.85 | 2.75 | 0.06 | 2.74 | 2.64 | 2.49 | -0.02 | 1.798 | 0.729 | 53.22 | 14.0 |
| 7.3 | 2.59 | 2.81 | 2.77 | 0.23 | 2.62 | 2.52 | 2.57 | -0.09 | 1.799 | 0.714 | 52.86 | 13.8 |
| 7.4 | 2.65 | 2.95 | 2.72 | 0.21 | 2.45 | 2.40 | 2.40 | 0.16 | 1.797 | 0.673 | 50.48 | 13.2 |
| 7.5 | 2.88 | 3.12 | 2.95 | 0.05 | 2.32 | 2.33 | 2.17 | 0.10 | 1.835 | 0.620 | 47.09 | 12.8 |
| 7.6 | 3.16 | 3.46 | 3.34 | 0.09 | 2.32 | 2.35 | 2.17 | 0.04 | 1.917 | 0.595 | 45.82 | 13.5 |
| 7.7 | 3.40 | 3.66 | 3.64 | 0.15 | 2.54 | 2.65 | 2.41 | 0.07 | 1.993 | 0.636 | 49.64 | 14.8 |
| 7.8 | 3.39 | 3.69 | 3.79 | 0.19 | 2.71 | 2.88 | 2.77 | 0.14 | 2.024 | 0.688 | 54.43 | 15.8 |
| 7.9 | 3.45 | 3.69 | 3.63 | 0.17 | 2.84 | 3.20 | 3.14 | 0.36 | 2.038 | 0.751 | 60.13 | 16.7 |
| 8.0 | 3.40 | 3.41 | 3.40 | -0.19 | 2.96 | 3.43 | 3.17 | 0.44 | 2.008 | 0.793 | 64.31 | 17.1 |
| 8.1 | 3.38 | 3.16 | 3.36 | -0.36 | 3.06 | 3.41 | 3.20 | 0.16 | 1.989 | 0.810 | 66.50 | 17.1 |
| 8.2 | 3.38 | 3.10 | 3.29 | -0.29 | 3.05 | 3.22 | 3.16 | -0.04 | 1.973 | 0.797 | 66.23 | 16.7 |
| 8.3 | 3.48 | 3.19 | 3.43 | -0.19 | 3.34 | 3.37 | 3.27 | -0.13 | 2.013 | 0.827 | 69.54 | 17.5 |
| 8.4 | 3.10 | 2.92 | 3.24 | -0.04 | 3.46 | 3.34 | 3.49 | -0.09 | 1.963 | 0.874 | 74.41 | 17.7 |
| 8.5 | 3.01 | 2.94 | 3.08 | -0.17 | 3.27 | 3.17 | 3.47 | -0.05 | 1.934 | 0.854 | 73.60 | 17.2 |
| 8.6 | 3.06 | 2.98 | 2.90 | -0.08 | 3.14 | 3.07 | 3.33 | -0.24 | 1.916 | 0.830 | 72.36 | 16.6 |
| 8.7 | 3.13 | 3.15 | 3.08 | 0.07 | 3.15 | 2.99 | 3.00 | -0.14 | 1.934 | 0.788 | 69.46 | 16.2 |
| 8.8 | 3.27 | 3.37 | 3.64 | -0.01 | 2.95 | 2.94 | 3.19 | -0.14 | 1.999 | 0.756 | 67.43 | 16.4 |
| 8.9 | 3.91 | 3.86 | 3.61 | 0.09 | 3.08 | 3.17 | 3.89 | -0.21 | 2.106 | 0.802 | 72.37 | 18.2 |
| 9.0 | 4.09 | 3.98 | 3.01 | 0.18 | 3.99 | 3.85 | 4.08 | -0.24 | 2.135 | 0.931 | 84.91 | 20.3 |
| 9.1 | 3.51 | 3.51 | 2.88 | 0.48 | 4.53 | 4.43 | 3.74 | -0.13 | 2.082 | 1.016 | 93.69 | 20.9 |
| 9.2 | 3.02 | 3.02 | 3.02 | 0.40 | 4.51 | 4.20 | 3.79 | 0.24 | 2.021 | 1.031 | 96.16 | 20.6 |
| 9.3 | 2.84 | 3.32 | 3.00 | 0.28 | 4.51 | 4.22 | 3.87 | 0.29 | 2.031 | 1.035 | 97.54 | 20.8 |
| 9.4 | 2.45 | 3.08 | 3.01 | 0.11 | 4.46 | 4.88 | 3.99 | 0.52 | 2.016 | 1.102 | 105.01 | 21.7 |
| 9.5 | 2.48 | 2.31 | 3.07 | -0.28 | 4.21 | 4.85 | 4.02 | 0.40 | 1.964 | 1.111 | 106.99 | 21.7 |
| 9.6 | 2.60 | 2.25 | 3.29 | -0.31 | 4.31 | 4.33 | 4.41 | 0.08 | 1.980 | 1.099 | 106.89 | 21.6 |
| 9.7 | 2.54 | 2.55 | 3.11 | -0.19 | 4.68 | 4.57 | 5.12 | -0.11 | 2.031 | 1.180 | 115.99 | 23.2 |
| 9.8 | 2.14 | 2.16 | 2.30 | 0.12 | 4.79 | 5.06 | 5.53 | -0.04 | 1.973 | 1.300 | 129.11 | 25.0 |
| 9.9 | 1.95 | 1.41 | 1.60 | -0.09 | 5.02 | 4.96 | 5.56 | 0.28 | 1.882 | 1.375 | 138.01 | 26.2 |
| 10.0 | 1.17 | 1.17 | 0.69 | -0.33 | 5.02 | 4.32 | 5.05 | -0.04 | 1.719 | 1.395 | 141.35 | 26.4 |
| 10.1 | 0.83 | 1.52 | 0.72 | -0.04 | 4.46 | 4.11 | 4.21 | -0.31 | 1.643 | 1.296 | 132.66 | 24.2 |
| 10.2 | 0.79 | 1.52 | 0.95 | 0.28 | 4.03 | 4.44 | 3.96 | -0.05 | 1.639 | 1.265 | 130.79 | 23.6 |
| 10.3 | 1.03 | 1.11 | 1.17 | 0.06 | 3.69 | 4.46 | 3.90 | 0.25 | 1.624 | 1.237 | 129.18 | 22.8 |
| 10.4 | 1.32 | 0.93 | 1.17 | -0.10 | 3.87 | 4.28 | 4.12 | 0.07 | 1.640 | 1.246 | 131.34 | 23.0 |
| 10.5 | 1.10 | 0.76 | 0.84 | -0.01 | 4.21 | 4.19 | 4.23 | 0.06 | 1.613 | 1.304 | 138.82 | 24.4 |
| 10.6 | 0.58 | 0.51 | 0.43 | -0.10 | 4.12 | 3.99 | 3.96 | 0.09 | 1.510 | 1.332 | 143.06 | 25.2 |
| 10.7 | 0.31 | 0.39 | 0.35 | -0.07 | 3.62 | 3.65 | 3.49 | 0.01 | 1.406 | 1.276 | 138.35 | 24.2 |
| 10.8 | 0.53 | 0.52 | 0.58 | -0.07 | 3.19 | 3.24 | 3.10 | 0.06 | 1.373 | 1.158 | 126.76 | 21.2 |
| 10.9 | 0.73 | 0.87 | 0.85 | -0.12 | 3.12 | 3.20 | 3.07 | 0.00 | 1.424 | 1.101 | 121.62 | 19.7 |
| 11.0 | 0.93 | 0.96 | 1.03 | -0.06 | 3.02 | 3.33 | 3.02 | -0.06 | 1.457 | 1.072 | 119.52 | 18.9 |
| 11.1 | 1.14 | 0.96 | 1.33 | 0.02 | 3.18 | 3.49 | 3.22 | -0.02 | 1.522 | 1.084 | 121.93 | 19.2 |
| 11.2 | 1.13 | 0.77 | 1.27 | -0.01 | 3.44 | 3.48 | 3.62 | 0.03 | 1.537 | 1.143 | 129.71 | 20.7 |
| 11.3 | 0.90 | 0.86 | 0.96 | -0.03 | 3.61 | 3.47 | 3.85 | 0.04 | 1.526 | 1.194 | 136.71 | 21.8 |
| 11.4 | 0.66 | 0.67 | 0.55 | -0.06 | 3.55 | 3.74 | 3.82 | 0.05 | 1.481 | 1.251 | 144.50 | 23.3 |
| 11.5 | 0.53 | 0.26 | 0.34 | -0.09 | 3.48 | 3.65 | 3.62 | 0.02 | 1.410 | 1.270 | 148.01 | 24.0 |
| 11.6 | 0.43 | 0.05 | 0.16 | -0.11 | 3.38 | 3.40 | 3.47 | -0.02 | 1.350 | 1.267 | 148.94 | 24.3 |
| 11.7 | 0.30 | -0.05 | 0.04 | -0.09 | 3.39 | 3.10 | 3.25 | -0.09 | 1.293 | 1.256 | 148.92 | 24.4 |
| 11.8 | 0.03 | 0.02 | -0.03 | -0.03 | 3.26 | 2.85 | 3.05 | -0.09 | 1.237 | 1.235 | 147.65 | 24.2 |
| 12.0 | -0.05 | 0.08 | 0.03 | 0.08 | 2.63 | 2.66 | 2.56 | -0.08 | 1.149 | 1.140 | 138.59 | 22.3 |
| 12.5 | 0.46 | 0.37 | 0.58 | -0.07 | 2.44 | 2.35 | 2.31 | -0.10 | 1.201 | 0.986 | 124.88 | 17.4 |
| 13.0 | 0.15 | 0.22 | 0.06 | -0.12 | 2.25 | 2.27 | 2.27 | 0.06 | 1.098 | 1.030 | 135.67 | 19.6 |
| 13.5 | 0.36 | 0.30 | 0.32 | 0.09 | 1.85 | 1.71 | 1.96 | -0.02 | 1.048 | 0.879 | 120.26 | 15.6 |
| 14.0 | 0.75 | 0.71 | 0.63 | 0.08 | 1.61 | 1.56 | 1.54 | -0.05 | 1.099 | 0.714 | 101.34 | 10.6 |
| 14.5 | 0.30 | 0.36 | 0.49 | -0.04 | 1.86 | 1.86 | 1.70 | 0.05 | 1.056 | 0.856 | 125.84 | 14.9 |
| 15.0 | 0.69 | 0.62 | 0.66 | -0.02 | 1.29 | 1.43 | 1.24 | 0.04 | 1.033 | 0.639 | 97.16 | 9.0 |
| 15.5 | 0.94 | 0.99 | 0.93 | 0.03 | 1.18 | 1.22 | 1.26 | 0.00 | 1.117 | 0.547 | 85.87 | 6.5 |
| 16.0 | 1.47 | 1.35 | 1.16 | -0.04 | 1.49 | 1.57 | 1.59 | 0.00 | 1.297 | 0.597 | 96.83 | 8.0 |
| 16.5 | 1.03 | 0.79 | 0.92 | 0.06 | 2.32 | 2.16 | 2.20 | -0.04 | 1.289 | 0.863 | 144.40 | 13.9 |
| 17.0 | 0.34 | 0.51 | 0.43 | -0.02 | 1.53 | 1.62 | 1.36 | 0.03 | 0.996 | 0.755 | 130.08 | 12.5 |
| 17.5 | 0.73 | 0.73 | 0.63 | -0.02 | 1.17 | 1.15 | 1.24 | -0.05 | 1.018 | 0.583 | 103.41 | 7.7 |
| 18.0 | 0.95 | 0.85 | 0.95 | 0.01 | 1.31 | 1.18 | 1.23 | 0.03 | 1.109 | 0.560 | 102.11 | 6.8 |
| 18.5 | 1.13 | 1.12 | 1.13 | 0.05 | 1.26 | 1.24 | 1.24 | -0.03 | 1.184 | 0.526 | 98.64 | 6.2 |
| 19.0 | 1.15 | 1.17 | 1.23 | -0.03 | 1.46 | 1.44 | 1.42 | -0.03 | 1.235 | 0.583 | 112.33 | 7.4 |
| 19.5 | 0.80 | 0.85 | 0.83 | -0.07 | 1.51 | 1.51 | 1.53 | 0.05 | 1.131 | 0.671 | 132.64 | 9.4 |
| 20.0 | 0.95 | 0.99 | 0.95 | -0.02 | 1.10 | 1.14 | 1.10 | 0.01 | 1.104 | 0.504 | 102.19 | 5.7 |
| 20.5 | 1.22 | 1.29 | 1.31 | 0.05 | 1.21 | 1.25 | 1.22 | -0.05 | 1.233 | 0.498 | 103.38 | 5.8 |
| 21.0 | 1.32 | 1.17 | 1.23 | -0.01 | 1.41 | 1.40 | 1.36 | -0.01 | 1.246 | 0.557 | 118.60 | 6.9 |
| 21.5 | 1.47 | 1.48 | 1.55 | 0.05 | 1.55 | 1.53 | 1.62 | -0.09 | 1.355 | 0.579 | 126.17 | 7.9 |
| 22.0 | 1.40 | 1.51 | 1.41 | 0.01 | 1.65 | 1.49 | 1.58 | 0.07 | 1.337 | 0.588 | 131.15 | 7.9 |
| 22.5 | 1.21 | 1.31 | 1.28 | 0.07 | 1.99 | 1.92 | 1.84 | -0.03 | 1.336 | 0.718 | 163.76 | 10.5 |
| 23.0 | 1.19 | 1.26 | 1.28 | 0.05 | 2.06 | 2.05 | 1.99 | -0.06 | 1.347 | 0.755 | 175.89 | 11.4 |

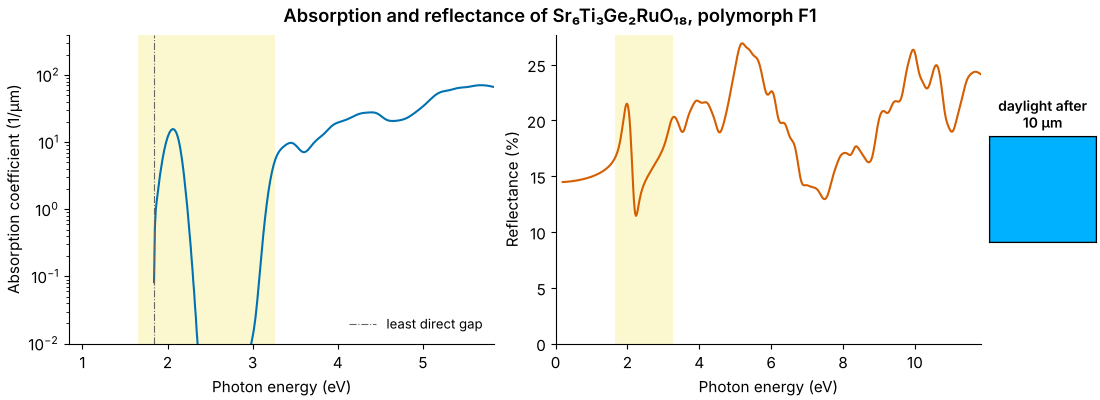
Ordering F1-2 (Cc). The absorption coefficient of the mean permittivity (left), and the reflectance face on as a mean over polarisations, smoothed by 0.05 eV (middle), moved up by 0.79 eV to HSE06's gap. Yellow marks the visible range. The square is the colour of daylight after 10 µm of the crystal, with no loss to reflection.

Daylight that has passed 10 µm of the crystal has the CIELAB coordinates L* 63, a* -38, b* -62, which is blue-green. With no shift it has L* 82, a* 31, b* 138, which is yellow. Daylight and the eye are the CIE's standards, D65 and the observer of 1931.

These are the most prominent peaks of the mean ε₂ between bands below 12 eV, after smoothing by 0.1 eV. The shares are those of the transitions within 0.25 eV of each, by the shells on which they start and end.

| Energy (eV) | ε₂ | Largest shares |
| --- | --- | --- |
| 2.04 | 2.16 | Ru d → Ru d 37%, O p → Ru d 19% and Ru d → O p 13% |
| 4.30 | 3.04 | O p → Ru d 34%, O p → Ti d 25% and O p → O p 14% |
| 5.38 | 5.71 | O p → Ti d 70% and O p → O p 12% |
| 9.86 | 5.03 | O p → Sr d 47%, O p → Ti d 14% and O p → O p 11% |
| 11.38 | 3.63 | O p → Sr d 61% and O p → O p 10% |

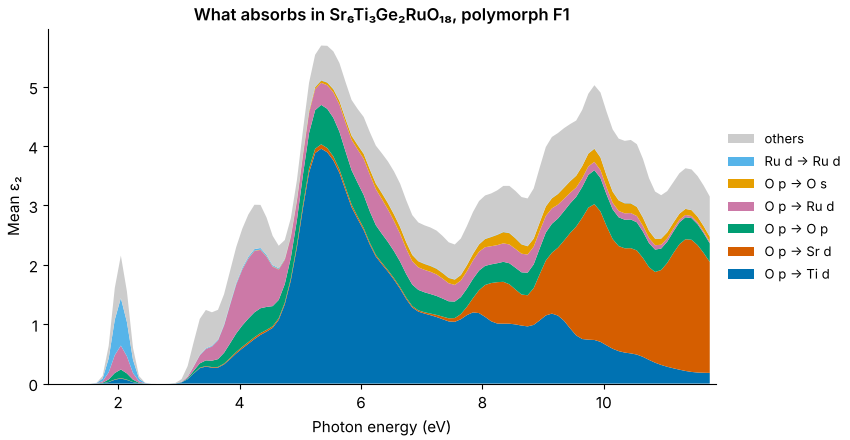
Ordering F1-2 (Cc). The mean ε₂, moved up by 0.79 eV to HSE06's gap, smoothed by 0.1 eV and split by the shells on which its transitions start and end. The shares are those at the coarser mesh's points, by the states' weights in the atoms' spheres.

#### Energy loss and films

A fast electron loses energy in proportion to −Im(1/ε), which peaks at a plasmon, where ε₁ passes through zero. A peak at which ε₁ stays far from zero comes from transitions between bands, and the main plasmon can lie above the range shown. Local fields, which are left out, move such peaks, and transitions above 30 eV count here only by their static part.

A free-standing film of thickness d passes the share |(1 − r²) e^(iδ) / (1 − r² e^(2iδ))|² of the light, with r = (√ε − 1)/(√ε + 1) and δ = 2π √ε d/λ. The table gives it in %, for the mean permittivity.

| Wavelength (nm) | 50 nm | 200 nm | 1000 nm |
| --- | --- | --- | --- |
| 193 | 3.0 | 0.0 | 0.0 |
| 248 | 11.3 | 0.1 | 0.0 |
| 355 | 40.4 | 10.7 | 0.0 |
| 405 | 51.2 | 48.4 | 61.8 |
| 486 | 55.0 | 87.1 | 64.5 |
| 589 | 35.5 | 5.1 | 0.0 |
| 656 | 42.5 | 35.0 | 9.0 |
| 1064 | 75.3 | 86.1 | 66.6 |
| 1550 | 86.4 | 56.7 | 92.9 |
| 2500 | 94.2 | 60.6 | 76.6 |

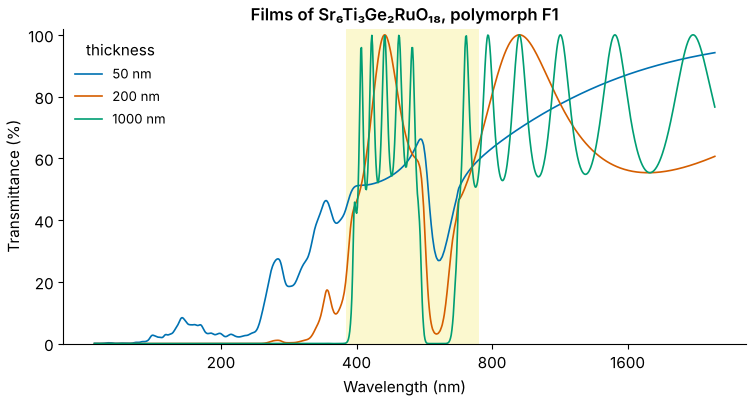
Ordering F1-2 (Cc). The transmittance of free-standing films of fine grains, with their interference fringes, moved up by 0.79 eV to HSE06's gap. Yellow marks the visible range.

#### Refractive index

Under the gap the principal indices are the roots of the tensor's eigenvalues, and the birefringence is the greatest less the least. The lattice's part, which lowers the index in the infrared, is left out.

| Wavelength (nm) | Least | Middle | Greatest | Mean | Birefringence |
| --- | --- | --- | --- | --- | --- |
| 1064 | 2.227 | 2.265 | 2.337 | 2.276 | 0.110 |
| 1550 | 2.210 | 2.239 | 2.294 | 2.248 | 0.084 |
| 2500 | 2.202 | 2.227 | 2.276 | 2.235 | 0.074 |
| 5000 | 2.198 | 2.221 | 2.268 | 2.229 | 0.070 |

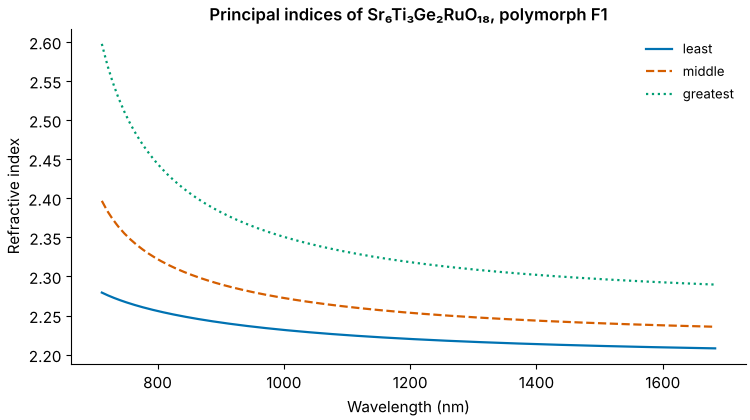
Ordering F1-2 (Cc). The three principal refractive indices where the crystal doesn't absorb by direct transitions, moved up by 0.79 eV to HSE06's gap. The lattice's part is left out.

Up to 1.38 eV the mean permittivity fits Sellmeier's form n² = 4.1510 + 0.8104 λ²/(λ² − 0.24475), with λ in µm, and misses by 5.3e-04 as a root mean square. From it come the group index, n − λ dn/dλ, and the dispersion of the group velocity, λ³/(2πc²) d²n/dλ². The lattice's part, which turns the dispersion negative in the infrared, is left out.

| Wavelength (nm) | Index | Group index | Dispersion (fs²/mm) |
| --- | --- | --- | --- |
| 1064 | 2.277 | 2.402 | 955 |
| 1550 | 2.248 | 2.293 | 429 |
| 2500 | 2.235 | 2.250 | 215 |

#### As a solar absorber

A film of thickness d with a mirror behind it absorbs the share 1 − exp(−2αd) of each energy in the standard spectrum AM1.5G (ASTM G173, 1000 W/m²), which gives its short-circuit current J. Its dark current is taken as the emission of a perfect absorber with its gap of 1.7550 eV, without spin–orbit coupling, at 300 K: J₀ = 2πq (kT)³ (x² + 2x + 2) exp(−x)/(h³c²) = 4.27e-24 mA/cm², with q the electron's charge and x the gap over kT. So a weak edge lowers the current, and isn't allowed to raise the open-circuit voltage, V = kT ln(J/J₀ + 1)/q. The efficiency is the greatest power on the diode's curve, J × V × the fill factor, over the sunlight's. All the sunlight above the gap would give 20.9 mA/cm² and 28.0%, which is Shockley and Queisser's limit. Defects, reflection and transport are left out.

| Thickness (nm) | J (mA/cm²) | Share of the light above the gap (%) | V (V) | Fill factor | Efficiency (%) |
| --- | --- | --- | --- | --- | --- |
| 50 | 4.64 | 22 | 1.431 | 0.911 | 6.0 |
| 100 | 6.52 | 31 | 1.440 | 0.911 | 8.5 |
| 200 | 8.02 | 38 | 1.445 | 0.911 | 10.6 |
| 500 | 9.38 | 45 | 1.449 | 0.912 | 12.4 |
| 1000 | 10.11 | 48 | 1.451 | 0.912 | 13.4 |
| 2000 | 10.67 | 51 | 1.452 | 0.912 | 14.1 |
| 5000 | 11.27 | 54 | 1.454 | 0.912 | 14.9 |

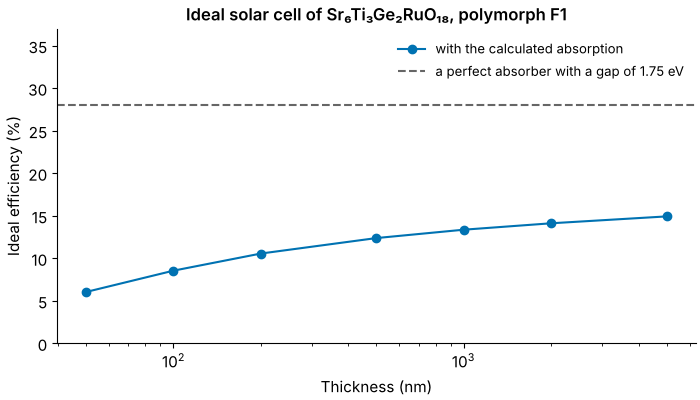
Ordering F1-2 (Cc). An ideal solar cell's efficiency against the film's thickness, with two passes of the light and a perfect absorber's dark current.

#### Error bars

Each value was found again from the coarser mesh's spectrum, and with the gap raised by its own error bar. Its error bar is the root of the sum of the two changes' squares. That covers the sampling of the Brillouin zone alone. The last column has each value with r²SCAN+rVV10+U's own gap, and so shows how much it hangs on the functional. Neither covers excitons, local fields or the lattice's motion.

|  | Finer mesh | Coarser mesh | Gap raised by its error bar | ± | Shifted by 1.04 eV | With no shift |
| --- | --- | --- | --- | --- | --- | --- |
| Mean electronic permittivity after the shift | 4.961 | 5.001 | 4.960 | 0.040 | 4.820 | 5.550 |
| Least principal permittivity | 4.824 | 4.847 | 4.824 | 0.023 | 4.701 | 5.307 |
| Greatest principal permittivity | 5.131 | 5.197 | 5.131 | 0.066 | 4.969 | 5.853 |
| Mean index at 1064 nm | 2.2764 | 2.2872 | 2.2762 | 0.0108 | 2.2334 | – |
| Birefringence at 1064 nm without local fields | 0.1102 | 0.1197 | 0.1101 | 0.0094 | 0.0876 | – |
| Energy at which absorption first reaches 1 per µm (eV) | 1.863 | 1.856 | 1.864 | 0.007 | 2.106 | 1.090 |
| Absorption 0.5 eV above the least direct gap (1/µm) | 0.02 | 0.03 | 0.02 | 0.01 | 0.02 | 0.01 |
| Absorption 1 eV above the least direct gap (1/µm) | 0.00 | 0.00 | 0.00 | 0.00 | 0.00 | 0.00 |
| Ideal solar efficiency of a 500 nm film (%) | 12.38 | 12.69 | 12.38 | 0.31 | 10.52 | 12.78 |
| Ideal solar efficiency of a 2 µm film (%) | 14.12 | 14.34 | 14.13 | 0.22 | 11.90 | 14.84 |
| Solar limit of a perfect absorber with the same gap (%) | 28.04 | 28.04 | 28.02 | 0.02 | 22.77 | 31.21 |
| Reflectance at 589 nm (%) | 18.35 | 17.02 | 18.42 | 1.34 | 19.02 | 17.56 |

The error bar of HSE06's gaps is the 0.0009 eV between its two meshes, and covers the mesh alone.

### Ordering F1-1 (P1)

#### Set-up

The cell has 60 atoms, and these vectors in Å, which fix the axes x, y and z and all fractional coordinates: a₁ = (9.4662, 0.0002, -0.0010); a₂ = (-4.7259, 8.2029, -0.0011); a₃ = (-1.5883, -2.7481, 8.9343). The ground state is that of r²SCAN+rVV10 in VASP, at 600 eV on a 2×2×2 mesh, with 496 valence electrons. A Hubbard U − J of 1.7 eV on the d shell of Ru is added, as calculated in VASP for this composition, chosen within the range tried to match HSE06's moment, and the structure is kept as it was relaxed, without a U and with the relaxation's own spins. The spins are parallel, as in the relaxation, which need not be the lowest order.

```
       N       E                     dE             d eps       ncg     rms          rms(c)
DAV:   1     0.142163643332E+05    0.14216E+05   -0.19644E+05 13192   0.368E+03
DAV:   2     0.339260762529E+04   -0.10824E+05   -0.10124E+05 11496   0.154E+03
DAV:   3    -0.153530404826E+03   -0.35461E+04   -0.32756E+04 16592   0.662E+02
DAV:   4    -0.981309571484E+03   -0.82778E+03   -0.78150E+03 18600   0.382E+02
DAV:   5    -0.111276010007E+04   -0.13145E+03   -0.12864E+03 19456   0.151E+02
DAV:   6    -0.113300846663E+04   -0.20248E+02   -0.19872E+02 19456   0.791E+01    0.836E+01
DAV:   7    -0.905780758048E+03    0.22723E+03   -0.67269E+01 18544   0.374E+01    0.740E+01
DAV:   8    -0.819065549029E+03    0.86715E+02   -0.15244E+02 17976   0.568E+01    0.449E+01
DAV:   9    -0.814470115738E+03    0.45954E+01   -0.17164E+02 18640   0.532E+01    0.422E+01
DAV:  10    -0.813095465440E+03    0.13747E+01   -0.22711E+01 18408   0.311E+01    0.411E+01
DAV:  11    -0.812214047615E+03    0.88142E+00   -0.29542E+00 19256   0.789E+00    0.421E+01
DAV:  12    -0.810958310817E+03    0.12557E+01   -0.22423E+00 17568   0.925E+00    0.346E+01
DAV:  13    -0.811292562851E+03   -0.33425E+00   -0.82979E+00 15872   0.142E+01    0.126E+01
DAV:  14    -0.811195530731E+03    0.97032E-01   -0.38558E+00 18432   0.109E+01    0.951E+00
DAV:  15    -0.810992338616E+03    0.20319E+00   -0.75211E-01 18704   0.565E+00    0.103E+01
DAV:  16    -0.811328153086E+03   -0.33581E+00   -0.15788E+00 17248   0.656E+00    0.100E+01
DAV:  17    -0.811001335341E+03    0.32682E+00   -0.31375E-01 17736   0.453E+00    0.813E+00
DAV:  18    -0.810999427633E+03    0.19077E-02   -0.11074E-01 18000   0.136E+00    0.743E+00
DAV:  19    -0.811024910192E+03   -0.25483E-01   -0.25468E-02 18280   0.808E-01    0.637E+00
DAV:  20    -0.811004630078E+03    0.20280E-01   -0.20232E-02 17408   0.836E-01    0.523E+00
DAV:  21    -0.810989445130E+03    0.15185E-01   -0.65589E-02 17352   0.153E+00    0.294E+00
DAV:  22    -0.810981612768E+03    0.78324E-02   -0.22094E-02 19144   0.715E-01    0.230E+00
DAV:  23    -0.810976634385E+03    0.49784E-02   -0.24662E-02 17936   0.730E-01    0.155E+00
DAV:  24    -0.810975696920E+03    0.93747E-03   -0.65000E-03 18392   0.579E-01    0.903E-01
DAV:  25    -0.810977913829E+03   -0.22169E-02   -0.14569E-02 18288   0.521E-01    0.726E-01
DAV:  26    -0.810977462094E+03    0.45174E-03   -0.15588E-03 17856   0.252E-01    0.653E-01
DAV:  27    -0.810976480174E+03    0.98192E-03   -0.10717E-03 15136   0.219E-01    0.503E-01
DAV:  28    -0.810976484428E+03   -0.42541E-05   -0.31074E-04 14856   0.764E-02    0.485E-01
DAV:  29    -0.810976742738E+03   -0.25831E-03   -0.63975E-04 15184   0.124E-01    0.367E-01
DAV:  30    -0.810976749595E+03   -0.68578E-05   -0.30153E-04 14816   0.805E-02    0.265E-01
DAV:  31    -0.810976803833E+03   -0.54237E-04   -0.24278E-04 12800   0.671E-02    0.119E-01
DAV:  32    -0.810976805576E+03   -0.17428E-05   -0.23990E-05  7368   0.375E-02
   1 F= -.81097681E+03 E0= -.81097681E+03  d E =-.219401E-36  mag=     4.0008
```

Its density was then held while many empty bands were found on other meshes. ε₂ is the sum of the squared dipoles of all the vertical transitions at each energy, broadened by Gaussians of 0.1 eV, since tetrahedra need too much memory in so large a cell. This treats electrons and holes as independent, so it has no excitons, no local fields and no transitions that need a phonon. These are the optical run's main settings.

```
ENCUT = 600
NBANDS = 450
ISMEAR = 0
SIGMA = 0.1
ISPIN = 2
LDAU = True
LDAUL = -1 -1 -1 -1 2
LDAUU = 0.0 0.0 0.0 0.0 1.7
METAGGA = R2SCAN
LUSE_VDW = True
BPARAM = 11.95
CPARAM = 0.0093
ICHARG = 11
LOPTICS = True
OMEGAMAX = 120
NEDOS = 12001
CSHIFT = 1e-06
```

#### Convergence

On the 1×1×1 mesh VASP's real part begins with the static tensor:

```
  frequency dependent      REAL DIELECTRIC FUNCTION (independent particle, no local field effects) density-density
     E(ev)        X           Y           Z
    0.000000    5.555543    5.698611    5.445038
```

On the 2×2×2 mesh VASP's real part begins with the static tensor:

```
  frequency dependent      REAL DIELECTRIC FUNCTION (independent particle, no local field effects) density-density
     E(ev)        X           Y           Z
    0.000000    5.583184    5.785480    5.297519
```

| Mesh | Distinct points | Bands | Complete to (eV) | Least direct gap (eV) | ε₁(0) along x | Along y | Along z | Mean |
| --- | --- | --- | --- | --- | --- | --- | --- | --- |
| 1×1×1 | 1 | 464 | 21.43 | 0.926 | 5.554 | 5.696 | 5.444 | 5.565 |
| 2×2×2 | 8 | 464 | 20.86 | 0.898 | 5.581 | 5.783 | 5.297 | 5.553 |

A run is complete up to its top band's lowest level, measured from the valence top. VASP rounds the number of bands up to suit its processors, so two meshes can have unlike numbers. The finer mesh is the one used from here on. As a check, the static limit was also summed directly from the dipoles at the mesh's points, as ε = 1 + (8π e²/V) Σ w r²/ΔE, where r² is the squared dipole as a mean over x, y and z, with e² = 14.400 eV Å, V = 693.71 Å³ and w each point's weight with its spins. That gives 5.553, against 5.555 from VASP. Up to 18 eV, where both runs are complete, this sum is 5.052 on the coarser mesh and 5.047 on the finer. The table shows how this sum and the oscillator strengths build up with the transitions' energy.

| Up to (eV) | ε₁(0) so far | Electrons' worth of strength |
| --- | --- | --- |
| 1 | 1.004 | 0.00 |
| 2 | 1.366 | 0.27 |
| 3 | 1.566 | 1.00 |
| 4 | 2.006 | 3.68 |
| 5 | 2.705 | 10.93 |
| 6 | 3.184 | 18.06 |
| 7 | 3.432 | 23.35 |
| 8 | 3.699 | 30.89 |
| 10 | 4.294 | 55.08 |
| 12 | 4.641 | 75.88 |
| 14 | 4.818 | 90.81 |
| 16 | 4.949 | 105.87 |
| 18 | 5.047 | 119.92 |
| 20 | 5.139 | 136.52 |
| 22 | 5.238 | 158.71 |
| 24 | 5.370 | 194.41 |
| 26 | 5.483 | 229.03 |
| 28 | 5.502 | 235.92 |
| 30 | 5.509 | 239.00 |
| all | 5.553 | 272.52 |

A complete set of bands would give about the cell's 496 electrons, so 223 are missing, all in transitions above 20.86 eV. One electron's strength at the energy ΔE adds (4π e² ħ²/mV)/ΔE² = 1.99 eV²/ΔE² to the static permittivity. So the permittivity here is too low, by at most 223 × 1.99/20.86² = 1.02, and by less as far as those transitions lie higher.

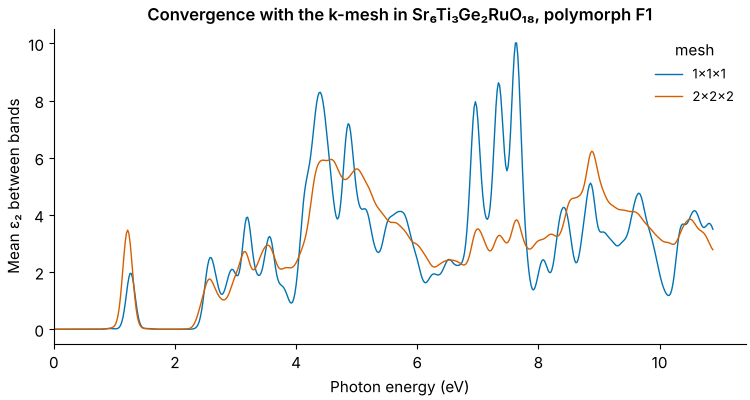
Ordering F1-1 (P1). The mean ε₂ of transitions between bands on each k-mesh, as calculated, with no shift and no further smoothing.

#### The gap

The band edges were sought on the finer mesh and in a further run at the held density, at Γ and at the points where the band edges lay without a U. These are VASP's levels in eV round the gap, where the edges and the least direct gap lie.

```
 spin component 2
 k-point     1 :       0.5000    0.5000    0.0000
  band No.  band energies     occupation
    245       6.3101      1.00000
    246       6.3720      1.00000
    247       7.2700      0.00000
    248       7.5379      0.00000
 spin component 2
 k-point     3 :       0.0000    0.0000    0.0000
  band No.  band energies     occupation
    245       6.2441      1.00000
    246       6.2667      1.00000
    247       7.1933      0.00000
    248       7.5081      0.00000
```

So r²SCAN+rVV10+U has the valence top at (0.5, 0.5, 0), spin 2 and the conduction bottom at Γ, spin 2, and its gap is 7.1933 − 6.3720 = 0.821 eV. The least direct gap is 0.898 eV, at (0.5, 0.5, 0), spin 2.

A semilocal functional tends to make gaps too narrow, so the levels were calculated again in the hybrid HSE06, with no U. A gap needs fewer k-points than a spectrum does. It was run at 500 eV on a 2×2×1 mesh, with the points where the band edges lay without a U added at no weight where the mesh lacks them. r²SCAN+U was run first with the same settings and no rVV10, to give the starting orbitals and a gap to compare with.

```
 spin component 1
 k-point     1 :       0.0000    0.0000    0.0000
  band No.  band energies     occupation
    249       5.8270      1.00000
    250       5.8473      1.00000
    251       8.7447      0.00000
    252       8.8039      0.00000
 k-point     2 :       0.5000    0.0000    0.0000
  band No.  band energies     occupation
    249       5.8254      1.00000
    250       5.8596      1.00000
    251       8.7696      0.00000
    252       8.7813      0.00000
 k-point     3 :       0.0000    0.5000    0.0000
  band No.  band energies     occupation
    249       5.8249      1.00000
    250       5.8574      1.00000
    251       8.7697      0.00000
    252       8.7826      0.00000
 k-point     4 :       0.5000    0.5000    0.0000
  band No.  band energies     occupation
    249       5.7956      1.00000
    250       5.8522      1.00000
    251       8.7309      0.00000
    252       8.7827      0.00000
 k-point     5 :       0.3333    0.0000    0.3333
  band No.  band energies     occupation
    249       5.8248      1.00000
    250       5.8589      1.00000
    251       8.7684      0.00000
    252       8.7887      0.00000
 spin component 2
 k-point     1 :       0.0000    0.0000    0.0000
  band No.  band energies     occupation
    245       6.2612      1.00000
    246       6.2792      1.00000
    247       7.2130      0.00000
    248       7.5185      0.00000
 k-point     2 :       0.5000    0.0000    0.0000
  band No.  band energies     occupation
    245       6.3075      1.00000
    246       6.3523      1.00000
    247       7.4332      0.00000
    248       7.5256      0.00000
 k-point     3 :       0.0000    0.5000    0.0000
  band No.  band energies     occupation
    245       6.3086      1.00000
    246       6.3499      1.00000
    247       7.4318      0.00000
    248       7.5262      0.00000
 k-point     4 :       0.5000    0.5000    0.0000
  band No.  band energies     occupation
    245       6.3239      1.00000
    246       6.3864      1.00000
    247       7.2878      0.00000
    248       7.5537      0.00000
 k-point     5 :       0.3333    0.0000    0.3333
  band No.  band energies     occupation
    245       6.3288      1.00000
    246       6.3674      1.00000
    247       7.3789      0.00000
    248       7.5470      0.00000
```

Its gap is 7.2130 − 6.3864 = 0.827 eV, and its least direct gap among these few points 0.901 eV. The hybrid then took these settings and cycles.

```
ENCUT = 500
NBANDS = 288
ISPIN = 2
GGA = PE
LHFCALC = True
HFSCREEN = 0.20787
PRECFOCK = Fast
```

```
       N       E                     dE             d eps       ncg     rms          rms(c)
DAV:   1    -0.611729448594E+03   -0.61173E+03   -0.85018E+00 10192   0.208E+01    0.116E+01
DAV:   2    -0.611628007059E+03    0.10144E+00   -0.83637E-01 10800   0.492E+00    0.135E+01
DAV:   3    -0.611576946987E+03    0.51060E-01   -0.18979E-01 11136   0.265E+00    0.128E+01
DAV:   4    -0.611575125037E+03    0.18219E-02   -0.39265E-02 10448   0.100E+00    0.105E+01
DAV:   5    -0.611571457550E+03    0.36675E-02   -0.10088E-02  7760   0.430E-01    0.814E+00
DAV:   6    -0.611570278703E+03    0.11788E-02   -0.23291E-03  4048   0.295E-01    0.615E+00
DAV:   7    -0.611569758586E+03    0.52012E-03   -0.14805E-03  3456   0.305E-01
   1 F= -.61156976E+03 E0= -.61156976E+03  d E =-.161405E-17  mag=     4.0000
```

These are its levels at every point that was run.

```
 spin component 1
 k-point     1 :       0.0000    0.0000    0.0000
  band No.  band energies     occupation
    249       5.2167      1.00000
    250       5.2368      1.00000
    251       9.2236      0.00000
    252       9.2733      0.00000
 k-point     2 :       0.5000    0.0000    0.0000
  band No.  band energies     occupation
    249       5.2145      1.00000
    250       5.2514      1.00000
    251       9.2558      0.00000
    252       9.2688      0.00000
 k-point     3 :       0.0000    0.5000    0.0000
  band No.  band energies     occupation
    249       5.2150      1.00000
    250       5.2487      1.00000
    251       9.2580      0.00000
    252       9.2698      0.00000
 k-point     4 :       0.5000    0.5000    0.0000
  band No.  band energies     occupation
    249       5.1843      1.00000
    250       5.2450      1.00000
    251       9.2223      0.00000
    252       9.2317      0.00000
 k-point     5 :       0.3333    0.0000    0.3333
  band No.  band energies     occupation
    249       5.2189      1.00000
    250       5.2558      1.00000
    251       9.2386      0.00000
    252       9.2691      0.00000
 spin component 2
 k-point     1 :       0.0000    0.0000    0.0000
  band No.  band energies     occupation
    245       5.6348      1.00000
    246       5.6573      1.00000
    247       7.3567      0.00000
    248       7.6741      0.00000
 k-point     2 :       0.5000    0.0000    0.0000
  band No.  band energies     occupation
    245       5.6711      1.00000
    246       5.7176      1.00000
    247       7.5724      0.00000
    248       7.6928      0.00000
 k-point     3 :       0.0000    0.5000    0.0000
  band No.  band energies     occupation
    245       5.6728      1.00000
    246       5.7143      1.00000
    247       7.5720      0.00000
    248       7.6929      0.00000
 k-point     4 :       0.5000    0.5000    0.0000
  band No.  band energies     occupation
    245       5.6843      1.00000
    246       5.7462      1.00000
    247       7.4348      0.00000
    248       7.7201      0.00000
 k-point     5 :       0.3333    0.0000    0.3333
  band No.  band energies     occupation
    245       5.6965      1.00000
    246       5.7381      1.00000
    247       7.5200      0.00000
    248       7.7086      0.00000
```

The valence top lies at (0.5, 0.5, 0) in spin 2 and the conduction bottom at Γ in spin 2, so the gap is 7.3567 − 5.7462 = 1.611 eV. Among these points the least direct gap is 1.689 eV, at (0.5, 0.5, 0). At the same settings the hybrid thus changes the gap by +0.784 eV. Those settings, with no rVV10, a lower cutoff and fewer points, take the gap from r²SCAN+rVV10+U's 0.821 to 0.827 eV, which no error bar here covers. Against the gap of the spectrum's own bands, HSE06's lies 1.6105 − 0.8213 = 0.7892 eV higher. Moving all their empty levels up by that puts their least direct gap at 0.898 + 0.789 = 1.69 eV.

These are the gaps within each spin, from the levels of those two runs.

| Spin | r²SCAN+U (eV) | HSE06 (eV) | Change |
| --- | --- | --- | --- |
| 1 | 2.871 | 3.966 | +1.095 |
| 2 | 0.827 | 1.610 | +0.783 |

So one shift doesn't suit every transition. The table of error bars also has the values with all of them moved by 1.095 eV, which shows what that could do to the permittivity and index, and doesn't apply to the edge.

For an error bar both were run again on a 1×1×1 mesh. First r²SCAN+U, then HSE06:

```
 spin component 2
 k-point     2 :       0.3333    0.0000    0.3333
  band No.  band energies     occupation
    245       6.3345      1.00000
    246       6.3763      1.00000
    247       7.3766      0.00000
    248       7.5182      0.00000
 spin component 2
 k-point     1 :       0.0000    0.0000    0.0000
  band No.  band energies     occupation
    245       6.2604      1.00000
    246       6.2911      1.00000
    247       7.2149      0.00000
    248       7.4960      0.00000
```

```
 spin component 2
 k-point     2 :       0.3333    0.0000    0.3333
  band No.  band energies     occupation
    245       5.7097      1.00000
    246       5.7565      0.99955
    247       7.5192      0.00000
    248       7.6836      0.00000
 spin component 2
 k-point     1 :       0.0000    0.0000    0.0000
  band No.  band energies     occupation
    245       5.6298      1.00000
    246       5.6611      1.00000
    247       7.3754      0.00000
    248       7.6683      0.00000
```

Here the gaps are 7.2149 − 6.3763 = 0.839 eV and 7.3754 − 5.7565 = 1.619 eV, so the hybrid's change is +0.780 eV. HSE06's gaps on the two meshes differ by |1.6105 − 1.6189| = 0.0084 eV.

Heavy atoms' orbitals make up part of the band edges, so r²SCAN+U was also run with spinors and spin–orbit coupling, self-consistently on a 2×2×2 mesh with the points where the band edges lay without a U added, and with the spins along z. These are the edges without the coupling, and then with it, where each level holds one electron.

```
 spin component 2
 k-point     4 :       0.5000    0.5000    0.0000
  band No.  band energies     occupation
    245       6.3276      1.00000
    246       6.3850      1.00000
    247       7.2899      0.00000
    248       7.5531      0.00000
 spin component 2
 k-point     1 :       0.0000    0.0000    0.0000
  band No.  band energies     occupation
    245       6.2588      1.00000
    246       6.2838      1.00000
    247       7.2148      0.00000
    248       7.5254      0.00000
```

```
 k-point     4 :       0.5000    0.5000    0.0000
  band No.  band energies     occupation
    493       5.7884      1.00000
    494       5.8469      1.00000
    495       6.3233      1.00000
    496       6.3882      1.00000
    497       7.2854      0.00000
    498       7.5398      0.00000
    499       7.5887      0.00000
    500       7.7523      0.00000
 k-point     1 :       0.0000    0.0000    0.0000
  band No.  band energies     occupation
    493       5.8078      1.00000
    494       5.8516      1.00000
    495       6.2502      1.00000
    496       6.2973      1.00000
    497       7.2137      0.00000
    498       7.4889      0.00000
    499       7.5780      0.00000
    500       7.8160      0.00000
```

The gap goes from 7.2148 − 6.3850 = 0.830 eV to 7.2137 − 6.3882 = 0.825 eV, a change of -0.004 eV. Added to HSE06's gap, that gives 1.61 eV. The spectrum below leaves the coupling out.

#### Which transitions are allowed

A transition's oscillator strength along an axis is f = ΔE |r|² / (ħ²/2m), with r the dipole between its two states, read from VASP's file WAVEDER. It is added up over degenerate levels, for one spin. ħ²/2m is 3.810 eV Å². Here and below, physical constants are CODATA's. V1 is the highest filled band and C1 the lowest empty one. Here a transition counts as allowed if f reaches 0.05 along some axis, as forbidden if it stays under 0.001, and as weak in between. These are the lowest at the points of the further run, among those from at most the 11 highest filled bands to at most the 7 lowest empty ones, with r²SCAN+rVV10+U's own energies.

At (0.5, 0.5, 0):

| ΔE (eV) | Spin | From | To | r² along x, y, z (Å²) | f along x | f along y | f along z | Kind |
| --- | --- | --- | --- | --- | --- | --- | --- | --- |
| 0.898 | 2 | V1 (Ru d 60% and O p 32%) | C1 (Ru d 60%, Ti d 22% and O p 14%) | 0.0119, 0.0036, 0.0000 | 0.0028 | 0.0008 | 0.0000 | weak |
| 0.960 | 2 | V2 (Ru d 60% and O p 31%) | C1 (Ru d 60%, Ti d 22% and O p 14%) | 0.0135, 0.0485, 0.0001 | 0.0034 | 0.0122 | 0.0000 | weak |
| 1.166 | 2 | V1 (Ru d 60% and O p 32%) | C2 (Ru d 62%, O p 22% and Ti d 12%) | 0.5338, 0.1605, 0.0000 | 0.1633 | 0.0491 | 0.0000 | allowed |
| 1.191 | 2 | V1 (Ru d 60% and O p 32%) | C3 (Ru d 62%, O p 23% and Ti d 13%) | 0.2602, 0.7246, 0.0787 | 0.0813 | 0.2264 | 0.0246 | allowed |
| 1.228 | 2 | V2 (Ru d 60% and O p 31%) | C2 (Ru d 62%, O p 22% and Ti d 12%) | 0.2347, 0.7349, 0.0613 | 0.0756 | 0.2368 | 0.0198 | allowed |
| 1.252 | 2 | V2 (Ru d 60% and O p 31%) | C3 (Ru d 62%, O p 23% and Ti d 13%) | 0.3951, 0.1434, 0.0000 | 0.1299 | 0.0471 | 0.0000 | allowed |
| 1.371 | 2 | V1 (Ru d 60% and O p 32%) | C4 (Ru d 60%, O p 22% and Ti d 14%) | 0.0043, 0.0206, 0.0005 | 0.0015 | 0.0074 | 0.0002 | weak |
| 1.433 | 2 | V2 (Ru d 60% and O p 31%) | C4 (Ru d 60%, O p 22% and Ti d 14%) | 0.0132, 0.0063, 0.0000 | 0.0050 | 0.0024 | 0.0000 | weak |
| 2.089 | 2 | V3 (O p 98%) | C1 (Ru d 60%, Ti d 22% and O p 14%) | 0.0006, 0.0002, 0.0000 | 0.0003 | 0.0001 | 0.0000 | forbidden |
| 2.175 | 2 | V4 (O p 98%) | C1 (Ru d 60%, Ti d 22% and O p 14%) | 0.0000, 0.0001, 0.0005 | 0.0000 | 0.0001 | 0.0003 | forbidden |
| 2.241 | 2 | V5 (O p 98%) | C1 (Ru d 60%, Ti d 22% and O p 14%) | 0.0005, 0.0001, 0.0000 | 0.0003 | 0.0001 | 0.0000 | forbidden |
| 2.357 | 2 | V3 (O p 98%) | C2 (Ru d 62%, O p 22% and Ti d 12%) | 0.0000, 0.0000, 0.0000 | 0.0000 | 0.0000 | 0.0000 | forbidden |

At (0.333, 0, 0.333):

| ΔE (eV) | Spin | From | To | r² along x, y, z (Å²) | f along x | f along y | f along z | Kind |
| --- | --- | --- | --- | --- | --- | --- | --- | --- |
| 1.009 | 2 | V1 (Ru d 60% and O p 31%) | C1 (Ru d 60%, O p 19% and Ti d 17%) | 0.0005, 0.0191, 0.0017 | 0.0001 | 0.0051 | 0.0005 | weak |
| 1.048 | 2 | V2 (Ru d 60% and O p 30%) | C1 (Ru d 60%, O p 19% and Ti d 17%) | 0.0109, 0.0507, 0.0020 | 0.0030 | 0.0139 | 0.0006 | weak |
| 1.180 | 2 | V1 (Ru d 60% and O p 31%) | C2 (Ru d 62%, O p 22% and Ti d 13%) | 0.4372, 0.3348, 0.0005 | 0.1354 | 0.1037 | 0.0001 | allowed |
| 1.219 | 2 | V2 (Ru d 60% and O p 30%) | C2 (Ru d 62%, O p 22% and Ti d 13%) | 0.1004, 0.5097, 0.0436 | 0.0321 | 0.1631 | 0.0140 | allowed |
| 1.223 | 2 | V1 (Ru d 60% and O p 31%) | C3 (Ru d 62%, O p 23% and Ti d 12%) | 0.3965, 0.2383, 0.0303 | 0.1273 | 0.0765 | 0.0097 | allowed |
| 1.263 | 2 | V2 (Ru d 60% and O p 30%) | C3 (Ru d 62%, O p 23% and Ti d 12%) | 0.2074, 0.4428, 0.0014 | 0.0687 | 0.1467 | 0.0005 | allowed |
| 1.436 | 2 | V1 (Ru d 60% and O p 31%) | C4 (Ru d 63%, O p 23% and Ti d 11%) | 0.0013, 0.0016, 0.0005 | 0.0005 | 0.0006 | 0.0002 | forbidden |
| 1.475 | 2 | V2 (Ru d 60% and O p 30%) | C4 (Ru d 63%, O p 23% and Ti d 11%) | 0.0038, 0.0132, 0.0000 | 0.0015 | 0.0051 | 0.0000 | weak |
| 2.222 | 2 | V3 (O p 98%) | C1 (Ru d 60%, O p 19% and Ti d 17%) | 0.0003, 0.0000, 0.0000 | 0.0002 | 0.0000 | 0.0000 | forbidden |
| 2.266 | 2 | V4 (O p 97%) | C1 (Ru d 60%, O p 19% and Ti d 17%) | 0.0001, 0.0001, 0.0000 | 0.0001 | 0.0001 | 0.0000 | forbidden |
| 2.324 | 2 | V5 (O p 98%) | C1 (Ru d 60%, O p 19% and Ti d 17%) | 0.0023, 0.0038, 0.0034 | 0.0014 | 0.0023 | 0.0021 | weak |
| 2.393 | 2 | V3 (O p 98%) | C2 (Ru d 62%, O p 22% and Ti d 13%) | 0.0006, 0.0002, 0.0000 | 0.0003 | 0.0001 | 0.0000 | forbidden |

At Γ:

| ΔE (eV) | Spin | From | To | r² along x, y, z (Å²) | f along x | f along y | f along z | Kind |
| --- | --- | --- | --- | --- | --- | --- | --- | --- |
| 0.927 | 2 | V1 (Ru d 60% and O p 28%) | C1 (Ru d 58%, Ti d 24% and O p 14%) | 0.0111, 0.0054, 0.0000 | 0.0027 | 0.0013 | 0.0000 | weak |
| 0.949 | 2 | V2 (Ru d 61% and O p 27%) | C1 (Ru d 58%, Ti d 24% and O p 14%) | 0.0004, 0.0003, 0.0000 | 0.0001 | 0.0001 | 0.0000 | forbidden |
| 1.241 | 2 | V1 (Ru d 60% and O p 28%) | C2 (Ru d 62%, O p 22% and Ti d 13%) | 0.1044, 0.0259, 0.0000 | 0.0340 | 0.0084 | 0.0000 | weak |
| 1.264 | 2 | V2 (Ru d 61% and O p 27%) | C2 (Ru d 62%, O p 22% and Ti d 13%) | 0.1368, 0.3879, 0.0074 | 0.0454 | 0.1287 | 0.0024 | allowed |
| 1.273 | 2 | V1 (Ru d 60% and O p 28%) | C3 (Ru d 62%, O p 22% and Ti d 13%) | 0.1371, 0.4255, 0.0097 | 0.0458 | 0.1422 | 0.0032 | allowed |
| 1.296 | 2 | V2 (Ru d 61% and O p 27%) | C3 (Ru d 62%, O p 22% and Ti d 13%) | 0.0500, 0.0226, 0.0000 | 0.0170 | 0.0077 | 0.0000 | weak |
| 1.540 | 2 | V1 (Ru d 60% and O p 28%) | C4 (Ru d 64%, O p 23% and Ti d 10%) | 0.0002, 0.0022, 0.0004 | 0.0001 | 0.0009 | 0.0002 | forbidden |
| 1.563 | 2 | V2 (Ru d 61% and O p 27%) | C4 (Ru d 64%, O p 23% and Ti d 10%) | 0.0095, 0.0041, 0.0000 | 0.0039 | 0.0017 | 0.0000 | weak |
| 1.908 | 2 | V3 (O p 99%) | C1 (Ru d 58%, Ti d 24% and O p 14%) | 0.0000, 0.0000, 0.0000 | 0.0000 | 0.0000 | 0.0000 | forbidden |
| 1.910 | 2 | V4 (O p 99%) | C1 (Ru d 58%, Ti d 24% and O p 14%) | 0.0000, 0.0000, 0.0000 | 0.0000 | 0.0000 | 0.0000 | forbidden |
| 1.928 | 2 | V5 (O p 99%) | C1 (Ru d 58%, Ti d 24% and O p 14%) | 0.0004, 0.0001, 0.0000 | 0.0002 | 0.0001 | 0.0000 | forbidden |
| 2.223 | 2 | V3 (O p 99%) | C2 (Ru d 62%, O p 22% and Ti d 13%) | 0.0001, 0.0000, 0.0000 | 0.0000 | 0.0000 | 0.0000 | forbidden |

The lowest transition, at (0.5, 0.5, 0), goes from Ru d 60% and O p 32% to Ru d 60%, Ti d 22% and O p 14%. It is weak, with f = 0.003 along x. The lowest allowed one at the points listed lies 0.268 eV higher, at (0.5, 0.5, 0).

#### The spectrum

These are rows of VASP's imaginary part, every 0.1 eV and then every 0.5, on the 2×2×2 mesh, from just under the gap, before any shift.

```
  frequency dependent IMAGINARY DIELECTRIC FUNCTION (independent particle, no local field effects) density-density
     E(ev)      X         Y         Z
    0.600000    0.000001    0.000000    0.000000
    0.700000    0.000192    0.000106    0.000001
    0.800000    0.005477    0.004584    0.000051
    0.900000    0.035821    0.040395    0.000431
    1.000000    0.141282    0.194732    0.005662
    1.100000    1.279541    1.973409    0.104504
    1.200000    3.725228    6.051178    0.362564
    1.300000    2.181527    3.749076    0.206866
    1.400000    0.271496    0.483697    0.022568
    1.500000    0.034248    0.042618    0.001735
    1.600000    0.015363    0.014507    0.000267
    1.700000    0.001958    0.001380    0.000022
    1.800000    0.000088    0.000039    0.000001
    1.900000    0.000234    0.000078    0.000004
    2.000000    0.000381    0.000236    0.000232
    2.100000    0.002026    0.001724    0.002654
    2.200000    0.011626    0.007270    0.012790
    2.300000    0.090074    0.077666    0.230082
    2.400000    0.436401    0.434132    1.180763
    2.500000    1.257933    1.206502    1.984008
    2.600000    1.561554    1.481958    2.075290
    2.700000    1.228907    1.052433    1.504484
    2.800000    1.022037    0.976680    1.077281
    2.900000    1.243184    1.360293    1.245762
    3.000000    1.921946    1.762889    1.973532
    3.100000    2.747143    2.418660    2.470084
    3.200000    2.949481    2.411413    2.312662
    3.300000    2.087498    1.884060    2.273021
    3.400000    2.457183    2.260357    2.690975
    3.500000    2.793400    2.493305    3.363100
    3.600000    2.728042    2.268354    3.319124
    3.700000    2.191485    1.843897    2.627824
    3.800000    1.929307    1.981208    2.518726
    3.900000    2.207676    2.132650    2.137755
    4.000000    2.510685    2.220877    2.240378
    4.100000    2.669590    2.592817    3.183662
    4.200000    3.501370    3.546648    4.099685
    4.300000    4.875554    5.165316    5.713395
    4.400000    5.380919    5.899611    6.424659
    4.500000    5.965174    6.321698    5.445776
    4.600000    6.378540    6.614857    4.800113
    4.700000    5.732349    5.690122    5.214122
    4.800000    5.411642    5.062925    5.298341
    4.900000    5.594176    5.282474    5.227346
    5.000000    5.753187    5.615098    5.421792
    5.100000    5.589481    5.404312    5.136160
    5.200000    5.004979    4.948808    4.877466
    5.300000    4.200694    4.419084    4.684366
    5.400000    3.829956    3.990334    4.575174
    5.500000    3.780799    3.745608    3.986490
    5.600000    4.012770    3.882900    3.311586
    5.700000    4.084360    3.857780    2.994887
    5.800000    3.608239    3.611925    3.054874
    5.900000    3.109528    3.320879    2.886501
    6.000000    2.869324    2.897163    3.104984
    6.100000    2.523161    2.498309    3.037768
    6.200000    2.240904    2.312697    2.493721
    6.300000    2.061826    2.210238    2.249473
    6.400000    2.157347    2.303536    2.501017
    6.500000    2.310429    2.298156    2.668581
    6.600000    2.309070    2.291510    2.602034
    6.700000    2.174176    2.217930    2.579849
    6.800000    2.161024    2.104319    2.575435
    6.900000    2.812538    3.011655    3.012858
    7.000000    3.622301    3.702183    3.225141
    7.100000    3.484394    3.241581    2.658041
    7.200000    2.940837    2.797921    2.448572
    7.300000    3.231105    3.194103    2.970929
    7.400000    3.354847    3.306111    2.956604
    7.500000    3.147548    3.091883    2.970767
    7.600000    3.755756    3.629364    3.747451
    7.700000    3.495391    3.369568    3.713674
    7.800000    2.758137    2.874670    3.029096
    7.900000    2.873296    2.989322    2.702474
    8.000000    3.125551    3.157403    3.068711
    8.100000    2.934255    2.996030    3.579934
    8.200000    2.976845    2.974181    4.008204
    8.300000    3.028902    2.920686    3.796557
    8.400000    3.454445    3.555351    3.741001
    8.500000    4.697374    4.875598    3.693177
    8.600000    4.917453    4.929229    3.968221
    8.700000    4.677950    4.741874    4.801811
    8.800000    5.335221    5.531142    5.715926
    8.900000    6.116317    6.041063    6.404772
    9.000000    5.275399    5.009083    5.765260
    9.100000    4.874963    4.351642    4.829037
    9.200000    4.460896    4.179780    4.420555
    9.300000    4.158223    4.255641    4.221548
    9.400000    4.203043    4.395642    3.905208
    9.500000    4.267001    4.243925    3.858672
    9.600000    4.050920    4.195559    4.042321
    9.700000    3.671438    3.791305    4.263968
    9.800000    3.529480    3.511879    3.886461
    9.900000    3.504675    3.473843    3.144791
   10.000000    3.425373    3.258615    2.858419
   10.100000    3.294686    3.063036    2.785921
   10.200000    3.105481    3.134491    2.705654
   10.300000    3.219179    3.363269    2.869822
   10.400000    3.785361    3.693110    3.427070
   10.500000    3.907795    3.882960    3.791633
   10.600000    3.640361    3.604545    3.658439
   10.700000    3.457561    3.297656    3.523103
   10.800000    3.075628    2.999497    3.230416
   11.000000    2.872877    3.010338    3.010872
   11.500000    2.402032    2.515469    2.354933
   12.000000    2.441303    2.365350    2.383655
   12.500000    1.773402    1.646115    1.968763
   13.000000    1.455135    1.481201    1.558984
   13.500000    1.850902    1.854649    1.625992
   14.000000    1.498453    1.529375    1.467252
   14.500000    1.339674    1.296999    1.161341
   15.000000    1.549067    1.471661    1.285841
   15.500000    2.069636    2.104722    2.130993
   16.000000    1.648621    1.570489    1.827120
   16.500000    1.248714    1.184706    1.547442
   17.000000    1.228854    1.203371    1.136595
   17.500000    1.113138    1.094138    1.021953
   18.000000    1.297461    1.350641    1.415325
   18.500000    1.578255    1.556610    1.752403
   19.000000    1.365612    1.375878    1.282627
   19.500000    1.202597    1.221713    1.085500
   20.000000    1.344513    1.304365    1.295987
   20.500000    1.318959    1.388086    1.340082
```

Every transition under 30 eV was moved up by the 0.789 eV that brings the gap to HSE06's, with its dipole kept, and ε₁ was found again. That takes the mean static permittivity from 5.55 to 4.96, with principal values from 4.81 to 5.15.

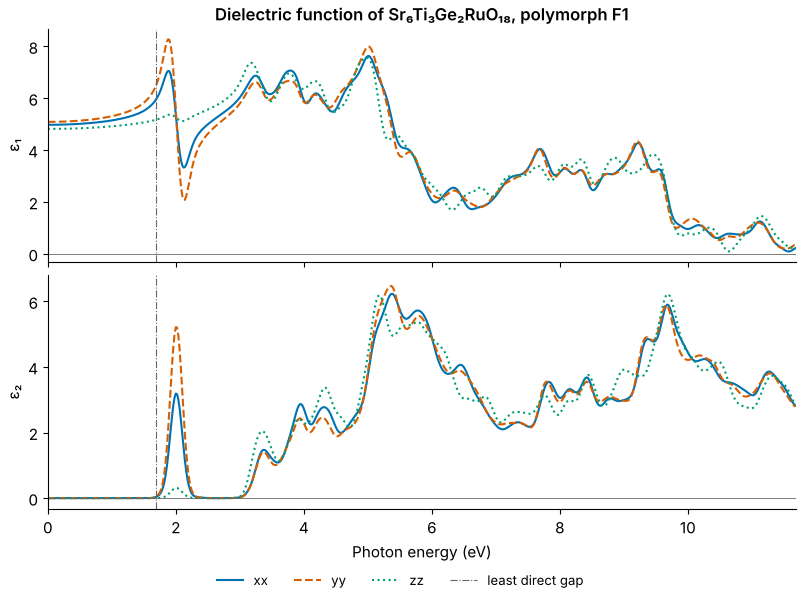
Ordering F1-1 (P1). The real (top) and imaginary (bottom) diagonal parts of the dielectric tensor from independent transitions in r²SCAN+rVV10+U, moved up by 0.79 eV to HSE06's gap, smoothed by 0.05 eV.

The table gives the tensor that results, in the axes above, each value as a mean over 0.02 eV. The complex index is n + ik = √ε, the absorption coefficient is α = 4πk/λ, and the reflectance face on is |(√ε − 1)/(√ε + 1)|². In the table n, k and α are those of the mean of the tensor's diagonal, and R is the mean over its three principal polarisations.

| Energy (eV) | ε₁ xx | ε₁ yy | ε₁ zz | ε₁ xy | ε₁ xz | ε₁ yz | ε₂ xx | ε₂ yy | ε₂ zz | ε₂ xy | ε₂ xz | ε₂ yz | n | k | α (1/µm) | R (%) |
| --- | --- | --- | --- | --- | --- | --- | --- | --- | --- | --- | --- | --- | --- | --- | --- | --- |
| 0.0 | 4.97 | 5.08 | 4.81 | 0.10 | 0.00 | -0.01 | 0.00 | 0.00 | 0.00 | 0.00 | 0.00 | 0.00 | 2.226 | 0.000 | 0.00 | 14.4 |
| 0.5 | 5.01 | 5.13 | 4.84 | 0.11 | 0.00 | -0.01 | 0.00 | 0.00 | 0.00 | 0.00 | 0.00 | 0.00 | 2.234 | 0.000 | 0.00 | 14.6 |
| 0.7 | 5.05 | 5.18 | 4.86 | 0.12 | 0.00 | -0.01 | 0.00 | 0.00 | 0.00 | 0.00 | 0.00 | 0.00 | 2.243 | 0.000 | 0.00 | 14.7 |
| 0.8 | 5.07 | 5.21 | 4.88 | 0.13 | 0.00 | -0.01 | 0.00 | 0.00 | 0.00 | 0.00 | 0.00 | 0.00 | 2.248 | 0.000 | 0.00 | 14.8 |
| 0.9 | 5.10 | 5.25 | 4.89 | 0.14 | -0.01 | -0.01 | 0.00 | 0.00 | 0.00 | 0.00 | 0.00 | 0.00 | 2.255 | 0.000 | 0.00 | 14.9 |
| 1.0 | 5.14 | 5.30 | 4.91 | 0.15 | -0.01 | -0.01 | 0.00 | 0.00 | 0.00 | 0.00 | 0.00 | 0.00 | 2.262 | 0.000 | 0.00 | 15.0 |
| 1.1 | 5.18 | 5.36 | 4.94 | 0.16 | -0.01 | -0.01 | 0.00 | 0.00 | 0.00 | 0.00 | 0.00 | 0.00 | 2.272 | 0.000 | 0.00 | 15.1 |
| 1.2 | 5.24 | 5.43 | 4.96 | 0.18 | -0.01 | -0.01 | 0.00 | 0.00 | 0.00 | 0.00 | 0.00 | 0.00 | 2.283 | 0.000 | 0.00 | 15.3 |
| 1.3 | 5.30 | 5.53 | 4.99 | 0.20 | -0.01 | -0.01 | 0.00 | 0.00 | 0.00 | 0.00 | 0.00 | 0.00 | 2.296 | 0.000 | 0.00 | 15.5 |
| 1.4 | 5.39 | 5.65 | 5.02 | 0.23 | -0.01 | -0.02 | 0.00 | 0.00 | 0.00 | 0.00 | 0.00 | 0.00 | 2.314 | 0.000 | 0.00 | 15.7 |
| 1.5 | 5.51 | 5.81 | 5.06 | 0.27 | -0.01 | -0.02 | 0.00 | 0.00 | 0.00 | 0.00 | 0.00 | 0.00 | 2.337 | 0.000 | 0.00 | 16.0 |
| 1.6 | 5.68 | 6.07 | 5.11 | 0.34 | -0.02 | -0.03 | 0.00 | 0.00 | 0.00 | 0.00 | 0.00 | 0.00 | 2.370 | 0.000 | 0.00 | 16.5 |
| 1.7 | 5.95 | 6.49 | 5.17 | 0.48 | -0.02 | -0.03 | 0.04 | 0.05 | 0.00 | 0.00 | 0.00 | 0.00 | 2.422 | 0.006 | 0.11 | 17.2 |
| 1.8 | 6.52 | 7.41 | 5.26 | 0.79 | -0.03 | -0.05 | 0.18 | 0.27 | 0.01 | 0.06 | 0.00 | -0.01 | 2.530 | 0.030 | 0.55 | 18.6 |
| 1.9 | 7.40 | 8.85 | 5.40 | 1.32 | -0.04 | -0.07 | 1.53 | 2.45 | 0.13 | 0.79 | -0.02 | -0.03 | 2.699 | 0.254 | 4.89 | 21.1 |
| 2.0 | 5.45 | 5.69 | 5.26 | 0.24 | -0.05 | -0.08 | 3.76 | 6.14 | 0.37 | 2.17 | -0.06 | -0.11 | 2.441 | 0.701 | 14.22 | 21.6 |
| 2.1 | 2.98 | 1.54 | 5.07 | -1.32 | 0.03 | 0.06 | 1.90 | 3.22 | 0.18 | 1.17 | -0.08 | -0.14 | 1.850 | 0.477 | 10.16 | 16.7 |
| 2.2 | 3.74 | 2.67 | 5.21 | -0.95 | 0.05 | 0.08 | 0.22 | 0.38 | 0.02 | 0.12 | -0.01 | -0.02 | 1.968 | 0.052 | 1.15 | 10.4 |
| 2.3 | 4.45 | 3.82 | 5.34 | -0.55 | 0.02 | 0.03 | 0.03 | 0.04 | 0.00 | 0.00 | 0.00 | 0.00 | 2.130 | 0.006 | 0.13 | 12.9 |
| 2.4 | 4.77 | 4.32 | 5.45 | -0.39 | 0.01 | 0.01 | 0.01 | 0.01 | 0.00 | -0.01 | 0.00 | 0.00 | 2.201 | 0.002 | 0.05 | 14.0 |
| 2.5 | 5.00 | 4.64 | 5.56 | -0.31 | 0.00 | 0.00 | 0.00 | 0.00 | 0.00 | 0.00 | 0.00 | 0.00 | 2.250 | 0.000 | 0.00 | 14.8 |
| 2.6 | 5.18 | 4.88 | 5.67 | -0.27 | 0.00 | -0.01 | 0.00 | 0.00 | 0.00 | 0.00 | 0.00 | 0.00 | 2.290 | 0.000 | 0.00 | 15.3 |
| 2.7 | 5.36 | 5.08 | 5.81 | -0.24 | -0.01 | -0.02 | 0.00 | 0.00 | 0.00 | 0.00 | 0.00 | 0.00 | 2.328 | 0.000 | 0.00 | 15.9 |
| 2.8 | 5.54 | 5.29 | 5.98 | -0.22 | -0.02 | -0.04 | 0.00 | 0.00 | 0.00 | 0.00 | 0.00 | 0.00 | 2.367 | 0.000 | 0.00 | 16.5 |
| 2.9 | 5.74 | 5.51 | 6.21 | -0.21 | -0.04 | -0.07 | 0.00 | 0.00 | 0.00 | 0.00 | 0.00 | 0.00 | 2.412 | 0.001 | 0.02 | 17.1 |
| 3.0 | 6.01 | 5.77 | 6.56 | -0.20 | -0.08 | -0.13 | 0.02 | 0.01 | 0.02 | 0.00 | 0.00 | 0.00 | 2.473 | 0.003 | 0.08 | 18.0 |
| 3.1 | 6.40 | 6.17 | 7.19 | -0.19 | -0.15 | -0.27 | 0.11 | 0.10 | 0.29 | -0.01 | -0.07 | -0.12 | 2.566 | 0.033 | 1.03 | 19.3 |
| 3.2 | 6.85 | 6.61 | 7.46 | -0.20 | -0.09 | -0.16 | 0.51 | 0.50 | 1.30 | 0.00 | -0.26 | -0.45 | 2.644 | 0.145 | 4.71 | 20.5 |
| 3.3 | 6.86 | 6.62 | 6.85 | -0.21 | 0.09 | 0.16 | 1.33 | 1.27 | 2.03 | -0.04 | -0.22 | -0.41 | 2.620 | 0.295 | 9.86 | 20.6 |
| 3.4 | 6.19 | 5.95 | 6.06 | -0.22 | 0.11 | 0.23 | 1.52 | 1.46 | 2.04 | -0.05 | -0.21 | -0.35 | 2.486 | 0.336 | 11.59 | 19.0 |
| 3.5 | 6.14 | 5.92 | 5.79 | -0.19 | 0.27 | 0.45 | 1.19 | 1.02 | 1.45 | -0.16 | -0.17 | -0.27 | 2.452 | 0.248 | 8.81 | 18.2 |
| 3.6 | 6.42 | 6.38 | 6.25 | -0.02 | 0.26 | 0.44 | 1.02 | 1.00 | 1.06 | -0.03 | 0.02 | 0.02 | 2.528 | 0.203 | 7.43 | 19.0 |
| 3.7 | 6.99 | 6.65 | 6.88 | -0.27 | 0.20 | 0.36 | 1.34 | 1.42 | 1.31 | 0.09 | 0.02 | 0.03 | 2.628 | 0.258 | 9.69 | 20.5 |
| 3.8 | 7.09 | 6.69 | 6.98 | -0.33 | 0.21 | 0.36 | 2.00 | 1.81 | 2.06 | -0.14 | 0.07 | 0.11 | 2.656 | 0.368 | 14.18 | 21.3 |
| 3.9 | 6.85 | 6.48 | 6.58 | -0.33 | 0.22 | 0.41 | 2.83 | 2.47 | 2.47 | -0.26 | 0.16 | 0.25 | 2.623 | 0.494 | 19.52 | 21.5 |
| 4.0 | 5.73 | 5.69 | 6.25 | -0.07 | 0.07 | 0.14 | 2.83 | 2.31 | 2.27 | -0.44 | 0.22 | 0.40 | 2.478 | 0.499 | 20.22 | 19.8 |
| 4.1 | 5.93 | 6.01 | 6.61 | 0.05 | 0.01 | 0.01 | 2.08 | 1.90 | 2.31 | -0.18 | 0.15 | 0.27 | 2.521 | 0.416 | 17.28 | 19.8 |
| 4.2 | 6.28 | 6.19 | 6.70 | -0.09 | 0.02 | 0.03 | 2.53 | 2.32 | 2.78 | -0.21 | 0.11 | 0.20 | 2.575 | 0.494 | 21.03 | 20.9 |
| 4.3 | 5.90 | 5.83 | 6.30 | -0.05 | -0.01 | -0.01 | 2.82 | 2.52 | 3.44 | -0.27 | 0.13 | 0.22 | 2.519 | 0.581 | 25.30 | 20.8 |
| 4.4 | 5.50 | 5.56 | 5.40 | 0.06 | -0.03 | -0.03 | 2.69 | 2.21 | 3.22 | -0.41 | 0.07 | 0.13 | 2.409 | 0.562 | 25.07 | 19.4 |
| 4.5 | 5.47 | 5.89 | 5.51 | 0.36 | 0.01 | 0.02 | 2.11 | 1.81 | 2.58 | -0.24 | 0.08 | 0.16 | 2.414 | 0.448 | 20.45 | 18.6 |
| 4.6 | 6.10 | 6.34 | 5.66 | 0.20 | 0.01 | 0.01 | 1.95 | 2.01 | 2.47 | 0.06 | 0.05 | 0.08 | 2.494 | 0.430 | 20.03 | 19.5 |
| 4.7 | 6.50 | 6.51 | 6.08 | 0.00 | 0.09 | 0.17 | 2.22 | 2.13 | 2.10 | -0.08 | 0.12 | 0.22 | 2.557 | 0.421 | 20.04 | 20.3 |
| 4.8 | 6.75 | 6.96 | 7.01 | 0.18 | 0.03 | 0.04 | 2.53 | 2.26 | 2.32 | -0.24 | 0.23 | 0.40 | 2.665 | 0.445 | 21.65 | 21.8 |
| 4.9 | 7.14 | 7.53 | 7.48 | 0.34 | -0.13 | -0.20 | 2.73 | 2.68 | 3.32 | -0.05 | 0.28 | 0.50 | 2.768 | 0.526 | 26.11 | 23.6 |
| 5.0 | 7.78 | 8.14 | 7.64 | 0.32 | -0.27 | -0.50 | 3.68 | 3.75 | 4.26 | 0.07 | 0.15 | 0.29 | 2.882 | 0.676 | 34.26 | 25.8 |
| 5.1 | 7.28 | 7.64 | 7.08 | 0.32 | -0.29 | -0.53 | 4.97 | 5.27 | 5.85 | 0.26 | 0.06 | 0.07 | 2.865 | 0.936 | 48.40 | 27.6 |
| 5.2 | 6.59 | 6.64 | 5.26 | 0.05 | -0.38 | -0.60 | 5.41 | 5.93 | 6.35 | 0.45 | -0.15 | -0.26 | 2.710 | 1.088 | 57.33 | 27.6 |
| 5.3 | 6.05 | 5.80 | 4.24 | -0.21 | -0.10 | -0.18 | 6.01 | 6.36 | 5.33 | 0.30 | -0.38 | -0.60 | 2.582 | 1.143 | 61.40 | 26.9 |
| 5.4 | 4.83 | 4.47 | 4.60 | -0.27 | 0.12 | 0.19 | 6.35 | 6.55 | 4.82 | 0.17 | -0.20 | -0.36 | 2.464 | 1.199 | 65.61 | 26.6 |
| 5.5 | 4.08 | 3.62 | 4.53 | -0.38 | 0.09 | 0.19 | 5.68 | 5.58 | 5.23 | -0.02 | -0.11 | -0.17 | 2.337 | 1.176 | 65.55 | 25.4 |
| 5.6 | 4.08 | 3.89 | 4.10 | -0.21 | 0.17 | 0.28 | 5.40 | 5.05 | 5.27 | -0.28 | -0.06 | -0.04 | 2.306 | 1.136 | 64.50 | 24.5 |
| 5.7 | 3.90 | 3.94 | 3.85 | 0.02 | 0.12 | 0.14 | 5.65 | 5.35 | 5.28 | -0.26 | 0.12 | 0.21 | 2.299 | 1.180 | 68.17 | 25.1 |
| 5.8 | 3.26 | 3.36 | 3.35 | 0.08 | -0.04 | -0.11 | 5.75 | 5.63 | 5.44 | -0.09 | 0.04 | 0.06 | 2.218 | 1.264 | 74.29 | 25.8 |
| 5.9 | 2.58 | 2.68 | 2.85 | 0.05 | 0.07 | 0.08 | 5.54 | 5.33 | 5.07 | -0.18 | 0.03 | 0.01 | 2.081 | 1.276 | 76.33 | 25.2 |
| 6.0 | 1.98 | 2.30 | 2.66 | 0.26 | -0.03 | -0.05 | 4.92 | 4.89 | 4.89 | -0.04 | 0.11 | 0.14 | 1.966 | 1.247 | 75.81 | 24.1 |
| 6.1 | 1.99 | 2.12 | 2.39 | 0.11 | -0.07 | -0.09 | 4.15 | 4.37 | 4.66 | 0.18 | -0.01 | -0.03 | 1.880 | 1.169 | 72.28 | 22.2 |
| 6.2 | 2.29 | 2.19 | 2.03 | -0.09 | 0.02 | 0.02 | 3.79 | 3.94 | 4.53 | 0.14 | 0.00 | 0.02 | 1.844 | 1.108 | 69.66 | 20.8 |
| 6.3 | 2.55 | 2.41 | 1.63 | -0.13 | -0.02 | -0.05 | 3.79 | 3.76 | 3.91 | -0.02 | 0.05 | 0.07 | 1.817 | 1.050 | 67.07 | 19.8 |
| 6.4 | 2.53 | 2.44 | 1.80 | -0.10 | -0.05 | -0.07 | 4.04 | 3.91 | 3.25 | -0.13 | 0.02 | 0.02 | 1.820 | 1.026 | 66.57 | 19.2 |
| 6.5 | 2.00 | 2.11 | 2.22 | 0.12 | -0.06 | -0.10 | 4.06 | 3.83 | 2.99 | -0.23 | 0.03 | 0.03 | 1.776 | 1.021 | 67.25 | 18.8 |
| 6.6 | 1.68 | 1.96 | 2.36 | 0.25 | -0.11 | -0.15 | 3.54 | 3.58 | 3.07 | 0.04 | -0.04 | -0.07 | 1.722 | 0.986 | 65.93 | 18.0 |
| 6.7 | 1.78 | 1.82 | 2.48 | 0.03 | -0.01 | -0.04 | 3.09 | 3.27 | 2.87 | 0.16 | -0.11 | -0.14 | 1.690 | 0.912 | 61.91 | 16.3 |
| 6.8 | 1.82 | 1.78 | 2.58 | -0.05 | 0.04 | 0.05 | 2.84 | 2.85 | 3.14 | 0.01 | -0.04 | -0.10 | 1.680 | 0.875 | 60.33 | 15.6 |
| 6.9 | 1.96 | 2.03 | 2.18 | 0.06 | 0.03 | 0.07 | 2.47 | 2.47 | 3.01 | -0.02 | 0.01 | 0.02 | 1.645 | 0.805 | 56.33 | 13.9 |
| 7.0 | 2.21 | 2.30 | 2.23 | 0.09 | -0.04 | -0.07 | 2.21 | 2.28 | 2.42 | 0.06 | 0.01 | 0.03 | 1.653 | 0.697 | 49.45 | 12.1 |
| 7.1 | 2.59 | 2.63 | 2.79 | 0.04 | -0.04 | -0.06 | 2.06 | 2.24 | 2.27 | 0.15 | -0.05 | -0.09 | 1.750 | 0.626 | 45.07 | 12.0 |
| 7.2 | 2.91 | 2.78 | 3.01 | -0.11 | 0.01 | 0.03 | 2.17 | 2.30 | 2.53 | 0.14 | -0.07 | -0.12 | 1.820 | 0.641 | 46.79 | 13.0 |
| 7.3 | 3.02 | 2.92 | 2.97 | -0.13 | 0.07 | 0.14 | 2.32 | 2.29 | 2.65 | -0.03 | -0.02 | -0.03 | 1.844 | 0.656 | 48.55 | 13.4 |
| 7.4 | 3.04 | 3.03 | 3.00 | 0.01 | 0.01 | 0.03 | 2.30 | 2.30 | 2.62 | -0.02 | 0.08 | 0.15 | 1.855 | 0.648 | 48.61 | 13.4 |
| 7.5 | 3.25 | 3.18 | 3.06 | -0.07 | -0.11 | -0.19 | 2.16 | 2.18 | 2.57 | 0.03 | 0.02 | 0.05 | 1.880 | 0.613 | 46.60 | 13.3 |
| 7.6 | 3.75 | 3.78 | 3.32 | 0.01 | -0.10 | -0.21 | 2.20 | 2.13 | 2.59 | -0.06 | -0.10 | -0.18 | 1.989 | 0.580 | 44.67 | 14.2 |
| 7.7 | 4.17 | 4.22 | 3.43 | 0.03 | 0.02 | 0.03 | 2.93 | 3.14 | 3.04 | 0.18 | -0.22 | -0.41 | 2.111 | 0.719 | 56.12 | 17.2 |
| 7.8 | 3.62 | 3.29 | 2.88 | -0.31 | 0.23 | 0.41 | 3.63 | 3.69 | 3.18 | 0.04 | -0.10 | -0.18 | 2.005 | 0.873 | 68.99 | 18.2 |
| 7.9 | 2.95 | 2.84 | 2.78 | -0.10 | 0.14 | 0.25 | 3.41 | 3.18 | 2.61 | -0.24 | 0.09 | 0.17 | 1.878 | 0.817 | 65.46 | 16.0 |
| 8.0 | 3.12 | 3.17 | 3.37 | 0.07 | 0.05 | 0.08 | 2.94 | 2.81 | 2.49 | -0.12 | 0.06 | 0.12 | 1.930 | 0.712 | 57.73 | 15.1 |
| 8.1 | 3.36 | 3.38 | 3.47 | 0.03 | 0.04 | 0.04 | 3.30 | 3.26 | 3.00 | -0.04 | 0.09 | 0.16 | 2.008 | 0.793 | 65.12 | 17.0 |
| 8.2 | 2.99 | 2.99 | 3.29 | 0.02 | -0.07 | -0.16 | 3.31 | 3.26 | 2.94 | -0.04 | 0.03 | 0.03 | 1.939 | 0.817 | 67.93 | 16.7 |
| 8.3 | 3.27 | 3.25 | 3.67 | -0.01 | 0.03 | 0.06 | 3.17 | 3.10 | 3.01 | -0.04 | -0.11 | -0.23 | 1.999 | 0.774 | 65.11 | 16.7 |
| 8.4 | 3.09 | 3.11 | 3.55 | 0.01 | 0.18 | 0.32 | 3.81 | 3.67 | 3.79 | -0.12 | 0.00 | -0.01 | 2.026 | 0.927 | 78.91 | 19.2 |
| 8.5 | 2.32 | 2.51 | 2.68 | 0.17 | 0.13 | 0.24 | 3.40 | 3.31 | 3.66 | -0.08 | 0.14 | 0.22 | 1.840 | 0.940 | 80.97 | 17.8 |
| 8.6 | 2.66 | 2.81 | 2.66 | 0.13 | 0.03 | 0.08 | 2.74 | 2.88 | 2.98 | 0.12 | 0.20 | 0.35 | 1.825 | 0.786 | 68.50 | 15.1 |
| 8.7 | 3.13 | 3.10 | 3.24 | -0.02 | -0.07 | -0.12 | 2.92 | 3.02 | 2.73 | 0.07 | 0.15 | 0.30 | 1.928 | 0.749 | 66.07 | 15.6 |
| 8.8 | 3.03 | 3.04 | 3.68 | 0.01 | -0.09 | -0.19 | 3.08 | 3.12 | 3.12 | 0.05 | 0.15 | 0.25 | 1.968 | 0.789 | 70.41 | 16.6 |
| 8.9 | 3.16 | 3.12 | 3.72 | -0.04 | -0.24 | -0.41 | 2.93 | 2.99 | 3.65 | 0.06 | 0.10 | 0.15 | 1.994 | 0.801 | 72.23 | 17.0 |
| 9.0 | 3.41 | 3.34 | 3.29 | -0.06 | -0.23 | -0.38 | 3.00 | 2.98 | 4.00 | -0.01 | -0.11 | -0.19 | 2.008 | 0.828 | 75.52 | 17.5 |
| 9.1 | 3.73 | 3.79 | 3.07 | 0.06 | -0.12 | -0.20 | 3.03 | 2.94 | 3.79 | -0.06 | -0.19 | -0.31 | 2.041 | 0.797 | 73.53 | 17.5 |
| 9.2 | 4.37 | 4.51 | 3.13 | 0.07 | 0.04 | 0.06 | 3.58 | 3.72 | 3.74 | 0.14 | -0.22 | -0.36 | 2.172 | 0.847 | 78.97 | 19.5 |
| 9.3 | 4.06 | 3.95 | 3.33 | -0.12 | 0.11 | 0.17 | 4.77 | 4.93 | 3.68 | 0.07 | -0.07 | -0.15 | 2.193 | 1.016 | 95.81 | 21.8 |
| 9.4 | 3.22 | 3.11 | 3.83 | -0.05 | 0.04 | 0.10 | 4.87 | 4.87 | 4.06 | -0.01 | -0.06 | -0.09 | 2.132 | 1.078 | 102.71 | 22.4 |
| 9.5 | 3.16 | 3.20 | 3.82 | 0.01 | 0.10 | 0.15 | 4.67 | 4.75 | 4.88 | 0.07 | -0.08 | -0.13 | 2.150 | 1.109 | 106.75 | 22.9 |
| 9.6 | 3.34 | 3.10 | 3.43 | -0.20 | 0.14 | 0.24 | 5.48 | 5.70 | 5.85 | 0.16 | 0.01 | 0.00 | 2.219 | 1.279 | 124.41 | 26.1 |
| 9.7 | 1.93 | 1.54 | 1.97 | -0.31 | 0.03 | 0.07 | 6.08 | 5.96 | 6.38 | -0.11 | 0.03 | 0.07 | 2.027 | 1.515 | 148.94 | 29.3 |
| 9.8 | 1.17 | 0.92 | 0.89 | -0.20 | 0.08 | 0.13 | 5.20 | 4.90 | 5.64 | -0.25 | -0.06 | -0.08 | 1.779 | 1.474 | 146.44 | 28.1 |
| 9.9 | 1.06 | 1.10 | 0.63 | 0.03 | 0.18 | 0.29 | 4.83 | 4.32 | 4.76 | -0.41 | -0.03 | -0.03 | 1.682 | 1.378 | 138.31 | 26.0 |
| 10.0 | 0.92 | 1.32 | 0.83 | 0.31 | 0.26 | 0.43 | 4.43 | 4.19 | 4.43 | -0.19 | 0.12 | 0.21 | 1.656 | 1.312 | 132.99 | 24.7 |
| 10.1 | 1.05 | 1.37 | 0.71 | 0.23 | 0.15 | 0.22 | 4.14 | 4.29 | 4.19 | 0.07 | 0.32 | 0.54 | 1.640 | 1.282 | 131.28 | 23.9 |
| 10.2 | 1.13 | 1.13 | 0.82 | 0.02 | -0.10 | -0.18 | 4.22 | 4.39 | 3.89 | 0.09 | 0.35 | 0.57 | 1.631 | 1.277 | 132.07 | 23.6 |
| 10.3 | 0.88 | 0.93 | 1.02 | 0.09 | -0.27 | -0.45 | 4.25 | 4.23 | 3.88 | -0.03 | 0.18 | 0.29 | 1.608 | 1.281 | 133.76 | 23.9 |
| 10.4 | 0.61 | 0.68 | 0.99 | 0.08 | -0.21 | -0.34 | 4.02 | 4.18 | 4.07 | 0.17 | -0.03 | -0.06 | 1.569 | 1.304 | 137.41 | 24.5 |
| 10.5 | 0.61 | 0.46 | 0.59 | -0.12 | -0.11 | -0.16 | 3.64 | 3.73 | 4.22 | 0.10 | -0.01 | 0.00 | 1.493 | 1.294 | 137.75 | 24.3 |
| 10.6 | 0.78 | 0.68 | 0.06 | -0.08 | -0.14 | -0.24 | 3.53 | 3.51 | 3.80 | 0.00 | -0.01 | 0.01 | 1.441 | 1.253 | 134.58 | 23.6 |
| 10.7 | 0.77 | 0.65 | 0.13 | -0.11 | -0.16 | -0.27 | 3.52 | 3.47 | 3.11 | -0.01 | -0.08 | -0.12 | 1.400 | 1.201 | 130.30 | 22.6 |
| 10.8 | 0.73 | 0.64 | 0.51 | -0.11 | -0.08 | -0.15 | 3.40 | 3.21 | 2.84 | -0.16 | -0.17 | -0.28 | 1.386 | 1.137 | 124.50 | 20.7 |
| 10.9 | 0.77 | 0.91 | 0.77 | 0.11 | 0.03 | 0.03 | 3.28 | 3.07 | 2.78 | -0.19 | -0.16 | -0.28 | 1.409 | 1.080 | 119.33 | 19.1 |
| 11.0 | 0.89 | 1.10 | 1.02 | 0.18 | 0.10 | 0.16 | 3.09 | 3.15 | 2.69 | 0.05 | -0.11 | -0.20 | 1.440 | 1.033 | 115.22 | 18.0 |
| 11.1 | 1.31 | 1.25 | 1.47 | -0.06 | 0.16 | 0.27 | 3.28 | 3.40 | 2.94 | 0.11 | -0.03 | -0.07 | 1.553 | 1.033 | 116.20 | 18.2 |
| 11.2 | 1.13 | 1.07 | 1.43 | -0.04 | 0.12 | 0.22 | 3.81 | 3.71 | 3.47 | -0.10 | 0.13 | 0.21 | 1.592 | 1.151 | 130.66 | 20.9 |
| 11.3 | 0.60 | 0.66 | 1.02 | 0.05 | -0.07 | -0.12 | 3.89 | 3.87 | 3.79 | -0.01 | 0.13 | 0.23 | 1.530 | 1.257 | 143.98 | 23.3 |
| 11.4 | 0.32 | 0.26 | 0.59 | -0.05 | -0.08 | -0.13 | 3.61 | 3.56 | 3.62 | -0.04 | -0.03 | -0.04 | 1.416 | 1.271 | 146.82 | 24.1 |
| 11.5 | 0.16 | 0.20 | 0.44 | 0.03 | 0.02 | 0.02 | 3.43 | 3.27 | 3.50 | -0.12 | -0.04 | -0.06 | 1.356 | 1.254 | 146.16 | 23.9 |
| 11.6 | 0.04 | 0.19 | 0.15 | 0.10 | 0.04 | 0.06 | 3.03 | 2.96 | 3.18 | -0.07 | 0.03 | 0.04 | 1.262 | 1.211 | 142.36 | 23.3 |
| 12.0 | 0.23 | 0.09 | 0.14 | -0.11 | 0.11 | 0.19 | 3.27 | 3.26 | 3.23 | -0.02 | -0.02 | -0.03 | 1.306 | 1.246 | 151.56 | 24.0 |
| 12.5 | 0.40 | 0.42 | 0.65 | 0.01 | -0.05 | -0.08 | 2.10 | 2.08 | 2.28 | -0.03 | 0.03 | 0.04 | 1.161 | 0.927 | 117.41 | 16.1 |
| 13.0 | 0.12 | 0.03 | 0.12 | -0.08 | 0.01 | 0.01 | 2.41 | 2.53 | 1.97 | 0.08 | 0.00 | -0.02 | 1.093 | 1.052 | 138.62 | 20.3 |
| 13.5 | 0.17 | 0.23 | 0.31 | 0.04 | 0.00 | 0.00 | 1.76 | 1.96 | 1.89 | 0.17 | -0.05 | -0.11 | 1.030 | 0.909 | 124.39 | 16.8 |
| 14.0 | 0.69 | 0.60 | 0.43 | -0.07 | 0.00 | 0.01 | 1.49 | 1.49 | 1.52 | 0.01 | 0.01 | 0.03 | 1.044 | 0.718 | 101.87 | 11.1 |
| 14.5 | 0.47 | 0.50 | 0.56 | 0.03 | 0.00 | -0.01 | 1.97 | 1.90 | 1.92 | -0.06 | -0.02 | -0.02 | 1.120 | 0.863 | 126.78 | 14.5 |
| 15.0 | 0.55 | 0.51 | 0.55 | -0.03 | 0.01 | 0.02 | 1.25 | 1.33 | 1.32 | 0.07 | -0.06 | -0.12 | 0.986 | 0.659 | 100.12 | 9.9 |
| 15.5 | 0.92 | 0.86 | 1.00 | -0.05 | 0.00 | 0.01 | 1.12 | 1.16 | 1.03 | 0.04 | 0.02 | 0.03 | 1.087 | 0.507 | 79.68 | 5.8 |
| 16.0 | 1.20 | 1.25 | 1.17 | 0.04 | -0.03 | -0.05 | 1.71 | 1.74 | 1.68 | 0.04 | -0.03 | -0.07 | 1.285 | 0.665 | 107.92 | 9.3 |
| 16.5 | 0.62 | 0.72 | 0.60 | 0.08 | 0.04 | 0.07 | 2.09 | 2.15 | 2.20 | 0.06 | -0.05 | -0.07 | 1.201 | 0.894 | 149.49 | 14.9 |
| 17.0 | 0.56 | 0.61 | 0.66 | 0.03 | 0.03 | 0.05 | 1.53 | 1.66 | 1.51 | 0.10 | -0.06 | -0.11 | 1.069 | 0.732 | 126.19 | 11.2 |
| 17.5 | 0.66 | 0.68 | 0.47 | 0.02 | -0.03 | -0.05 | 1.38 | 1.36 | 1.34 | -0.01 | 0.03 | 0.05 | 1.024 | 0.666 | 118.06 | 9.8 |
| 18.0 | 0.81 | 0.78 | 0.82 | -0.04 | 0.03 | 0.04 | 1.14 | 1.18 | 1.13 | 0.04 | 0.01 | 0.02 | 1.051 | 0.547 | 99.78 | 6.7 |
| 18.5 | 1.14 | 1.12 | 1.11 | -0.01 | -0.01 | 0.00 | 1.30 | 1.23 | 1.19 | -0.06 | 0.01 | 0.01 | 1.182 | 0.524 | 98.17 | 6.1 |
| 19.0 | 1.21 | 1.20 | 1.11 | -0.01 | 0.01 | 0.02 | 1.52 | 1.52 | 1.63 | 0.01 | -0.02 | -0.05 | 1.250 | 0.622 | 119.78 | 8.3 |
| 19.5 | 0.78 | 0.83 | 0.60 | 0.05 | 0.00 | -0.01 | 1.40 | 1.40 | 1.45 | 0.00 | 0.03 | 0.04 | 1.080 | 0.655 | 129.46 | 9.2 |
| 20.0 | 0.81 | 0.82 | 0.83 | -0.01 | -0.04 | -0.07 | 1.28 | 1.32 | 1.24 | 0.04 | -0.02 | -0.04 | 1.082 | 0.592 | 120.03 | 7.6 |
| 20.5 | 1.01 | 0.92 | 1.21 | -0.06 | 0.02 | 0.04 | 1.28 | 1.24 | 1.18 | -0.04 | 0.00 | -0.01 | 1.155 | 0.533 | 110.82 | 6.4 |
| 21.0 | 1.12 | 1.16 | 1.22 | 0.04 | -0.02 | -0.02 | 1.25 | 1.24 | 1.28 | -0.02 | 0.05 | 0.09 | 1.200 | 0.524 | 111.46 | 6.2 |
| 21.5 | 1.43 | 1.43 | 1.53 | 0.00 | -0.07 | -0.09 | 1.77 | 1.67 | 1.79 | -0.08 | 0.02 | 0.03 | 1.368 | 0.638 | 138.96 | 9.0 |

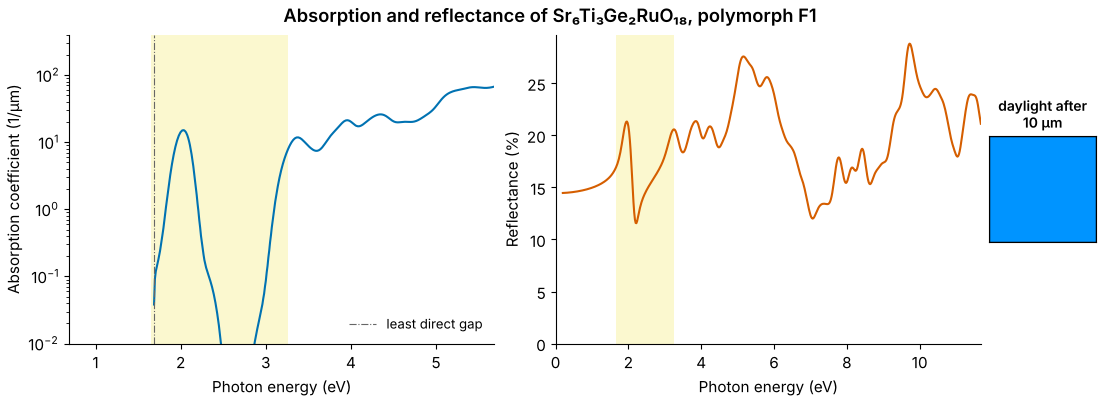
Ordering F1-1 (P1). The absorption coefficient of the mean permittivity (left), and the reflectance face on as a mean over polarisations, smoothed by 0.05 eV (middle), moved up by 0.79 eV to HSE06's gap. Yellow marks the visible range. The square is the colour of daylight after 10 µm of the crystal, with no loss to reflection.

Daylight that has passed 10 µm of the crystal has the CIELAB coordinates L* 55, a* -16, b* -72, which is blue. With no shift it has L* 71, a* 54, b* 122, which is orange. Daylight and the eye are the CIE's standards, D65 and the observer of 1931.

These are the most prominent peaks of the mean ε₂ between bands below 12 eV, after smoothing by 0.1 eV. The shares are those of the transitions within 0.25 eV of each, by the shells on which they start and end.

| Energy (eV) | ε₂ | Largest shares |
| --- | --- | --- |
| 2.00 | 2.14 | Ru d → Ru d 37%, O p → Ru d 17% and Ru d → O p 13% |
| 4.32 | 2.69 | O p → Ru d 39%, O p → Ti d 23% and O p → O p 16% |
| 5.32 | 5.84 | O p → Ti d 71% and O p → O p 12% |
| 9.68 | 5.65 | O p → Sr d 45%, O p → Ti d 19% and O p → O p 10% |
| 11.30 | 3.68 | O p → Sr d 67% and O p → O p 9% |

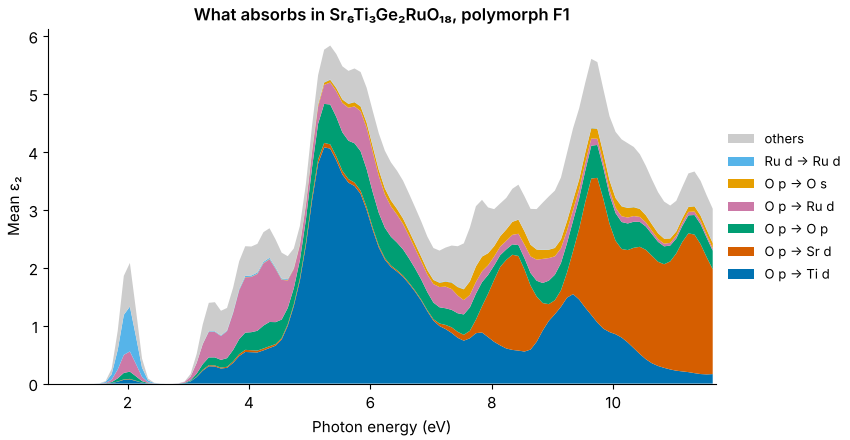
Ordering F1-1 (P1). The mean ε₂, moved up by 0.79 eV to HSE06's gap, smoothed by 0.1 eV and split by the shells on which its transitions start and end. The shares are those at the coarser mesh's points, by the states' weights in the atoms' spheres.

#### Energy loss and films

A fast electron loses energy in proportion to −Im(1/ε), which peaks at a plasmon, where ε₁ passes through zero. A peak at which ε₁ stays far from zero comes from transitions between bands, and the main plasmon can lie above the range shown. Local fields, which are left out, move such peaks, and transitions above 30 eV count here only by their static part.

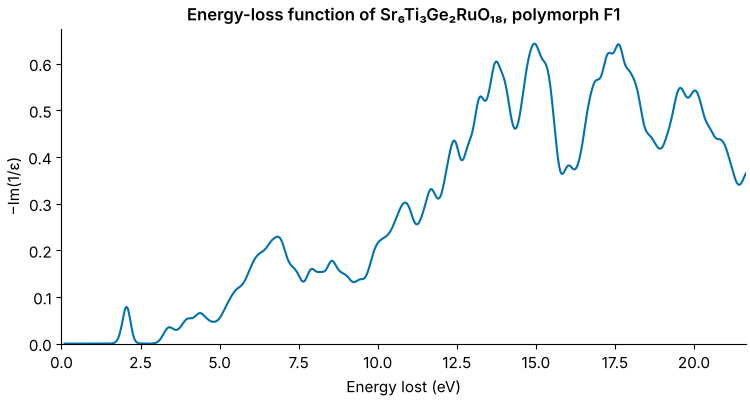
Ordering F1-1 (P1). The loss function of the mean permittivity, as fast electrons would see it at small angles, moved up by 0.79 eV to HSE06's gap, smoothed by 0.1 eV.

| Peak (eV) | −Im(1/ε) | ε₁ there | ε₂ there |
| --- | --- | --- | --- |
| 6.84 | 0.23 | 2.04 | 2.84 |
| 13.74 | 0.60 | 0.36 | 1.48 |
| 14.96 | 0.64 | 0.49 | 1.33 |
| 17.62 | 0.64 | 0.56 | 1.22 |
| 19.56 | 0.55 | 0.76 | 1.36 |

A free-standing film of thickness d passes the share |(1 − r²) e^(iδ) / (1 − r² e^(2iδ))|² of the light, with r = (√ε − 1)/(√ε + 1) and δ = 2π √ε d/λ. The table gives it in %, for the mean permittivity.

| Wavelength (nm) | 50 nm | 200 nm | 1000 nm |
| --- | --- | --- | --- |
| 193 | 3.1 | 0.0 | 0.0 |
| 248 | 10.7 | 0.1 | 0.0 |
| 355 | 41.0 | 11.3 | 0.0 |
| 405 | 50.0 | 44.2 | 34.5 |
| 486 | 54.7 | 88.2 | 60.3 |
| 589 | 46.4 | 12.2 | 0.0 |
| 656 | 37.8 | 24.7 | 1.0 |
| 1064 | 75.3 | 86.2 | 66.2 |
| 1550 | 86.4 | 56.7 | 92.9 |
| 2500 | 94.2 | 60.7 | 76.6 |

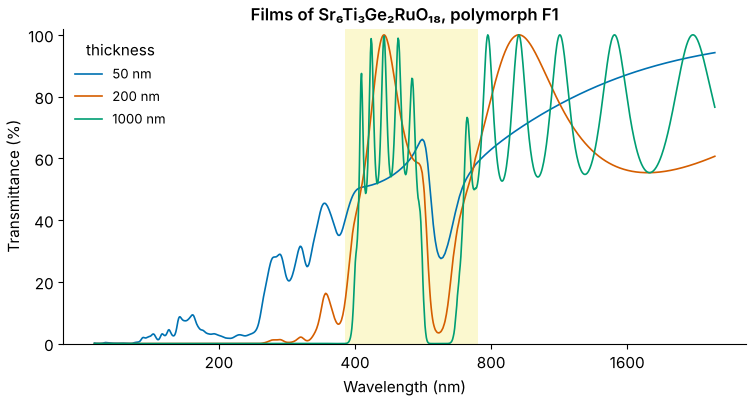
Ordering F1-1 (P1). The transmittance of free-standing films of fine grains, with their interference fringes, moved up by 0.79 eV to HSE06's gap. Yellow marks the visible range.

#### Refractive index

Under the gap the principal indices are the roots of the tensor's eigenvalues, and the birefringence is the greatest less the least. The lattice's part, which lowers the index in the infrared, is left out.

| Wavelength (nm) | Least | Middle | Greatest | Mean | Birefringence |
| --- | --- | --- | --- | --- | --- |
| 1064 | 2.225 | 2.262 | 2.347 | 2.278 | 0.121 |
| 1550 | 2.208 | 2.236 | 2.300 | 2.248 | 0.092 |
| 2500 | 2.199 | 2.223 | 2.280 | 2.234 | 0.080 |
| 5000 | 2.195 | 2.218 | 2.271 | 2.228 | 0.076 |

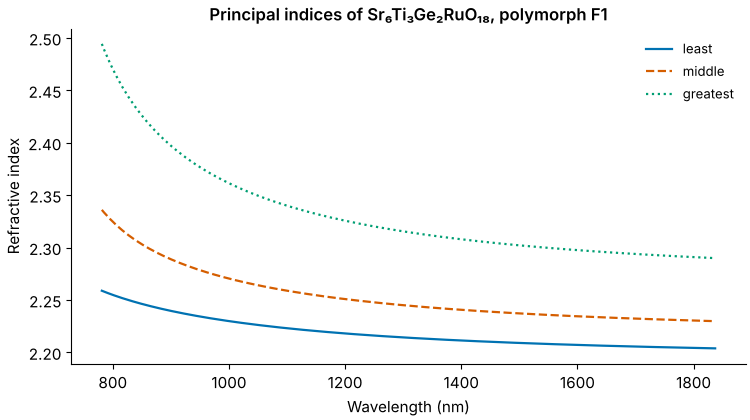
Ordering F1-1 (P1). The three principal refractive indices where the crystal doesn't absorb by direct transitions, moved up by 0.79 eV to HSE06's gap. The lattice's part is left out.

Up to 1.27 eV the mean permittivity fits Sellmeier's form n² = 4.1129 + 0.8442 λ²/(λ² − 0.24696), with λ in µm, and misses by 3.1e-04 as a root mean square. From it come the group index, n − λ dn/dλ, and the dispersion of the group velocity, λ³/(2πc²) d²n/dλ². The lattice's part, which turns the dispersion negative in the infrared, is left out.

| Wavelength (nm) | Index | Group index | Dispersion (fs²/mm) |
| --- | --- | --- | --- |
| 1064 | 2.279 | 2.411 | 1011 |
| 1550 | 2.248 | 2.296 | 452 |
| 2500 | 2.234 | 2.250 | 226 |

#### As a solar absorber

A film of thickness d with a mirror behind it absorbs the share 1 − exp(−2αd) of each energy in the standard spectrum AM1.5G (ASTM G173, 1000 W/m²), which gives its short-circuit current J. Its dark current is taken as the emission of a perfect absorber with its gap of 1.6105 eV, without spin–orbit coupling, at 300 K: J₀ = 2πq (kT)³ (x² + 2x + 2) exp(−x)/(h³c²) = 9.66e-22 mA/cm², with q the electron's charge and x the gap over kT. So a weak edge lowers the current, and isn't allowed to raise the open-circuit voltage, V = kT ln(J/J₀ + 1)/q. The efficiency is the greatest power on the diode's curve, J × V × the fill factor, over the sunlight's. All the sunlight above the gap would give 25.1 mA/cm² and 30.4%, which is Shockley and Queisser's limit. Defects, reflection and transport are left out.

| Thickness (nm) | J (mA/cm²) | Share of the light above the gap (%) | V (V) | Fill factor | Efficiency (%) |
| --- | --- | --- | --- | --- | --- |
| 50 | 5.06 | 20 | 1.293 | 0.903 | 5.9 |
| 100 | 7.21 | 29 | 1.302 | 0.904 | 8.5 |
| 200 | 9.07 | 36 | 1.308 | 0.904 | 10.7 |
| 500 | 11.15 | 44 | 1.313 | 0.905 | 13.2 |
| 1000 | 12.69 | 51 | 1.317 | 0.905 | 15.1 |
| 2000 | 14.28 | 57 | 1.320 | 0.905 | 17.0 |
| 5000 | 16.31 | 65 | 1.323 | 0.905 | 19.5 |

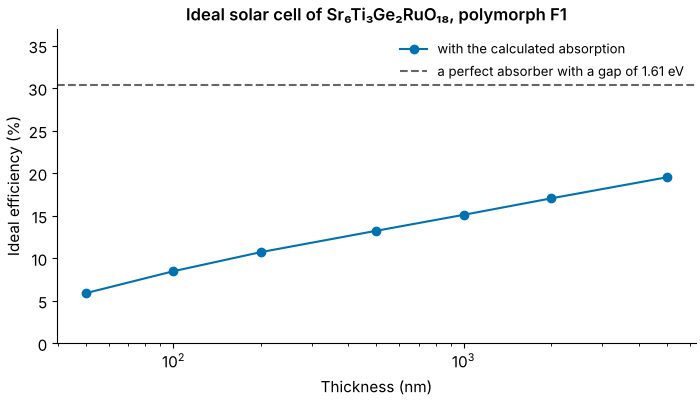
Ordering F1-1 (P1). An ideal solar cell's efficiency against the film's thickness, with two passes of the light and a perfect absorber's dark current.

#### Error bars

Each value was found again from the coarser mesh's spectrum, and with the gap raised by its own error bar. Its error bar is the root of the sum of the two changes' squares. That covers the sampling of the Brillouin zone alone. The last column has each value with r²SCAN+rVV10+U's own gap, and so shows how much it hangs on the functional. Neither covers excitons, local fields or the lattice's motion.

|  | Finer mesh | Coarser mesh | Gap raised by its error bar | ± | Shifted by 1.10 eV | With no shift |
| --- | --- | --- | --- | --- | --- | --- |
| Mean electronic permittivity after the shift | 4.957 | 5.007 | 4.952 | 0.051 | 4.783 | 5.553 |
| Least principal permittivity | 4.813 | 4.904 | 4.809 | 0.091 | 4.661 | 5.296 |
| Greatest principal permittivity | 5.145 | 5.165 | 5.139 | 0.020 | 4.942 | 5.890 |
| Mean index at 1064 nm | 2.2781 | 2.2782 | 2.2764 | 0.0017 | 2.2244 | – |
| Birefringence at 1064 nm without local fields | 0.1214 | 0.0760 | 0.1203 | 0.0454 | 0.0912 | – |
| Energy at which absorption first reaches 1 per µm (eV) | 1.824 | 1.910 | 1.833 | 0.086 | 2.124 | 1.061 |
| Absorption 0.5 eV above the least direct gap (1/µm) | 1.69 | 2.21 | 1.65 | 0.53 | 1.93 | 0.99 |
| Absorption 1 eV above the least direct gap (1/µm) | 0.00 | 0.00 | 0.00 | 0.00 | 0.00 | 0.00 |
| Ideal solar efficiency of a 500 nm film (%) | 13.24 | 10.38 | 13.16 | 2.87 | 11.12 | 11.17 |
| Ideal solar efficiency of a 2 µm film (%) | 17.05 | 14.34 | 16.99 | 2.71 | 14.37 | 14.30 |
| Solar limit of a perfect absorber with the same gap (%) | 30.35 | 30.35 | 30.22 | 0.14 | 24.66 | 26.31 |
| Reflectance at 589 nm (%) | 16.22 | 17.14 | 16.93 | 1.16 | 18.33 | 17.78 |

The error bar of HSE06's gaps is the 0.0084 eV between its two meshes, and covers the mesh alone.

### Means over the orderings

The weights are scaled to add to one: 0.519 and 0.481. The spread is the weighted standard deviation, and the error bar is the weighted mean of the orderings' own.

|  | F1-2 (Cc) | F1-1 (P1) | Weighted mean | Spread |
| --- | --- | --- | --- | --- |
| Gap in r²SCAN+rVV10+U (eV) | 0.96 | 0.82 | 0.89 | 0.07 |
| Least direct gap in r²SCAN+rVV10+U (eV) | 1.05 | 0.90 | 0.98 | 0.07 |
| Gap in HSE06 (eV) | 1.75 | 1.61 | 1.69 ± 0.01 | 0.07 |
| Least direct gap after the shift (eV) | 1.84 | 1.69 | 1.77 ± 0.01 | 0.08 |
| Change of the gap by spin–orbit coupling (eV) | -0.02 | 0.00 | -0.01 | 0.01 |
| Gap in HSE06 with r²SCAN+U's spin–orbit change (eV) | 1.74 | 1.61 | 1.67 ± 0.01 | 0.06 |
| Mean electronic permittivity after the shift | 4.96 | 4.96 | 4.96 ± 0.05 | 0.00 |
| Most that the missing bands could add to it, by the sum rule | 0.84 | 1.02 | 0.93 | 0.09 |
| Least principal permittivity | 4.82 | 4.81 | 4.82 ± 0.06 | 0.01 |
| Greatest principal permittivity | 5.13 | 5.15 | 5.14 ± 0.04 | 0.01 |
| Mean permittivity with no shift | 5.55 | 5.55 | 5.55 | 0.00 |
| Mean index at 1064 nm | 2.276 | 2.278 | 2.277 ± 0.006 | 0.001 |
| Birefringence at 1064 nm without local fields | 0.110 | 0.121 | 0.116 ± 0.027 | 0.006 |
| Energy at which absorption first reaches 1 per µm (eV) | 1.86 | 1.82 | 1.84 ± 0.05 | 0.02 |
| Absorption 0.5 eV above the least direct gap (1/µm) | 0.0 | 1.7 | 0.8 ± 0.3 | 0.8 |
| Absorption 1 eV above the least direct gap (1/µm) | 0.0 | 0.0 | 0.0 ± 0.1 | 0.0 |
| Ideal solar efficiency of a 500 nm film (%) | 12.4 | 13.2 | 12.8 ± 1.5 | 0.4 |
| Ideal solar efficiency of a 2 µm film (%) | 14.1 | 17.0 | 15.5 ± 1.4 | 1.5 |
| Solar limit of a perfect absorber with the same gap (%) | 28.0 | 30.4 | 29.2 ± 0.1 | 1.2 |
| Reflectance at 589 nm (%) | 18.4 | 16.2 | 17.3 ± 1.3 | 1.1 |

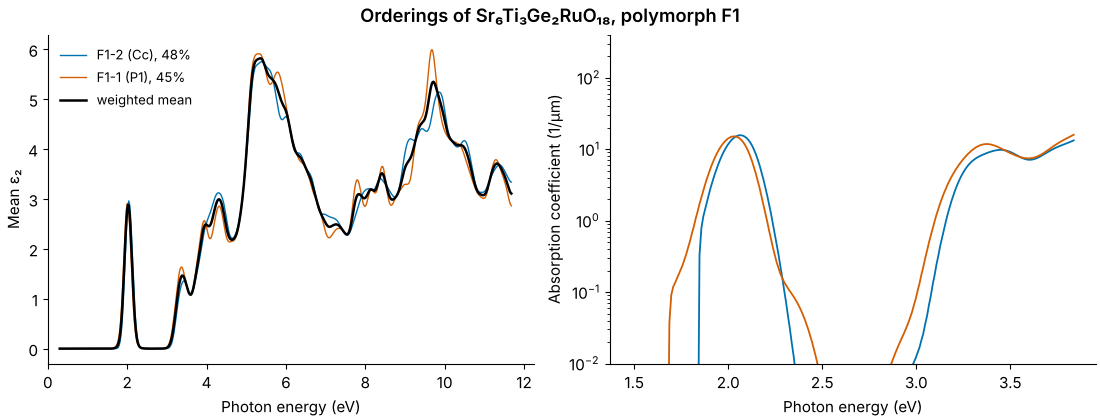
The mean ε₂ of each ordering, with the weight that it stands for at 300 K, and their weighted mean, smoothed by 0.05 eV (left), and each one's absorption near its edge (right). Any shift is each ordering's own.

### Limits

The least gap is 0.09 eV under the least direct one, and absorption between the two, which needs a phonon, a turned spin or both, is left out.

The shift rests on HSE06. Another hybrid can give another gap, which the error bars don't cover.

Local fields differ between the axes, so they can change the birefringence by far more than its error bar here. A self-consistent response to a field includes them, and this spectrum doesn't.

Gaussians at a few k-points give the absorption just above the edge as separate bumps, and what they spill under the least direct gap is cut from ε₂ but kept in ε₁. So the onset and any thin film's efficiency are rough.

Transitions within an open shell (d–d or f–f), which are weak but can set a crystal's colour, aren't described by independent electrons. Nor are the multiplets and the pull of a hole left in such a shell, so an edge that starts on one is rough.



Further known sources of error: the limited number of empty bands.

## Molecular dynamics of Sr6Ti3Ge2RuO18, polymorph F1

Classical molecular dynamics in a learned interatomic potential, by velocity Verlet with stochastic rescaling of the velocities and of the cell, which sample the constant-temperature, constant-pressure ensemble. It asks whether the structure survives heat, where it melts, and how its atoms move. The nuclei are classical, which overstates the heat capacity and the expansion of light or stiffly bound atoms near room temperature, and understates their motion. The potential has no explicit electrons or spins. The runs last tens of picoseconds in small boxes, so surviving them shows that nothing happens quickly, and says nothing of slow decomposition.

Polymorph F1 has several orderings. Those run were F1-2 (48%) and F1-1 (45%), with the shares that they stand for at 300 K, by which the averages are weighted. No run is long enough for the orderings to come to equilibrium, so each keeps the one that it began with unless atoms are seen to move.

### Ordering F1-2

#### The box

Relaxed again in the learned potential, the cell has 60 atoms, with a = 9.444, b = 9.444 and c = 9.448 Å, α = 99.6°, β = 99.6° and γ = 119.9°. Its volume is 11.467 Å³ per atom, 0.8% less than in r²SCAN+rVV10. This is the smallest cell with its shortest edges, and all directions below refer to it.

| Atom | Element | x | y | z |
| --- | --- | --- | --- | --- |
| 1 | O | 0.0432 | 0.3784 | 0.1297 |
| 2 | O | 0.8753 | 0.0423 | 0.1309 |
| 3 | O | 0.2104 | 0.2098 | 0.1295 |
| 4 | O | 0.4618 | 0.4663 | 0.3803 |
| 5 | O | 0.2897 | 0.1236 | 0.3808 |
| 6 | O | 0.6246 | 0.2923 | 0.3778 |
| 7 | O | 0.8760 | 0.5468 | 0.6271 |
| 8 | O | 0.7068 | 0.2083 | 0.6290 |
| 9 | O | 0.0393 | 0.3760 | 0.6243 |
| 10 | O | 0.7915 | 0.1240 | 0.3740 |
| 11 | O | 0.6291 | 0.7981 | 0.3739 |
| 12 | O | 0.9564 | 0.9601 | 0.3776 |
| 13 | O | 0.2098 | 0.2104 | 0.6295 |
| 14 | O | 0.0423 | 0.8753 | 0.6309 |
| 15 | O | 0.3784 | 0.0432 | 0.6297 |
| 16 | O | 0.6278 | 0.2895 | 0.8746 |
| 17 | O | 0.4613 | 0.9596 | 0.8729 |
| 18 | O | 0.7877 | 0.1234 | 0.8755 |
| 19 | O | 0.5455 | 0.8833 | 0.6278 |
| 20 | O | 0.3807 | 0.5496 | 0.6272 |
| 21 | O | 0.7165 | 0.7154 | 0.6295 |
| 22 | O | 0.9601 | 0.9564 | 0.8776 |
| 23 | O | 0.7981 | 0.6291 | 0.8739 |
| 24 | O | 0.1240 | 0.7915 | 0.8740 |
| 25 | O | 0.3760 | 0.0393 | 0.1243 |
| 26 | O | 0.2083 | 0.7068 | 0.1290 |
| 27 | O | 0.5468 | 0.8760 | 0.1271 |
| 28 | O | 0.2923 | 0.6246 | 0.8778 |
| 29 | O | 0.1236 | 0.2897 | 0.8808 |
| 30 | O | 0.4663 | 0.4618 | 0.8803 |
| 31 | O | 0.7154 | 0.7165 | 0.1295 |
| 32 | O | 0.5496 | 0.3807 | 0.1272 |
| 33 | O | 0.8833 | 0.5455 | 0.1278 |
| 34 | O | 0.1234 | 0.7877 | 0.3755 |
| 35 | O | 0.9596 | 0.4613 | 0.3729 |
| 36 | O | 0.2895 | 0.6278 | 0.3746 |
| 37 | Ti | 0.9956 | 0.1662 | 0.9990 |
| 38 | Ti | 0.8377 | 0.3358 | 0.5037 |
| 39 | Ti | 0.1662 | 0.9956 | 0.4990 |
| 40 | Ti | 0.5033 | 0.6714 | 0.5033 |
| 41 | Ti | 0.3358 | 0.8377 | 0.0037 |
| 42 | Ti | 0.6714 | 0.5033 | 0.0033 |
| 43 | Ge | 0.7520 | 0.9190 | 0.2520 |
| 44 | Ge | 0.5837 | 0.0850 | 0.7513 |
| 45 | Ge | 0.9190 | 0.7520 | 0.7520 |
| 46 | Ge | 0.0850 | 0.5837 | 0.2513 |
| 47 | Sr | 0.1249 | 0.2937 | 0.3758 |
| 48 | Sr | 0.5464 | 0.3781 | 0.6293 |
| 49 | Sr | 0.9586 | 0.4611 | 0.8778 |
| 50 | Sr | 0.8743 | 0.0408 | 0.6255 |
| 51 | Sr | 0.2937 | 0.1249 | 0.8758 |
| 52 | Sr | 0.7113 | 0.2104 | 0.1267 |
| 53 | Sr | 0.6282 | 0.7941 | 0.8777 |
| 54 | Sr | 0.0408 | 0.8743 | 0.1255 |
| 55 | Sr | 0.4611 | 0.9586 | 0.3778 |
| 56 | Sr | 0.3781 | 0.5464 | 0.1293 |
| 57 | Sr | 0.7941 | 0.6282 | 0.3777 |
| 58 | Sr | 0.2104 | 0.7113 | 0.6267 |
| 59 | Ru | 0.4180 | 0.2526 | 0.2528 |
| 60 | Ru | 0.2526 | 0.4180 | 0.7528 |

It was repeated 2×2×2 times, which gives 480 atoms and a box 15.6 Å wide at its narrowest. The time step was 2 fs, set by the lightest atom.

#### Heating until it flows

Three independent runs began at 100 K and were heated at 20 K/ps at zero pressure, with the cell free to change size and shape. The first run's table has every element. Each row is a mean over 2 ps. An element's order is the projection of its 20 strongest Bragg amplitudes on those of the crystal at rest, Re Σ F(hkl) F₀(hkl)* / Σ |F₀(hkl)|². Vibration lowers it gently, and melting takes it to 0. Its move is the mean squared shift, in Å², of its atoms' mean positions since two rows before. The order counts as lost from where its mean over the atoms stays under 0.25, which sliding layers or turning groups can bring about too. The box flows from where every element's move stays over 1.5 Å².

| T (K) | Enthalpy (meV/atom) | V (Å³/atom) | O order | Ti order | Ge order | Sr order | Ru order | Mean order | O move | Ti move | Ge move | Sr move | Ru move |
| --- | --- | --- | --- | --- | --- | --- | --- | --- | --- | --- | --- | --- | --- |
| 120 | 0.0 | 11.507 | 0.98 | 1.00 | 1.00 | 0.99 | 1.00 | 0.99 | 0.00 | 0.00 | 0.00 | 0.00 | 0.00 |
| 160 | 9.3 | 11.528 | 0.98 | 1.00 | 1.00 | 0.99 | 1.00 | 0.99 | 0.00 | 0.00 | 0.00 | 0.00 | 0.00 |
| 200 | 21.4 | 11.536 | 0.97 | 1.00 | 1.00 | 0.99 | 1.00 | 0.98 | 0.00 | 0.00 | 0.00 | 0.00 | 0.00 |
| 240 | 30.5 | 11.554 | 0.97 | 0.99 | 1.00 | 0.99 | 1.00 | 0.98 | 0.00 | 0.00 | 0.00 | 0.00 | 0.00 |
| 280 | 41.8 | 11.566 | 0.97 | 0.99 | 1.00 | 0.98 | 1.00 | 0.97 | 0.00 | 0.00 | 0.00 | 0.00 | 0.00 |
| 320 | 53.7 | 11.583 | 0.96 | 0.99 | 0.99 | 0.98 | 1.00 | 0.97 | 0.00 | 0.00 | 0.00 | 0.00 | 0.00 |
| 360 | 64.4 | 11.610 | 0.96 | 0.99 | 0.99 | 0.98 | 1.00 | 0.97 | 0.00 | 0.00 | 0.00 | 0.00 | 0.00 |
| 400 | 73.6 | 11.618 | 0.95 | 0.99 | 0.99 | 0.97 | 1.00 | 0.96 | 0.00 | 0.00 | 0.00 | 0.00 | 0.00 |
| 440 | 85.2 | 11.637 | 0.95 | 0.99 | 0.99 | 0.97 | 1.00 | 0.96 | 0.00 | 0.00 | 0.00 | 0.00 | 0.00 |
| 480 | 94.2 | 11.645 | 0.94 | 0.99 | 0.99 | 0.97 | 1.00 | 0.96 | 0.00 | 0.00 | 0.00 | 0.00 | 0.00 |
| 520 | 104.1 | 11.654 | 0.94 | 0.99 | 0.99 | 0.97 | 1.00 | 0.95 | 0.00 | 0.00 | 0.00 | 0.00 | 0.00 |
| 560 | 111.8 | 11.687 | 0.94 | 0.99 | 0.99 | 0.97 | 1.00 | 0.95 | 0.00 | 0.00 | 0.00 | 0.00 | 0.00 |
| 600 | 126.1 | 11.712 | 0.93 | 0.99 | 0.99 | 0.96 | 1.00 | 0.95 | 0.00 | 0.00 | 0.00 | 0.00 | 0.00 |
| 640 | 135.6 | 11.688 | 0.93 | 0.99 | 0.99 | 0.96 | 1.00 | 0.94 | 0.00 | 0.00 | 0.00 | 0.00 | 0.00 |
| 680 | 141.3 | 11.712 | 0.92 | 0.99 | 0.99 | 0.96 | 0.99 | 0.94 | 0.00 | 0.00 | 0.00 | 0.00 | 0.00 |
| 720 | 157.2 | 11.748 | 0.91 | 0.98 | 0.99 | 0.95 | 1.00 | 0.94 | 0.00 | 0.00 | 0.00 | 0.00 | 0.00 |
| 760 | 167.5 | 11.783 | 0.91 | 0.98 | 0.98 | 0.95 | 0.99 | 0.93 | 0.00 | 0.00 | 0.00 | 0.00 | 0.00 |
| 800 | 181.6 | 11.801 | 0.91 | 0.98 | 0.98 | 0.95 | 0.99 | 0.93 | 0.00 | 0.00 | 0.00 | 0.00 | 0.00 |
| 840 | 190.8 | 11.789 | 0.90 | 0.98 | 0.98 | 0.95 | 0.99 | 0.93 | 0.00 | 0.00 | 0.00 | 0.00 | 0.00 |
| 880 | 202.8 | 11.834 | 0.90 | 0.98 | 0.98 | 0.94 | 0.99 | 0.92 | 0.00 | 0.00 | 0.00 | 0.00 | 0.00 |
| 920 | 210.1 | 11.818 | 0.89 | 0.98 | 0.98 | 0.94 | 0.99 | 0.92 | 0.00 | 0.00 | 0.00 | 0.00 | 0.00 |
| 960 | 219.3 | 11.846 | 0.90 | 0.98 | 0.98 | 0.94 | 0.99 | 0.92 | 0.00 | 0.00 | 0.00 | 0.00 | 0.00 |
| 1000 | 230.8 | 11.867 | 0.88 | 0.98 | 0.98 | 0.94 | 0.99 | 0.91 | 0.00 | 0.00 | 0.00 | 0.00 | 0.00 |
| 1040 | 244.0 | 11.889 | 0.88 | 0.98 | 0.98 | 0.93 | 0.99 | 0.91 | 0.00 | 0.00 | 0.00 | 0.00 | 0.00 |
| 1080 | 260.2 | 11.909 | 0.87 | 0.97 | 0.98 | 0.93 | 0.99 | 0.90 | 0.00 | 0.00 | 0.00 | 0.00 | 0.00 |
| 1120 | 265.5 | 11.935 | 0.87 | 0.97 | 0.97 | 0.93 | 0.99 | 0.90 | 0.00 | 0.00 | 0.00 | 0.00 | 0.00 |
| 1160 | 276.2 | 11.937 | 0.86 | 0.97 | 0.97 | 0.92 | 0.99 | 0.90 | 0.00 | 0.00 | 0.00 | 0.00 | 0.00 |
| 1200 | 284.6 | 11.959 | 0.86 | 0.97 | 0.97 | 0.93 | 0.99 | 0.89 | 0.00 | 0.00 | 0.00 | 0.00 | 0.00 |
| 1240 | 289.5 | 11.959 | 0.86 | 0.97 | 0.97 | 0.92 | 0.99 | 0.89 | 0.00 | 0.00 | 0.00 | 0.00 | 0.00 |
| 1280 | 313.6 | 12.046 | 0.85 | 0.97 | 0.97 | 0.92 | 0.99 | 0.89 | 0.00 | 0.00 | 0.00 | 0.00 | 0.00 |
| 1320 | 321.0 | 12.017 | 0.84 | 0.97 | 0.97 | 0.91 | 0.99 | 0.88 | 0.00 | 0.00 | 0.00 | 0.00 | 0.00 |
| 1360 | 326.0 | 12.030 | 0.84 | 0.97 | 0.97 | 0.91 | 0.99 | 0.88 | 0.00 | 0.00 | 0.00 | 0.00 | 0.00 |
| 1400 | 340.2 | 12.063 | 0.84 | 0.97 | 0.97 | 0.91 | 0.99 | 0.88 | 0.00 | 0.00 | 0.00 | 0.00 | 0.00 |
| 1440 | 346.0 | 12.097 | 0.83 | 0.96 | 0.96 | 0.90 | 0.99 | 0.87 | 0.00 | 0.00 | 0.00 | 0.00 | 0.00 |
| 1480 | 362.1 | 12.122 | 0.82 | 0.96 | 0.97 | 0.90 | 0.99 | 0.87 | 0.00 | 0.00 | 0.00 | 0.00 | 0.00 |
| 1520 | 369.3 | 12.126 | 0.82 | 0.96 | 0.96 | 0.90 | 0.98 | 0.87 | 0.00 | 0.00 | 0.00 | 0.00 | 0.00 |
| 1560 | 380.8 | 12.122 | 0.82 | 0.96 | 0.96 | 0.90 | 0.99 | 0.86 | 0.00 | 0.00 | 0.00 | 0.00 | 0.00 |
| 1600 | 395.2 | 12.169 | 0.81 | 0.96 | 0.96 | 0.89 | 0.99 | 0.86 | 0.00 | 0.00 | 0.00 | 0.00 | 0.00 |
| 1640 | 409.8 | 12.178 | 0.81 | 0.96 | 0.96 | 0.89 | 0.99 | 0.86 | 0.00 | 0.00 | 0.00 | 0.00 | 0.00 |
| 1680 | 421.2 | 12.217 | 0.80 | 0.96 | 0.95 | 0.88 | 0.99 | 0.85 | 0.00 | 0.00 | 0.00 | 0.00 | 0.00 |
| 1720 | 440.5 | 12.283 | 0.80 | 0.95 | 0.95 | 0.88 | 0.98 | 0.85 | 0.00 | 0.00 | 0.00 | 0.00 | 0.00 |
| 1760 | 440.1 | 12.285 | 0.79 | 0.95 | 0.95 | 0.88 | 0.98 | 0.84 | 0.00 | 0.00 | 0.00 | 0.00 | 0.00 |
| 1800 | 462.3 | 12.338 | 0.79 | 0.95 | 0.95 | 0.87 | 0.98 | 0.84 | 0.00 | 0.00 | 0.00 | 0.00 | 0.00 |
| 1840 | 462.7 | 12.318 | 0.78 | 0.95 | 0.94 | 0.88 | 0.98 | 0.83 | 0.00 | 0.00 | 0.00 | 0.00 | 0.00 |
| 1880 | 470.9 | 12.349 | 0.77 | 0.95 | 0.95 | 0.87 | 0.98 | 0.83 | 0.00 | 0.00 | 0.00 | 0.00 | 0.00 |
| 1920 | 489.5 | 12.384 | 0.77 | 0.95 | 0.95 | 0.87 | 0.98 | 0.83 | 0.00 | 0.00 | 0.00 | 0.00 | 0.00 |
| 1960 | 501.6 | 12.373 | 0.77 | 0.95 | 0.94 | 0.87 | 0.98 | 0.83 | 0.00 | 0.00 | 0.00 | 0.00 | 0.00 |
| 2000 | 516.4 | 12.426 | 0.77 | 0.95 | 0.94 | 0.87 | 0.98 | 0.83 | 0.00 | 0.00 | 0.00 | 0.00 | 0.00 |
| 2040 | 525.4 | 12.439 | 0.75 | 0.94 | 0.93 | 0.87 | 0.98 | 0.81 | 0.00 | 0.00 | 0.00 | 0.00 | 0.00 |
| 2080 | 533.0 | 12.423 | 0.75 | 0.94 | 0.93 | 0.86 | 0.98 | 0.81 | 0.00 | 0.00 | 0.00 | 0.00 | 0.00 |
| 2120 | 553.0 | 12.499 | 0.74 | 0.94 | 0.93 | 0.86 | 0.98 | 0.81 | 0.00 | 0.00 | 0.00 | 0.00 | 0.00 |
| 2160 | 550.8 | 12.470 | 0.75 | 0.94 | 0.93 | 0.85 | 0.98 | 0.81 | 0.00 | 0.00 | 0.00 | 0.00 | 0.00 |
| 2200 | 576.8 | 12.555 | 0.73 | 0.94 | 0.93 | 0.85 | 0.98 | 0.80 | 0.00 | 0.00 | 0.00 | 0.00 | 0.00 |
| 2240 | 583.9 | 12.633 | 0.72 | 0.93 | 0.92 | 0.83 | 0.98 | 0.78 | 0.00 | 0.00 | 0.00 | 0.00 | 0.00 |
| 2280 | 612.7 | 12.670 | 0.72 | 0.93 | 0.92 | 0.84 | 0.98 | 0.79 | 0.00 | 0.00 | 0.00 | 0.00 | 0.00 |
| 2320 | 608.3 | 12.689 | 0.71 | 0.93 | 0.92 | 0.84 | 0.98 | 0.78 | 0.01 | 0.00 | 0.01 | 0.00 | 0.00 |
| 2360 | 630.0 | 12.747 | 0.69 | 0.92 | 0.91 | 0.83 | 0.97 | 0.77 | 0.01 | 0.00 | 0.01 | 0.00 | 0.00 |
| 2400 | 647.3 | 12.844 | 0.70 | 0.92 | 0.91 | 0.82 | 0.97 | 0.77 | 0.01 | 0.00 | 0.01 | 0.00 | 0.00 |
| 2440 | 645.1 | 12.785 | 0.69 | 0.93 | 0.91 | 0.82 | 0.97 | 0.76 | 0.01 | 0.00 | 0.01 | 0.00 | 0.00 |
| 2480 | 649.6 | 12.900 | 0.69 | 0.92 | 0.91 | 0.82 | 0.97 | 0.76 | 0.01 | 0.00 | 0.01 | 0.00 | 0.00 |
| 2520 | 677.6 | 12.886 | 0.68 | 0.92 | 0.89 | 0.82 | 0.98 | 0.76 | 0.01 | 0.00 | 0.01 | 0.00 | 0.00 |
| 2560 | 695.2 | 12.899 | 0.67 | 0.92 | 0.90 | 0.82 | 0.97 | 0.75 | 0.01 | 0.00 | 0.01 | 0.00 | 0.00 |
| 2600 | 729.7 | 13.137 | 0.63 | 0.91 | 0.88 | 0.79 | 0.97 | 0.72 | 0.01 | 0.00 | 0.01 | 0.01 | 0.00 |
| 2640 | 709.6 | 12.949 | 0.65 | 0.91 | 0.89 | 0.80 | 0.97 | 0.73 | 0.01 | 0.00 | 0.01 | 0.00 | 0.00 |
| 2680 | 720.4 | 12.993 | 0.66 | 0.92 | 0.89 | 0.82 | 0.97 | 0.74 | 0.01 | 0.01 | 0.01 | 0.01 | 0.00 |
| 2720 | 746.5 | 13.106 | 0.62 | 0.90 | 0.87 | 0.81 | 0.96 | 0.71 | 0.01 | 0.01 | 0.01 | 0.00 | 0.00 |
| 2760 | 766.5 | 13.196 | 0.62 | 0.90 | 0.87 | 0.79 | 0.97 | 0.71 | 0.01 | 0.01 | 0.01 | 0.01 | 0.00 |
| 2800 | 786.2 | 13.270 | 0.60 | 0.89 | 0.87 | 0.79 | 0.96 | 0.69 | 0.08 | 0.01 | 0.02 | 0.01 | 0.00 |
| 2840 | 826.1 | 13.555 | 0.54 | 0.88 | 0.84 | 0.76 | 0.95 | 0.65 | 0.33 | 0.01 | 0.03 | 0.01 | 0.01 |
| 2880 | 839.2 | 13.486 | 0.54 | 0.87 | 0.82 | 0.75 | 0.95 | 0.65 | 0.39 | 0.01 | 0.02 | 0.01 | 0.01 |
| 2920 | 867.7 | 13.607 | 0.52 | 0.86 | 0.83 | 0.73 | 0.94 | 0.63 | 0.53 | 0.01 | 0.03 | 0.01 | 0.01 |
| 2960 | 851.5 | 13.703 | 0.52 | 0.86 | 0.82 | 0.74 | 0.94 | 0.63 | 0.57 | 0.02 | 0.05 | 0.02 | 0.02 |
| 3000 | 871.5 | 13.917 | 0.49 | 0.85 | 0.80 | 0.73 | 0.95 | 0.61 | 0.61 | 0.02 | 0.07 | 0.02 | 0.01 |
| 3040 | 945.0 | 14.933 | 0.32 | 0.75 | 0.66 | 0.60 | 0.89 | 0.46 | 1.22 | 0.13 | 0.23 | 0.10 | 0.04 |
| 3080 | 1012.4 | 17.066 | 0.06 | 0.40 | 0.31 | 0.24 | 0.58 | 0.17 | 5.22 | 1.26 | 1.50 | 1.10 | 1.09 |
| 3120 | 1092.2 | 17.990 | 0.00 | 0.10 | 0.12 | 0.04 | 0.20 | 0.03 | 12.15 | 6.32 | 4.89 | 5.73 | 5.30 |
| 3160 | 1101.3 | 18.597 | 0.00 | -0.01 | 0.00 | 0.00 | 0.11 | 0.00 | 16.12 | 10.20 | 10.84 | 10.69 | 11.21 |
| 3200 | 1182.9 | 19.879 | 0.00 | -0.01 | 0.03 | 0.00 | -0.01 | 0.00 | 18.73 | 10.80 | 11.38 | 13.81 | 23.52 |
| 3240 | 1205.6 | 20.322 | 0.01 | 0.00 | 0.01 | -0.01 | -0.01 | 0.00 | 19.80 | 13.75 | 11.27 | 19.34 | 18.92 |
| 3280 | 1234.8 | 20.078 | 0.00 | 0.00 | 0.02 | -0.01 | 0.00 | 0.00 | 19.68 | 11.82 | 12.45 | 20.22 | 13.71 |

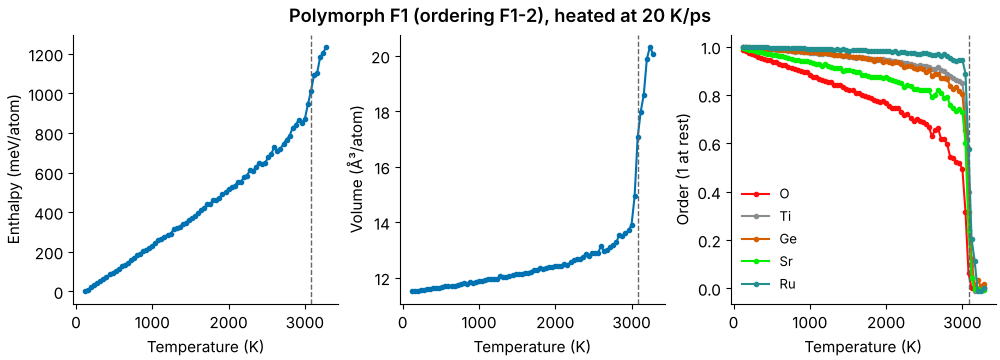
The enthalpy (from the first point), volume and each element's order as polymorph F1 (ordering F1-2) is heated at 20 K/ps in the learned potential. The dashed line, at 3080 K, is where the order's mean over the atoms falls under 0.25 for good.

Heated at 20 K/ps, the crystal lost its order at about 3080 K, and all its atoms flowed from about 3120 K. A perfect crystal with no surface superheats at this rate, so it would melt below where it flowed.

Another run, with the order's mean over the atoms, and the least move among the elements:

| T (K) | Enthalpy (meV/atom) | V (Å³/atom) | Mean order | Move |
| --- | --- | --- | --- | --- |
| 120 | 0.0 | 11.515 | 0.99 | 0.00 |
| 160 | 9.6 | 11.524 | 0.99 | 0.00 |
| 200 | 21.5 | 11.538 | 0.98 | 0.00 |
| 240 | 30.5 | 11.558 | 0.98 | 0.00 |
| 280 | 41.6 | 11.563 | 0.98 | 0.00 |
| 320 | 51.6 | 11.587 | 0.97 | 0.00 |
| 360 | 61.2 | 11.595 | 0.97 | 0.00 |
| 400 | 71.1 | 11.616 | 0.96 | 0.00 |
| 440 | 83.8 | 11.632 | 0.96 | 0.00 |
| 480 | 93.3 | 11.641 | 0.96 | 0.00 |
| 520 | 107.6 | 11.679 | 0.95 | 0.00 |
| 560 | 113.0 | 11.684 | 0.95 | 0.00 |
| 600 | 125.1 | 11.682 | 0.95 | 0.00 |
| 640 | 131.3 | 11.714 | 0.95 | 0.00 |
| 680 | 147.4 | 11.729 | 0.94 | 0.00 |
| 720 | 155.6 | 11.735 | 0.94 | 0.00 |
| 760 | 170.6 | 11.770 | 0.93 | 0.00 |
| 800 | 178.0 | 11.769 | 0.93 | 0.00 |
| 840 | 184.3 | 11.782 | 0.93 | 0.00 |
| 880 | 199.0 | 11.801 | 0.92 | 0.00 |
| 920 | 208.7 | 11.846 | 0.92 | 0.00 |
| 960 | 218.4 | 11.869 | 0.92 | 0.00 |
| 1000 | 224.7 | 11.871 | 0.91 | 0.00 |
| 1040 | 240.4 | 11.865 | 0.91 | 0.00 |
| 1080 | 245.7 | 11.908 | 0.91 | 0.00 |
| 1120 | 264.1 | 11.934 | 0.91 | 0.00 |
| 1160 | 276.5 | 11.966 | 0.90 | 0.00 |
| 1200 | 293.1 | 11.969 | 0.90 | 0.00 |
| 1240 | 301.1 | 11.965 | 0.89 | 0.00 |
| 1280 | 301.1 | 11.972 | 0.89 | 0.00 |
| 1320 | 322.6 | 12.054 | 0.89 | 0.00 |
| 1360 | 333.1 | 12.064 | 0.88 | 0.00 |
| 1400 | 337.1 | 12.053 | 0.88 | 0.00 |
| 1440 | 346.7 | 12.083 | 0.87 | 0.00 |
| 1480 | 358.1 | 12.120 | 0.87 | 0.00 |
| 1520 | 368.2 | 12.161 | 0.87 | 0.00 |
| 1560 | 382.5 | 12.151 | 0.87 | 0.00 |
| 1600 | 385.0 | 12.190 | 0.87 | 0.00 |
| 1640 | 415.4 | 12.197 | 0.85 | 0.00 |
| 1680 | 416.6 | 12.208 | 0.86 | 0.00 |
| 1720 | 448.1 | 12.284 | 0.84 | 0.00 |
| 1760 | 450.5 | 12.283 | 0.84 | 0.00 |
| 1800 | 459.5 | 12.352 | 0.84 | 0.00 |
| 1840 | 472.6 | 12.369 | 0.84 | 0.00 |
| 1880 | 467.0 | 12.308 | 0.84 | 0.00 |
| 1920 | 491.3 | 12.386 | 0.83 | 0.00 |
| 1960 | 492.2 | 12.389 | 0.82 | 0.00 |
| 2000 | 497.8 | 12.420 | 0.82 | 0.00 |
| 2040 | 507.7 | 12.439 | 0.83 | 0.00 |
| 2080 | 531.7 | 12.469 | 0.81 | 0.00 |
| 2120 | 556.2 | 12.534 | 0.80 | 0.00 |
| 2160 | 566.8 | 12.539 | 0.80 | 0.00 |
| 2200 | 564.3 | 12.515 | 0.81 | 0.00 |
| 2240 | 570.0 | 12.550 | 0.80 | 0.00 |
| 2280 | 582.8 | 12.589 | 0.80 | 0.00 |
| 2320 | 610.5 | 12.769 | 0.78 | 0.00 |
| 2360 | 624.4 | 12.693 | 0.78 | 0.00 |
| 2400 | 626.1 | 12.714 | 0.78 | 0.00 |
| 2440 | 633.2 | 12.729 | 0.77 | 0.00 |
| 2480 | 642.5 | 12.746 | 0.77 | 0.00 |
| 2520 | 654.3 | 12.765 | 0.77 | 0.00 |
| 2560 | 710.2 | 13.006 | 0.74 | 0.00 |
| 2600 | 725.9 | 13.059 | 0.73 | 0.00 |
| 2640 | 729.4 | 13.102 | 0.73 | 0.00 |
| 2680 | 739.0 | 13.055 | 0.72 | 0.00 |
| 2720 | 745.8 | 13.129 | 0.72 | 0.00 |
| 2760 | 786.2 | 13.259 | 0.71 | 0.00 |
| 2800 | 795.9 | 13.361 | 0.70 | 0.00 |
| 2840 | 791.5 | 13.291 | 0.70 | 0.00 |
| 2880 | 810.7 | 13.354 | 0.69 | 0.00 |
| 2920 | 800.5 | 13.297 | 0.69 | 0.00 |
| 2960 | 856.7 | 13.584 | 0.65 | 0.00 |
| 3000 | 887.0 | 14.000 | 0.58 | 0.01 |
| 3040 | 987.2 | 16.109 | 0.28 | 0.40 |
| 3080 | 1085.6 | 18.469 | 0.03 | 4.41 |
| 3120 | 1128.8 | 18.592 | 0.01 | 7.18 |
| 3160 | 1155.9 | 18.995 | 0.00 | 9.59 |
| 3200 | 1164.4 | 19.088 | -0.01 | 11.27 |
| 3240 | 1185.8 | 19.485 | 0.00 | 11.91 |

Another run, with the order's mean over the atoms, and the least move among the elements:

| T (K) | Enthalpy (meV/atom) | V (Å³/atom) | Mean order | Move |
| --- | --- | --- | --- | --- |
| 120 | 0.0 | 11.509 | 0.99 | 0.00 |
| 160 | 11.2 | 11.530 | 0.99 | 0.00 |
| 200 | 21.7 | 11.533 | 0.98 | 0.00 |
| 240 | 32.2 | 11.552 | 0.98 | 0.00 |
| 280 | 42.2 | 11.574 | 0.97 | 0.00 |
| 320 | 51.6 | 11.583 | 0.97 | 0.00 |
| 360 | 59.7 | 11.586 | 0.97 | 0.00 |
| 400 | 73.7 | 11.628 | 0.97 | 0.00 |
| 440 | 85.3 | 11.649 | 0.96 | 0.00 |
| 480 | 91.8 | 11.633 | 0.96 | 0.00 |
| 520 | 103.4 | 11.679 | 0.95 | 0.00 |
| 560 | 118.1 | 11.691 | 0.95 | 0.00 |
| 600 | 128.6 | 11.694 | 0.95 | 0.00 |
| 640 | 137.9 | 11.739 | 0.94 | 0.00 |
| 680 | 145.3 | 11.737 | 0.94 | 0.00 |
| 720 | 157.0 | 11.747 | 0.94 | 0.00 |
| 760 | 164.2 | 11.746 | 0.94 | 0.00 |
| 800 | 175.7 | 11.772 | 0.93 | 0.00 |
| 840 | 188.5 | 11.799 | 0.93 | 0.00 |
| 880 | 197.8 | 11.803 | 0.93 | 0.00 |
| 920 | 217.3 | 11.835 | 0.92 | 0.00 |
| 960 | 219.8 | 11.847 | 0.92 | 0.00 |
| 1000 | 238.7 | 11.878 | 0.91 | 0.00 |
| 1040 | 240.5 | 11.883 | 0.91 | 0.00 |
| 1080 | 254.3 | 11.893 | 0.91 | 0.00 |
| 1120 | 267.4 | 11.941 | 0.90 | 0.00 |
| 1160 | 276.9 | 11.956 | 0.90 | 0.00 |
| 1200 | 283.0 | 11.961 | 0.90 | 0.00 |
| 1240 | 298.4 | 12.005 | 0.89 | 0.00 |
| 1280 | 308.4 | 12.019 | 0.88 | 0.00 |
| 1320 | 311.8 | 11.996 | 0.89 | 0.00 |
| 1360 | 320.4 | 12.055 | 0.89 | 0.00 |
| 1400 | 339.3 | 12.068 | 0.88 | 0.00 |
| 1440 | 348.6 | 12.052 | 0.87 | 0.00 |
| 1480 | 370.7 | 12.095 | 0.87 | 0.00 |
| 1520 | 376.1 | 12.120 | 0.87 | 0.00 |
| 1560 | 398.6 | 12.200 | 0.86 | 0.00 |
| 1600 | 401.6 | 12.196 | 0.86 | 0.00 |
| 1640 | 409.3 | 12.191 | 0.86 | 0.00 |
| 1680 | 418.2 | 12.199 | 0.85 | 0.00 |
| 1720 | 426.9 | 12.223 | 0.85 | 0.00 |
| 1760 | 443.6 | 12.253 | 0.84 | 0.00 |
| 1800 | 445.4 | 12.277 | 0.84 | 0.00 |
| 1840 | 458.5 | 12.292 | 0.84 | 0.00 |
| 1880 | 479.8 | 12.330 | 0.83 | 0.00 |
| 1920 | 489.5 | 12.347 | 0.84 | 0.00 |
| 1960 | 511.6 | 12.507 | 0.81 | 0.00 |
| 2000 | 512.9 | 12.461 | 0.81 | 0.00 |
| 2040 | 517.7 | 12.482 | 0.81 | 0.00 |
| 2080 | 533.6 | 12.510 | 0.81 | 0.00 |
| 2120 | 554.0 | 12.554 | 0.80 | 0.00 |
| 2160 | 568.9 | 12.612 | 0.79 | 0.00 |
| 2200 | 575.8 | 12.648 | 0.79 | 0.00 |
| 2240 | 591.4 | 12.593 | 0.79 | 0.00 |
| 2280 | 599.5 | 12.625 | 0.79 | 0.00 |
| 2320 | 605.5 | 12.655 | 0.78 | 0.00 |
| 2360 | 630.5 | 12.719 | 0.77 | 0.00 |
| 2400 | 632.6 | 12.743 | 0.77 | 0.00 |
| 2440 | 650.5 | 12.806 | 0.77 | 0.00 |
| 2480 | 660.2 | 12.884 | 0.75 | 0.00 |
| 2520 | 664.8 | 12.853 | 0.75 | 0.00 |
| 2560 | 685.1 | 12.842 | 0.75 | 0.00 |
| 2600 | 716.9 | 12.970 | 0.74 | 0.00 |
| 2640 | 713.6 | 12.971 | 0.73 | 0.00 |
| 2680 | 749.3 | 13.001 | 0.73 | 0.00 |
| 2720 | 737.1 | 13.044 | 0.73 | 0.00 |
| 2760 | 780.7 | 13.310 | 0.70 | 0.00 |
| 2800 | 783.4 | 13.192 | 0.70 | 0.00 |
| 2840 | 774.6 | 13.210 | 0.70 | 0.00 |
| 2880 | 814.6 | 13.349 | 0.69 | 0.00 |
| 2920 | 809.9 | 13.367 | 0.68 | 0.00 |
| 2960 | 841.0 | 13.559 | 0.65 | 0.00 |
| 3000 | 839.0 | 13.373 | 0.68 | 0.00 |
| 3040 | 840.9 | 13.499 | 0.67 | 0.01 |
| 3080 | 897.8 | 13.920 | 0.60 | 0.01 |
| 3120 | 925.8 | 14.266 | 0.55 | 0.01 |
| 3160 | 1031.6 | 16.333 | 0.24 | 0.67 |
| 3200 | 1160.5 | 19.318 | 0.04 | 6.69 |
| 3240 | 1200.9 | 20.176 | 0.00 | 11.26 |
| 3280 | 1204.5 | 20.120 | 0.00 | 11.44 |
| 3320 | 1228.2 | 19.811 | 0.00 | 12.53 |
| 3360 | 1246.4 | 19.437 | 0.00 | 15.08 |

Read in the same way, the runs give:

| Run | Order lost (K) | Flows (K) |
| --- | --- | --- |
| 1 | 3080 | 3120 |
| 2 | 3080 | 3080 |
| 3 | 3160 | 3200 |

Over 3 independent heating runs the order was lost at 3107 ± 27 K. That error is the runs' scatter, and leaves out the potential's own. It is the standard error of the mean, or half the step between rows if that is larger.

#### The crystal beside its own melt

A second copy of the box was melted, and cooled to 2200 K. That melt and the crystal were each followed there for 8 ps at zero pressure. The enthalpy is from the crystal at rest. Errors are from five blocks, and are doubled, since blocks so short are correlated.

|  | Enthalpy (meV/atom) | V (Å³/atom) |
| --- | --- | --- |
| Crystal | 608.0 ± 7.3 | 12.591 ± 0.042 |
| Melt | 848.8 ± 10.2 | 17.408 ± 0.157 |

So the heat of melting at that temperature is 848.8 − 608.0 = 241 ± 13 meV per atom, and the volume changes by 17.408/12.591 − 1 = 38%. A melt that is thick at that temperature may not have had time to settle, which those errors leave out.

A surface takes away the barrier to melting, so such a melt was stacked on a slab of the crystal 32.2 Å thick, cut across the b axis where that leaves the least dipole. That gave 1440 atoms, 55.7 Å long, with two interfaces of 374 Å². Copies settled for 4 ps at each temperature and then ran for 40 ps at zero pressure. Melting takes up heat and freezing gives it out, so the enthalpy shows which side grows. The table has it in meV per atom, from the mean of each run's first three values.

| Time (ps) | 1750 K | 1970 K | 2180 K | 2400 K | 2620 K | 2840 K |
| --- | --- | --- | --- | --- | --- | --- |
| 1 | 4.4 | -1.7 | 6.4 | -2.6 | -14.0 | -28.5 |
| 3 | -0.6 | 1.9 | -9.4 | -4.6 | -10.0 | -1.5 |
| 5 | -3.7 | -0.2 | 2.9 | 7.2 | 24.0 | 30.0 |
| 7 | -3.7 | 2.9 | 0.7 | 11.3 | 57.6 | 49.3 |
| 9 | 0.6 | 2.3 | 4.1 | 13.4 | 95.5 | 39.3 |
| 11 | -9.0 | -9.4 | -0.7 | 15.7 | 101.1 | 35.9 |
| 13 | -5.8 | -13.0 | 4.8 | 19.7 | 100.2 | 46.1 |
| 15 | -1.9 | -9.3 | 16.2 | 36.6 | 105.6 | 48.2 |
| 17 | -7.8 | -10.6 | 12.6 | 44.4 | 131.9 | 51.6 |
| 19 | -3.7 | -3.2 | 9.8 | 40.8 | 98.5 | 53.5 |
| 21 | -9.2 | -2.0 | 12.8 | 41.7 | 109.1 | 31.8 |
| 23 | -1.7 | -9.4 | 13.1 | 59.3 | 106.4 | 34.2 |
| 25 | -16.1 | -17.3 | 11.4 | 76.3 | 103.4 | 37.2 |
| 27 | -16.3 | -10.2 | 7.0 | 87.9 | 104.9 | 41.4 |
| 29 | -10.3 | -10.8 | 14.8 | 111.5 | 103.9 | 24.4 |
| 31 | -21.0 | -17.4 | 9.0 | 118.5 | 107.7 | 39.3 |
| 33 | -15.6 | -1.6 | 10.3 | 97.2 | 106.4 | 35.5 |
| 35 | -21.1 | -18.0 | 18.4 | 99.3 | 104.1 | 35.8 |
| 37 | -13.1 | -11.8 | 3.6 | 90.2 | 118.2 | 46.9 |
| 39 | -12.6 | -17.1 | 17.3 | 109.1 | 108.6 | 44.5 |

The mean of the last three values, over the heat of melting of 241 meV per atom, is the run's rise, which is about the share of the box that melted between those times. It misses what melted sooner, so it can be small in a hot run whose slab has gone. Its error is from the scatter between successive values, taken 1.6 times since they are correlated. The table also gives the share of each element's atoms in the slab that ended within 1.5 Å of where they began, and the share of the melt's atoms within 0.7 Å of the crystal's lattice, carried on beyond its faces, at the start and at the end. A run melts if its rise is over 6% and over twice its error. If instead no element kept 30% of its places, its slab counts as gone, by melting while it settled, provided that a colder run melted. Otherwise it has only left its places, as sliding would do too. It grows if half the melt ends on the lattice, or if the enthalpy fell by 6% and the share on the lattice rose by 10 points, since a cold melt also gives out heat by relaxing.

| T (K) | Rise (%) | O kept (%) | Ti kept (%) | Ge kept (%) | Sr kept (%) | Ru kept (%) | Melt on the lattice (%) | Verdict |
| --- | --- | --- | --- | --- | --- | --- | --- | --- |
| 1750 | -6 ± 2 | 88 | 96 | 97 | 97 | 100 | 9 to 11 | steady |
| 1970 | -6 ± 3 | 78 | 94 | 95 | 97 | 100 | 7 to 11 | steady |
| 2180 | 5 ± 3 | 68 | 93 | 94 | 94 | 97 | 9 to 11 | steady |
| 2400 | 41 ± 4 | 3 | 6 | 5 | 3 | 3 | 4 to 2 | melts |
| 2620 | 46 ± 6 | 1 | 1 | 0 | 0 | 0 | 4 to 4 | melts |
| 2840 | 18 ± 5 | 1 | 0 | 2 | 1 | 0 | 5 to 3 | melts |

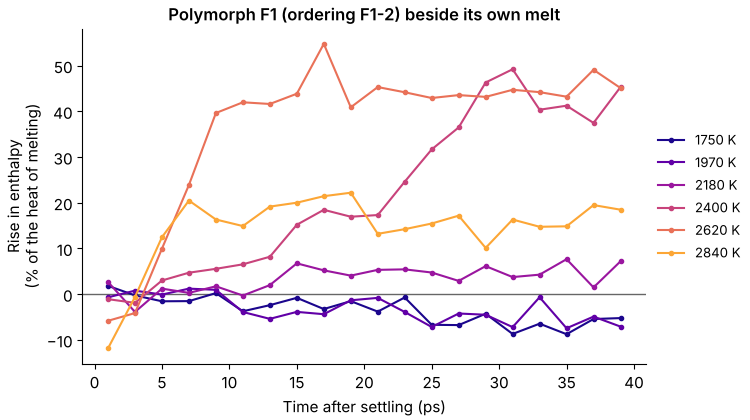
The enthalpy of a box of polymorph F1 (ordering F1-2) and its melt against time, at 6 temperatures, from each run's start and as a share of the heat of melting. A rising line is melting, and a falling one is growth or a relaxing melt. A level line is a slab that neither melts nor grows, or one that has already gone.

Beside its own melt it melted from 2400 K, and at 2180 K did not clearly melt in 40 ps. It was never seen to grow, so the melting point may be well below 2400 K, and below runs in which the slab stood. A complex crystal grows far more slowly than it melts, and a slab this thin can melt a little below the bulk. This is melting to a liquid of the same composition, and a real sample may first split into other compounds, which takes longer than any of these runs.

#### Runs at fixed temperatures

Independent runs began from the crystal at rest. Each settled for 10 ps and was measured for 20 ps at zero pressure, and then ran for 20 ps in its mean cell with a weak thermostat, so that the vibrations are undisturbed. The temperatures were chosen from the runs above. The enthalpy is measured from the crystal at rest, and errors are from five blocks.

| T set (K) | T found (K) | Enthalpy (meV/atom) | V (Å³/atom) | a (Å) | b (Å) | c (Å) | α (°) | β (°) | γ (°) |
| --- | --- | --- | --- | --- | --- | --- | --- | --- | --- |
| 300 | 301 | 78.6 ± 0.8 | 11.579 ± 0.003 | 9.477 ± 0.002 | 9.478 ± 0.002 | 9.471 ± 0.002 | 99.59 ± 0.03 | 99.58 ± 0.03 | 120.00 ± 0.02 |
| 775 | 779 | 204.3 ± 1.5 | 11.773 ± 0.005 | 9.527 ± 0.004 | 9.530 ± 0.002 | 9.528 ± 0.002 | 99.62 ± 0.04 | 99.50 ± 0.05 | 120.03 ± 0.02 |
| 1250 | 1264 | 335.7 ± 2.0 | 12.014 ± 0.009 | 9.596 ± 0.007 | 9.585 ± 0.003 | 9.595 ± 0.003 | 99.64 ± 0.03 | 99.57 ± 0.04 | 119.95 ± 0.05 |
| 1725 | 1721 | 463.9 ± 5.2 | 12.260 ± 0.020 | 9.663 ± 0.006 | 9.659 ± 0.006 | 9.654 ± 0.003 | 99.49 ± 0.06 | 99.72 ± 0.12 | 120.00 ± 0.06 |
| 2200 | 2162 | 593.2 ± 7.4 | 12.546 ± 0.025 | 9.725 ± 0.012 | 9.723 ± 0.007 | 9.753 ± 0.011 | 99.65 ± 0.14 | 99.70 ± 0.10 | 119.92 ± 0.13 |

A run that is still changing shows a drift. These are successive tenths of each measured stretch, as the enthalpy in meV per atom and V in Å³ per atom.

| Tenth | 300 K | 775 K | 1250 K | 1725 K | 2200 K |
| --- | --- | --- | --- | --- | --- |
| 1 | 78.5, 11.575 | 202.2, 11.772 | 338.8, 12.033 | 453.4, 12.255 | 619.8, 12.617 |
| 2 | 80.3, 11.576 | 198.7, 11.739 | 341.3, 12.029 | 469.2, 12.319 | 596.0, 12.575 |
| 3 | 81.4, 11.588 | 209.8, 11.782 | 331.1, 11.971 | 477.7, 12.307 | 571.7, 12.481 |
| 4 | 80.1, 11.580 | 206.8, 11.780 | 337.2, 12.016 | 486.9, 12.317 | 570.4, 12.430 |
| 5 | 76.7, 11.568 | 207.1, 11.780 | 333.3, 12.018 | 462.0, 12.245 | 608.0, 12.543 |
| 6 | 75.8, 11.573 | 206.1, 11.771 | 338.2, 12.030 | 451.6, 12.219 | 612.1, 12.575 |
| 7 | 77.5, 11.579 | 207.0, 11.789 | 342.8, 12.045 | 455.7, 12.207 | 613.7, 12.662 |
| 8 | 77.2, 11.587 | 202.5, 11.783 | 336.2, 12.018 | 448.4, 12.197 | 574.7, 12.512 |
| 9 | 79.8, 11.591 | 202.5, 11.773 | 338.2, 12.001 | 454.6, 12.260 | 590.2, 12.549 |
| 10 | 78.1, 11.576 | 200.4, 11.764 | 320.1, 11.976 | 479.6, 12.271 | 575.1, 12.520 |

Straight lines were put through the runs at 300, 775, 1250, 1725 and 2200 K. They take the two coldest runs, and further ones for as long as the framework stands, no element diffuses and the relaxed frame stays within 3 meV per atom of the coldest's (below). A line's slope is Σ (T − T̄) y / Σ (T − T̄)², where T is the temperature found and Σ (T − T̄)² = 2176117 K². With y = ln V, the volume's expansion is 93.622/2176117 = 43 ± 2 × 10⁻⁶/K. The same for a, b and c gives 14 ± 1, 14 ± 1 and 15 ± 1 × 10⁻⁶/K. With y the enthalpy in meV, the heat capacity is 601074/2176117 = 0.2762 meV/K per atom, or 3.21 ± 0.04 k. The errors are from the blocks' errors, or from the points' scatter about the line where that is larger. These are means over that range with classical nuclei, and a classical harmonic crystal has exactly 3 k.

#### Whether it survives

The last frame of each run was relaxed at 0 K, cell and all. A crystal that only vibrated returns to its starting energy, one that gathered defects ends above it, and an end below it is a lower structure or distortion that this box can hold. The framework counts as standing if the order's mean over the atoms is over 0.2 and some element's is over 0.3.

| T (K) | O order | Ti order | Ge order | Sr order | Ru order | Mean order | Relaxed energy (meV/atom) | Relaxed V (Å³/atom) | Atoms off their sites |
| --- | --- | --- | --- | --- | --- | --- | --- | --- | --- |
| 300 | 0.96 | 0.99 | 0.99 | 0.98 | 1.00 | 0.97 | 0.4 | 11.466 | 0 |
| 775 | 0.91 | 0.98 | 0.98 | 0.95 | 0.99 | 0.93 | 0.3 | 11.467 | 0 |
| 1250 | 0.86 | 0.97 | 0.97 | 0.92 | 0.99 | 0.90 | 0.4 | 11.466 | 0 |
| 1725 | 0.79 | 0.95 | 0.95 | 0.88 | 0.98 | 0.84 | 0.5 | 11.466 | 0 |
| 2200 | 0.73 | 0.94 | 0.93 | 0.85 | 0.98 | 0.80 | 0.6 | 11.466 | 0 |

The framework stood for 50 ps at 300, 775, 1250, 1725 and 2200 K. Relaxed at 0 K, the last frame from 300, 775 and 1250 K returned to the starting structure. That from 2200 K ended 0.6 meV per atom above the starting structure, with every atom near a starting site, and 1725 K gave a higher state too. No element's own diffusion was resolved while the framework stood.

#### Thermal motion

The atoms' paths were followed over the last 40 ps of each run.

The mean squared displacement of O, in Å²:

| Time (ps) | 300 K | 775 K | 1250 K | 1725 K | 2200 K |
| --- | --- | --- | --- | --- | --- |
| 0.05 | 0.039 | 0.103 | 0.168 | 0.243 | 0.307 |
| 0.10 | 0.041 | 0.106 | 0.172 | 0.254 | 0.335 |
| 0.15 | 0.038 | 0.092 | 0.150 | 0.227 | 0.308 |
| 0.25 | 0.036 | 0.089 | 0.147 | 0.226 | 0.304 |
| 0.45 | 0.035 | 0.090 | 0.149 | 0.217 | 0.291 |
| 0.75 | 0.035 | 0.087 | 0.146 | 0.222 | 0.297 |
| 1.35 | 0.034 | 0.086 | 0.144 | 0.220 | 0.293 |
| 2.30 | 0.034 | 0.085 | 0.144 | 0.217 | 0.290 |
| 4.00 | 0.034 | 0.087 | 0.143 | 0.216 | 0.293 |
| 6.00 | 0.034 | 0.085 | 0.145 | 0.219 | 0.294 |
| 8.00 | 0.034 | 0.085 | 0.142 | 0.217 | 0.297 |
| 10.00 | 0.034 | 0.085 | 0.145 | 0.214 | 0.296 |
| 12.00 | 0.034 | 0.086 | 0.143 | 0.220 | 0.302 |
| 14.00 | 0.033 | 0.087 | 0.145 | 0.216 | 0.293 |
| 16.00 | 0.034 | 0.089 | 0.142 | 0.215 | 0.295 |

The mean squared displacement of Ti, in Å²:

| Time (ps) | 300 K | 775 K | 1250 K | 1725 K | 2200 K |
| --- | --- | --- | --- | --- | --- |
| 0.05 | 0.018 | 0.049 | 0.081 | 0.114 | 0.143 |
| 0.10 | 0.020 | 0.056 | 0.096 | 0.145 | 0.193 |
| 0.15 | 0.021 | 0.058 | 0.099 | 0.152 | 0.203 |
| 0.25 | 0.016 | 0.046 | 0.081 | 0.132 | 0.184 |
| 0.45 | 0.020 | 0.052 | 0.088 | 0.129 | 0.171 |
| 0.75 | 0.017 | 0.046 | 0.083 | 0.131 | 0.177 |
| 1.35 | 0.017 | 0.048 | 0.082 | 0.129 | 0.172 |
| 2.30 | 0.017 | 0.044 | 0.081 | 0.127 | 0.167 |
| 4.00 | 0.017 | 0.047 | 0.080 | 0.124 | 0.168 |
| 6.00 | 0.017 | 0.045 | 0.082 | 0.126 | 0.173 |
| 8.00 | 0.017 | 0.046 | 0.082 | 0.130 | 0.170 |
| 10.00 | 0.017 | 0.045 | 0.080 | 0.126 | 0.167 |
| 12.00 | 0.017 | 0.046 | 0.083 | 0.120 | 0.175 |
| 14.00 | 0.016 | 0.045 | 0.086 | 0.130 | 0.169 |
| 16.00 | 0.017 | 0.047 | 0.080 | 0.119 | 0.167 |

The mean squared displacement of Ge, in Å²:

| Time (ps) | 300 K | 775 K | 1250 K | 1725 K | 2200 K |
| --- | --- | --- | --- | --- | --- |
| 0.05 | 0.015 | 0.040 | 0.066 | 0.094 | 0.119 |
| 0.10 | 0.018 | 0.054 | 0.102 | 0.161 | 0.223 |
| 0.15 | 0.013 | 0.040 | 0.084 | 0.149 | 0.229 |
| 0.25 | 0.016 | 0.046 | 0.084 | 0.140 | 0.213 |
| 0.45 | 0.014 | 0.042 | 0.078 | 0.127 | 0.186 |
| 0.75 | 0.012 | 0.036 | 0.073 | 0.130 | 0.195 |
| 1.35 | 0.013 | 0.039 | 0.075 | 0.129 | 0.190 |
| 2.30 | 0.013 | 0.037 | 0.076 | 0.125 | 0.188 |
| 4.00 | 0.013 | 0.040 | 0.076 | 0.125 | 0.189 |
| 6.00 | 0.013 | 0.039 | 0.077 | 0.132 | 0.188 |
| 8.00 | 0.013 | 0.039 | 0.076 | 0.123 | 0.182 |
| 10.00 | 0.013 | 0.038 | 0.078 | 0.122 | 0.195 |
| 12.00 | 0.013 | 0.039 | 0.077 | 0.125 | 0.192 |
| 14.00 | 0.012 | 0.039 | 0.076 | 0.130 | 0.181 |
| 16.00 | 0.013 | 0.039 | 0.077 | 0.125 | 0.193 |

The mean squared displacement of Sr, in Å²:

| Time (ps) | 300 K | 775 K | 1250 K | 1725 K | 2200 K |
| --- | --- | --- | --- | --- | --- |
| 0.05 | 0.019 | 0.047 | 0.076 | 0.107 | 0.133 |
| 0.10 | 0.049 | 0.123 | 0.200 | 0.281 | 0.352 |
| 0.15 | 0.054 | 0.139 | 0.229 | 0.330 | 0.427 |
| 0.25 | 0.015 | 0.046 | 0.086 | 0.149 | 0.222 |
| 0.45 | 0.036 | 0.092 | 0.157 | 0.229 | 0.303 |
| 0.75 | 0.030 | 0.079 | 0.141 | 0.212 | 0.279 |
| 1.35 | 0.031 | 0.081 | 0.140 | 0.208 | 0.269 |
| 2.30 | 0.030 | 0.077 | 0.135 | 0.203 | 0.263 |
| 4.00 | 0.031 | 0.083 | 0.137 | 0.200 | 0.263 |
| 6.00 | 0.030 | 0.082 | 0.138 | 0.200 | 0.273 |
| 8.00 | 0.030 | 0.082 | 0.141 | 0.198 | 0.266 |
| 10.00 | 0.030 | 0.080 | 0.139 | 0.200 | 0.264 |
| 12.00 | 0.030 | 0.081 | 0.144 | 0.197 | 0.269 |
| 14.00 | 0.030 | 0.079 | 0.135 | 0.202 | 0.254 |
| 16.00 | 0.031 | 0.079 | 0.141 | 0.195 | 0.265 |

The mean squared displacement of Ru, in Å²:

| Time (ps) | 300 K | 775 K | 1250 K | 1725 K | 2200 K |
| --- | --- | --- | --- | --- | --- |
| 0.05 | 0.010 | 0.028 | 0.045 | 0.069 | 0.086 |
| 0.10 | 0.014 | 0.040 | 0.068 | 0.109 | 0.145 |
| 0.15 | 0.011 | 0.032 | 0.056 | 0.093 | 0.132 |
| 0.25 | 0.011 | 0.033 | 0.054 | 0.089 | 0.117 |
| 0.45 | 0.011 | 0.029 | 0.049 | 0.077 | 0.104 |
| 0.75 | 0.009 | 0.024 | 0.047 | 0.082 | 0.115 |
| 1.35 | 0.010 | 0.027 | 0.049 | 0.084 | 0.109 |
| 2.30 | 0.010 | 0.027 | 0.049 | 0.083 | 0.109 |
| 4.00 | 0.010 | 0.029 | 0.048 | 0.079 | 0.106 |
| 6.00 | 0.010 | 0.027 | 0.047 | 0.079 | 0.112 |
| 8.00 | 0.009 | 0.029 | 0.047 | 0.079 | 0.109 |
| 10.00 | 0.010 | 0.028 | 0.051 | 0.079 | 0.119 |
| 12.00 | 0.010 | 0.027 | 0.049 | 0.076 | 0.107 |
| 14.00 | 0.009 | 0.028 | 0.048 | 0.079 | 0.116 |
| 16.00 | 0.009 | 0.029 | 0.051 | 0.078 | 0.103 |

U is the variance of an atom's position along one direction, for the atoms that kept to one site, with their mean position over each picosecond within 1 Å of it, and B = 8π²U is the thermal factor that diffraction would measure. Their errors are from the scatter among copies of one site, and from how far the run was off its temperature, and are doubled, since the copies don't move independently. The counts and the furthest move compare an atom's mean position in the last picosecond with that in the first, so they leave out vibration and fast turning. D is a sixth of the slope of the mean squared displacement, between a tenth and four tenths of the run. It is resolved if it's over three times its error, from resampling the atoms, and ten atoms went beyond 2 Å, or if it's over twice its error and five went beyond 6 Å. The element then diffuses if two went beyond 6 Å, and otherwise D is an upper limit. Short of that, it changes place if any atom went beyond 2 Å, and strays if over a quarter of its atoms didn't keep to one site. Otherwise it vibrates, off its site if half its atoms ended over 0.5 Å from any.

| T (K) | Element | Atoms | Kept one site | Median from a site (Å) | U (Å²) | B (Å²) | Over 2 Å | Over 6 Å | Furthest (Å) | D (cm²/s) | Verdict |
| --- | --- | --- | --- | --- | --- | --- | --- | --- | --- | --- | --- |
| 300 | O | 288 | 288 | 0.02 | 0.0057 ± 0.0001 | 0.45 ± 0.01 | 0 | 0 | 0.1 | not resolved | vibrates |
| 300 | Ti | 48 | 48 | 0.02 | 0.0028 ± 0.0001 | 0.22 ± 0.01 | 0 | 0 | 0.0 | not resolved | vibrates |
| 300 | Ge | 32 | 32 | 0.01 | 0.0022 ± 0.0001 | 0.17 ± 0.01 | 0 | 0 | 0.0 | not resolved | vibrates |
| 300 | Sr | 96 | 96 | 0.01 | 0.0052 ± 0.0001 | 0.41 ± 0.01 | 0 | 0 | 0.0 | not resolved | vibrates |
| 300 | Ru | 16 | 16 | 0.01 | 0.0016 ± 0.0001 | 0.13 ± 0.01 | 0 | 0 | 0.0 | not resolved | vibrates |
| 775 | O | 288 | 288 | 0.03 | 0.0144 ± 0.0002 | 1.14 ± 0.01 | 0 | 0 | 0.1 | not resolved | vibrates |
| 775 | Ti | 48 | 48 | 0.02 | 0.0078 ± 0.0001 | 0.61 ± 0.01 | 0 | 0 | 0.0 | not resolved | vibrates |
| 775 | Ge | 32 | 32 | 0.02 | 0.0065 ± 0.0001 | 0.51 ± 0.01 | 0 | 0 | 0.0 | not resolved | vibrates |
| 775 | Sr | 96 | 96 | 0.02 | 0.0134 ± 0.0002 | 1.06 ± 0.02 | 0 | 0 | 0.1 | not resolved | vibrates |
| 775 | Ru | 16 | 16 | 0.01 | 0.0047 ± 0.0001 | 0.37 ± 0.01 | 0 | 0 | 0.0 | not resolved | vibrates |
| 1250 | O | 288 | 288 | 0.04 | 0.0239 ± 0.0006 | 1.89 ± 0.04 | 0 | 0 | 0.1 | not resolved | vibrates |
| 1250 | Ti | 48 | 48 | 0.03 | 0.0134 ± 0.0003 | 1.06 ± 0.03 | 0 | 0 | 0.1 | not resolved | vibrates |
| 1250 | Ge | 32 | 32 | 0.03 | 0.0124 ± 0.0003 | 0.98 ± 0.03 | 0 | 0 | 0.1 | not resolved | vibrates |
| 1250 | Sr | 96 | 96 | 0.03 | 0.0225 ± 0.0006 | 1.78 ± 0.04 | 0 | 0 | 0.1 | not resolved | vibrates |
| 1250 | Ru | 16 | 16 | 0.02 | 0.0080 ± 0.0002 | 0.63 ± 0.02 | 0 | 0 | 0.0 | not resolved | vibrates |
| 1725 | O | 288 | 288 | 0.05 | 0.0361 ± 0.0002 | 2.85 ± 0.02 | 0 | 0 | 0.2 | not resolved | vibrates |
| 1725 | Ti | 48 | 48 | 0.04 | 0.0208 ± 0.0002 | 1.65 ± 0.02 | 0 | 0 | 0.1 | not resolved | vibrates |
| 1725 | Ge | 32 | 32 | 0.04 | 0.0209 ± 0.0003 | 1.65 ± 0.02 | 0 | 0 | 0.1 | not resolved | vibrates |
| 1725 | Sr | 96 | 96 | 0.04 | 0.0333 ± 0.0004 | 2.63 ± 0.03 | 0 | 0 | 0.1 | not resolved | vibrates |
| 1725 | Ru | 16 | 16 | 0.02 | 0.0133 ± 0.0002 | 1.05 ± 0.01 | 0 | 0 | 0.1 | not resolved | vibrates |
| 2200 | O | 288 | 288 | 0.06 | 0.0488 ± 0.0017 | 3.85 ± 0.13 | 0 | 0 | 0.2 | not resolved | vibrates |
| 2200 | Ti | 48 | 48 | 0.05 | 0.0285 ± 0.0010 | 2.25 ± 0.08 | 0 | 0 | 0.2 | not resolved | vibrates |
| 2200 | Ge | 32 | 32 | 0.05 | 0.0317 ± 0.0011 | 2.50 ± 0.09 | 0 | 0 | 0.2 | not resolved | vibrates |
| 2200 | Sr | 96 | 96 | 0.05 | 0.0441 ± 0.0016 | 3.49 ± 0.12 | 0 | 0 | 0.1 | not resolved | vibrates |
| 2200 | Ru | 16 | 16 | 0.03 | 0.0182 ± 0.0007 | 1.44 ± 0.05 | 0 | 0 | 0.1 | not resolved | vibrates |

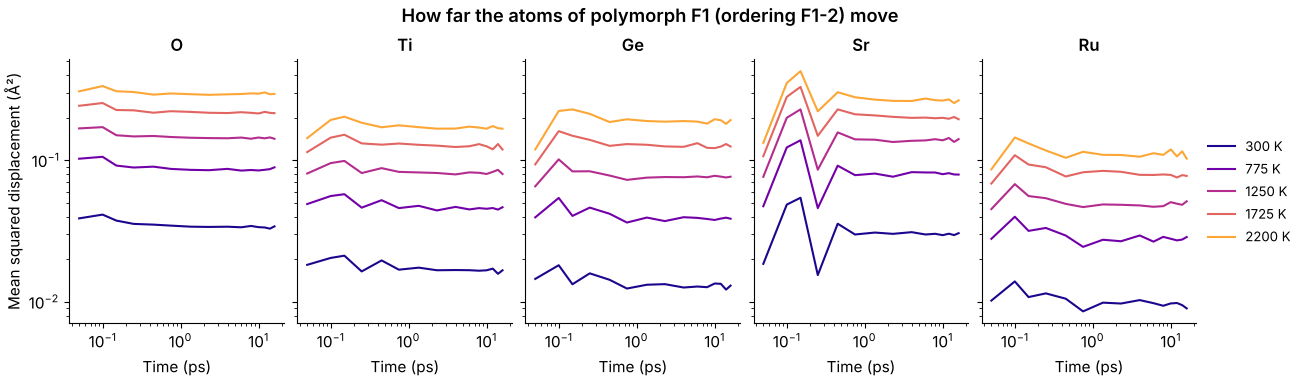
Each element's mean squared displacement against time in polymorph F1 (ordering F1-2), with no defects put in. A level line is bounded motion, such as vibration or a group's turning, and one that keeps rising is hopping, diffusion or the sliding of layers or chains.

#### Radial distributions

g(r) is the density of one element's atoms at a distance r from another's, over their mean density. It was gathered in the mean cell in steps of 0.05 Å, and is printed in steps of 0.1 Å from the first that isn't empty.

At 300 K:

| r (Å) | O–O | O–Ti | O–Ge | O–Sr | O–Ru | Ti–Ti | Ti–Ge | Ti–Sr | Ti–Ru | Ge–Ge | Ge–Sr | Ge–Ru | Sr–Sr | Sr–Ru | Ru–Ru |
| --- | --- | --- | --- | --- | --- | --- | --- | --- | --- | --- | --- | --- | --- | --- | --- |
| 1.75 | 0 | 0.22 | 0.61 | 0 | 0.01 | 0 | 0 | 0 | 0 | 0 | 0 | 0 | 0 | 0 | 0 |
| 1.85 | 0 | 5.74 | 12.87 | 0 | 2.36 | 0 | 0 | 0 | 0 | 0 | 0 | 0 | 0 | 0 | 0 |
| 1.95 | 0 | 12.94 | 11.02 | 0 | 16.02 | 0 | 0 | 0 | 0 | 0 | 0 | 0 | 0 | 0 | 0 |
| 2.05 | 0 | 4.90 | 1.00 | 0 | 5.44 | 0 | 0 | 0 | 0 | 0 | 0 | 0 | 0 | 0 | 0 |
| 2.15 | 0 | 0.44 | 0.03 | 0 | 0.06 | 0 | 0 | 0 | 0 | 0 | 0 | 0 | 0 | 0 | 0 |
| 2.25 | 0 | 0.01 | 0 | 0 | 0 | 0 | 0 | 0 | 0 | 0 | 0 | 0 | 0 | 0 | 0 |
| 2.35 | 0 | 0 | 0 | 0 | 0 | 0 | 0 | 0 | 0 | 0 | 0 | 0 | 0 | 0 | 0 |
| 2.45 | 0.02 | 0 | 0 | 0.26 | 0 | 0 | 0 | 0 | 0 | 0 | 0 | 0 | 0 | 0 | 0 |
| 2.55 | 0.73 | 0 | 0 | 2.51 | 0 | 0 | 0 | 0 | 0 | 0 | 0 | 0 | 0 | 0 | 0 |
| 2.65 | 4.88 | 0 | 0 | 7.17 | 0 | 0 | 0 | 0 | 0 | 0 | 0 | 0 | 0 | 0 | 0 |
| 2.75 | 7.26 | 0 | 0 | 8.41 | 0 | 0 | 0 | 0 | 0 | 0 | 0 | 0 | 0 | 0 | 0 |
| 2.85 | 3.07 | 0 | 0 | 4.77 | 0 | 0 | 0 | 0 | 0 | 0 | 0 | 0 | 0 | 0 | 0 |
| 2.95 | 0.43 | 0 | 0 | 1.35 | 0 | 0 | 0 | 0 | 0 | 0 | 0 | 0 | 0 | 0 | 0 |
| 3.05 | 0.02 | 0 | 0 | 0.20 | 0 | 0 | 0 | 0.02 | 0 | 0 | 0.02 | 0 | 0 | 0.01 | 0 |
| 3.15 | 0 | 0 | 0 | 0.02 | 0 | 0 | 0 | 0.77 | 0 | 0 | 0.91 | 0 | 0 | 0.55 | 0 |
| 3.25 | 0 | 0 | 0 | 0 | 0 | 0 | 0 | 8.12 | 0 | 0 | 8.66 | 0 | 0 | 5.99 | 0 |
| 3.35 | 0 | 0 | 0 | 0 | 0 | 0 | 0 | 15.60 | 0 | 0 | 15.92 | 0 | 0 | 16.35 | 0 |
| 3.45 | 0.01 | 0 | 0 | 0 | 0 | 0 | 0 | 7.29 | 0 | 0 | 6.73 | 0 | 0 | 8.75 | 0 |
| 3.55 | 0.08 | 0 | 0 | 0 | 0 | 0 | 0 | 1.01 | 0 | 0 | 0.71 | 0 | 0.05 | 0.96 | 0 |
| 3.65 | 0.39 | 0 | 0 | 0 | 0 | 0 | 0.14 | 0.04 | 0.01 | 0 | 0.01 | 0 | 0.74 | 0.01 | 0 |
| 3.75 | 1.29 | 0 | 0 | 0 | 0 | 0 | 6.06 | 0 | 2.22 | 0 | 0 | 0 | 3.88 | 0 | 0 |
| 3.85 | 2.03 | 0 | 0 | 0 | 0 | 0 | 21.48 | 0 | 20.37 | 0 | 0 | 0 | 7.12 | 0 | 0 |
| 3.95 | 1.63 | 0.01 | 0 | 0 | 0 | 0 | 8.89 | 0 | 13.12 | 0 | 0 | 0 | 5.09 | 0 | 0 |
| 4.05 | 0.58 | 0.26 | 0.13 | 0 | 0.07 | 0 | 0.53 | 0 | 0.89 | 0 | 0 | 0 | 1.45 | 0 | 0 |
| 4.15 | 0.13 | 2.12 | 1.51 | 0 | 1.01 | 0 | 0 | 0 | 0.02 | 0 | 0 | 0 | 0.14 | 0 | 0 |
| 4.25 | 0.02 | 6.26 | 6.06 | 0 | 5.18 | 0 | 0 | 0 | 0 | 0 | 0 | 0 | 0.01 | 0 | 0 |
| 4.35 | 0.02 | 7.22 | 7.99 | 0 | 8.49 | 0 | 0 | 0 | 0 | 0 | 0 | 0 | 0 | 0 | 0 |
| 4.45 | 0.20 | 3.24 | 3.49 | 0.11 | 4.19 | 0 | 0 | 0 | 0 | 0 | 0 | 0 | 0 | 0 | 0 |
| 4.55 | 1.11 | 0.62 | 0.48 | 1.24 | 0.61 | 0 | 0 | 0 | 0 | 0 | 0 | 0 | 0 | 0 | 0 |
| 4.65 | 2.87 | 0.04 | 0.02 | 4.56 | 0.03 | 0 | 0 | 0 | 0 | 0 | 0 | 0 | 0 | 0 | 0 |
| 4.75 | 3.63 | 0 | 0 | 6.25 | 0 | 0 | 0 | 0 | 0 | 0 | 0 | 0 | 0 | 0 | 0 |
| 4.85 | 2.30 | 0 | 0 | 3.45 | 0 | 0 | 0 | 0 | 0 | 0 | 0 | 0 | 0 | 0 | 0 |
| 4.95 | 0.72 | 0 | 0 | 0.75 | 0 | 0 | 0 | 0 | 0 | 0 | 0 | 0 | 0 | 0 | 0 |
| 5.05 | 0.11 | 0 | 0 | 0.06 | 0 | 0 | 0 | 0 | 0 | 0 | 0 | 0 | 0 | 0 | 0 |
| 5.15 | 0.03 | 0 | 0 | 0 | 0 | 0.01 | 0 | 0 | 0 | 0 | 0 | 0 | 0.06 | 0 | 0 |
| 5.25 | 0.26 | 0 | 0 | 0 | 0 | 0.58 | 0 | 0 | 0 | 0.12 | 0 | 0.11 | 0.82 | 0 | 0.02 |
| 5.35 | 1.24 | 0 | 0 | 0 | 0 | 6.29 | 0 | 0 | 0 | 4.39 | 0 | 5.16 | 3.76 | 0 | 2.61 |
| 5.45 | 2.32 | 0.01 | 0.01 | 0 | 0.01 | 17.09 | 0 | 0 | 0 | 17.35 | 0 | 26.41 | 6.85 | 0 | 11.65 |
| 5.55 | 1.69 | 0.23 | 0.17 | 0 | 0.19 | 11.17 | 0 | 0 | 0 | 9.80 | 0 | 13.93 | 5.12 | 0 | 4.08 |
| 5.65 | 0.53 | 1.76 | 1.53 | 0 | 1.76 | 1.72 | 0 | 0 | 0 | 0.66 | 0 | 0.54 | 1.64 | 0 | 0.17 |
| 5.75 | 0.09 | 4.77 | 4.85 | 0.02 | 5.22 | 0.09 | 0 | 0 | 0 | 0 | 0 | 0.02 | 0.21 | 0 | 0 |
| 5.85 | 0.14 | 4.76 | 5.15 | 0.26 | 5.12 | 0 | 0 | 0 | 0 | 0 | 0 | 0 | 0.02 | 0 | 0 |
| 5.95 | 0.78 | 1.82 | 1.76 | 1.25 | 1.32 | 0 | 0 | 0 | 0 | 0 | 0 | 0 | 0 | 0 | 0 |

At 775 K:

| r (Å) | O–O | O–Ti | O–Ge | O–Sr | O–Ru | Ti–Ti | Ti–Ge | Ti–Sr | Ti–Ru | Ge–Ge | Ge–Sr | Ge–Ru | Sr–Sr | Sr–Ru | Ru–Ru |
| --- | --- | --- | --- | --- | --- | --- | --- | --- | --- | --- | --- | --- | --- | --- | --- |
| 1.65 | 0 | 0.03 | 0.06 | 0 | 0 | 0 | 0 | 0 | 0 | 0 | 0 | 0 | 0 | 0 | 0 |
| 1.75 | 0 | 1.15 | 2.51 | 0 | 0.13 | 0 | 0 | 0 | 0 | 0 | 0 | 0 | 0 | 0 | 0 |
| 1.85 | 0 | 6.26 | 9.97 | 0 | 3.74 | 0 | 0 | 0 | 0 | 0 | 0 | 0 | 0 | 0 | 0 |
| 1.95 | 0 | 9.12 | 8.81 | 0 | 11.23 | 0 | 0 | 0 | 0 | 0 | 0 | 0 | 0 | 0 | 0 |
| 2.05 | 0 | 5.39 | 3.40 | 0 | 7.60 | 0 | 0 | 0 | 0 | 0 | 0 | 0 | 0 | 0 | 0 |
| 2.15 | 0 | 1.93 | 0.69 | 0 | 1.14 | 0 | 0 | 0 | 0 | 0 | 0 | 0 | 0 | 0 | 0 |
| 2.25 | 0 | 0.41 | 0.14 | 0.02 | 0.11 | 0 | 0 | 0 | 0 | 0 | 0 | 0 | 0 | 0 | 0 |
| 2.35 | 0.02 | 0.05 | 0.01 | 0.29 | 0 | 0 | 0 | 0 | 0 | 0 | 0 | 0 | 0 | 0 | 0 |
| 2.45 | 0.24 | 0.01 | 0 | 1.43 | 0 | 0 | 0 | 0 | 0 | 0 | 0 | 0 | 0 | 0 | 0 |
| 2.55 | 1.53 | 0 | 0 | 3.59 | 0 | 0 | 0 | 0 | 0 | 0 | 0 | 0 | 0 | 0 | 0 |
| 2.65 | 3.99 | 0 | 0 | 5.32 | 0 | 0 | 0 | 0 | 0 | 0 | 0 | 0 | 0 | 0 | 0 |
| 2.75 | 5.16 | 0 | 0 | 5.61 | 0 | 0 | 0 | 0 | 0 | 0 | 0 | 0 | 0 | 0 | 0 |
| 2.85 | 3.62 | 0 | 0 | 4.38 | 0 | 0 | 0 | 0 | 0 | 0 | 0 | 0 | 0 | 0 | 0 |
| 2.95 | 1.48 | 0 | 0 | 2.58 | 0 | 0 | 0 | 0.02 | 0 | 0 | 0.06 | 0 | 0 | 0 | 0 |
| 3.05 | 0.38 | 0 | 0 | 1.15 | 0 | 0 | 0 | 0.36 | 0 | 0 | 0.47 | 0 | 0 | 0.33 | 0 |
| 3.15 | 0.05 | 0 | 0 | 0.39 | 0 | 0 | 0 | 2.51 | 0 | 0 | 2.69 | 0 | 0 | 1.89 | 0 |
| 3.25 | 0.01 | 0 | 0 | 0.10 | 0 | 0 | 0 | 7.20 | 0 | 0 | 7.38 | 0 | 0 | 6.36 | 0 |
| 3.35 | 0.03 | 0 | 0 | 0.02 | 0 | 0 | 0 | 10.29 | 0 | 0 | 10.44 | 0 | 0.01 | 10.52 | 0 |
| 3.45 | 0.09 | 0 | 0 | 0 | 0 | 0 | 0 | 8.09 | 0 | 0 | 7.75 | 0 | 0.06 | 8.70 | 0 |
| 3.55 | 0.24 | 0 | 0 | 0 | 0 | 0 | 0.08 | 3.47 | 0.01 | 0 | 3.36 | 0 | 0.41 | 3.95 | 0 |
| 3.65 | 0.55 | 0 | 0 | 0 | 0 | 0 | 1.24 | 0.95 | 0.30 | 0 | 0.85 | 0 | 1.63 | 0.98 | 0 |
| 3.75 | 1.00 | 0 | 0 | 0 | 0 | 0 | 6.85 | 0.14 | 4.33 | 0 | 0.14 | 0 | 3.35 | 0.09 | 0 |
| 3.85 | 1.43 | 0.04 | 0.02 | 0 | 0.01 | 0 | 13.71 | 0.01 | 13.57 | 0 | 0.02 | 0 | 4.70 | 0.01 | 0 |
| 3.95 | 1.37 | 0.21 | 0.14 | 0 | 0.07 | 0 | 11.03 | 0 | 13.06 | 0 | 0 | 0 | 4.29 | 0 | 0 |
| 4.05 | 0.87 | 0.91 | 0.68 | 0 | 0.49 | 0 | 3.66 | 0 | 4.80 | 0 | 0 | 0 | 2.67 | 0 | 0 |
| 4.15 | 0.40 | 2.51 | 2.23 | 0 | 1.75 | 0 | 0.67 | 0 | 0.75 | 0 | 0 | 0 | 1.07 | 0 | 0 |
| 4.25 | 0.20 | 4.39 | 4.45 | 0.01 | 4.11 | 0 | 0.08 | 0 | 0.03 | 0 | 0 | 0 | 0.35 | 0 | 0 |
| 4.35 | 0.24 | 5.11 | 5.39 | 0.11 | 5.54 | 0 | 0 | 0 | 0 | 0 | 0 | 0 | 0.06 | 0 | 0 |
| 4.45 | 0.59 | 3.86 | 4.11 | 0.57 | 4.64 | 0 | 0 | 0 | 0 | 0 | 0 | 0 | 0.01 | 0 | 0 |
| 4.55 | 1.29 | 2.03 | 2.04 | 1.72 | 2.30 | 0 | 0 | 0 | 0 | 0 | 0 | 0 | 0 | 0 | 0 |
| 4.65 | 2.06 | 0.67 | 0.61 | 3.32 | 0.64 | 0 | 0 | 0 | 0 | 0 | 0 | 0 | 0 | 0 | 0 |
| 4.75 | 2.41 | 0.15 | 0.13 | 4.27 | 0.12 | 0 | 0 | 0 | 0 | 0 | 0 | 0 | 0 | 0 | 0 |
| 4.85 | 2.11 | 0.02 | 0.02 | 3.55 | 0.01 | 0 | 0 | 0 | 0 | 0 | 0 | 0 | 0 | 0 | 0 |
| 4.95 | 1.38 | 0 | 0 | 2.02 | 0 | 0 | 0 | 0 | 0 | 0 | 0 | 0 | 0.02 | 0 | 0 |
| 5.05 | 0.69 | 0 | 0 | 0.74 | 0 | 0.03 | 0 | 0 | 0 | 0.01 | 0 | 0 | 0.09 | 0 | 0 |
| 5.15 | 0.37 | 0 | 0 | 0.19 | 0 | 0.27 | 0 | 0 | 0 | 0.07 | 0 | 0.05 | 0.51 | 0 | 0 |
| 5.25 | 0.54 | 0 | 0 | 0.03 | 0 | 1.70 | 0 | 0 | 0 | 0.99 | 0 | 1.09 | 1.49 | 0 | 0.56 |
| 5.35 | 1.03 | 0.02 | 0.02 | 0 | 0.01 | 5.77 | 0 | 0 | 0 | 4.66 | 0 | 6.30 | 2.98 | 0 | 2.64 |
| 5.45 | 1.49 | 0.15 | 0.12 | 0 | 0.13 | 10.92 | 0 | 0 | 0 | 10.76 | 0 | 16.02 | 4.38 | 0 | 6.73 |
| 5.55 | 1.43 | 0.64 | 0.56 | 0.01 | 0.60 | 10.81 | 0 | 0 | 0 | 10.07 | 0 | 15.60 | 4.28 | 0 | 6.54 |
| 5.65 | 0.96 | 1.79 | 1.71 | 0.05 | 1.78 | 5.70 | 0 | 0 | 0 | 4.78 | 0 | 6.14 | 2.89 | 0 | 1.97 |
| 5.75 | 0.53 | 3.17 | 3.18 | 0.20 | 3.39 | 1.71 | 0 | 0 | 0 | 1.03 | 0 | 1.14 | 1.39 | 0 | 0.21 |
| 5.85 | 0.46 | 3.56 | 3.75 | 0.58 | 3.96 | 0.23 | 0 | 0 | 0 | 0.12 | 0 | 0.10 | 0.43 | 0 | 0 |
| 5.95 | 0.81 | 2.61 | 2.67 | 1.25 | 2.57 | 0.02 | 0 | 0.02 | 0 | 0 | 0.01 | 0 | 0.10 | 0 | 0 |

At 1250 K:

| r (Å) | O–O | O–Ti | O–Ge | O–Sr | O–Ru | Ti–Ti | Ti–Ge | Ti–Sr | Ti–Ru | Ge–Ge | Ge–Sr | Ge–Ru | Sr–Sr | Sr–Ru | Ru–Ru |
| --- | --- | --- | --- | --- | --- | --- | --- | --- | --- | --- | --- | --- | --- | --- | --- |
| 1.65 | 0 | 0.19 | 0.29 | 0 | 0 | 0 | 0 | 0 | 0 | 0 | 0 | 0 | 0 | 0 | 0 |
| 1.75 | 0 | 2.03 | 3.86 | 0 | 0.52 | 0 | 0 | 0 | 0 | 0 | 0 | 0 | 0 | 0 | 0 |
| 1.85 | 0 | 6.09 | 8.30 | 0 | 4.27 | 0 | 0 | 0 | 0 | 0 | 0 | 0 | 0 | 0 | 0 |
| 1.95 | 0 | 6.95 | 7.12 | 0 | 8.43 | 0 | 0 | 0 | 0 | 0 | 0 | 0 | 0 | 0 | 0 |
| 2.05 | 0 | 4.98 | 3.73 | 0 | 7.54 | 0 | 0 | 0 | 0 | 0 | 0 | 0 | 0 | 0 | 0 |
| 2.15 | 0 | 2.69 | 1.56 | 0.01 | 2.70 | 0 | 0 | 0 | 0 | 0 | 0 | 0 | 0 | 0 | 0 |
| 2.25 | 0.01 | 1.13 | 0.62 | 0.18 | 0.58 | 0 | 0 | 0 | 0 | 0 | 0 | 0 | 0 | 0 | 0 |
| 2.35 | 0.08 | 0.35 | 0.18 | 0.78 | 0.05 | 0 | 0 | 0 | 0 | 0 | 0 | 0 | 0 | 0 | 0 |
| 2.45 | 0.53 | 0.08 | 0.07 | 1.98 | 0 | 0 | 0 | 0 | 0 | 0 | 0 | 0 | 0 | 0 | 0 |
| 2.55 | 1.69 | 0.02 | 0.02 | 3.46 | 0 | 0 | 0 | 0 | 0 | 0 | 0 | 0 | 0 | 0 | 0 |
| 2.65 | 3.35 | 0 | 0 | 4.40 | 0 | 0 | 0 | 0 | 0 | 0 | 0 | 0 | 0 | 0 | 0 |
| 2.75 | 4.13 | 0 | 0 | 4.53 | 0 | 0 | 0 | 0 | 0 | 0 | 0 | 0 | 0 | 0 | 0 |
| 2.85 | 3.49 | 0 | 0 | 3.85 | 0 | 0 | 0 | 0.01 | 0 | 0 | 0.01 | 0 | 0 | 0.01 | 0 |
| 2.95 | 2.00 | 0 | 0 | 2.75 | 0 | 0 | 0 | 0.12 | 0 | 0 | 0.22 | 0 | 0 | 0.08 | 0 |
| 3.05 | 0.91 | 0 | 0 | 1.66 | 0 | 0 | 0 | 0.90 | 0 | 0 | 0.93 | 0 | 0 | 0.70 | 0 |
| 3.15 | 0.30 | 0 | 0 | 0.89 | 0 | 0 | 0 | 2.88 | 0 | 0 | 3.12 | 0 | 0 | 2.56 | 0 |
| 3.25 | 0.10 | 0 | 0 | 0.41 | 0 | 0 | 0 | 6.01 | 0 | 0 | 6.49 | 0 | 0.01 | 5.73 | 0 |
| 3.35 | 0.09 | 0 | 0 | 0.15 | 0 | 0 | 0 | 8.07 | 0 | 0 | 7.79 | 0 | 0.07 | 8.16 | 0 |
| 3.45 | 0.16 | 0 | 0 | 0.06 | 0 | 0 | 0.03 | 7.45 | 0 | 0 | 7.17 | 0 | 0.22 | 7.75 | 0 |
| 3.55 | 0.31 | 0 | 0 | 0.02 | 0 | 0 | 0.29 | 4.75 | 0.08 | 0 | 4.49 | 0 | 0.80 | 4.97 | 0 |
| 3.65 | 0.52 | 0.01 | 0 | 0 | 0 | 0 | 1.97 | 2.14 | 0.90 | 0 | 2.17 | 0 | 1.67 | 2.30 | 0 |
| 3.75 | 0.85 | 0.03 | 0.02 | 0 | 0.01 | 0 | 6.24 | 0.69 | 4.33 | 0 | 0.76 | 0 | 2.81 | 0.71 | 0 |
| 3.85 | 1.13 | 0.14 | 0.10 | 0 | 0.07 | 0 | 10.16 | 0.19 | 10.38 | 0 | 0.17 | 0 | 3.49 | 0.12 | 0 |
| 3.95 | 1.13 | 0.44 | 0.36 | 0 | 0.22 | 0 | 9.92 | 0.04 | 11.50 | 0 | 0.04 | 0 | 3.74 | 0.02 | 0 |
| 4.05 | 0.95 | 1.18 | 1.00 | 0 | 0.81 | 0 | 5.78 | 0.01 | 6.66 | 0 | 0.01 | 0 | 2.77 | 0 | 0 |
| 4.15 | 0.61 | 2.27 | 2.13 | 0.01 | 1.77 | 0 | 2.34 | 0 | 2.74 | 0 | 0 | 0 | 1.81 | 0 | 0 |
| 4.25 | 0.43 | 3.45 | 3.48 | 0.07 | 3.17 | 0 | 0.70 | 0 | 0.45 | 0 | 0 | 0 | 0.84 | 0 | 0 |
| 4.35 | 0.46 | 4.03 | 4.14 | 0.25 | 4.31 | 0 | 0.10 | 0 | 0.10 | 0 | 0 | 0 | 0.34 | 0 | 0 |
| 4.45 | 0.74 | 3.63 | 3.83 | 0.76 | 4.36 | 0 | 0.04 | 0 | 0.02 | 0 | 0 | 0 | 0.11 | 0 | 0 |
| 4.55 | 1.17 | 2.58 | 2.65 | 1.65 | 2.92 | 0 | 0 | 0 | 0 | 0 | 0 | 0 | 0.03 | 0 | 0 |
| 4.65 | 1.62 | 1.41 | 1.41 | 2.66 | 1.46 | 0 | 0 | 0 | 0 | 0 | 0 | 0 | 0 | 0 | 0 |
| 4.75 | 1.93 | 0.60 | 0.58 | 3.31 | 0.56 | 0 | 0 | 0 | 0 | 0 | 0 | 0 | 0 | 0 | 0 |
| 4.85 | 1.88 | 0.20 | 0.21 | 3.14 | 0.15 | 0 | 0 | 0 | 0 | 0 | 0 | 0 | 0.02 | 0 | 0 |
| 4.95 | 1.51 | 0.05 | 0.05 | 2.42 | 0.03 | 0.01 | 0 | 0 | 0 | 0.01 | 0 | 0 | 0.06 | 0 | 0 |
| 5.05 | 1.06 | 0.01 | 0.01 | 1.38 | 0 | 0.12 | 0 | 0 | 0 | 0.06 | 0 | 0.04 | 0.29 | 0 | 0 |
| 5.15 | 0.75 | 0 | 0.01 | 0.65 | 0 | 0.46 | 0 | 0 | 0 | 0.29 | 0 | 0.30 | 0.71 | 0 | 0 |
| 5.25 | 0.71 | 0.02 | 0.01 | 0.24 | 0.01 | 2.00 | 0 | 0 | 0 | 1.51 | 0 | 1.73 | 1.50 | 0 | 0.39 |
| 5.35 | 0.92 | 0.07 | 0.07 | 0.07 | 0.05 | 4.83 | 0 | 0 | 0 | 4.15 | 0 | 5.45 | 2.40 | 0 | 2.15 |
| 5.45 | 1.18 | 0.28 | 0.25 | 0.03 | 0.24 | 8.06 | 0 | 0 | 0 | 7.30 | 0 | 11.13 | 3.28 | 0 | 4.87 |
| 5.55 | 1.23 | 0.74 | 0.72 | 0.04 | 0.69 | 9.28 | 0 | 0 | 0 | 8.54 | 0 | 13.17 | 3.52 | 0 | 6.22 |
| 5.65 | 1.05 | 1.54 | 1.48 | 0.12 | 1.54 | 7.06 | 0 | 0 | 0 | 6.57 | 0 | 9.61 | 3.02 | 0 | 3.78 |
| 5.75 | 0.80 | 2.37 | 2.41 | 0.30 | 2.48 | 3.87 | 0 | 0 | 0 | 2.95 | 0 | 4.06 | 2.05 | 0 | 1.17 |
| 5.85 | 0.70 | 2.85 | 2.89 | 0.62 | 3.14 | 1.36 | 0 | 0.01 | 0 | 1.08 | 0.01 | 1.09 | 1.17 | 0.01 | 0.15 |
| 5.95 | 0.82 | 2.59 | 2.64 | 1.05 | 2.78 | 0.31 | 0 | 0.08 | 0 | 0.23 | 0.07 | 0.20 | 0.47 | 0.05 | 0.02 |

At 1725 K:

| r (Å) | O–O | O–Ti | O–Ge | O–Sr | O–Ru | Ti–Ti | Ti–Ge | Ti–Sr | Ti–Ru | Ge–Ge | Ge–Sr | Ge–Ru | Sr–Sr | Sr–Ru | Ru–Ru |
| --- | --- | --- | --- | --- | --- | --- | --- | --- | --- | --- | --- | --- | --- | --- | --- |
| 1.55 | 0 | 0.01 | 0.01 | 0 | 0 | 0 | 0 | 0 | 0 | 0 | 0 | 0 | 0 | 0 | 0 |
| 1.65 | 0 | 0.46 | 0.76 | 0 | 0.04 | 0 | 0 | 0 | 0 | 0 | 0 | 0 | 0 | 0 | 0 |
| 1.75 | 0 | 2.78 | 4.50 | 0 | 0.88 | 0 | 0 | 0 | 0 | 0 | 0 | 0 | 0 | 0 | 0 |
| 1.85 | 0 | 5.74 | 7.18 | 0 | 4.05 | 0 | 0 | 0 | 0 | 0 | 0 | 0 | 0 | 0 | 0 |
| 1.95 | 0 | 5.83 | 5.74 | 0 | 7.54 | 0 | 0 | 0 | 0 | 0 | 0 | 0 | 0 | 0 | 0 |
| 2.05 | 0 | 4.44 | 3.71 | 0.01 | 6.70 | 0 | 0 | 0 | 0 | 0 | 0 | 0 | 0 | 0 | 0 |
| 2.15 | 0 | 2.77 | 1.95 | 0.08 | 3.49 | 0 | 0 | 0 | 0 | 0 | 0 | 0 | 0 | 0 | 0 |
| 2.25 | 0.03 | 1.50 | 1.00 | 0.38 | 1.16 | 0 | 0 | 0 | 0 | 0 | 0 | 0 | 0 | 0 | 0 |
| 2.35 | 0.21 | 0.71 | 0.50 | 1.17 | 0.29 | 0 | 0 | 0 | 0 | 0 | 0 | 0 | 0 | 0 | 0 |
| 2.45 | 0.76 | 0.32 | 0.26 | 2.30 | 0.06 | 0 | 0 | 0 | 0 | 0 | 0 | 0 | 0 | 0 | 0 |
| 2.55 | 1.72 | 0.10 | 0.12 | 3.29 | 0.02 | 0 | 0 | 0 | 0 | 0 | 0 | 0 | 0 | 0 | 0 |
| 2.65 | 2.88 | 0.04 | 0.05 | 3.80 | 0 | 0 | 0 | 0 | 0 | 0 | 0 | 0 | 0 | 0 | 0 |
| 2.75 | 3.44 | 0.02 | 0.01 | 3.84 | 0 | 0 | 0 | 0.01 | 0 | 0 | 0.02 | 0 | 0 | 0 | 0 |
| 2.85 | 3.08 | 0 | 0.01 | 3.28 | 0 | 0 | 0 | 0.03 | 0 | 0 | 0.05 | 0 | 0 | 0.06 | 0 |
| 2.95 | 2.20 | 0 | 0 | 2.67 | 0 | 0 | 0 | 0.31 | 0 | 0 | 0.43 | 0 | 0 | 0.38 | 0 |
| 3.05 | 1.34 | 0 | 0 | 1.93 | 0 | 0 | 0 | 1.23 | 0 | 0 | 1.37 | 0 | 0 | 0.96 | 0 |
| 3.15 | 0.64 | 0 | 0 | 1.22 | 0 | 0 | 0 | 3.06 | 0 | 0 | 3.39 | 0 | 0.01 | 2.78 | 0 |
| 3.25 | 0.32 | 0 | 0 | 0.74 | 0 | 0 | 0 | 5.41 | 0 | 0 | 5.36 | 0 | 0.04 | 5.26 | 0 |
| 3.35 | 0.20 | 0 | 0 | 0.39 | 0 | 0 | 0 | 6.64 | 0 | 0 | 6.41 | 0 | 0.14 | 6.55 | 0 |
| 3.45 | 0.22 | 0 | 0 | 0.17 | 0 | 0 | 0.08 | 6.41 | 0 | 0 | 6.38 | 0 | 0.43 | 6.56 | 0 |
| 3.55 | 0.33 | 0.01 | 0 | 0.06 | 0 | 0 | 0.65 | 4.98 | 0.14 | 0 | 4.77 | 0 | 0.99 | 5.17 | 0 |
| 3.65 | 0.52 | 0.03 | 0.02 | 0.03 | 0.01 | 0 | 2.49 | 3.08 | 1.50 | 0 | 3.02 | 0 | 1.60 | 3.30 | 0 |
| 3.75 | 0.73 | 0.10 | 0.07 | 0.01 | 0.04 | 0 | 5.57 | 1.49 | 4.44 | 0 | 1.53 | 0 | 2.49 | 1.43 | 0 |
| 3.85 | 0.92 | 0.27 | 0.23 | 0 | 0.19 | 0 | 8.52 | 0.59 | 8.85 | 0 | 0.57 | 0 | 2.96 | 0.65 | 0 |
| 3.95 | 1.01 | 0.62 | 0.58 | 0 | 0.41 | 0 | 7.94 | 0.18 | 9.54 | 0 | 0.23 | 0 | 3.01 | 0.18 | 0 |
| 4.05 | 0.88 | 1.25 | 1.17 | 0.01 | 0.91 | 0 | 6.11 | 0.06 | 6.98 | 0 | 0.05 | 0 | 2.73 | 0.05 | 0 |
| 4.15 | 0.74 | 2.08 | 1.97 | 0.05 | 1.79 | 0 | 3.66 | 0.01 | 3.72 | 0 | 0.01 | 0 | 2.01 | 0.01 | 0 |
| 4.25 | 0.63 | 2.85 | 2.87 | 0.15 | 2.73 | 0 | 1.72 | 0 | 1.72 | 0 | 0 | 0 | 1.24 | 0 | 0 |
| 4.35 | 0.65 | 3.32 | 3.36 | 0.39 | 3.53 | 0 | 0.75 | 0 | 0.50 | 0 | 0 | 0 | 0.68 | 0 | 0 |
| 4.45 | 0.84 | 3.20 | 3.25 | 0.86 | 3.65 | 0 | 0.21 | 0 | 0.08 | 0 | 0 | 0 | 0.36 | 0 | 0 |
| 4.55 | 1.11 | 2.63 | 2.74 | 1.50 | 2.92 | 0 | 0.07 | 0 | 0.01 | 0 | 0 | 0 | 0.13 | 0 | 0 |
| 4.65 | 1.40 | 1.86 | 1.81 | 2.24 | 2.01 | 0 | 0.01 | 0 | 0.01 | 0 | 0 | 0 | 0.05 | 0 | 0 |
| 4.75 | 1.59 | 1.08 | 1.11 | 2.73 | 1.04 | 0 | 0 | 0 | 0 | 0 | 0 | 0 | 0.02 | 0 | 0 |
| 4.85 | 1.59 | 0.53 | 0.55 | 2.70 | 0.51 | 0.01 | 0 | 0 | 0 | 0.01 | 0 | 0.01 | 0.06 | 0 | 0 |
| 4.95 | 1.45 | 0.23 | 0.25 | 2.37 | 0.18 | 0.07 | 0 | 0 | 0 | 0.04 | 0 | 0.01 | 0.15 | 0 | 0 |
| 5.05 | 1.23 | 0.09 | 0.10 | 1.73 | 0.06 | 0.27 | 0 | 0 | 0 | 0.17 | 0 | 0.19 | 0.41 | 0 | 0.06 |
| 5.15 | 1.02 | 0.04 | 0.04 | 1.07 | 0.02 | 0.88 | 0 | 0 | 0 | 0.67 | 0 | 0.61 | 0.81 | 0 | 0.19 |
| 5.25 | 0.93 | 0.06 | 0.06 | 0.56 | 0.03 | 2.06 | 0 | 0 | 0 | 1.85 | 0 | 2.11 | 1.39 | 0 | 0.45 |
| 5.35 | 0.95 | 0.16 | 0.18 | 0.27 | 0.13 | 4.15 | 0 | 0 | 0 | 3.57 | 0 | 4.93 | 2.09 | 0 | 1.99 |
| 5.45 | 1.05 | 0.37 | 0.37 | 0.13 | 0.33 | 6.16 | 0 | 0 | 0 | 5.66 | 0 | 8.40 | 2.62 | 0 | 3.20 |
| 5.55 | 1.07 | 0.78 | 0.77 | 0.11 | 0.72 | 7.49 | 0 | 0 | 0 | 6.75 | 0 | 10.33 | 2.93 | 0 | 5.06 |
| 5.65 | 1.03 | 1.34 | 1.34 | 0.19 | 1.32 | 6.99 | 0 | 0 | 0 | 5.86 | 0 | 9.73 | 2.74 | 0 | 4.63 |
| 5.75 | 0.93 | 1.92 | 1.91 | 0.35 | 1.97 | 4.93 | 0 | 0.01 | 0 | 4.35 | 0.01 | 5.91 | 2.27 | 0.01 | 2.28 |
| 5.85 | 0.87 | 2.29 | 2.24 | 0.61 | 2.52 | 2.87 | 0 | 0.07 | 0 | 2.49 | 0.04 | 3.32 | 1.63 | 0.02 | 0.75 |
| 5.95 | 0.89 | 2.27 | 2.27 | 0.91 | 2.42 | 1.24 | 0 | 0.17 | 0 | 1.03 | 0.18 | 1.17 | 0.92 | 0.12 | 0.27 |

At 2200 K:

| r (Å) | O–O | O–Ti | O–Ge | O–Sr | O–Ru | Ti–Ti | Ti–Ge | Ti–Sr | Ti–Ru | Ge–Ge | Ge–Sr | Ge–Ru | Sr–Sr | Sr–Ru | Ru–Ru |
| --- | --- | --- | --- | --- | --- | --- | --- | --- | --- | --- | --- | --- | --- | --- | --- |
| 1.55 | 0 | 0.03 | 0.06 | 0 | 0 | 0 | 0 | 0 | 0 | 0 | 0 | 0 | 0 | 0 | 0 |
| 1.65 | 0 | 0.77 | 1.29 | 0 | 0.07 | 0 | 0 | 0 | 0 | 0 | 0 | 0 | 0 | 0 | 0 |
| 1.75 | 0 | 3.11 | 4.68 | 0 | 1.15 | 0 | 0 | 0 | 0 | 0 | 0 | 0 | 0 | 0 | 0 |
| 1.85 | 0 | 5.28 | 6.70 | 0 | 3.97 | 0 | 0 | 0 | 0 | 0 | 0 | 0 | 0 | 0 | 0 |
| 1.95 | 0 | 5.31 | 5.01 | 0 | 6.64 | 0 | 0 | 0 | 0 | 0 | 0 | 0 | 0 | 0 | 0 |
| 2.05 | 0 | 4.14 | 3.27 | 0.02 | 6.18 | 0 | 0 | 0 | 0 | 0 | 0 | 0 | 0 | 0 | 0 |
| 2.15 | 0.01 | 2.67 | 1.94 | 0.16 | 3.78 | 0 | 0 | 0 | 0 | 0 | 0 | 0 | 0 | 0 | 0 |
| 2.25 | 0.06 | 1.76 | 1.23 | 0.59 | 1.65 | 0 | 0 | 0 | 0 | 0 | 0 | 0 | 0 | 0 | 0 |
| 2.35 | 0.30 | 1.00 | 0.78 | 1.37 | 0.63 | 0 | 0 | 0 | 0 | 0 | 0 | 0 | 0 | 0 | 0 |
| 2.45 | 0.80 | 0.46 | 0.45 | 2.28 | 0.26 | 0 | 0 | 0 | 0 | 0 | 0 | 0 | 0 | 0 | 0 |
| 2.55 | 1.65 | 0.24 | 0.26 | 3.14 | 0.06 | 0 | 0 | 0 | 0 | 0 | 0 | 0 | 0 | 0 | 0 |
| 2.65 | 2.54 | 0.12 | 0.17 | 3.39 | 0.01 | 0 | 0 | 0 | 0 | 0 | 0 | 0 | 0 | 0.01 | 0 |
| 2.75 | 3.06 | 0.05 | 0.07 | 3.48 | 0.01 | 0 | 0 | 0.02 | 0 | 0 | 0.03 | 0 | 0 | 0.01 | 0 |
| 2.85 | 2.93 | 0.02 | 0.04 | 3.08 | 0 | 0 | 0 | 0.12 | 0 | 0 | 0.18 | 0 | 0 | 0.04 | 0 |
| 2.95 | 2.25 | 0 | 0.01 | 2.58 | 0 | 0 | 0 | 0.39 | 0 | 0 | 0.64 | 0 | 0 | 0.43 | 0 |
| 3.05 | 1.51 | 0 | 0.01 | 1.99 | 0 | 0 | 0 | 1.34 | 0 | 0 | 1.66 | 0 | 0 | 1.16 | 0 |
| 3.15 | 0.91 | 0 | 0.01 | 1.39 | 0 | 0 | 0 | 2.87 | 0 | 0 | 3.02 | 0 | 0.02 | 2.83 | 0 |
| 3.25 | 0.52 | 0 | 0 | 0.95 | 0 | 0 | 0.01 | 4.63 | 0 | 0 | 4.84 | 0 | 0.07 | 4.19 | 0 |
| 3.35 | 0.35 | 0 | 0 | 0.59 | 0 | 0 | 0.03 | 5.96 | 0 | 0 | 5.62 | 0 | 0.23 | 5.94 | 0 |
| 3.45 | 0.30 | 0.01 | 0.01 | 0.34 | 0 | 0 | 0.27 | 5.99 | 0.03 | 0 | 5.79 | 0 | 0.49 | 6.32 | 0 |
| 3.55 | 0.37 | 0.02 | 0.02 | 0.17 | 0.01 | 0 | 0.92 | 5.05 | 0.33 | 0 | 4.74 | 0 | 0.97 | 4.95 | 0 |
| 3.65 | 0.49 | 0.05 | 0.05 | 0.08 | 0.02 | 0 | 2.87 | 3.66 | 1.66 | 0 | 3.20 | 0 | 1.49 | 3.67 | 0 |
| 3.75 | 0.67 | 0.15 | 0.16 | 0.03 | 0.07 | 0 | 4.68 | 1.97 | 3.98 | 0 | 2.11 | 0 | 2.17 | 2.38 | 0 |
| 3.85 | 0.80 | 0.34 | 0.34 | 0.01 | 0.23 | 0 | 6.82 | 1.01 | 7.14 | 0 | 1.15 | 0 | 2.65 | 1.05 | 0 |
| 3.95 | 0.86 | 0.68 | 0.66 | 0.01 | 0.44 | 0 | 7.37 | 0.46 | 8.06 | 0 | 0.56 | 0 | 2.85 | 0.41 | 0 |
| 4.05 | 0.85 | 1.20 | 1.19 | 0.03 | 0.96 | 0 | 6.00 | 0.19 | 7.67 | 0 | 0.21 | 0 | 2.56 | 0.16 | 0 |
| 4.15 | 0.79 | 1.85 | 1.84 | 0.07 | 1.63 | 0 | 4.19 | 0.08 | 4.57 | 0 | 0.09 | 0 | 2.01 | 0.03 | 0 |
| 4.25 | 0.75 | 2.46 | 2.45 | 0.19 | 2.38 | 0 | 2.45 | 0.02 | 2.64 | 0 | 0.02 | 0 | 1.58 | 0.01 | 0 |
| 4.35 | 0.78 | 2.88 | 2.86 | 0.43 | 3.04 | 0 | 1.39 | 0 | 1.19 | 0 | 0.01 | 0 | 0.93 | 0.01 | 0 |
| 4.45 | 0.88 | 2.95 | 2.91 | 0.82 | 3.19 | 0 | 0.71 | 0 | 0.39 | 0 | 0 | 0 | 0.53 | 0 | 0 |
| 4.55 | 1.06 | 2.58 | 2.59 | 1.37 | 2.91 | 0 | 0.27 | 0 | 0.10 | 0 | 0 | 0 | 0.30 | 0 | 0 |
| 4.65 | 1.26 | 2.06 | 1.99 | 1.89 | 2.27 | 0 | 0.09 | 0 | 0.02 | 0 | 0 | 0.01 | 0.14 | 0 | 0 |
| 4.75 | 1.41 | 1.39 | 1.41 | 2.36 | 1.49 | 0.01 | 0.04 | 0 | 0.01 | 0.02 | 0 | 0 | 0.08 | 0 | 0 |
| 4.85 | 1.45 | 0.87 | 0.90 | 2.49 | 0.85 | 0.02 | 0.01 | 0 | 0.01 | 0.02 | 0 | 0.01 | 0.12 | 0 | 0 |
| 4.95 | 1.41 | 0.47 | 0.46 | 2.29 | 0.42 | 0.13 | 0 | 0 | 0 | 0.11 | 0 | 0.08 | 0.18 | 0 | 0 |
| 5.05 | 1.27 | 0.23 | 0.28 | 1.87 | 0.18 | 0.33 | 0 | 0 | 0 | 0.39 | 0 | 0.29 | 0.40 | 0 | 0 |
| 5.15 | 1.14 | 0.13 | 0.15 | 1.30 | 0.09 | 0.90 | 0 | 0 | 0 | 1.04 | 0 | 0.75 | 0.74 | 0 | 0.06 |
| 5.25 | 1.04 | 0.12 | 0.15 | 0.86 | 0.07 | 1.90 | 0 | 0 | 0 | 1.64 | 0 | 2.28 | 1.27 | 0 | 0.38 |
| 5.35 | 1.01 | 0.21 | 0.23 | 0.50 | 0.15 | 3.58 | 0 | 0 | 0 | 3.01 | 0 | 4.24 | 1.78 | 0 | 1.72 |
| 5.45 | 1.03 | 0.39 | 0.42 | 0.30 | 0.33 | 5.02 | 0 | 0 | 0 | 4.46 | 0 | 6.61 | 2.26 | 0 | 2.67 |
| 5.55 | 1.04 | 0.73 | 0.75 | 0.21 | 0.68 | 6.48 | 0 | 0 | 0 | 5.36 | 0 | 8.80 | 2.64 | 0 | 4.25 |
| 5.65 | 1.02 | 1.16 | 1.17 | 0.25 | 1.13 | 6.48 | 0 | 0.01 | 0 | 5.44 | 0.01 | 8.65 | 2.62 | 0 | 3.90 |
| 5.75 | 0.97 | 1.63 | 1.58 | 0.37 | 1.66 | 5.26 | 0 | 0.03 | 0 | 4.75 | 0.02 | 6.92 | 2.30 | 0.01 | 2.84 |
| 5.85 | 0.93 | 1.95 | 1.90 | 0.56 | 2.13 | 3.88 | 0 | 0.08 | 0 | 3.27 | 0.07 | 4.80 | 1.81 | 0.06 | 1.84 |
| 5.95 | 0.93 | 2.03 | 1.96 | 0.79 | 2.26 | 2.38 | 0 | 0.22 | 0 | 1.94 | 0.26 | 2.45 | 1.25 | 0.16 | 0.87 |

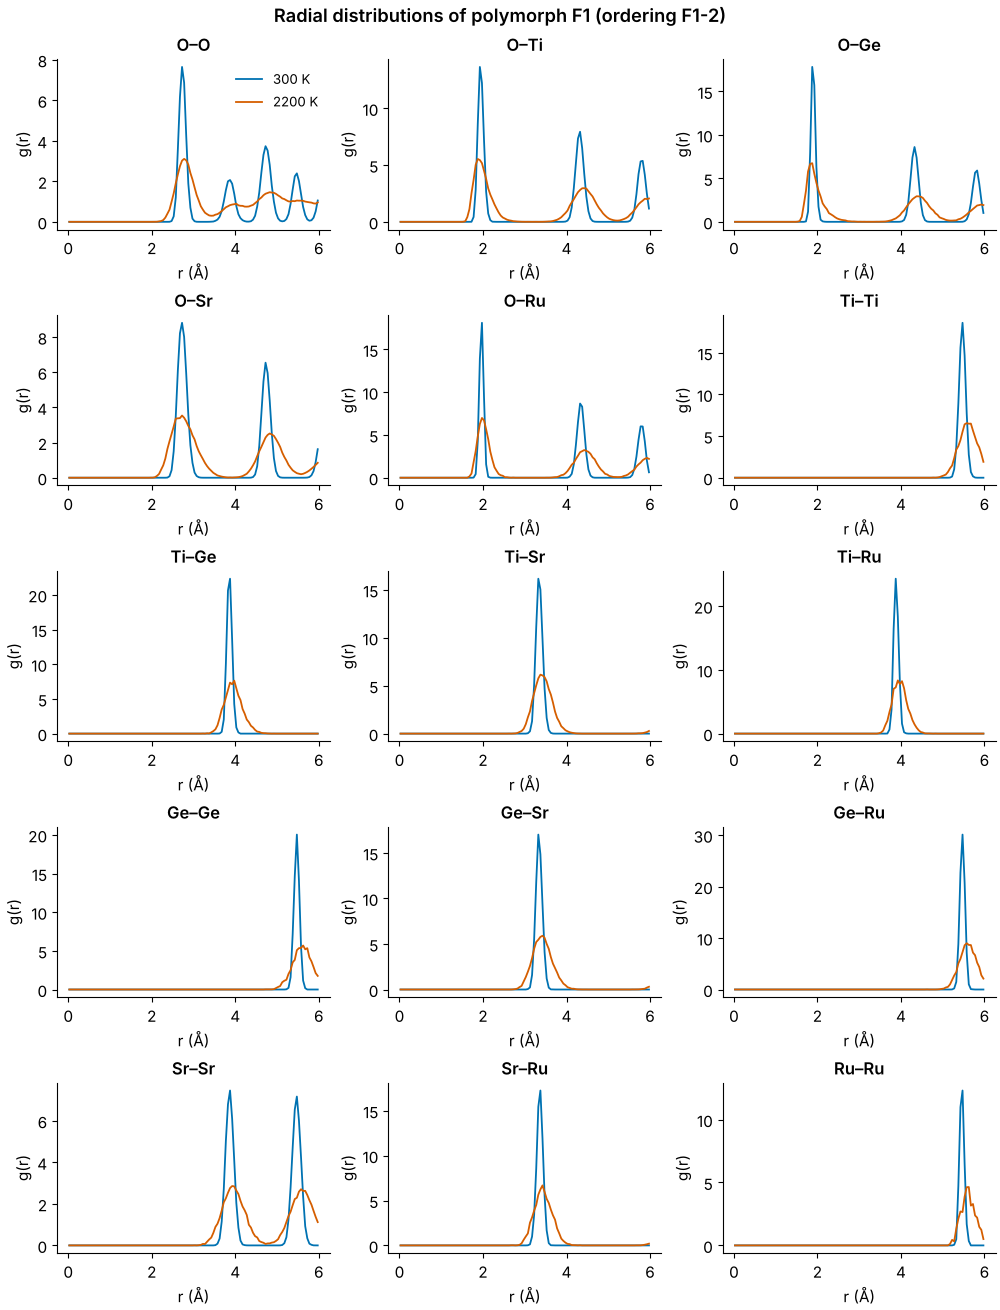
The radial distribution of each pair of elements in polymorph F1 (ordering F1-2), at 300 and 2200 K.

The number of neighbours is the integral of 4πr²ρ g(r) out to the minimum after the first peak, on the finer steps. A peak under 0.8 doesn't count, and a pair is left out unless g(r), smoothed, then falls to under 1 and under 0.6 of the peak within the range gathered.

| T (K) | Pair | Peak (Å) | Height | Minimum (Å) | Of the second round the first | Of the first round the second |
| --- | --- | --- | --- | --- | --- | --- |
| 300 | O–O | 2.73 | 7.6 | 3.25 | 8.00 | 8.00 |
| 775 | O–O | 2.73 | 5.3 | 3.30 | 8.01 | 8.01 |
| 1250 | O–O | 2.73 | 4.1 | 3.35 | 8.04 | 8.04 |
| 1725 | O–O | 2.78 | 3.5 | 3.40 | 8.11 | 8.11 |
| 2200 | O–O | 2.78 | 3.1 | 3.45 | 8.19 | 8.19 |
| 300 | O–Ti | 1.93 | 13.7 | 2.45 | 1.00 | 6.00 |
| 775 | O–Ti | 1.93 | 9.6 | 2.65 | 1.00 | 6.00 |
| 1250 | O–Ti | 1.93 | 7.3 | 2.85 | 1.00 | 6.00 |
| 1725 | O–Ti | 1.88 | 6.1 | 3.15 | 1.00 | 6.00 |
| 2200 | O–Ti | 1.88 | 5.5 | 3.25 | 1.00 | 6.00 |
| 300 | O–Ge | 1.88 | 17.8 | 2.35 | 0.67 | 6.00 |
| 775 | O–Ge | 1.88 | 11.3 | 2.60 | 0.67 | 6.00 |
| 1250 | O–Ge | 1.88 | 8.8 | 2.85 | 0.67 | 6.00 |
| 1725 | O–Ge | 1.88 | 7.5 | 3.10 | 0.67 | 6.00 |
| 2200 | O–Ge | 1.88 | 6.7 | 3.30 | 0.67 | 6.00 |
| 300 | O–Sr | 2.73 | 8.8 | 3.40 | 4.00 | 12.00 |
| 775 | O–Sr | 2.73 | 5.8 | 3.65 | 4.00 | 12.00 |
| 1250 | O–Sr | 2.73 | 4.6 | 3.90 | 4.00 | 12.00 |
| 1725 | O–Sr | 2.73 | 3.9 | 3.95 | 4.00 | 12.00 |
| 2200 | O–Sr | 2.73 | 3.5 | 3.95 | 4.00 | 12.00 |
| 300 | O–Ru | 1.98 | 18.1 | 2.35 | 0.33 | 6.00 |
| 775 | O–Ru | 1.98 | 12.3 | 2.45 | 0.33 | 6.00 |
| 1250 | O–Ru | 2.02 | 8.8 | 2.55 | 0.33 | 6.00 |
| 1725 | O–Ru | 1.98 | 8.0 | 2.80 | 0.33 | 6.00 |
| 2200 | O–Ru | 1.98 | 7.0 | 2.90 | 0.33 | 6.00 |
| 300 | Ti–Ge | 3.88 | 22.3 | 4.25 | 4.00 | 6.00 |
| 775 | Ti–Ge | 3.88 | 14.2 | 4.45 | 4.00 | 6.00 |
| 1250 | Ti–Ge | 3.93 | 10.9 | 4.65 | 4.00 | 6.00 |
| 1725 | Ti–Ge | 3.88 | 8.9 | 4.85 | 4.00 | 6.00 |
| 2200 | Ti–Ge | 3.98 | 7.6 | 5.10 | 4.00 | 6.00 |
| 300 | Ti–Sr | 3.33 | 16.2 | 3.85 | 8.00 | 4.00 |
| 775 | Ti–Sr | 3.38 | 10.5 | 4.15 | 8.00 | 4.00 |
| 1250 | Ti–Sr | 3.33 | 8.1 | 4.25 | 8.00 | 4.00 |
| 1725 | Ti–Sr | 3.38 | 6.8 | 4.45 | 8.00 | 4.00 |
| 2200 | Ti–Sr | 3.38 | 6.2 | 4.50 | 8.00 | 4.00 |
| 300 | Ti–Ru | 3.88 | 24.3 | 4.30 | 2.00 | 6.00 |
| 775 | Ti–Ru | 3.88 | 15.5 | 4.45 | 2.00 | 6.00 |
| 1250 | Ti–Ru | 3.93 | 12.1 | 4.60 | 2.00 | 6.00 |
| 1725 | Ti–Ru | 3.93 | 9.8 | 4.80 | 2.00 | 6.00 |
| 2200 | Ti–Ru | 3.93 | 8.3 | 5.00 | 2.00 | 6.00 |
| 300 | Ge–Ge | 5.48 | 20.0 | 5.85 | 7.00 | 7.00 |
| 300 | Ge–Sr | 3.33 | 17.0 | 3.85 | 8.00 | 2.67 |
| 775 | Ge–Sr | 3.33 | 10.6 | 4.05 | 8.00 | 2.67 |
| 1250 | Ge–Sr | 3.38 | 8.2 | 4.25 | 8.00 | 2.67 |
| 1725 | Ge–Sr | 3.38 | 6.6 | 4.35 | 8.00 | 2.67 |
| 2200 | Ge–Sr | 3.43 | 5.9 | 4.65 | 8.00 | 2.67 |
| 300 | Sr–Sr | 3.88 | 7.5 | 4.45 | 6.00 | 6.00 |
| 775 | Sr–Sr | 3.88 | 4.8 | 4.65 | 6.00 | 6.00 |
| 1250 | Sr–Sr | 3.93 | 3.8 | 4.75 | 6.00 | 6.00 |
| 1725 | Sr–Sr | 3.93 | 3.0 | 4.75 | 6.00 | 6.00 |
| 2200 | Sr–Sr | 3.93 | 2.9 | 4.80 | 6.00 | 6.00 |
| 300 | Sr–Ru | 3.38 | 17.3 | 3.85 | 1.33 | 8.00 |
| 775 | Sr–Ru | 3.38 | 10.8 | 4.05 | 1.33 | 8.00 |
| 1250 | Sr–Ru | 3.38 | 8.5 | 4.20 | 1.33 | 8.00 |
| 1725 | Sr–Ru | 3.38 | 6.6 | 4.35 | 1.33 | 8.00 |
| 2200 | Sr–Ru | 3.43 | 6.7 | 4.50 | 1.33 | 8.00 |
| 300 | Ru–Ru | 5.48 | 12.3 | 5.80 | 2.00 | 2.00 |

#### Vibrational spectra

Each element's spectrum is the power of the Fourier transform of its velocities, in overlapping windows of 4 ps, with the frequencies corrected for the time step. For comparison the 1440 harmonic modes of the same box were found at 0 K by finite displacements, up to 25.8 THz, and none is imaginary beyond 0.3i THz. The difference between the two is from expansion and anharmonic motion.

The spectrum of O in 1/THz, smoothed by a Gaussian of σ = 0.30 THz, up to 29.2 THz and without the empty rows:

| THz | Harmonic | 300 K | 775 K | 1250 K | 1725 K | 2200 K |
| --- | --- | --- | --- | --- | --- | --- |
| 0.25 | 0.001 | 0.000 | 0.000 | 0.000 | 0.000 | 0.000 |
| 0.75 | 0.001 | 0.000 | 0.000 | 0.000 | 0.000 | 0.001 |
| 1.25 | 0.004 | 0.000 | 0.000 | 0.001 | 0.001 | 0.002 |
| 1.75 | 0.002 | 0.002 | 0.002 | 0.002 | 0.004 | 0.005 |
| 2.25 | 0.004 | 0.007 | 0.005 | 0.005 | 0.007 | 0.008 |
| 2.75 | 0.013 | 0.009 | 0.009 | 0.008 | 0.010 | 0.013 |
| 3.25 | 0.019 | 0.018 | 0.015 | 0.015 | 0.016 | 0.018 |
| 3.75 | 0.026 | 0.025 | 0.021 | 0.021 | 0.020 | 0.023 |
| 4.25 | 0.028 | 0.030 | 0.028 | 0.027 | 0.030 | 0.034 |
| 4.75 | 0.034 | 0.038 | 0.043 | 0.044 | 0.051 | 0.052 |
| 5.25 | 0.054 | 0.057 | 0.059 | 0.060 | 0.064 | 0.062 |
| 5.75 | 0.070 | 0.065 | 0.065 | 0.061 | 0.063 | 0.061 |
| 6.25 | 0.059 | 0.056 | 0.060 | 0.056 | 0.060 | 0.060 |
| 6.75 | 0.044 | 0.050 | 0.056 | 0.056 | 0.059 | 0.061 |
| 7.25 | 0.048 | 0.056 | 0.061 | 0.064 | 0.062 | 0.064 |
| 7.75 | 0.063 | 0.065 | 0.068 | 0.070 | 0.067 | 0.068 |
| 8.25 | 0.077 | 0.072 | 0.075 | 0.074 | 0.072 | 0.073 |
| 8.75 | 0.072 | 0.075 | 0.075 | 0.077 | 0.078 | 0.078 |
| 9.25 | 0.067 | 0.076 | 0.075 | 0.082 | 0.084 | 0.083 |
| 9.75 | 0.084 | 0.086 | 0.084 | 0.088 | 0.086 | 0.082 |
| 10.25 | 0.087 | 0.082 | 0.081 | 0.080 | 0.078 | 0.077 |
| 10.75 | 0.062 | 0.067 | 0.067 | 0.069 | 0.071 | 0.074 |
| 11.25 | 0.056 | 0.058 | 0.062 | 0.068 | 0.070 | 0.074 |
| 11.75 | 0.057 | 0.056 | 0.063 | 0.067 | 0.071 | 0.073 |
| 12.25 | 0.056 | 0.055 | 0.063 | 0.066 | 0.069 | 0.070 |
| 12.75 | 0.049 | 0.050 | 0.062 | 0.065 | 0.068 | 0.068 |
| 13.25 | 0.046 | 0.050 | 0.062 | 0.065 | 0.066 | 0.065 |
| 13.75 | 0.032 | 0.057 | 0.064 | 0.066 | 0.064 | 0.060 |
| 14.25 | 0.060 | 0.073 | 0.067 | 0.063 | 0.058 | 0.053 |
| 14.75 | 0.098 | 0.074 | 0.059 | 0.054 | 0.051 | 0.047 |
| 15.25 | 0.065 | 0.052 | 0.044 | 0.046 | 0.045 | 0.042 |
| 15.75 | 0.036 | 0.031 | 0.037 | 0.044 | 0.043 | 0.038 |
| 16.25 | 0.016 | 0.023 | 0.041 | 0.044 | 0.039 | 0.035 |
| 16.75 | 0.003 | 0.030 | 0.048 | 0.042 | 0.035 | 0.031 |
| 17.25 | 0.013 | 0.051 | 0.050 | 0.037 | 0.031 | 0.028 |
| 17.75 | 0.062 | 0.069 | 0.041 | 0.030 | 0.026 | 0.025 |
| 18.25 | 0.108 | 0.054 | 0.029 | 0.024 | 0.022 | 0.023 |
| 18.75 | 0.067 | 0.026 | 0.021 | 0.019 | 0.019 | 0.020 |
| 19.25 | 0.012 | 0.014 | 0.016 | 0.016 | 0.017 | 0.018 |
| 19.75 | 0.013 | 0.011 | 0.013 | 0.014 | 0.015 | 0.017 |
| 20.25 | 0.016 | 0.011 | 0.011 | 0.012 | 0.014 | 0.016 |
| 20.75 | 0.005 | 0.011 | 0.010 | 0.012 | 0.014 | 0.016 |
| 21.25 | 0.005 | 0.010 | 0.009 | 0.013 | 0.015 | 0.017 |
| 21.75 | 0.011 | 0.008 | 0.010 | 0.014 | 0.017 | 0.018 |
| 22.25 | 0.011 | 0.007 | 0.012 | 0.017 | 0.018 | 0.019 |
| 22.75 | 0.006 | 0.008 | 0.017 | 0.021 | 0.019 | 0.019 |
| 23.25 | 0.004 | 0.016 | 0.023 | 0.023 | 0.019 | 0.018 |
| 23.75 | 0.022 | 0.030 | 0.028 | 0.023 | 0.017 | 0.015 |
| 24.25 | 0.040 | 0.041 | 0.027 | 0.019 | 0.014 | 0.013 |
| 24.75 | 0.052 | 0.039 | 0.021 | 0.014 | 0.011 | 0.010 |
| 25.25 | 0.046 | 0.023 | 0.014 | 0.010 | 0.008 | 0.008 |
| 25.75 | 0.012 | 0.009 | 0.008 | 0.007 | 0.007 | 0.006 |
| 26.25 | 0.001 | 0.004 | 0.005 | 0.005 | 0.005 | 0.005 |
| 26.75 | 0.000 | 0.002 | 0.003 | 0.004 | 0.004 | 0.004 |
| 27.25 | 0.000 | 0.001 | 0.003 | 0.003 | 0.003 | 0.004 |
| 27.75 | 0.000 | 0.001 | 0.002 | 0.002 | 0.003 | 0.003 |
| 28.25 | 0.000 | 0.001 | 0.002 | 0.002 | 0.002 | 0.003 |
| 28.75 | 0.000 | 0.001 | 0.001 | 0.002 | 0.002 | 0.002 |
| 29.25 | 0.000 | 0.001 | 0.001 | 0.001 | 0.002 | 0.002 |

The spectrum of Ti in 1/THz, smoothed by a Gaussian of σ = 0.30 THz, up to 29.2 THz and without the empty rows:

| THz | Harmonic | 300 K | 775 K | 1250 K | 1725 K | 2200 K |
| --- | --- | --- | --- | --- | --- | --- |
| 0.25 | 0.002 | 0.000 | 0.000 | 0.000 | 0.000 | 0.000 |
| 0.75 | 0.000 | 0.000 | 0.000 | 0.000 | 0.001 | 0.001 |
| 1.25 | 0.000 | 0.001 | 0.001 | 0.001 | 0.003 | 0.005 |
| 1.75 | 0.001 | 0.003 | 0.005 | 0.006 | 0.011 | 0.015 |
| 2.25 | 0.013 | 0.015 | 0.018 | 0.018 | 0.025 | 0.028 |
| 2.75 | 0.026 | 0.029 | 0.031 | 0.033 | 0.038 | 0.044 |
| 3.25 | 0.055 | 0.056 | 0.052 | 0.054 | 0.057 | 0.057 |
| 3.75 | 0.058 | 0.060 | 0.057 | 0.056 | 0.056 | 0.056 |
| 4.25 | 0.024 | 0.030 | 0.033 | 0.038 | 0.046 | 0.055 |
| 4.75 | 0.024 | 0.032 | 0.041 | 0.054 | 0.066 | 0.073 |
| 5.25 | 0.067 | 0.071 | 0.082 | 0.086 | 0.085 | 0.082 |
| 5.75 | 0.095 | 0.090 | 0.088 | 0.079 | 0.078 | 0.083 |
| 6.25 | 0.071 | 0.072 | 0.070 | 0.067 | 0.077 | 0.087 |
| 6.75 | 0.051 | 0.060 | 0.068 | 0.076 | 0.088 | 0.093 |
| 7.25 | 0.054 | 0.075 | 0.091 | 0.103 | 0.104 | 0.103 |
| 7.75 | 0.100 | 0.110 | 0.119 | 0.121 | 0.112 | 0.106 |
| 8.25 | 0.123 | 0.126 | 0.133 | 0.121 | 0.110 | 0.104 |
| 8.75 | 0.105 | 0.118 | 0.121 | 0.114 | 0.107 | 0.106 |
| 9.25 | 0.105 | 0.112 | 0.106 | 0.111 | 0.109 | 0.105 |
| 9.75 | 0.123 | 0.105 | 0.106 | 0.113 | 0.108 | 0.098 |
| 10.25 | 0.115 | 0.101 | 0.108 | 0.109 | 0.096 | 0.086 |
| 10.75 | 0.109 | 0.109 | 0.102 | 0.090 | 0.078 | 0.071 |
| 11.25 | 0.114 | 0.099 | 0.083 | 0.069 | 0.066 | 0.060 |
| 11.75 | 0.090 | 0.074 | 0.063 | 0.059 | 0.056 | 0.054 |
| 12.25 | 0.070 | 0.056 | 0.053 | 0.053 | 0.050 | 0.049 |
| 12.75 | 0.054 | 0.046 | 0.047 | 0.047 | 0.045 | 0.044 |
| 13.25 | 0.039 | 0.041 | 0.043 | 0.043 | 0.041 | 0.040 |
| 13.75 | 0.024 | 0.041 | 0.042 | 0.044 | 0.040 | 0.037 |
| 14.25 | 0.044 | 0.054 | 0.047 | 0.045 | 0.037 | 0.033 |
| 14.75 | 0.081 | 0.068 | 0.047 | 0.037 | 0.030 | 0.027 |
| 15.25 | 0.069 | 0.051 | 0.032 | 0.024 | 0.023 | 0.022 |
| 15.75 | 0.023 | 0.021 | 0.017 | 0.017 | 0.018 | 0.017 |
| 16.25 | 0.007 | 0.008 | 0.011 | 0.013 | 0.014 | 0.014 |
| 16.75 | 0.001 | 0.005 | 0.009 | 0.010 | 0.011 | 0.012 |
| 17.25 | 0.001 | 0.005 | 0.008 | 0.008 | 0.010 | 0.011 |
| 17.75 | 0.005 | 0.006 | 0.006 | 0.007 | 0.008 | 0.010 |
| 18.25 | 0.008 | 0.005 | 0.004 | 0.005 | 0.007 | 0.009 |
| 18.75 | 0.005 | 0.003 | 0.003 | 0.005 | 0.006 | 0.008 |
| 19.25 | 0.001 | 0.002 | 0.003 | 0.004 | 0.006 | 0.007 |
| 19.75 | 0.001 | 0.002 | 0.003 | 0.004 | 0.005 | 0.007 |
| 20.25 | 0.001 | 0.002 | 0.002 | 0.004 | 0.005 | 0.006 |
| 20.75 | 0.000 | 0.002 | 0.002 | 0.003 | 0.005 | 0.006 |
| 21.25 | 0.001 | 0.002 | 0.002 | 0.003 | 0.005 | 0.006 |
| 21.75 | 0.002 | 0.002 | 0.003 | 0.004 | 0.005 | 0.006 |
| 22.25 | 0.002 | 0.002 | 0.003 | 0.004 | 0.005 | 0.006 |
| 22.75 | 0.001 | 0.002 | 0.004 | 0.005 | 0.005 | 0.006 |
| 23.25 | 0.001 | 0.004 | 0.005 | 0.005 | 0.005 | 0.005 |
| 23.75 | 0.007 | 0.007 | 0.006 | 0.004 | 0.004 | 0.004 |
| 24.25 | 0.013 | 0.007 | 0.004 | 0.003 | 0.004 | 0.004 |
| 24.75 | 0.006 | 0.003 | 0.003 | 0.003 | 0.003 | 0.003 |
| 25.25 | 0.002 | 0.002 | 0.002 | 0.002 | 0.003 | 0.003 |
| 25.75 | 0.000 | 0.001 | 0.001 | 0.002 | 0.002 | 0.002 |
| 26.25 | 0.000 | 0.001 | 0.001 | 0.001 | 0.002 | 0.002 |
| 26.75 | 0.000 | 0.001 | 0.001 | 0.001 | 0.002 | 0.002 |
| 27.25 | 0.000 | 0.000 | 0.001 | 0.001 | 0.001 | 0.002 |
| 27.75 | 0.000 | 0.000 | 0.001 | 0.001 | 0.001 | 0.001 |
| 28.25 | 0.000 | 0.000 | 0.001 | 0.001 | 0.001 | 0.001 |
| 28.75 | 0.000 | 0.000 | 0.001 | 0.001 | 0.001 | 0.001 |
| 29.25 | 0.000 | 0.000 | 0.000 | 0.001 | 0.001 | 0.001 |

The spectrum of Ge in 1/THz, smoothed by a Gaussian of σ = 0.30 THz, up to 29.2 THz and without the empty rows:

| THz | Harmonic | 300 K | 775 K | 1250 K | 1725 K | 2200 K |
| --- | --- | --- | --- | --- | --- | --- |
| 0.25 | 0.004 | 0.000 | 0.000 | 0.000 | 0.000 | 0.001 |
| 0.75 | 0.000 | 0.000 | 0.000 | 0.001 | 0.002 | 0.003 |
| 1.25 | 0.000 | 0.000 | 0.001 | 0.002 | 0.006 | 0.011 |
| 1.75 | 0.002 | 0.005 | 0.007 | 0.010 | 0.022 | 0.031 |
| 2.25 | 0.017 | 0.019 | 0.024 | 0.028 | 0.045 | 0.058 |
| 2.75 | 0.027 | 0.028 | 0.034 | 0.043 | 0.064 | 0.085 |
| 3.25 | 0.027 | 0.034 | 0.040 | 0.059 | 0.082 | 0.098 |
| 3.75 | 0.030 | 0.039 | 0.048 | 0.069 | 0.085 | 0.094 |
| 4.25 | 0.032 | 0.038 | 0.051 | 0.076 | 0.096 | 0.112 |
| 4.75 | 0.050 | 0.066 | 0.086 | 0.132 | 0.158 | 0.175 |
| 5.25 | 0.138 | 0.161 | 0.190 | 0.223 | 0.209 | 0.192 |
| 5.75 | 0.216 | 0.223 | 0.227 | 0.200 | 0.176 | 0.149 |
| 6.25 | 0.167 | 0.174 | 0.173 | 0.136 | 0.125 | 0.110 |
| 6.75 | 0.140 | 0.135 | 0.133 | 0.104 | 0.093 | 0.085 |
| 7.25 | 0.100 | 0.107 | 0.104 | 0.091 | 0.079 | 0.071 |
| 7.75 | 0.104 | 0.101 | 0.090 | 0.085 | 0.075 | 0.067 |
| 8.25 | 0.109 | 0.090 | 0.086 | 0.077 | 0.072 | 0.067 |
| 8.75 | 0.098 | 0.088 | 0.081 | 0.074 | 0.070 | 0.065 |
| 9.25 | 0.095 | 0.084 | 0.075 | 0.073 | 0.065 | 0.059 |
| 9.75 | 0.074 | 0.078 | 0.074 | 0.073 | 0.059 | 0.053 |
| 10.25 | 0.075 | 0.081 | 0.076 | 0.066 | 0.051 | 0.045 |
| 10.75 | 0.083 | 0.086 | 0.070 | 0.054 | 0.043 | 0.038 |
| 11.25 | 0.083 | 0.068 | 0.053 | 0.041 | 0.036 | 0.032 |
| 11.75 | 0.058 | 0.046 | 0.038 | 0.033 | 0.030 | 0.029 |
| 12.25 | 0.041 | 0.032 | 0.030 | 0.029 | 0.027 | 0.026 |
| 12.75 | 0.033 | 0.026 | 0.027 | 0.027 | 0.025 | 0.025 |
| 13.25 | 0.027 | 0.024 | 0.024 | 0.023 | 0.023 | 0.024 |
| 13.75 | 0.019 | 0.023 | 0.023 | 0.023 | 0.023 | 0.023 |
| 14.25 | 0.025 | 0.027 | 0.025 | 0.025 | 0.022 | 0.021 |
| 14.75 | 0.040 | 0.035 | 0.025 | 0.022 | 0.020 | 0.018 |
| 15.25 | 0.041 | 0.030 | 0.019 | 0.016 | 0.016 | 0.015 |
| 15.75 | 0.016 | 0.013 | 0.011 | 0.011 | 0.012 | 0.011 |
| 16.25 | 0.004 | 0.005 | 0.007 | 0.008 | 0.009 | 0.009 |
| 16.75 | 0.000 | 0.002 | 0.005 | 0.006 | 0.007 | 0.008 |
| 17.25 | 0.000 | 0.002 | 0.003 | 0.004 | 0.006 | 0.007 |
| 17.75 | 0.001 | 0.001 | 0.003 | 0.004 | 0.005 | 0.006 |
| 18.25 | 0.002 | 0.001 | 0.002 | 0.003 | 0.005 | 0.006 |
| 18.75 | 0.001 | 0.001 | 0.002 | 0.003 | 0.004 | 0.005 |
| 19.25 | 0.000 | 0.001 | 0.002 | 0.003 | 0.004 | 0.005 |
| 19.75 | 0.001 | 0.001 | 0.002 | 0.003 | 0.004 | 0.005 |
| 20.25 | 0.000 | 0.001 | 0.002 | 0.002 | 0.003 | 0.004 |
| 20.75 | 0.000 | 0.001 | 0.002 | 0.002 | 0.003 | 0.004 |
| 21.25 | 0.000 | 0.001 | 0.002 | 0.002 | 0.003 | 0.004 |
| 21.75 | 0.001 | 0.001 | 0.002 | 0.002 | 0.003 | 0.004 |
| 22.25 | 0.001 | 0.001 | 0.002 | 0.002 | 0.003 | 0.004 |
| 22.75 | 0.000 | 0.001 | 0.002 | 0.003 | 0.003 | 0.004 |
| 23.25 | 0.000 | 0.001 | 0.002 | 0.003 | 0.003 | 0.004 |
| 23.75 | 0.001 | 0.002 | 0.003 | 0.003 | 0.003 | 0.003 |
| 24.25 | 0.002 | 0.004 | 0.003 | 0.002 | 0.003 | 0.003 |
| 24.75 | 0.005 | 0.004 | 0.002 | 0.002 | 0.002 | 0.002 |
| 25.25 | 0.005 | 0.003 | 0.002 | 0.002 | 0.002 | 0.002 |
| 25.75 | 0.001 | 0.001 | 0.001 | 0.001 | 0.001 | 0.002 |
| 26.25 | 0.000 | 0.000 | 0.001 | 0.001 | 0.001 | 0.001 |
| 26.75 | 0.000 | 0.000 | 0.001 | 0.001 | 0.001 | 0.001 |
| 27.25 | 0.000 | 0.000 | 0.000 | 0.001 | 0.001 | 0.001 |
| 27.75 | 0.000 | 0.000 | 0.000 | 0.001 | 0.001 | 0.001 |
| 28.25 | 0.000 | 0.000 | 0.000 | 0.001 | 0.001 | 0.001 |
| 28.75 | 0.000 | 0.000 | 0.000 | 0.001 | 0.001 | 0.001 |
| 29.25 | 0.000 | 0.000 | 0.000 | 0.000 | 0.001 | 0.001 |

The spectrum of Sr in 1/THz, smoothed by a Gaussian of σ = 0.30 THz, up to 29.2 THz and without the empty rows:

| THz | Harmonic | 300 K | 775 K | 1250 K | 1725 K | 2200 K |
| --- | --- | --- | --- | --- | --- | --- |
| 0.25 | 0.004 | 0.000 | 0.000 | 0.000 | 0.000 | 0.001 |
| 0.75 | 0.000 | 0.000 | 0.001 | 0.001 | 0.002 | 0.003 |
| 1.25 | 0.000 | 0.001 | 0.002 | 0.004 | 0.007 | 0.012 |
| 1.75 | 0.004 | 0.011 | 0.015 | 0.018 | 0.031 | 0.039 |
| 2.25 | 0.043 | 0.049 | 0.058 | 0.058 | 0.078 | 0.094 |
| 2.75 | 0.109 | 0.123 | 0.133 | 0.146 | 0.174 | 0.213 |
| 3.25 | 0.392 | 0.382 | 0.364 | 0.385 | 0.380 | 0.396 |
| 3.75 | 0.638 | 0.606 | 0.566 | 0.539 | 0.479 | 0.436 |
| 4.25 | 0.432 | 0.416 | 0.389 | 0.362 | 0.319 | 0.279 |
| 4.75 | 0.141 | 0.147 | 0.157 | 0.157 | 0.159 | 0.155 |
| 5.25 | 0.072 | 0.075 | 0.092 | 0.097 | 0.105 | 0.103 |
| 5.75 | 0.049 | 0.052 | 0.059 | 0.059 | 0.066 | 0.066 |
| 6.25 | 0.022 | 0.029 | 0.035 | 0.036 | 0.043 | 0.044 |
| 6.75 | 0.013 | 0.018 | 0.024 | 0.024 | 0.029 | 0.030 |
| 7.25 | 0.009 | 0.013 | 0.017 | 0.019 | 0.022 | 0.023 |
| 7.75 | 0.008 | 0.011 | 0.013 | 0.015 | 0.017 | 0.018 |
| 8.25 | 0.007 | 0.009 | 0.011 | 0.012 | 0.014 | 0.014 |
| 8.75 | 0.005 | 0.007 | 0.009 | 0.010 | 0.011 | 0.012 |
| 9.25 | 0.005 | 0.006 | 0.007 | 0.008 | 0.010 | 0.010 |
| 9.75 | 0.005 | 0.005 | 0.007 | 0.007 | 0.008 | 0.008 |
| 10.25 | 0.005 | 0.005 | 0.006 | 0.006 | 0.007 | 0.006 |
| 10.75 | 0.004 | 0.005 | 0.005 | 0.005 | 0.005 | 0.005 |
| 11.25 | 0.004 | 0.004 | 0.004 | 0.004 | 0.004 | 0.004 |
| 11.75 | 0.004 | 0.003 | 0.003 | 0.003 | 0.003 | 0.004 |
| 12.25 | 0.003 | 0.003 | 0.003 | 0.003 | 0.003 | 0.003 |
| 12.75 | 0.003 | 0.002 | 0.003 | 0.002 | 0.003 | 0.003 |
| 13.25 | 0.002 | 0.002 | 0.002 | 0.002 | 0.002 | 0.002 |
| 13.75 | 0.001 | 0.002 | 0.002 | 0.002 | 0.002 | 0.002 |
| 14.25 | 0.002 | 0.002 | 0.002 | 0.002 | 0.002 | 0.002 |
| 14.75 | 0.003 | 0.002 | 0.002 | 0.002 | 0.002 | 0.002 |
| 15.25 | 0.002 | 0.002 | 0.001 | 0.001 | 0.001 | 0.001 |
| 15.75 | 0.001 | 0.001 | 0.001 | 0.001 | 0.001 | 0.001 |
| 16.25 | 0.000 | 0.000 | 0.001 | 0.001 | 0.001 | 0.001 |
| 16.75 | 0.000 | 0.000 | 0.001 | 0.001 | 0.001 | 0.001 |
| 17.25 | 0.000 | 0.000 | 0.000 | 0.001 | 0.001 | 0.001 |
| 17.75 | 0.000 | 0.000 | 0.000 | 0.000 | 0.001 | 0.001 |
| 18.25 | 0.000 | 0.000 | 0.000 | 0.000 | 0.001 | 0.001 |
| 18.75 | 0.000 | 0.000 | 0.000 | 0.000 | 0.000 | 0.001 |
| 24.25 | 0.001 | 0.000 | 0.000 | 0.000 | 0.000 | 0.000 |

The spectrum of Ru in 1/THz, smoothed by a Gaussian of σ = 0.30 THz, up to 29.2 THz and without the empty rows:

| THz | Harmonic | 300 K | 775 K | 1250 K | 1725 K | 2200 K |
| --- | --- | --- | --- | --- | --- | --- |
| 0.25 | 0.005 | 0.000 | 0.000 | 0.000 | 0.000 | 0.000 |
| 0.75 | 0.000 | 0.000 | 0.000 | 0.000 | 0.001 | 0.001 |
| 1.25 | 0.000 | 0.000 | 0.001 | 0.002 | 0.003 | 0.006 |
| 1.75 | 0.002 | 0.005 | 0.007 | 0.008 | 0.015 | 0.019 |
| 2.25 | 0.018 | 0.023 | 0.026 | 0.023 | 0.031 | 0.035 |
| 2.75 | 0.029 | 0.033 | 0.036 | 0.034 | 0.041 | 0.049 |
| 3.25 | 0.028 | 0.033 | 0.036 | 0.046 | 0.054 | 0.067 |
| 3.75 | 0.039 | 0.045 | 0.048 | 0.063 | 0.072 | 0.086 |
| 4.25 | 0.052 | 0.057 | 0.063 | 0.082 | 0.100 | 0.131 |
| 4.75 | 0.113 | 0.114 | 0.145 | 0.170 | 0.202 | 0.210 |
| 5.25 | 0.237 | 0.209 | 0.257 | 0.246 | 0.243 | 0.210 |
| 5.75 | 0.202 | 0.194 | 0.193 | 0.180 | 0.167 | 0.159 |
| 6.25 | 0.114 | 0.123 | 0.117 | 0.114 | 0.106 | 0.107 |
| 6.75 | 0.087 | 0.086 | 0.085 | 0.081 | 0.080 | 0.081 |
| 7.25 | 0.057 | 0.066 | 0.068 | 0.070 | 0.070 | 0.075 |
| 7.75 | 0.059 | 0.066 | 0.062 | 0.066 | 0.073 | 0.079 |
| 8.25 | 0.069 | 0.061 | 0.062 | 0.064 | 0.079 | 0.083 |
| 8.75 | 0.050 | 0.059 | 0.068 | 0.076 | 0.085 | 0.086 |
| 9.25 | 0.067 | 0.083 | 0.083 | 0.087 | 0.083 | 0.081 |
| 9.75 | 0.092 | 0.091 | 0.091 | 0.097 | 0.081 | 0.072 |
| 10.25 | 0.084 | 0.092 | 0.094 | 0.092 | 0.072 | 0.058 |
| 10.75 | 0.098 | 0.106 | 0.092 | 0.074 | 0.055 | 0.046 |
| 11.25 | 0.116 | 0.098 | 0.070 | 0.051 | 0.042 | 0.037 |
| 11.75 | 0.075 | 0.064 | 0.045 | 0.038 | 0.031 | 0.029 |
| 12.25 | 0.045 | 0.040 | 0.032 | 0.029 | 0.024 | 0.022 |
| 12.75 | 0.037 | 0.028 | 0.022 | 0.020 | 0.019 | 0.018 |
| 13.25 | 0.023 | 0.019 | 0.014 | 0.015 | 0.016 | 0.016 |
| 13.75 | 0.010 | 0.013 | 0.012 | 0.015 | 0.016 | 0.015 |
| 14.25 | 0.010 | 0.013 | 0.014 | 0.018 | 0.017 | 0.015 |
| 14.75 | 0.013 | 0.015 | 0.017 | 0.018 | 0.016 | 0.013 |
| 15.25 | 0.015 | 0.016 | 0.017 | 0.017 | 0.014 | 0.011 |
| 15.75 | 0.011 | 0.014 | 0.015 | 0.015 | 0.013 | 0.009 |
| 16.25 | 0.008 | 0.010 | 0.016 | 0.013 | 0.010 | 0.007 |
| 16.75 | 0.001 | 0.013 | 0.017 | 0.011 | 0.008 | 0.006 |
| 17.25 | 0.005 | 0.022 | 0.015 | 0.008 | 0.006 | 0.005 |
| 17.75 | 0.025 | 0.025 | 0.010 | 0.006 | 0.005 | 0.005 |
| 18.25 | 0.034 | 0.015 | 0.006 | 0.004 | 0.004 | 0.004 |
| 18.75 | 0.021 | 0.006 | 0.004 | 0.003 | 0.003 | 0.004 |
| 19.25 | 0.004 | 0.003 | 0.003 | 0.003 | 0.003 | 0.003 |
| 19.75 | 0.002 | 0.002 | 0.002 | 0.002 | 0.003 | 0.003 |
| 20.25 | 0.002 | 0.002 | 0.002 | 0.002 | 0.002 | 0.003 |
| 20.75 | 0.001 | 0.002 | 0.002 | 0.002 | 0.002 | 0.003 |
| 21.25 | 0.001 | 0.001 | 0.001 | 0.002 | 0.002 | 0.003 |
| 21.75 | 0.002 | 0.001 | 0.002 | 0.002 | 0.003 | 0.003 |
| 22.25 | 0.001 | 0.001 | 0.002 | 0.003 | 0.003 | 0.003 |
| 22.75 | 0.001 | 0.001 | 0.003 | 0.003 | 0.003 | 0.003 |
| 23.25 | 0.000 | 0.002 | 0.004 | 0.004 | 0.003 | 0.003 |
| 23.75 | 0.001 | 0.004 | 0.004 | 0.004 | 0.003 | 0.002 |
| 24.25 | 0.005 | 0.007 | 0.004 | 0.003 | 0.002 | 0.002 |
| 24.75 | 0.011 | 0.007 | 0.003 | 0.002 | 0.002 | 0.001 |
| 25.25 | 0.010 | 0.004 | 0.002 | 0.001 | 0.001 | 0.001 |
| 25.75 | 0.002 | 0.001 | 0.001 | 0.001 | 0.001 | 0.001 |
| 26.25 | 0.000 | 0.001 | 0.001 | 0.001 | 0.001 | 0.001 |
| 26.75 | 0.000 | 0.000 | 0.001 | 0.001 | 0.001 | 0.001 |
| 27.25 | 0.000 | 0.000 | 0.000 | 0.001 | 0.001 | 0.001 |
| 27.75 | 0.000 | 0.000 | 0.000 | 0.000 | 0.001 | 0.001 |
| 28.25 | 0.000 | 0.000 | 0.000 | 0.000 | 0.001 | 0.001 |
| 28.75 | 0.000 | 0.000 | 0.000 | 0.000 | 0.001 | 0.001 |

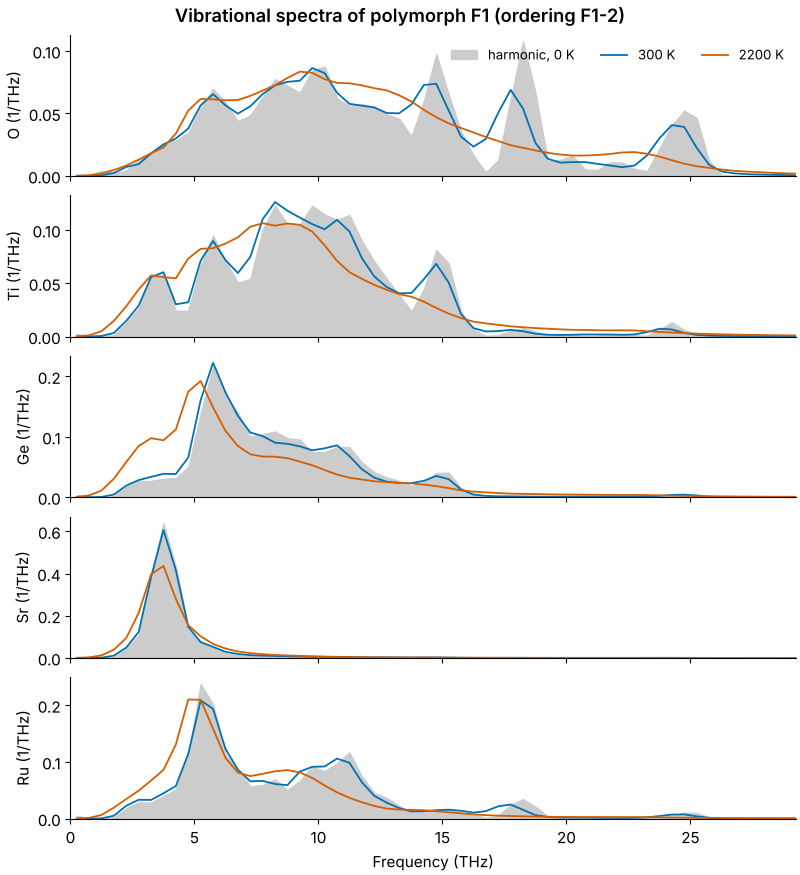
Each element's vibrational spectrum in polymorph F1 (ordering F1-2), from its velocities at 300 and 2200 K, over the harmonic spectrum of the same box at 0 K (grey). Each curve has an area of 1.

Each element's mean frequency is the first moment of its spectrum before smoothing, from 0.2 THz to a quarter above the highest harmonic mode. Broad tails count in it, so it can rise while the peaks fall. The table has it in THz, with the error from the scatter between parts of the run, and its change from the harmonic one.

| Element | Harmonic | 300 K | 775 K | 1250 K | 1725 K | 2200 K |
| --- | --- | --- | --- | --- | --- | --- |
| O | 12.66 | 12.48 ± 0.03 (−1.4%) | 12.25 ± 0.03 (−3.2%) | 12.13 ± 0.02 (−4.2%) | 11.95 ± 0.04 (−5.6%) | 11.83 ± 0.02 (−6.5%) |
| Ti | 9.71 | 9.54 ± 0.04 (−1.8%) | 9.38 ± 0.05 (−3.3%) | 9.33 ± 0.03 (−3.9%) | 9.23 ± 0.01 (−4.9%) | 9.18 ± 0.02 (−5.5%) |
| Ge | 8.36 | 8.20 ± 0.03 (−1.9%) | 7.95 ± 0.06 (−4.9%) | 7.73 ± 0.02 (−7.5%) | 7.49 ± 0.01 (−10.4%) | 7.36 ± 0.03 (−12.0%) |
| Sr | 4.14 | 4.19 ± 0.02 (+1.2%) | 4.25 ± 0.02 (+2.6%) | 4.25 ± 0.02 (+2.8%) | 4.26 ± 0.02 (+3.1%) | 4.21 ± 0.01 (+1.9%) |
| Ru | 8.61 | 8.55 ± 0.05 (−0.7%) | 8.12 ± 0.02 (−5.7%) | 7.88 ± 0.04 (−8.5%) | 7.54 ± 0.03 (−12.4%) | 7.29 ± 0.06 (−15.4%) |

### Ordering F1-1

#### The box

Relaxed again in the learned potential, the cell has 60 atoms, with a = 9.440, b = 9.440 and c = 9.453 Å, α = 99.6°, β = 99.6° and γ = 119.9°. Its volume is 11.464 Å³ per atom, 0.8% less than in r²SCAN+rVV10. This is the smallest cell with its shortest edges, and all directions below refer to it.

| Atom | Element | x | y | z |
| --- | --- | --- | --- | --- |
| 1 | O | 0.7102 | 0.2095 | 0.1254 |
| 2 | O | 0.5438 | 0.8766 | 0.1214 |
| 3 | O | 0.8765 | 0.0401 | 0.1270 |
| 4 | O | 0.1216 | 0.2848 | 0.3743 |
| 5 | O | 0.9579 | 0.9579 | 0.3734 |
| 6 | O | 0.2848 | 0.1216 | 0.3743 |
| 7 | O | 0.5410 | 0.3777 | 0.6278 |
| 8 | O | 0.3700 | 0.0385 | 0.6289 |
| 9 | O | 0.7106 | 0.2082 | 0.6306 |
| 10 | O | 0.4586 | 0.9618 | 0.3795 |
| 11 | O | 0.2902 | 0.6215 | 0.3789 |
| 12 | O | 0.6245 | 0.7907 | 0.3740 |
| 13 | O | 0.8731 | 0.0427 | 0.6268 |
| 14 | O | 0.7042 | 0.7042 | 0.6248 |
| 15 | O | 0.0427 | 0.8731 | 0.6268 |
| 16 | O | 0.2874 | 0.1185 | 0.8717 |
| 17 | O | 0.1270 | 0.7945 | 0.8737 |
| 18 | O | 0.4561 | 0.9586 | 0.8734 |
| 19 | O | 0.2082 | 0.7106 | 0.6306 |
| 20 | O | 0.0385 | 0.3700 | 0.6289 |
| 21 | O | 0.3777 | 0.5410 | 0.6278 |
| 22 | O | 0.6249 | 0.7878 | 0.8703 |
| 23 | O | 0.4594 | 0.4594 | 0.8711 |
| 24 | O | 0.7878 | 0.6249 | 0.8703 |
| 25 | O | 0.0401 | 0.8765 | 0.1270 |
| 26 | O | 0.8766 | 0.5438 | 0.1214 |
| 27 | O | 0.2095 | 0.7102 | 0.1254 |
| 28 | O | 0.9586 | 0.4561 | 0.8734 |
| 29 | O | 0.7945 | 0.1270 | 0.8737 |
| 30 | O | 0.1185 | 0.2874 | 0.8717 |
| 31 | O | 0.3706 | 0.5348 | 0.1209 |
| 32 | O | 0.2021 | 0.2021 | 0.1266 |
| 33 | O | 0.5348 | 0.3706 | 0.1209 |
| 34 | O | 0.7907 | 0.6245 | 0.3740 |
| 35 | O | 0.6215 | 0.2902 | 0.3789 |
| 36 | O | 0.9618 | 0.4586 | 0.3795 |
| 37 | Ti | 0.6654 | 0.9947 | 0.9966 |
| 38 | Ti | 0.4981 | 0.1658 | 0.5017 |
| 39 | Ti | 0.8375 | 0.8375 | 0.5063 |
| 40 | Ti | 0.1658 | 0.4981 | 0.5017 |
| 41 | Ti | 0.9947 | 0.6654 | 0.9966 |
| 42 | Ti | 0.3303 | 0.3303 | 0.9978 |
| 43 | Ge | 0.0815 | 0.0815 | 0.2505 |
| 44 | Ge | 0.2498 | 0.9156 | 0.7512 |
| 45 | Ge | 0.5811 | 0.5811 | 0.7483 |
| 46 | Ge | 0.9156 | 0.2498 | 0.7512 |
| 47 | Sr | 0.7927 | 0.1252 | 0.3765 |
| 48 | Sr | 0.2086 | 0.2086 | 0.6255 |
| 49 | Sr | 0.6221 | 0.2892 | 0.8731 |
| 50 | Sr | 0.5395 | 0.8742 | 0.6261 |
| 51 | Sr | 0.9588 | 0.9588 | 0.8770 |
| 52 | Sr | 0.3716 | 0.0411 | 0.1245 |
| 53 | Sr | 0.2892 | 0.6221 | 0.8731 |
| 54 | Sr | 0.7071 | 0.7071 | 0.1241 |
| 55 | Sr | 0.1252 | 0.7927 | 0.3765 |
| 56 | Sr | 0.0411 | 0.3716 | 0.1245 |
| 57 | Sr | 0.4543 | 0.4543 | 0.3750 |
| 58 | Sr | 0.8742 | 0.5395 | 0.6261 |
| 59 | Ru | 0.4157 | 0.7489 | 0.2499 |
| 60 | Ru | 0.7489 | 0.4157 | 0.2499 |

It was repeated 2×2×2 times, which gives 480 atoms and a box 15.6 Å wide at its narrowest. The time step was 2 fs, set by the lightest atom.

#### Heating until it flows

Three independent runs began at 100 K and were heated at 20 K/ps at zero pressure, with the cell free to change size and shape. The first run's table has every element. Each row is a mean over 2 ps. An element's order is the projection of its 20 strongest Bragg amplitudes on those of the crystal at rest, Re Σ F(hkl) F₀(hkl)* / Σ |F₀(hkl)|². Vibration lowers it gently, and melting takes it to 0. Its move is the mean squared shift, in Å², of its atoms' mean positions since two rows before. The order counts as lost from where its mean over the atoms stays under 0.25, which sliding layers or turning groups can bring about too. The box flows from where every element's move stays over 1.5 Å².

| T (K) | Enthalpy (meV/atom) | V (Å³/atom) | O order | Ti order | Ge order | Sr order | Ru order | Mean order | O move | Ti move | Ge move | Sr move | Ru move |
| --- | --- | --- | --- | --- | --- | --- | --- | --- | --- | --- | --- | --- | --- |
| 120 | 0.0 | 11.499 | 0.99 | 1.00 | 1.00 | 0.99 | 1.00 | 0.99 | 0.00 | 0.00 | 0.00 | 0.00 | 0.00 |
| 160 | 10.2 | 11.523 | 0.98 | 1.00 | 1.00 | 0.99 | 1.00 | 0.99 | 0.00 | 0.00 | 0.00 | 0.00 | 0.00 |
| 200 | 21.1 | 11.531 | 0.98 | 1.00 | 1.00 | 0.99 | 1.00 | 0.98 | 0.00 | 0.00 | 0.00 | 0.00 | 0.00 |
| 240 | 31.3 | 11.539 | 0.97 | 1.00 | 1.00 | 0.99 | 1.00 | 0.98 | 0.00 | 0.00 | 0.00 | 0.00 | 0.00 |
| 280 | 40.7 | 11.567 | 0.97 | 0.99 | 1.00 | 0.98 | 1.00 | 0.98 | 0.00 | 0.00 | 0.00 | 0.00 | 0.00 |
| 320 | 50.5 | 11.558 | 0.96 | 0.99 | 0.99 | 0.98 | 1.00 | 0.97 | 0.00 | 0.00 | 0.00 | 0.00 | 0.00 |
| 360 | 63.4 | 11.602 | 0.96 | 0.99 | 0.99 | 0.98 | 1.00 | 0.97 | 0.00 | 0.00 | 0.00 | 0.00 | 0.00 |
| 400 | 74.5 | 11.609 | 0.95 | 0.99 | 0.99 | 0.97 | 1.00 | 0.96 | 0.00 | 0.00 | 0.00 | 0.00 | 0.00 |
| 440 | 82.6 | 11.630 | 0.94 | 0.99 | 0.99 | 0.97 | 1.00 | 0.96 | 0.00 | 0.00 | 0.00 | 0.00 | 0.00 |
| 480 | 93.6 | 11.631 | 0.94 | 0.99 | 0.99 | 0.97 | 1.00 | 0.96 | 0.00 | 0.00 | 0.00 | 0.00 | 0.00 |
| 520 | 104.5 | 11.661 | 0.94 | 0.99 | 0.99 | 0.97 | 1.00 | 0.96 | 0.00 | 0.00 | 0.00 | 0.00 | 0.00 |
| 560 | 114.3 | 11.682 | 0.94 | 0.99 | 0.99 | 0.96 | 1.00 | 0.95 | 0.00 | 0.00 | 0.00 | 0.00 | 0.00 |
| 600 | 123.3 | 11.682 | 0.93 | 0.99 | 0.99 | 0.96 | 0.99 | 0.95 | 0.00 | 0.00 | 0.00 | 0.00 | 0.00 |
| 640 | 132.9 | 11.694 | 0.93 | 0.99 | 0.99 | 0.96 | 1.00 | 0.95 | 0.00 | 0.00 | 0.00 | 0.00 | 0.00 |
| 680 | 142.1 | 11.729 | 0.92 | 0.99 | 0.99 | 0.96 | 0.99 | 0.94 | 0.00 | 0.00 | 0.00 | 0.00 | 0.00 |
| 720 | 157.0 | 11.732 | 0.92 | 0.98 | 0.99 | 0.96 | 0.99 | 0.94 | 0.00 | 0.00 | 0.00 | 0.00 | 0.00 |
| 760 | 166.1 | 11.760 | 0.91 | 0.98 | 0.99 | 0.95 | 0.99 | 0.93 | 0.00 | 0.00 | 0.00 | 0.00 | 0.00 |
| 800 | 176.8 | 11.780 | 0.91 | 0.98 | 0.98 | 0.95 | 0.99 | 0.93 | 0.00 | 0.00 | 0.00 | 0.00 | 0.00 |
| 840 | 186.8 | 11.820 | 0.91 | 0.98 | 0.98 | 0.95 | 0.99 | 0.93 | 0.00 | 0.00 | 0.00 | 0.00 | 0.00 |
| 880 | 204.4 | 11.808 | 0.89 | 0.98 | 0.98 | 0.94 | 0.99 | 0.92 | 0.00 | 0.00 | 0.00 | 0.00 | 0.00 |
| 920 | 213.3 | 11.863 | 0.89 | 0.98 | 0.98 | 0.94 | 0.99 | 0.92 | 0.00 | 0.00 | 0.00 | 0.00 | 0.00 |
| 960 | 224.5 | 11.844 | 0.89 | 0.98 | 0.98 | 0.93 | 0.99 | 0.92 | 0.00 | 0.00 | 0.00 | 0.00 | 0.00 |
| 1000 | 235.5 | 11.861 | 0.88 | 0.98 | 0.98 | 0.94 | 0.99 | 0.91 | 0.00 | 0.00 | 0.00 | 0.00 | 0.00 |
| 1040 | 243.9 | 11.902 | 0.88 | 0.98 | 0.98 | 0.93 | 0.99 | 0.91 | 0.00 | 0.00 | 0.00 | 0.00 | 0.00 |
| 1080 | 244.4 | 11.874 | 0.88 | 0.98 | 0.98 | 0.94 | 0.99 | 0.91 | 0.00 | 0.00 | 0.00 | 0.00 | 0.00 |
| 1120 | 257.6 | 11.921 | 0.88 | 0.97 | 0.97 | 0.93 | 0.99 | 0.91 | 0.00 | 0.00 | 0.00 | 0.00 | 0.00 |
| 1160 | 276.1 | 11.953 | 0.86 | 0.97 | 0.97 | 0.92 | 0.99 | 0.90 | 0.00 | 0.00 | 0.00 | 0.00 | 0.00 |
| 1200 | 277.1 | 11.941 | 0.86 | 0.97 | 0.97 | 0.93 | 0.99 | 0.90 | 0.00 | 0.00 | 0.00 | 0.00 | 0.00 |
| 1240 | 300.3 | 11.974 | 0.86 | 0.97 | 0.97 | 0.92 | 0.99 | 0.89 | 0.00 | 0.00 | 0.00 | 0.00 | 0.00 |
| 1280 | 305.3 | 12.007 | 0.85 | 0.97 | 0.97 | 0.92 | 0.99 | 0.89 | 0.00 | 0.00 | 0.00 | 0.00 | 0.00 |
| 1320 | 328.1 | 12.024 | 0.85 | 0.97 | 0.97 | 0.91 | 0.99 | 0.89 | 0.00 | 0.00 | 0.00 | 0.00 | 0.00 |
| 1360 | 339.6 | 12.064 | 0.84 | 0.97 | 0.97 | 0.91 | 0.99 | 0.88 | 0.00 | 0.00 | 0.00 | 0.00 | 0.00 |
| 1400 | 337.3 | 12.072 | 0.84 | 0.97 | 0.97 | 0.91 | 0.99 | 0.88 | 0.00 | 0.00 | 0.00 | 0.00 | 0.00 |
| 1440 | 358.2 | 12.094 | 0.82 | 0.96 | 0.96 | 0.91 | 0.98 | 0.87 | 0.00 | 0.00 | 0.00 | 0.00 | 0.00 |
| 1480 | 370.8 | 12.125 | 0.82 | 0.96 | 0.96 | 0.90 | 0.99 | 0.87 | 0.00 | 0.00 | 0.00 | 0.00 | 0.00 |
| 1520 | 368.1 | 12.150 | 0.82 | 0.96 | 0.96 | 0.90 | 0.99 | 0.87 | 0.00 | 0.00 | 0.00 | 0.00 | 0.00 |
| 1560 | 384.5 | 12.149 | 0.82 | 0.96 | 0.96 | 0.90 | 0.99 | 0.87 | 0.00 | 0.00 | 0.00 | 0.00 | 0.00 |
| 1600 | 410.9 | 12.259 | 0.82 | 0.96 | 0.96 | 0.90 | 0.98 | 0.86 | 0.00 | 0.00 | 0.00 | 0.00 | 0.00 |
| 1640 | 419.1 | 12.241 | 0.80 | 0.95 | 0.95 | 0.89 | 0.98 | 0.85 | 0.00 | 0.00 | 0.00 | 0.00 | 0.00 |
| 1680 | 415.5 | 12.203 | 0.81 | 0.96 | 0.96 | 0.89 | 0.98 | 0.86 | 0.00 | 0.00 | 0.00 | 0.00 | 0.00 |
| 1720 | 431.2 | 12.239 | 0.80 | 0.95 | 0.96 | 0.89 | 0.98 | 0.85 | 0.00 | 0.00 | 0.00 | 0.00 | 0.00 |
| 1760 | 435.9 | 12.212 | 0.80 | 0.96 | 0.95 | 0.89 | 0.98 | 0.85 | 0.00 | 0.00 | 0.00 | 0.00 | 0.00 |
| 1800 | 438.0 | 12.245 | 0.79 | 0.95 | 0.95 | 0.88 | 0.98 | 0.84 | 0.00 | 0.00 | 0.00 | 0.00 | 0.00 |
| 1840 | 457.1 | 12.316 | 0.79 | 0.95 | 0.95 | 0.88 | 0.98 | 0.84 | 0.00 | 0.00 | 0.00 | 0.00 | 0.00 |
| 1880 | 468.0 | 12.304 | 0.79 | 0.95 | 0.95 | 0.89 | 0.98 | 0.84 | 0.00 | 0.00 | 0.00 | 0.00 | 0.00 |
| 1920 | 481.7 | 12.327 | 0.78 | 0.95 | 0.95 | 0.88 | 0.98 | 0.83 | 0.00 | 0.00 | 0.00 | 0.00 | 0.00 |
| 1960 | 506.8 | 12.362 | 0.77 | 0.95 | 0.94 | 0.87 | 0.98 | 0.82 | 0.00 | 0.00 | 0.00 | 0.00 | 0.00 |
| 2000 | 513.1 | 12.412 | 0.76 | 0.94 | 0.94 | 0.87 | 0.98 | 0.82 | 0.00 | 0.00 | 0.00 | 0.00 | 0.00 |
| 2040 | 520.8 | 12.403 | 0.76 | 0.94 | 0.94 | 0.86 | 0.98 | 0.82 | 0.00 | 0.00 | 0.00 | 0.00 | 0.00 |
| 2080 | 519.5 | 12.407 | 0.77 | 0.95 | 0.95 | 0.87 | 0.98 | 0.82 | 0.00 | 0.00 | 0.00 | 0.00 | 0.00 |
| 2120 | 539.5 | 12.469 | 0.75 | 0.94 | 0.94 | 0.87 | 0.98 | 0.81 | 0.00 | 0.00 | 0.00 | 0.00 | 0.00 |
| 2160 | 557.7 | 12.552 | 0.74 | 0.94 | 0.93 | 0.85 | 0.98 | 0.80 | 0.00 | 0.00 | 0.00 | 0.00 | 0.00 |
| 2200 | 571.2 | 12.552 | 0.73 | 0.94 | 0.93 | 0.86 | 0.97 | 0.80 | 0.00 | 0.00 | 0.00 | 0.00 | 0.00 |
| 2240 | 592.4 | 12.565 | 0.72 | 0.93 | 0.92 | 0.84 | 0.97 | 0.79 | 0.00 | 0.00 | 0.00 | 0.00 | 0.00 |
| 2280 | 602.4 | 12.604 | 0.72 | 0.94 | 0.93 | 0.84 | 0.97 | 0.79 | 0.00 | 0.00 | 0.00 | 0.00 | 0.00 |
| 2320 | 603.8 | 12.726 | 0.70 | 0.93 | 0.92 | 0.83 | 0.97 | 0.78 | 0.00 | 0.00 | 0.00 | 0.00 | 0.00 |
| 2360 | 635.0 | 12.743 | 0.70 | 0.93 | 0.91 | 0.83 | 0.97 | 0.77 | 0.01 | 0.00 | 0.01 | 0.00 | 0.00 |
| 2400 | 634.8 | 12.738 | 0.71 | 0.93 | 0.92 | 0.84 | 0.97 | 0.78 | 0.00 | 0.00 | 0.01 | 0.00 | 0.00 |
| 2440 | 660.2 | 12.806 | 0.69 | 0.92 | 0.92 | 0.83 | 0.97 | 0.77 | 0.01 | 0.00 | 0.01 | 0.00 | 0.00 |
| 2480 | 665.5 | 12.870 | 0.68 | 0.91 | 0.91 | 0.81 | 0.97 | 0.75 | 0.01 | 0.00 | 0.01 | 0.00 | 0.00 |
| 2520 | 686.7 | 12.960 | 0.66 | 0.91 | 0.89 | 0.82 | 0.97 | 0.74 | 0.01 | 0.00 | 0.01 | 0.00 | 0.00 |
| 2560 | 685.2 | 12.930 | 0.66 | 0.91 | 0.90 | 0.81 | 0.96 | 0.74 | 0.01 | 0.00 | 0.01 | 0.01 | 0.00 |
| 2600 | 698.3 | 12.942 | 0.66 | 0.91 | 0.90 | 0.81 | 0.96 | 0.74 | 0.01 | 0.00 | 0.01 | 0.00 | 0.00 |
| 2640 | 705.3 | 12.937 | 0.67 | 0.92 | 0.90 | 0.81 | 0.97 | 0.75 | 0.01 | 0.00 | 0.01 | 0.00 | 0.00 |
| 2680 | 739.6 | 13.069 | 0.65 | 0.91 | 0.89 | 0.80 | 0.96 | 0.73 | 0.01 | 0.00 | 0.01 | 0.01 | 0.00 |
| 2720 | 727.6 | 13.012 | 0.64 | 0.91 | 0.89 | 0.80 | 0.96 | 0.73 | 0.01 | 0.00 | 0.01 | 0.01 | 0.00 |
| 2760 | 735.2 | 13.126 | 0.63 | 0.91 | 0.87 | 0.79 | 0.96 | 0.72 | 0.01 | 0.00 | 0.01 | 0.01 | 0.00 |
| 2800 | 765.3 | 13.180 | 0.62 | 0.90 | 0.88 | 0.79 | 0.96 | 0.71 | 0.01 | 0.01 | 0.02 | 0.01 | 0.00 |
| 2840 | 795.4 | 13.290 | 0.60 | 0.90 | 0.86 | 0.78 | 0.95 | 0.70 | 0.01 | 0.01 | 0.02 | 0.01 | 0.00 |
| 2880 | 806.9 | 13.346 | 0.59 | 0.88 | 0.86 | 0.78 | 0.95 | 0.69 | 0.01 | 0.01 | 0.02 | 0.01 | 0.00 |
| 2920 | 797.7 | 13.276 | 0.59 | 0.89 | 0.86 | 0.77 | 0.95 | 0.69 | 0.01 | 0.01 | 0.02 | 0.01 | 0.00 |
| 2960 | 849.3 | 13.593 | 0.55 | 0.88 | 0.83 | 0.75 | 0.93 | 0.65 | 0.03 | 0.01 | 0.03 | 0.01 | 0.01 |
| 3000 | 908.0 | 14.250 | 0.43 | 0.82 | 0.76 | 0.69 | 0.93 | 0.56 | 0.48 | 0.03 | 0.08 | 0.02 | 0.01 |
| 3040 | 996.4 | 15.975 | 0.18 | 0.59 | 0.51 | 0.44 | 0.76 | 0.31 | 2.19 | 0.51 | 0.75 | 0.47 | 0.32 |
| 3080 | 1068.5 | 18.102 | 0.01 | 0.15 | 0.12 | 0.06 | 0.23 | 0.05 | 8.81 | 3.94 | 3.77 | 5.39 | 4.21 |
| 3120 | 1131.4 | 19.014 | 0.00 | 0.01 | 0.08 | 0.00 | 0.07 | 0.01 | 11.84 | 6.57 | 5.80 | 11.69 | 7.41 |
| 3160 | 1145.2 | 19.713 | -0.01 | 0.01 | 0.00 | 0.01 | 0.07 | 0.00 | 15.94 | 9.32 | 9.40 | 13.41 | 11.59 |
| 3200 | 1167.4 | 19.804 | 0.01 | 0.03 | -0.02 | 0.01 | 0.00 | 0.01 | 20.60 | 14.02 | 13.57 | 16.74 | 15.04 |
| 3240 | 1198.4 | 19.553 | 0.01 | 0.01 | -0.01 | 0.00 | 0.00 | 0.00 | 20.91 | 15.25 | 12.64 | 18.53 | 17.05 |

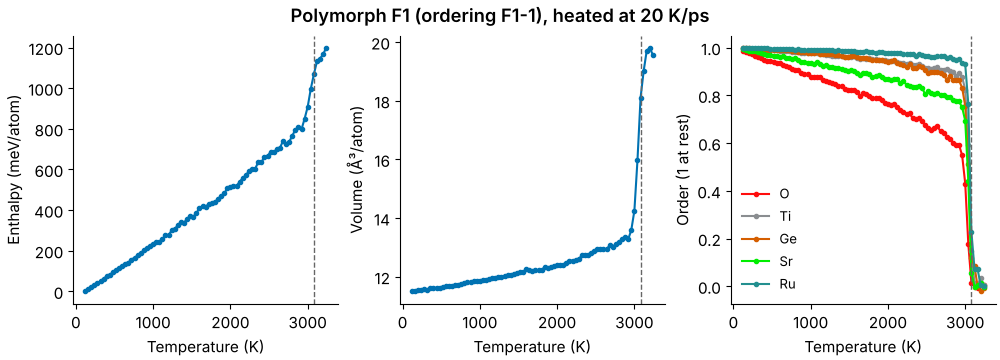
The enthalpy (from the first point), volume and each element's order as polymorph F1 (ordering F1-1) is heated at 20 K/ps in the learned potential. The dashed line, at 3080 K, is where the order's mean over the atoms falls under 0.25 for good.

Heated at 20 K/ps, the crystal lost its order at about 3080 K and flowed from there. A perfect crystal with no surface superheats at this rate, so it would melt below where it flowed.

Another run, with the order's mean over the atoms, and the least move among the elements:

| T (K) | Enthalpy (meV/atom) | V (Å³/atom) | Mean order | Move |
| --- | --- | --- | --- | --- |
| 120 | 0.0 | 11.507 | 0.99 | 0.00 |
| 160 | 10.2 | 11.511 | 0.99 | 0.00 |
| 200 | 21.1 | 11.532 | 0.98 | 0.00 |
| 240 | 29.7 | 11.548 | 0.98 | 0.00 |
| 280 | 41.9 | 11.561 | 0.97 | 0.00 |
| 320 | 52.3 | 11.592 | 0.97 | 0.00 |
| 360 | 62.9 | 11.587 | 0.97 | 0.00 |
| 400 | 72.4 | 11.616 | 0.97 | 0.00 |
| 440 | 82.3 | 11.623 | 0.96 | 0.00 |
| 480 | 92.3 | 11.648 | 0.96 | 0.00 |
| 520 | 105.9 | 11.681 | 0.95 | 0.00 |
| 560 | 113.5 | 11.681 | 0.95 | 0.00 |
| 600 | 126.1 | 11.689 | 0.95 | 0.00 |
| 640 | 134.1 | 11.706 | 0.94 | 0.00 |
| 680 | 141.9 | 11.703 | 0.94 | 0.00 |
| 720 | 161.6 | 11.743 | 0.94 | 0.00 |
| 760 | 167.5 | 11.739 | 0.93 | 0.00 |
| 800 | 180.7 | 11.794 | 0.93 | 0.00 |
| 840 | 189.8 | 11.808 | 0.93 | 0.00 |
| 880 | 197.9 | 11.807 | 0.93 | 0.00 |
| 920 | 212.2 | 11.820 | 0.92 | 0.00 |
| 960 | 216.5 | 11.837 | 0.92 | 0.00 |
| 1000 | 232.1 | 11.867 | 0.91 | 0.00 |
| 1040 | 246.4 | 11.897 | 0.91 | 0.00 |
| 1080 | 254.6 | 11.913 | 0.91 | 0.00 |
| 1120 | 254.9 | 11.892 | 0.91 | 0.00 |
| 1160 | 278.3 | 11.976 | 0.90 | 0.00 |
| 1200 | 299.7 | 12.017 | 0.89 | 0.00 |
| 1240 | 302.8 | 11.992 | 0.89 | 0.00 |
| 1280 | 308.9 | 12.013 | 0.89 | 0.00 |
| 1320 | 320.4 | 11.992 | 0.89 | 0.00 |
| 1360 | 327.6 | 12.027 | 0.88 | 0.00 |
| 1400 | 333.9 | 12.061 | 0.88 | 0.00 |
| 1440 | 354.5 | 12.092 | 0.87 | 0.00 |
| 1480 | 369.9 | 12.118 | 0.87 | 0.00 |
| 1520 | 380.5 | 12.167 | 0.86 | 0.00 |
| 1560 | 375.7 | 12.119 | 0.87 | 0.00 |
| 1600 | 401.9 | 12.177 | 0.86 | 0.00 |
| 1640 | 411.0 | 12.196 | 0.85 | 0.00 |
| 1680 | 416.0 | 12.210 | 0.86 | 0.00 |
| 1720 | 427.9 | 12.260 | 0.85 | 0.00 |
| 1760 | 440.0 | 12.258 | 0.84 | 0.00 |
| 1800 | 438.4 | 12.247 | 0.85 | 0.00 |
| 1840 | 462.3 | 12.327 | 0.83 | 0.00 |
| 1880 | 464.7 | 12.320 | 0.84 | 0.00 |
| 1920 | 489.2 | 12.409 | 0.82 | 0.00 |
| 1960 | 500.1 | 12.368 | 0.83 | 0.00 |
| 2000 | 523.2 | 12.440 | 0.81 | 0.00 |
| 2040 | 540.7 | 12.501 | 0.81 | 0.00 |
| 2080 | 530.7 | 12.455 | 0.81 | 0.00 |
| 2120 | 538.8 | 12.459 | 0.81 | 0.00 |
| 2160 | 559.1 | 12.535 | 0.80 | 0.00 |
| 2200 | 585.7 | 12.614 | 0.80 | 0.00 |
| 2240 | 579.1 | 12.609 | 0.80 | 0.00 |
| 2280 | 592.0 | 12.618 | 0.78 | 0.00 |
| 2320 | 593.8 | 12.609 | 0.79 | 0.00 |
| 2360 | 625.2 | 12.807 | 0.77 | 0.00 |
| 2400 | 627.4 | 12.735 | 0.78 | 0.00 |
| 2440 | 651.4 | 12.738 | 0.76 | 0.00 |
| 2480 | 651.8 | 12.769 | 0.77 | 0.00 |
| 2520 | 675.4 | 12.896 | 0.75 | 0.00 |
| 2560 | 687.6 | 12.932 | 0.75 | 0.00 |
| 2600 | 708.1 | 13.063 | 0.73 | 0.00 |
| 2640 | 739.9 | 12.987 | 0.73 | 0.00 |
| 2680 | 722.8 | 13.061 | 0.73 | 0.00 |
| 2720 | 756.9 | 13.112 | 0.72 | 0.00 |
| 2760 | 755.2 | 13.137 | 0.72 | 0.00 |
| 2800 | 769.0 | 13.141 | 0.71 | 0.00 |
| 2840 | 810.3 | 13.525 | 0.67 | 0.00 |
| 2880 | 796.0 | 13.397 | 0.68 | 0.00 |
| 2920 | 849.7 | 13.742 | 0.64 | 0.01 |
| 2960 | 922.8 | 14.567 | 0.51 | 0.03 |
| 3000 | 1001.5 | 16.701 | 0.19 | 0.99 |
| 3040 | 1102.4 | 18.510 | 0.03 | 4.52 |
| 3080 | 1131.8 | 19.272 | 0.01 | 8.56 |
| 3120 | 1147.9 | 19.204 | 0.00 | 9.93 |
| 3160 | 1151.2 | 19.123 | 0.00 | 10.62 |
| 3200 | 1200.7 | 19.169 | 0.00 | 9.84 |

Another run, with the order's mean over the atoms, and the least move among the elements:

| T (K) | Enthalpy (meV/atom) | V (Å³/atom) | Mean order | Move |
| --- | --- | --- | --- | --- |
| 120 | 0.0 | 11.511 | 0.99 | 0.00 |
| 160 | 11.0 | 11.522 | 0.98 | 0.00 |
| 200 | 20.5 | 11.528 | 0.98 | 0.00 |
| 240 | 31.1 | 11.552 | 0.98 | 0.00 |
| 280 | 41.4 | 11.575 | 0.98 | 0.00 |
| 320 | 51.1 | 11.589 | 0.97 | 0.00 |
| 360 | 63.8 | 11.592 | 0.97 | 0.00 |
| 400 | 73.4 | 11.617 | 0.96 | 0.00 |
| 440 | 81.5 | 11.614 | 0.96 | 0.00 |
| 480 | 90.6 | 11.630 | 0.96 | 0.00 |
| 520 | 104.6 | 11.667 | 0.96 | 0.00 |
| 560 | 115.1 | 11.688 | 0.95 | 0.00 |
| 600 | 126.9 | 11.705 | 0.95 | 0.00 |
| 640 | 138.1 | 11.713 | 0.94 | 0.00 |
| 680 | 145.1 | 11.721 | 0.94 | 0.00 |
| 720 | 161.6 | 11.753 | 0.94 | 0.00 |
| 760 | 171.2 | 11.763 | 0.93 | 0.00 |
| 800 | 176.4 | 11.763 | 0.93 | 0.00 |
| 840 | 187.6 | 11.777 | 0.93 | 0.00 |
| 880 | 201.1 | 11.813 | 0.92 | 0.00 |
| 920 | 210.9 | 11.859 | 0.92 | 0.00 |
| 960 | 217.5 | 11.860 | 0.92 | 0.00 |
| 1000 | 233.2 | 11.843 | 0.91 | 0.00 |
| 1040 | 244.3 | 11.889 | 0.91 | 0.00 |
| 1080 | 252.2 | 11.898 | 0.91 | 0.00 |
| 1120 | 259.1 | 11.921 | 0.91 | 0.00 |
| 1160 | 272.2 | 11.956 | 0.90 | 0.00 |
| 1200 | 281.1 | 11.982 | 0.90 | 0.00 |
| 1240 | 298.5 | 11.952 | 0.89 | 0.00 |
| 1280 | 313.3 | 12.013 | 0.89 | 0.00 |
| 1320 | 319.4 | 11.994 | 0.88 | 0.00 |
| 1360 | 325.3 | 12.036 | 0.89 | 0.00 |
| 1400 | 340.9 | 12.061 | 0.88 | 0.00 |
| 1440 | 352.8 | 12.076 | 0.88 | 0.00 |
| 1480 | 360.5 | 12.075 | 0.87 | 0.00 |
| 1520 | 376.0 | 12.088 | 0.87 | 0.00 |
| 1560 | 385.5 | 12.150 | 0.87 | 0.00 |
| 1600 | 403.0 | 12.169 | 0.86 | 0.00 |
| 1640 | 412.4 | 12.261 | 0.85 | 0.00 |
| 1680 | 426.1 | 12.203 | 0.85 | 0.00 |
| 1720 | 425.1 | 12.205 | 0.85 | 0.00 |
| 1760 | 446.1 | 12.290 | 0.84 | 0.00 |
| 1800 | 451.6 | 12.294 | 0.84 | 0.00 |
| 1840 | 469.1 | 12.321 | 0.83 | 0.00 |
| 1880 | 471.6 | 12.335 | 0.83 | 0.00 |
| 1920 | 484.5 | 12.366 | 0.83 | 0.00 |
| 1960 | 520.7 | 12.465 | 0.82 | 0.00 |
| 2000 | 516.1 | 12.456 | 0.81 | 0.00 |
| 2040 | 526.5 | 12.459 | 0.81 | 0.00 |
| 2080 | 549.2 | 12.538 | 0.80 | 0.00 |
| 2120 | 561.0 | 12.601 | 0.79 | 0.00 |
| 2160 | 559.4 | 12.562 | 0.79 | 0.00 |
| 2200 | 565.1 | 12.551 | 0.80 | 0.00 |
| 2240 | 591.2 | 12.611 | 0.79 | 0.00 |
| 2280 | 597.6 | 12.645 | 0.79 | 0.00 |
| 2320 | 611.0 | 12.670 | 0.78 | 0.00 |
| 2360 | 638.2 | 12.780 | 0.77 | 0.00 |
| 2400 | 651.2 | 12.852 | 0.76 | 0.00 |
| 2440 | 633.5 | 12.720 | 0.77 | 0.00 |
| 2480 | 667.9 | 12.750 | 0.76 | 0.00 |
| 2520 | 688.3 | 12.865 | 0.75 | 0.00 |
| 2560 | 688.6 | 12.870 | 0.75 | 0.00 |
| 2600 | 729.6 | 13.143 | 0.72 | 0.00 |
| 2640 | 725.4 | 13.120 | 0.72 | 0.00 |
| 2680 | 752.2 | 13.152 | 0.71 | 0.00 |
| 2720 | 738.2 | 13.006 | 0.73 | 0.00 |
| 2760 | 772.9 | 13.224 | 0.71 | 0.00 |
| 2800 | 767.4 | 13.190 | 0.71 | 0.00 |
| 2840 | 809.6 | 13.481 | 0.67 | 0.00 |
| 2880 | 818.3 | 13.556 | 0.66 | 0.01 |
| 2920 | 851.1 | 13.881 | 0.61 | 0.01 |
| 2960 | 890.4 | 14.134 | 0.57 | 0.01 |
| 3000 | 921.0 | 14.566 | 0.51 | 0.07 |
| 3040 | 1026.3 | 16.982 | 0.16 | 1.03 |
| 3080 | 1126.5 | 18.438 | 0.03 | 4.10 |
| 3120 | 1167.4 | 19.513 | 0.01 | 9.01 |
| 3160 | 1183.8 | 19.993 | 0.00 | 12.58 |
| 3200 | 1184.3 | 19.421 | 0.00 | 11.03 |
| 3240 | 1171.9 | 19.505 | 0.00 | 14.52 |

Read in the same way, the runs give:

| Run | Order lost (K) | Flows (K) |
| --- | --- | --- |
| 1 | 3080 | 3080 |
| 2 | 3000 | 3040 |
| 3 | 3040 | 3080 |

Over 3 independent heating runs the order was lost at 3040 ± 23 K. That error is the runs' scatter, and leaves out the potential's own. It is the standard error of the mean, or half the step between rows if that is larger.

#### The crystal beside its own melt

A second copy of the box was melted, and cooled to 2160 K. That melt and the crystal were each followed there for 8 ps at zero pressure. The enthalpy is from the crystal at rest. Errors are from five blocks, and are doubled, since blocks so short are correlated.

|  | Enthalpy (meV/atom) | V (Å³/atom) |
| --- | --- | --- |
| Crystal | 591.6 ± 5.3 | 12.545 ± 0.014 |
| Melt | 831.4 ± 12.9 | 17.615 ± 0.102 |

So the heat of melting at that temperature is 831.4 − 591.6 = 240 ± 14 meV per atom, and the volume changes by 17.615/12.545 − 1 = 40%. A melt that is thick at that temperature may not have had time to settle, which those errors leave out.

A surface takes away the barrier to melting, so such a melt was stacked on a slab of the crystal 32.3 Å thick, cut across the a axis where that leaves the least dipole. That gave 1440 atoms, 56.3 Å long, with two interfaces of 373 Å². Copies settled for 4 ps at each temperature and then ran for 40 ps at zero pressure. Melting takes up heat and freezing gives it out, so the enthalpy shows which side grows. The table has it in meV per atom, from the mean of each run's first three values.

| Time (ps) | 1720 K | 1940 K | 2160 K | 2370 K | 2590 K | 2800 K |
| --- | --- | --- | --- | --- | --- | --- |
| 1 | 6.1 | -2.2 | -2.7 | 0.3 | -15.2 | -27.0 |
| 3 | -2.7 | -3.3 | -4.6 | -6.6 | 2.0 | -4.5 |
| 5 | -3.3 | 5.4 | 7.3 | 6.3 | 13.2 | 31.4 |
| 7 | -4.2 | -0.9 | 8.6 | 14.2 | 9.6 | 45.5 |
| 9 | 1.7 | -11.8 | 0.1 | -3.7 | 27.8 | 45.7 |
| 11 | -12.1 | -8.0 | 3.8 | -9.5 | 58.2 | 47.8 |
| 13 | -6.5 | -12.1 | 1.6 | 4.1 | 59.2 | 49.1 |
| 15 | -12.5 | -24.2 | -1.0 | 2.6 | 81.4 | 55.4 |
| 17 | -7.4 | -12.6 | 2.4 | 11.5 | 98.9 | 57.1 |
| 19 | -10.6 | -5.7 | 3.1 | 12.2 | 90.1 | 58.3 |
| 21 | -18.4 | -14.0 | 23.5 | 6.5 | 91.7 | 44.0 |
| 23 | -17.3 | -9.1 | 24.9 | 32.5 | 99.2 | 41.2 |
| 25 | -14.5 | -9.8 | 13.2 | 40.0 | 91.7 | 40.3 |
| 27 | -6.2 | -15.6 | 12.1 | 31.8 | 93.0 | 41.0 |
| 29 | -8.5 | -16.5 | 12.4 | 49.2 | 97.9 | 61.9 |
| 31 | -14.7 | -17.4 | 14.8 | 45.1 | 84.5 | 63.4 |
| 33 | -21.2 | -24.4 | 3.3 | 44.8 | 84.2 | 59.0 |
| 35 | -13.6 | -25.9 | 7.1 | 59.2 | 79.6 | 68.3 |
| 37 | -14.5 | -18.9 | 23.8 | 59.8 | 89.5 | 54.3 |
| 39 | -10.8 | -12.4 | 17.8 | 59.9 | 94.4 | 44.4 |

The mean of the last three values, over the heat of melting of 240 meV per atom, is the run's rise, which is about the share of the box that melted between those times. It misses what melted sooner, so it can be small in a hot run whose slab has gone. Its error is from the scatter between successive values, taken 1.6 times since they are correlated. The table also gives the share of each element's atoms in the slab that ended within 1.5 Å of where they began, and the share of the melt's atoms within 0.7 Å of the crystal's lattice, carried on beyond its faces, at the start and at the end. A run melts if its rise is over 6% and over twice its error. If instead no element kept 30% of its places, its slab counts as gone, by melting while it settled, provided that a colder run melted. Otherwise it has only left its places, as sliding would do too. It grows if half the melt ends on the lattice, or if the enthalpy fell by 6% and the share on the lattice rose by 10 points, since a cold melt also gives out heat by relaxing.

| T (K) | Rise (%) | O kept (%) | Ti kept (%) | Ge kept (%) | Sr kept (%) | Ru kept (%) | Melt on the lattice (%) | Verdict |
| --- | --- | --- | --- | --- | --- | --- | --- | --- |
| 1720 | -5 ± 2 | 90 | 96 | 97 | 97 | 100 | 10 to 10 | steady |
| 1940 | -8 ± 3 | 82 | 95 | 98 | 97 | 100 | 9 to 16 | steady |
| 2160 | 7 ± 3 | 63 | 86 | 89 | 89 | 97 | 7 to 9 | melts |
| 2370 | 25 ± 4 | 31 | 57 | 56 | 62 | 69 | 8 to 5 | melts |
| 2590 | 37 ± 4 | 1 | 2 | 0 | 2 | 0 | 4 to 5 | melts |
| 2800 | 23 ± 5 | 1 | 0 | 0 | 1 | 0 | 5 to 3 | melts |

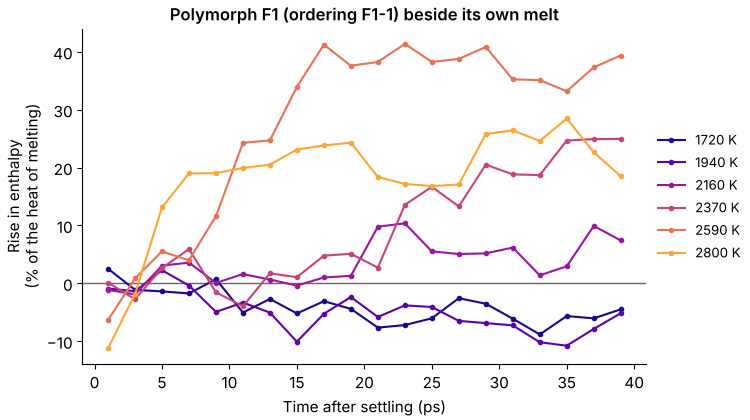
The enthalpy of a box of polymorph F1 (ordering F1-1) and its melt against time, at 6 temperatures, from each run's start and as a share of the heat of melting. A rising line is melting, and a falling one is growth or a relaxing melt. A level line is a slab that neither melts nor grows, or one that has already gone.

Beside its own melt it melted from 2160 K, and at 1940 K did not clearly melt in 40 ps. It was never seen to grow, so the melting point may be well below 2160 K, and below runs in which the slab stood. A complex crystal grows far more slowly than it melts, and a slab this thin can melt a little below the bulk. This is melting to a liquid of the same composition, and a real sample may first split into other compounds, which takes longer than any of these runs.

#### Runs at fixed temperatures

Independent runs began from the crystal at rest. Each settled for 10 ps and was measured for 20 ps at zero pressure, and then ran for 20 ps in its mean cell with a weak thermostat, so that the vibrations are undisturbed. The temperatures were chosen from the runs above. The enthalpy is measured from the crystal at rest, and errors are from five blocks.

| T set (K) | T found (K) | Enthalpy (meV/atom) | V (Å³/atom) | a (Å) | b (Å) | c (Å) | α (°) | β (°) | γ (°) |
| --- | --- | --- | --- | --- | --- | --- | --- | --- | --- |
| 300 | 303 | 78.7 ± 0.6 | 11.573 ± 0.002 | 9.475 ± 0.002 | 9.469 ± 0.002 | 9.479 ± 0.002 | 99.58 ± 0.02 | 99.59 ± 0.03 | 120.01 ± 0.01 |
| 725 | 722 | 188.9 ± 0.7 | 11.751 ± 0.001 | 9.521 ± 0.004 | 9.516 ± 0.003 | 9.531 ± 0.002 | 99.56 ± 0.03 | 99.62 ± 0.01 | 120.01 ± 0.02 |
| 1150 | 1151 | 304.4 ± 1.3 | 11.949 ± 0.005 | 9.576 ± 0.004 | 9.582 ± 0.005 | 9.575 ± 0.002 | 99.63 ± 0.03 | 99.59 ± 0.02 | 120.04 ± 0.04 |
| 1550 | 1545 | 413.3 ± 3.9 | 12.148 ± 0.012 | 9.632 ± 0.008 | 9.621 ± 0.009 | 9.628 ± 0.003 | 99.64 ± 0.07 | 99.55 ± 0.03 | 119.94 ± 0.05 |
| 1975 | 1964 | 534.5 ± 1.2 | 12.411 ± 0.010 | 9.690 ± 0.009 | 9.697 ± 0.007 | 9.702 ± 0.008 | 99.62 ± 0.04 | 99.60 ± 0.06 | 119.94 ± 0.06 |

A run that is still changing shows a drift. These are successive tenths of each measured stretch, as the enthalpy in meV per atom and V in Å³ per atom.

| Tenth | 300 K | 725 K | 1150 K | 1550 K | 1975 K |
| --- | --- | --- | --- | --- | --- |
| 1 | 77.7, 11.567 | 187.5, 11.744 | 297.0, 11.949 | 420.4, 12.135 | 537.0, 12.447 |
| 2 | 79.6, 11.579 | 195.3, 11.759 | 308.1, 11.941 | 415.0, 12.140 | 535.6, 12.365 |
| 3 | 78.1, 11.566 | 190.3, 11.742 | 309.2, 11.930 | 410.9, 12.184 | 540.5, 12.427 |
| 4 | 76.9, 11.570 | 185.1, 11.749 | 303.5, 11.933 | 420.9, 12.158 | 530.0, 12.377 |
| 5 | 76.6, 11.569 | 189.1, 11.752 | 300.8, 11.968 | 414.8, 12.158 | 540.1, 12.414 |
| 6 | 77.5, 11.572 | 187.5, 11.755 | 309.9, 11.940 | 401.7, 12.142 | 521.0, 12.355 |
| 7 | 80.4, 11.584 | 183.2, 11.746 | 312.2, 11.958 | 420.7, 12.157 | 526.1, 12.404 |
| 8 | 79.7, 11.575 | 193.8, 11.761 | 302.3, 11.967 | 426.5, 12.191 | 541.0, 12.437 |
| 9 | 80.6, 11.574 | 190.3, 11.746 | 291.1, 11.943 | 406.8, 12.127 | 536.8, 12.459 |
| 10 | 79.7, 11.572 | 186.5, 11.754 | 309.7, 11.958 | 395.3, 12.090 | 537.1, 12.428 |

Straight lines were put through the runs at 300, 725, 1150, 1550 and 1975 K. They take the two coldest runs, and further ones for as long as the framework stands, no element diffuses and the relaxed frame stays within 3 meV per atom of the coldest's (below). A line's slope is Σ (T − T̄) y / Σ (T − T̄)², where T is the temperature found and Σ (T − T̄)² = 1718370 K². With y = ln V, the volume's expansion is 71.751/1718370 = 42 ± 2 × 10⁻⁶/K. The same for a, b and c gives 14 ± 1, 14 ± 1 and 14 ± 1 × 10⁻⁶/K. With y the enthalpy in meV, the heat capacity is 470926/1718370 = 0.2741 meV/K per atom, or 3.18 ± 0.03 k. The errors are from the blocks' errors, or from the points' scatter about the line where that is larger. These are means over that range with classical nuclei, and a classical harmonic crystal has exactly 3 k.

#### Whether it survives

The last frame of each run was relaxed at 0 K, cell and all. A crystal that only vibrated returns to its starting energy, one that gathered defects ends above it, and an end below it is a lower structure or distortion that this box can hold. The framework counts as standing if the order's mean over the atoms is over 0.2 and some element's is over 0.3.

| T (K) | O order | Ti order | Ge order | Sr order | Ru order | Mean order | Relaxed energy (meV/atom) | Relaxed V (Å³/atom) | Atoms off their sites |
| --- | --- | --- | --- | --- | --- | --- | --- | --- | --- |
| 300 | 0.96 | 0.99 | 0.99 | 0.98 | 1.00 | 0.97 | 0.2 | 11.464 | 0 |
| 725 | 0.91 | 0.98 | 0.99 | 0.95 | 0.99 | 0.94 | 0.2 | 11.463 | 0 |
| 1150 | 0.87 | 0.97 | 0.97 | 0.92 | 0.99 | 0.90 | 0.1 | 11.464 | 0 |
| 1550 | 0.82 | 0.96 | 0.96 | 0.90 | 0.99 | 0.86 | 0.2 | 11.463 | 0 |
| 1975 | 0.76 | 0.94 | 0.94 | 0.87 | 0.98 | 0.82 | 0.2 | 11.463 | 0 |

The framework stood for 50 ps at 300, 725, 1150, 1550 and 1975 K. Relaxed at 0 K, the last frame from 300, 725, 1150, 1550 and 1975 K returned to the starting structure. No element's own diffusion was resolved while the framework stood.

#### Thermal motion

The atoms' paths were followed over the last 40 ps of each run.

The mean squared displacement of O, in Å²:

| Time (ps) | 300 K | 725 K | 1150 K | 1550 K | 1975 K |
| --- | --- | --- | --- | --- | --- |
| 0.05 | 0.039 | 0.094 | 0.154 | 0.209 | 0.274 |
| 0.10 | 0.041 | 0.097 | 0.157 | 0.216 | 0.291 |
| 0.15 | 0.037 | 0.084 | 0.137 | 0.190 | 0.263 |
| 0.25 | 0.035 | 0.081 | 0.135 | 0.188 | 0.258 |
| 0.45 | 0.034 | 0.083 | 0.135 | 0.185 | 0.250 |
| 0.75 | 0.034 | 0.079 | 0.133 | 0.186 | 0.256 |
| 1.35 | 0.033 | 0.078 | 0.130 | 0.184 | 0.253 |
| 2.30 | 0.034 | 0.077 | 0.130 | 0.183 | 0.252 |
| 4.00 | 0.034 | 0.079 | 0.130 | 0.182 | 0.252 |
| 6.00 | 0.034 | 0.079 | 0.130 | 0.178 | 0.250 |
| 8.00 | 0.034 | 0.079 | 0.132 | 0.179 | 0.251 |
| 10.00 | 0.033 | 0.078 | 0.134 | 0.180 | 0.250 |
| 12.00 | 0.033 | 0.077 | 0.134 | 0.180 | 0.259 |
| 14.00 | 0.034 | 0.078 | 0.129 | 0.185 | 0.253 |
| 16.00 | 0.035 | 0.077 | 0.133 | 0.180 | 0.251 |

The mean squared displacement of Ti, in Å²:

| Time (ps) | 300 K | 725 K | 1150 K | 1550 K | 1975 K |
| --- | --- | --- | --- | --- | --- |
| 0.05 | 0.019 | 0.045 | 0.073 | 0.100 | 0.128 |
| 0.10 | 0.021 | 0.051 | 0.086 | 0.122 | 0.166 |
| 0.15 | 0.022 | 0.052 | 0.088 | 0.126 | 0.174 |
| 0.25 | 0.017 | 0.042 | 0.073 | 0.107 | 0.153 |
| 0.45 | 0.020 | 0.047 | 0.079 | 0.110 | 0.148 |
| 0.75 | 0.017 | 0.041 | 0.074 | 0.108 | 0.152 |
| 1.35 | 0.018 | 0.043 | 0.073 | 0.106 | 0.147 |
| 2.30 | 0.016 | 0.040 | 0.072 | 0.108 | 0.147 |
| 4.00 | 0.017 | 0.041 | 0.070 | 0.103 | 0.147 |
| 6.00 | 0.018 | 0.041 | 0.071 | 0.103 | 0.146 |
| 8.00 | 0.017 | 0.041 | 0.070 | 0.102 | 0.140 |
| 10.00 | 0.017 | 0.041 | 0.074 | 0.102 | 0.144 |
| 12.00 | 0.017 | 0.040 | 0.070 | 0.103 | 0.152 |
| 14.00 | 0.017 | 0.041 | 0.071 | 0.102 | 0.152 |
| 16.00 | 0.017 | 0.041 | 0.070 | 0.099 | 0.146 |

The mean squared displacement of Ge, in Å²:

| Time (ps) | 300 K | 725 K | 1150 K | 1550 K | 1975 K |
| --- | --- | --- | --- | --- | --- |
| 0.05 | 0.014 | 0.036 | 0.060 | 0.081 | 0.107 |
| 0.10 | 0.017 | 0.049 | 0.090 | 0.133 | 0.191 |
| 0.15 | 0.013 | 0.037 | 0.071 | 0.116 | 0.184 |
| 0.25 | 0.015 | 0.042 | 0.075 | 0.112 | 0.170 |
| 0.45 | 0.014 | 0.038 | 0.069 | 0.103 | 0.155 |
| 0.75 | 0.012 | 0.033 | 0.064 | 0.101 | 0.159 |
| 1.35 | 0.013 | 0.036 | 0.065 | 0.103 | 0.156 |
| 2.30 | 0.013 | 0.034 | 0.065 | 0.102 | 0.154 |
| 4.00 | 0.013 | 0.036 | 0.065 | 0.102 | 0.151 |
| 6.00 | 0.013 | 0.035 | 0.066 | 0.101 | 0.151 |
| 8.00 | 0.013 | 0.035 | 0.065 | 0.101 | 0.151 |
| 10.00 | 0.013 | 0.036 | 0.063 | 0.098 | 0.147 |
| 12.00 | 0.013 | 0.034 | 0.068 | 0.101 | 0.153 |
| 14.00 | 0.013 | 0.036 | 0.064 | 0.100 | 0.152 |
| 16.00 | 0.013 | 0.034 | 0.066 | 0.098 | 0.154 |

The mean squared displacement of Sr, in Å²:

| Time (ps) | 300 K | 725 K | 1150 K | 1550 K | 1975 K |
| --- | --- | --- | --- | --- | --- |
| 0.05 | 0.018 | 0.044 | 0.070 | 0.094 | 0.120 |
| 0.10 | 0.048 | 0.114 | 0.181 | 0.245 | 0.316 |
| 0.15 | 0.054 | 0.128 | 0.206 | 0.285 | 0.377 |
| 0.25 | 0.016 | 0.041 | 0.075 | 0.118 | 0.179 |
| 0.45 | 0.035 | 0.084 | 0.139 | 0.197 | 0.268 |
| 0.75 | 0.029 | 0.071 | 0.123 | 0.178 | 0.247 |
| 1.35 | 0.030 | 0.074 | 0.124 | 0.176 | 0.234 |
| 2.30 | 0.029 | 0.072 | 0.120 | 0.174 | 0.229 |
| 4.00 | 0.031 | 0.075 | 0.118 | 0.171 | 0.235 |
| 6.00 | 0.032 | 0.073 | 0.119 | 0.172 | 0.231 |
| 8.00 | 0.030 | 0.076 | 0.120 | 0.169 | 0.227 |
| 10.00 | 0.030 | 0.075 | 0.123 | 0.167 | 0.228 |
| 12.00 | 0.030 | 0.073 | 0.119 | 0.175 | 0.231 |
| 14.00 | 0.030 | 0.076 | 0.124 | 0.169 | 0.224 |
| 16.00 | 0.030 | 0.074 | 0.122 | 0.167 | 0.227 |

The mean squared displacement of Ru, in Å²:

| Time (ps) | 300 K | 725 K | 1150 K | 1550 K | 1975 K |
| --- | --- | --- | --- | --- | --- |
| 0.05 | 0.010 | 0.026 | 0.042 | 0.057 | 0.076 |
| 0.10 | 0.014 | 0.037 | 0.062 | 0.089 | 0.123 |
| 0.15 | 0.011 | 0.030 | 0.051 | 0.076 | 0.109 |
| 0.25 | 0.012 | 0.030 | 0.052 | 0.073 | 0.099 |
| 0.45 | 0.010 | 0.028 | 0.046 | 0.064 | 0.088 |
| 0.75 | 0.008 | 0.022 | 0.043 | 0.065 | 0.096 |
| 1.35 | 0.010 | 0.026 | 0.045 | 0.066 | 0.095 |
| 2.30 | 0.009 | 0.024 | 0.044 | 0.068 | 0.094 |
| 4.00 | 0.010 | 0.026 | 0.044 | 0.066 | 0.092 |
| 6.00 | 0.010 | 0.026 | 0.045 | 0.063 | 0.089 |
| 8.00 | 0.010 | 0.026 | 0.045 | 0.061 | 0.092 |
| 10.00 | 0.010 | 0.026 | 0.045 | 0.061 | 0.095 |
| 12.00 | 0.009 | 0.026 | 0.051 | 0.058 | 0.090 |
| 14.00 | 0.010 | 0.024 | 0.047 | 0.066 | 0.084 |
| 16.00 | 0.010 | 0.028 | 0.044 | 0.065 | 0.096 |

U is the variance of an atom's position along one direction, for the atoms that kept to one site, with their mean position over each picosecond within 1 Å of it, and B = 8π²U is the thermal factor that diffraction would measure. Their errors are from the scatter among copies of one site, and from how far the run was off its temperature, and are doubled, since the copies don't move independently. The counts and the furthest move compare an atom's mean position in the last picosecond with that in the first, so they leave out vibration and fast turning. D is a sixth of the slope of the mean squared displacement, between a tenth and four tenths of the run. It is resolved if it's over three times its error, from resampling the atoms, and ten atoms went beyond 2 Å, or if it's over twice its error and five went beyond 6 Å. The element then diffuses if two went beyond 6 Å, and otherwise D is an upper limit. Short of that, it changes place if any atom went beyond 2 Å, and strays if over a quarter of its atoms didn't keep to one site. Otherwise it vibrates, off its site if half its atoms ended over 0.5 Å from any.

| T (K) | Element | Atoms | Kept one site | Median from a site (Å) | U (Å²) | B (Å²) | Over 2 Å | Over 6 Å | Furthest (Å) | D (cm²/s) | Verdict |
| --- | --- | --- | --- | --- | --- | --- | --- | --- | --- | --- | --- |
| 300 | O | 288 | 288 | 0.02 | 0.0056 ± 0.0001 | 0.44 ± 0.01 | 0 | 0 | 0.0 | not resolved | vibrates |
| 300 | Ti | 48 | 48 | 0.02 | 0.0029 ± 0.0001 | 0.23 ± 0.01 | 0 | 0 | 0.0 | not resolved | vibrates |
| 300 | Ge | 32 | 32 | 0.01 | 0.0021 ± 0.0001 | 0.17 ± 0.01 | 0 | 0 | 0.0 | not resolved | vibrates |
| 300 | Sr | 96 | 96 | 0.02 | 0.0051 ± 0.0001 | 0.40 ± 0.01 | 0 | 0 | 0.0 | not resolved | vibrates |
| 300 | Ru | 16 | 16 | 0.01 | 0.0016 ± 0.0001 | 0.13 ± 0.01 | 0 | 0 | 0.0 | not resolved | vibrates |
| 725 | O | 288 | 288 | 0.03 | 0.0132 ± 0.0001 | 1.04 ± 0.01 | 0 | 0 | 0.1 | not resolved | vibrates |
| 725 | Ti | 48 | 48 | 0.02 | 0.0070 ± 0.0001 | 0.56 ± 0.01 | 0 | 0 | 0.0 | not resolved | vibrates |
| 725 | Ge | 32 | 32 | 0.02 | 0.0059 ± 0.0001 | 0.46 ± 0.01 | 0 | 0 | 0.0 | not resolved | vibrates |
| 725 | Sr | 96 | 96 | 0.02 | 0.0123 ± 0.0002 | 0.97 ± 0.01 | 0 | 0 | 0.1 | not resolved | vibrates |
| 725 | Ru | 16 | 16 | 0.01 | 0.0043 ± 0.0001 | 0.34 ± 0.01 | 0 | 0 | 0.0 | not resolved | vibrates |
| 1150 | O | 288 | 288 | 0.03 | 0.0218 ± 0.0001 | 1.72 ± 0.01 | 0 | 0 | 0.1 | not resolved | vibrates |
| 1150 | Ti | 48 | 48 | 0.03 | 0.0120 ± 0.0001 | 0.95 ± 0.01 | 0 | 0 | 0.1 | not resolved | vibrates |
| 1150 | Ge | 32 | 32 | 0.02 | 0.0108 ± 0.0001 | 0.86 ± 0.01 | 0 | 0 | 0.1 | not resolved | vibrates |
| 1150 | Sr | 96 | 96 | 0.03 | 0.0202 ± 0.0003 | 1.60 ± 0.02 | 0 | 0 | 0.1 | not resolved | vibrates |
| 1150 | Ru | 16 | 16 | 0.01 | 0.0075 ± 0.0002 | 0.59 ± 0.01 | 0 | 0 | 0.0 | not resolved | vibrates |
| 1550 | O | 288 | 288 | 0.04 | 0.0303 ± 0.0002 | 2.39 ± 0.02 | 0 | 0 | 0.1 | not resolved | vibrates |
| 1550 | Ti | 48 | 48 | 0.04 | 0.0173 ± 0.0002 | 1.37 ± 0.01 | 0 | 0 | 0.1 | not resolved | vibrates |
| 1550 | Ge | 32 | 32 | 0.03 | 0.0166 ± 0.0003 | 1.31 ± 0.02 | 0 | 0 | 0.1 | not resolved | vibrates |
| 1550 | Sr | 96 | 96 | 0.03 | 0.0284 ± 0.0004 | 2.24 ± 0.03 | 0 | 0 | 0.1 | not resolved | vibrates |
| 1550 | Ru | 16 | 16 | 0.02 | 0.0108 ± 0.0002 | 0.85 ± 0.02 | 0 | 0 | 0.1 | not resolved | vibrates |
| 1975 | O | 288 | 288 | 0.05 | 0.0418 ± 0.0005 | 3.30 ± 0.04 | 0 | 0 | 0.1 | not resolved | vibrates |
| 1975 | Ti | 48 | 48 | 0.04 | 0.0242 ± 0.0004 | 1.91 ± 0.03 | 0 | 0 | 0.1 | not resolved | vibrates |
| 1975 | Ge | 32 | 32 | 0.04 | 0.0256 ± 0.0004 | 2.02 ± 0.03 | 0 | 0 | 0.1 | not resolved | vibrates |
| 1975 | Sr | 96 | 96 | 0.04 | 0.0383 ± 0.0006 | 3.02 ± 0.04 | 0 | 0 | 0.1 | not resolved | vibrates |
| 1975 | Ru | 16 | 16 | 0.02 | 0.0152 ± 0.0004 | 1.20 ± 0.03 | 0 | 0 | 0.1 | not resolved | vibrates |

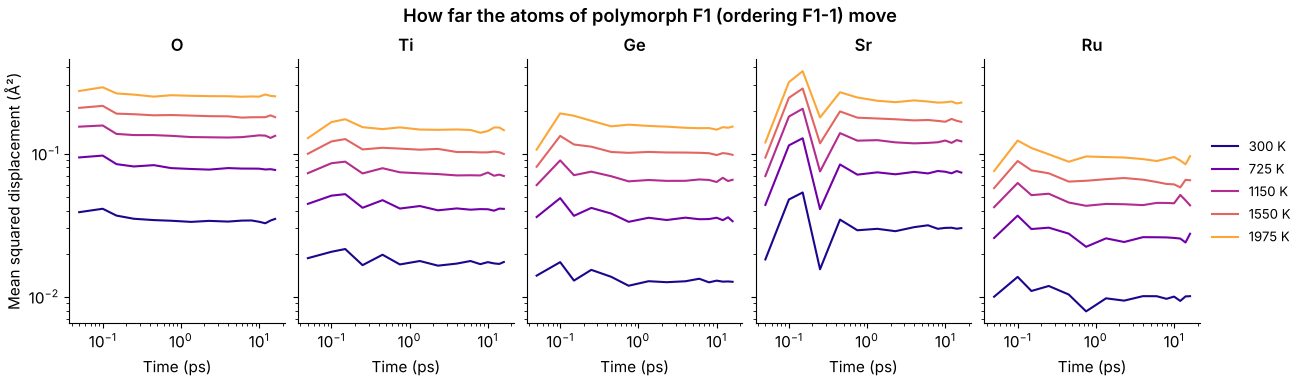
Each element's mean squared displacement against time in polymorph F1 (ordering F1-1), with no defects put in. A level line is bounded motion, such as vibration or a group's turning, and one that keeps rising is hopping, diffusion or the sliding of layers or chains.

#### Radial distributions

g(r) is the density of one element's atoms at a distance r from another's, over their mean density. It was gathered in the mean cell in steps of 0.05 Å, and is printed in steps of 0.1 Å from the first that isn't empty.

At 300 K:

| r (Å) | O–O | O–Ti | O–Ge | O–Sr | O–Ru | Ti–Ti | Ti–Ge | Ti–Sr | Ti–Ru | Ge–Ge | Ge–Sr | Ge–Ru | Sr–Sr | Sr–Ru | Ru–Ru |
| --- | --- | --- | --- | --- | --- | --- | --- | --- | --- | --- | --- | --- | --- | --- | --- |
| 1.75 | 0 | 0.13 | 0.64 | 0 | 0.01 | 0 | 0 | 0 | 0 | 0 | 0 | 0 | 0 | 0 | 0 |
| 1.85 | 0 | 5.76 | 13.08 | 0 | 2.28 | 0 | 0 | 0 | 0 | 0 | 0 | 0 | 0 | 0 | 0 |
| 1.95 | 0 | 13.10 | 10.85 | 0 | 16.10 | 0 | 0 | 0 | 0 | 0 | 0 | 0 | 0 | 0 | 0 |
| 2.05 | 0 | 4.88 | 0.94 | 0 | 5.41 | 0 | 0 | 0 | 0 | 0 | 0 | 0 | 0 | 0 | 0 |
| 2.15 | 0 | 0.35 | 0.02 | 0 | 0.06 | 0 | 0 | 0 | 0 | 0 | 0 | 0 | 0 | 0 | 0 |
| 2.25 | 0 | 0.01 | 0 | 0 | 0 | 0 | 0 | 0 | 0 | 0 | 0 | 0 | 0 | 0 | 0 |
| 2.35 | 0 | 0 | 0 | 0.01 | 0 | 0 | 0 | 0 | 0 | 0 | 0 | 0 | 0 | 0 | 0 |
| 2.45 | 0.02 | 0 | 0 | 0.23 | 0 | 0 | 0 | 0 | 0 | 0 | 0 | 0 | 0 | 0 | 0 |
| 2.55 | 0.76 | 0 | 0 | 2.44 | 0 | 0 | 0 | 0 | 0 | 0 | 0 | 0 | 0 | 0 | 0 |
| 2.65 | 4.89 | 0 | 0 | 7.27 | 0 | 0 | 0 | 0 | 0 | 0 | 0 | 0 | 0 | 0 | 0 |
| 2.75 | 7.23 | 0 | 0 | 8.55 | 0 | 0 | 0 | 0 | 0 | 0 | 0 | 0 | 0 | 0 | 0 |
| 2.85 | 3.10 | 0 | 0 | 4.69 | 0 | 0 | 0 | 0 | 0 | 0 | 0 | 0 | 0 | 0 | 0 |
| 2.95 | 0.39 | 0 | 0 | 1.31 | 0 | 0 | 0 | 0 | 0 | 0 | 0 | 0 | 0 | 0 | 0 |
| 3.05 | 0.01 | 0 | 0 | 0.17 | 0 | 0 | 0 | 0.01 | 0 | 0 | 0.02 | 0 | 0 | 0 | 0 |
| 3.15 | 0 | 0 | 0 | 0.01 | 0 | 0 | 0 | 0.73 | 0 | 0 | 0.89 | 0 | 0 | 0.49 | 0 |
| 3.25 | 0 | 0 | 0 | 0 | 0 | 0 | 0 | 8.21 | 0 | 0 | 8.60 | 0 | 0 | 6.51 | 0 |
| 3.35 | 0 | 0 | 0 | 0 | 0 | 0 | 0 | 15.81 | 0 | 0 | 15.94 | 0 | 0 | 16.51 | 0 |
| 3.45 | 0.01 | 0 | 0 | 0 | 0 | 0 | 0 | 7.14 | 0 | 0 | 6.84 | 0 | 0 | 8.14 | 0 |
| 3.55 | 0.08 | 0 | 0 | 0 | 0 | 0 | 0 | 0.91 | 0 | 0 | 0.64 | 0 | 0.04 | 0.99 | 0 |
| 3.65 | 0.40 | 0 | 0 | 0 | 0 | 0 | 0.15 | 0.03 | 0 | 0 | 0.01 | 0 | 0.71 | 0.01 | 0 |
| 3.75 | 1.25 | 0 | 0 | 0 | 0 | 0 | 6.31 | 0 | 1.79 | 0 | 0 | 0 | 3.82 | 0 | 0 |
| 3.85 | 2.09 | 0 | 0 | 0 | 0 | 0 | 22.40 | 0 | 19.54 | 0 | 0 | 0 | 7.34 | 0 | 0 |
| 3.95 | 1.63 | 0.01 | 0 | 0 | 0 | 0 | 7.91 | 0 | 14.01 | 0 | 0 | 0 | 5.06 | 0 | 0 |
| 4.05 | 0.56 | 0.27 | 0.12 | 0 | 0.05 | 0 | 0.40 | 0 | 1.16 | 0 | 0 | 0 | 1.35 | 0 | 0 |
| 4.15 | 0.12 | 2.11 | 1.53 | 0 | 0.97 | 0 | 0 | 0 | 0.01 | 0 | 0 | 0 | 0.15 | 0 | 0 |
| 4.25 | 0.01 | 6.34 | 6.07 | 0 | 5.34 | 0 | 0 | 0 | 0 | 0 | 0 | 0 | 0.01 | 0 | 0 |
| 4.35 | 0.02 | 7.19 | 8.05 | 0 | 8.57 | 0 | 0 | 0 | 0 | 0 | 0 | 0 | 0 | 0 | 0 |
| 4.45 | 0.20 | 3.23 | 3.44 | 0.10 | 4.07 | 0 | 0 | 0 | 0 | 0 | 0 | 0 | 0 | 0 | 0 |
| 4.55 | 1.10 | 0.59 | 0.46 | 1.20 | 0.55 | 0 | 0 | 0 | 0 | 0 | 0 | 0 | 0 | 0 | 0 |
| 4.65 | 2.88 | 0.04 | 0.02 | 4.60 | 0.01 | 0 | 0 | 0 | 0 | 0 | 0 | 0 | 0 | 0 | 0 |
| 4.75 | 3.69 | 0 | 0 | 6.37 | 0 | 0 | 0 | 0 | 0 | 0 | 0 | 0 | 0 | 0 | 0 |
| 4.85 | 2.28 | 0 | 0 | 3.37 | 0 | 0 | 0 | 0 | 0 | 0 | 0 | 0 | 0 | 0 | 0 |
| 4.95 | 0.68 | 0 | 0 | 0.71 | 0 | 0 | 0 | 0 | 0 | 0 | 0 | 0 | 0 | 0 | 0 |
| 5.05 | 0.10 | 0 | 0 | 0.06 | 0 | 0 | 0 | 0 | 0 | 0 | 0 | 0 | 0 | 0 | 0 |
| 5.15 | 0.04 | 0 | 0 | 0 | 0 | 0.01 | 0 | 0 | 0 | 0 | 0 | 0 | 0.05 | 0 | 0 |
| 5.25 | 0.27 | 0 | 0 | 0 | 0 | 0.59 | 0 | 0 | 0 | 0.10 | 0 | 0.05 | 0.77 | 0 | 0.02 |
| 5.35 | 1.25 | 0 | 0 | 0 | 0 | 6.64 | 0 | 0 | 0 | 4.60 | 0 | 5.10 | 3.67 | 0 | 2.80 |
| 5.45 | 2.31 | 0.01 | 0.01 | 0 | 0 | 16.95 | 0 | 0 | 0 | 19.11 | 0 | 23.88 | 7.14 | 0 | 17.40 |
| 5.55 | 1.69 | 0.22 | 0.17 | 0 | 0.17 | 10.93 | 0 | 0 | 0 | 10.15 | 0 | 11.96 | 5.17 | 0 | 7.35 |
| 5.65 | 0.53 | 1.79 | 1.65 | 0 | 1.61 | 1.78 | 0 | 0 | 0 | 0.68 | 0 | 0.57 | 1.51 | 0 | 0.15 |
| 5.75 | 0.09 | 4.84 | 5.14 | 0.02 | 4.78 | 0.05 | 0 | 0 | 0 | 0 | 0 | 0 | 0.16 | 0 | 0 |
| 5.85 | 0.14 | 4.72 | 4.95 | 0.25 | 5.49 | 0 | 0 | 0 | 0 | 0 | 0 | 0 | 0.01 | 0 | 0 |
| 5.95 | 0.79 | 1.80 | 1.60 | 1.26 | 1.51 | 0 | 0 | 0 | 0 | 0 | 0 | 0 | 0 | 0 | 0 |

At 725 K:

| r (Å) | O–O | O–Ti | O–Ge | O–Sr | O–Ru | Ti–Ti | Ti–Ge | Ti–Sr | Ti–Ru | Ge–Ge | Ge–Sr | Ge–Ru | Sr–Sr | Sr–Ru | Ru–Ru |
| --- | --- | --- | --- | --- | --- | --- | --- | --- | --- | --- | --- | --- | --- | --- | --- |
| 1.65 | 0 | 0.01 | 0.04 | 0 | 0 | 0 | 0 | 0 | 0 | 0 | 0 | 0 | 0 | 0 | 0 |
| 1.75 | 0 | 0.95 | 2.22 | 0 | 0.14 | 0 | 0 | 0 | 0 | 0 | 0 | 0 | 0 | 0 | 0 |
| 1.85 | 0 | 6.32 | 10.43 | 0 | 3.48 | 0 | 0 | 0 | 0 | 0 | 0 | 0 | 0 | 0 | 0 |
| 1.95 | 0 | 9.52 | 9.18 | 0 | 11.57 | 0 | 0 | 0 | 0 | 0 | 0 | 0 | 0 | 0 | 0 |
| 2.05 | 0 | 5.40 | 3.06 | 0 | 7.70 | 0 | 0 | 0 | 0 | 0 | 0 | 0 | 0 | 0 | 0 |
| 2.15 | 0 | 1.79 | 0.58 | 0 | 0.99 | 0 | 0 | 0 | 0 | 0 | 0 | 0 | 0 | 0 | 0 |
| 2.25 | 0 | 0.31 | 0.09 | 0.01 | 0.05 | 0 | 0 | 0 | 0 | 0 | 0 | 0 | 0 | 0 | 0 |
| 2.35 | 0.01 | 0.03 | 0.01 | 0.23 | 0 | 0 | 0 | 0 | 0 | 0 | 0 | 0 | 0 | 0 | 0 |
| 2.45 | 0.21 | 0 | 0 | 1.28 | 0 | 0 | 0 | 0 | 0 | 0 | 0 | 0 | 0 | 0 | 0 |
| 2.55 | 1.44 | 0 | 0 | 3.45 | 0 | 0 | 0 | 0 | 0 | 0 | 0 | 0 | 0 | 0 | 0 |
| 2.65 | 4.10 | 0 | 0 | 5.57 | 0 | 0 | 0 | 0 | 0 | 0 | 0 | 0 | 0 | 0 | 0 |
| 2.75 | 5.38 | 0 | 0 | 5.90 | 0 | 0 | 0 | 0 | 0 | 0 | 0 | 0 | 0 | 0 | 0 |
| 2.85 | 3.60 | 0 | 0 | 4.50 | 0 | 0 | 0 | 0 | 0 | 0 | 0 | 0 | 0 | 0 | 0 |
| 2.95 | 1.39 | 0 | 0 | 2.49 | 0 | 0 | 0 | 0.01 | 0 | 0 | 0.02 | 0 | 0 | 0.01 | 0 |
| 3.05 | 0.30 | 0 | 0 | 1.03 | 0 | 0 | 0 | 0.30 | 0 | 0 | 0.37 | 0 | 0 | 0.21 | 0 |
| 3.15 | 0.04 | 0 | 0 | 0.32 | 0 | 0 | 0 | 2.33 | 0 | 0 | 2.43 | 0 | 0 | 1.91 | 0 |
| 3.25 | 0.01 | 0 | 0 | 0.07 | 0 | 0 | 0 | 7.25 | 0 | 0 | 7.80 | 0 | 0 | 6.84 | 0 |
| 3.35 | 0.02 | 0 | 0 | 0.01 | 0 | 0 | 0 | 10.82 | 0 | 0 | 10.50 | 0 | 0 | 10.82 | 0 |
| 3.45 | 0.07 | 0 | 0 | 0 | 0 | 0 | 0 | 8.03 | 0 | 0 | 8.07 | 0 | 0.08 | 8.60 | 0 |
| 3.55 | 0.22 | 0 | 0 | 0 | 0 | 0 | 0.04 | 3.38 | 0 | 0 | 3.10 | 0 | 0.44 | 3.61 | 0 |
| 3.65 | 0.52 | 0 | 0 | 0 | 0 | 0 | 1.03 | 0.76 | 0.25 | 0 | 0.71 | 0 | 1.48 | 0.75 | 0 |
| 3.75 | 1.03 | 0 | 0 | 0 | 0 | 0 | 7.25 | 0.10 | 3.69 | 0 | 0.09 | 0 | 3.43 | 0.09 | 0 |
| 3.85 | 1.52 | 0.02 | 0.01 | 0 | 0.01 | 0 | 14.72 | 0.01 | 13.37 | 0 | 0.01 | 0 | 4.79 | 0.01 | 0 |
| 3.95 | 1.42 | 0.18 | 0.11 | 0 | 0.06 | 0 | 10.52 | 0 | 13.88 | 0 | 0 | 0 | 4.40 | 0 | 0 |
| 4.05 | 0.83 | 0.87 | 0.59 | 0 | 0.44 | 0 | 3.26 | 0 | 4.74 | 0 | 0 | 0 | 2.60 | 0 | 0 |
| 4.15 | 0.38 | 2.49 | 2.15 | 0 | 1.78 | 0 | 0.50 | 0 | 0.72 | 0 | 0 | 0 | 1.03 | 0 | 0 |
| 4.25 | 0.17 | 4.55 | 4.52 | 0.01 | 4.10 | 0 | 0.02 | 0 | 0.05 | 0 | 0 | 0 | 0.28 | 0 | 0 |
| 4.35 | 0.19 | 5.29 | 5.71 | 0.09 | 5.97 | 0 | 0 | 0 | 0 | 0 | 0 | 0 | 0.04 | 0 | 0 |
| 4.45 | 0.54 | 3.95 | 4.23 | 0.49 | 4.67 | 0 | 0 | 0 | 0 | 0 | 0 | 0 | 0 | 0 | 0 |
| 4.55 | 1.26 | 1.82 | 1.86 | 1.69 | 2.07 | 0 | 0 | 0 | 0 | 0 | 0 | 0 | 0 | 0 | 0 |
| 4.65 | 2.14 | 0.58 | 0.51 | 3.45 | 0.52 | 0 | 0 | 0 | 0 | 0 | 0 | 0 | 0 | 0 | 0 |
| 4.75 | 2.57 | 0.12 | 0.09 | 4.46 | 0.07 | 0 | 0 | 0 | 0 | 0 | 0 | 0 | 0 | 0 | 0 |
| 4.85 | 2.20 | 0.02 | 0.01 | 3.62 | 0.01 | 0 | 0 | 0 | 0 | 0 | 0 | 0 | 0 | 0 | 0 |
| 4.95 | 1.34 | 0 | 0 | 1.90 | 0 | 0 | 0 | 0 | 0 | 0 | 0 | 0 | 0.01 | 0 | 0 |
| 5.05 | 0.60 | 0 | 0 | 0.64 | 0 | 0.01 | 0 | 0 | 0 | 0 | 0 | 0 | 0.06 | 0 | 0 |
| 5.15 | 0.31 | 0 | 0 | 0.14 | 0 | 0.22 | 0 | 0 | 0 | 0.07 | 0 | 0.05 | 0.41 | 0 | 0.05 |
| 5.25 | 0.49 | 0 | 0 | 0.02 | 0 | 1.58 | 0 | 0 | 0 | 0.94 | 0 | 0.88 | 1.47 | 0 | 0.28 |
| 5.35 | 1.05 | 0.02 | 0.01 | 0 | 0.01 | 6.16 | 0 | 0 | 0 | 4.88 | 0 | 5.66 | 3.15 | 0 | 3.44 |
| 5.45 | 1.55 | 0.12 | 0.10 | 0 | 0.09 | 11.26 | 0 | 0 | 0 | 12.05 | 0 | 14.65 | 4.50 | 0 | 10.72 |
| 5.55 | 1.51 | 0.60 | 0.56 | 0.01 | 0.50 | 10.72 | 0 | 0 | 0 | 11.63 | 0 | 14.66 | 4.41 | 0 | 10.76 |
| 5.65 | 0.93 | 1.80 | 1.78 | 0.04 | 1.63 | 5.62 | 0 | 0 | 0 | 4.38 | 0 | 5.13 | 2.86 | 0 | 2.45 |
| 5.75 | 0.47 | 3.30 | 3.41 | 0.17 | 3.34 | 1.39 | 0 | 0 | 0 | 0.80 | 0 | 0.69 | 1.26 | 0 | 0.17 |
| 5.85 | 0.41 | 3.70 | 3.87 | 0.54 | 4.14 | 0.17 | 0 | 0 | 0 | 0.06 | 0 | 0.05 | 0.37 | 0 | 0 |
| 5.95 | 0.80 | 2.61 | 2.61 | 1.26 | 2.82 | 0 | 0 | 0.01 | 0 | 0.01 | 0.01 | 0 | 0.06 | 0 | 0 |

At 1150 K:

| r (Å) | O–O | O–Ti | O–Ge | O–Sr | O–Ru | Ti–Ti | Ti–Ge | Ti–Sr | Ti–Ru | Ge–Ge | Ge–Sr | Ge–Ru | Sr–Sr | Sr–Ru | Ru–Ru |
| --- | --- | --- | --- | --- | --- | --- | --- | --- | --- | --- | --- | --- | --- | --- | --- |
| 1.65 | 0 | 0.12 | 0.25 | 0 | 0.01 | 0 | 0 | 0 | 0 | 0 | 0 | 0 | 0 | 0 | 0 |
| 1.75 | 0 | 1.86 | 3.55 | 0 | 0.42 | 0 | 0 | 0 | 0 | 0 | 0 | 0 | 0 | 0 | 0 |
| 1.85 | 0 | 5.95 | 8.43 | 0 | 4.06 | 0 | 0 | 0 | 0 | 0 | 0 | 0 | 0 | 0 | 0 |
| 1.95 | 0 | 7.51 | 7.80 | 0 | 9.20 | 0 | 0 | 0 | 0 | 0 | 0 | 0 | 0 | 0 | 0 |
| 2.05 | 0 | 5.23 | 3.74 | 0 | 7.51 | 0 | 0 | 0 | 0 | 0 | 0 | 0 | 0 | 0 | 0 |
| 2.15 | 0 | 2.51 | 1.30 | 0.01 | 2.32 | 0 | 0 | 0 | 0 | 0 | 0 | 0 | 0 | 0 | 0 |
| 2.25 | 0 | 0.96 | 0.46 | 0.13 | 0.47 | 0 | 0 | 0 | 0 | 0 | 0 | 0 | 0 | 0 | 0 |
| 2.35 | 0.07 | 0.23 | 0.15 | 0.68 | 0.04 | 0 | 0 | 0 | 0 | 0 | 0 | 0 | 0 | 0 | 0 |
| 2.45 | 0.50 | 0.06 | 0.02 | 1.93 | 0.01 | 0 | 0 | 0 | 0 | 0 | 0 | 0 | 0 | 0 | 0 |
| 2.55 | 1.71 | 0.01 | 0 | 3.48 | 0 | 0 | 0 | 0 | 0 | 0 | 0 | 0 | 0 | 0 | 0 |
| 2.65 | 3.45 | 0 | 0 | 4.63 | 0 | 0 | 0 | 0 | 0 | 0 | 0 | 0 | 0 | 0 | 0 |
| 2.75 | 4.31 | 0 | 0 | 4.65 | 0 | 0 | 0 | 0 | 0 | 0 | 0 | 0 | 0 | 0 | 0 |
| 2.85 | 3.44 | 0 | 0 | 3.90 | 0 | 0 | 0 | 0 | 0 | 0 | 0.01 | 0 | 0 | 0.01 | 0 |
| 2.95 | 2.01 | 0 | 0 | 2.80 | 0 | 0 | 0 | 0.09 | 0 | 0 | 0.15 | 0 | 0 | 0.15 | 0 |
| 3.05 | 0.76 | 0 | 0 | 1.60 | 0 | 0 | 0 | 0.68 | 0 | 0 | 0.78 | 0 | 0 | 0.63 | 0 |
| 3.15 | 0.24 | 0 | 0 | 0.78 | 0 | 0 | 0 | 2.94 | 0 | 0 | 3.25 | 0 | 0 | 2.51 | 0 |
| 3.25 | 0.07 | 0 | 0 | 0.33 | 0 | 0 | 0 | 6.43 | 0 | 0 | 6.53 | 0 | 0 | 5.94 | 0 |
| 3.35 | 0.07 | 0 | 0 | 0.11 | 0 | 0 | 0 | 8.46 | 0 | 0 | 8.26 | 0 | 0.04 | 8.46 | 0 |
| 3.45 | 0.15 | 0 | 0 | 0.03 | 0 | 0 | 0.01 | 7.59 | 0 | 0 | 7.32 | 0 | 0.23 | 7.82 | 0 |
| 3.55 | 0.28 | 0 | 0 | 0.01 | 0 | 0 | 0.22 | 4.42 | 0.05 | 0 | 4.48 | 0 | 0.77 | 4.98 | 0 |
| 3.65 | 0.53 | 0 | 0 | 0 | 0 | 0 | 1.82 | 1.91 | 0.75 | 0 | 1.78 | 0 | 1.67 | 1.96 | 0 |
| 3.75 | 0.87 | 0.02 | 0.02 | 0 | 0.01 | 0 | 6.71 | 0.52 | 4.59 | 0 | 0.61 | 0 | 2.93 | 0.46 | 0 |
| 3.85 | 1.19 | 0.10 | 0.07 | 0 | 0.06 | 0 | 11.14 | 0.13 | 10.10 | 0 | 0.11 | 0 | 3.81 | 0.13 | 0 |
| 3.95 | 1.21 | 0.41 | 0.31 | 0 | 0.22 | 0 | 9.85 | 0.02 | 11.93 | 0 | 0.02 | 0 | 3.74 | 0.01 | 0 |
| 4.05 | 0.92 | 1.16 | 0.97 | 0 | 0.74 | 0 | 5.32 | 0 | 6.49 | 0 | 0 | 0 | 2.79 | 0 | 0 |
| 4.15 | 0.57 | 2.35 | 2.20 | 0.01 | 1.83 | 0 | 1.98 | 0 | 2.52 | 0 | 0 | 0 | 1.61 | 0 | 0 |
| 4.25 | 0.37 | 3.67 | 3.62 | 0.05 | 3.46 | 0 | 0.40 | 0 | 0.49 | 0 | 0 | 0 | 0.75 | 0 | 0 |
| 4.35 | 0.42 | 4.24 | 4.31 | 0.22 | 4.54 | 0 | 0.08 | 0 | 0.05 | 0 | 0 | 0 | 0.26 | 0 | 0 |
| 4.45 | 0.73 | 3.68 | 3.91 | 0.74 | 4.23 | 0 | 0.01 | 0 | 0 | 0 | 0 | 0 | 0.09 | 0 | 0 |
| 4.55 | 1.20 | 2.44 | 2.60 | 1.68 | 2.79 | 0 | 0 | 0 | 0 | 0 | 0 | 0 | 0.02 | 0 | 0 |
| 4.65 | 1.73 | 1.25 | 1.28 | 2.82 | 1.33 | 0 | 0 | 0 | 0 | 0 | 0 | 0 | 0 | 0 | 0 |
| 4.75 | 2.00 | 0.50 | 0.47 | 3.47 | 0.47 | 0 | 0 | 0 | 0 | 0 | 0 | 0 | 0 | 0 | 0 |
| 4.85 | 1.92 | 0.14 | 0.14 | 3.26 | 0.11 | 0 | 0 | 0 | 0 | 0 | 0 | 0 | 0.01 | 0 | 0 |
| 4.95 | 1.50 | 0.04 | 0.03 | 2.33 | 0.02 | 0.01 | 0 | 0 | 0 | 0.01 | 0 | 0 | 0.06 | 0 | 0 |
| 5.05 | 0.98 | 0.01 | 0 | 1.28 | 0 | 0.10 | 0 | 0 | 0 | 0.01 | 0 | 0.02 | 0.23 | 0 | 0 |
| 5.15 | 0.68 | 0 | 0 | 0.53 | 0 | 0.49 | 0 | 0 | 0 | 0.29 | 0 | 0.23 | 0.64 | 0 | 0.16 |
| 5.25 | 0.68 | 0.01 | 0.01 | 0.17 | 0.01 | 1.95 | 0 | 0 | 0 | 1.66 | 0 | 1.39 | 1.51 | 0 | 0.75 |
| 5.35 | 0.94 | 0.06 | 0.05 | 0.04 | 0.05 | 5.05 | 0 | 0 | 0 | 4.49 | 0 | 5.30 | 2.62 | 0 | 3.05 |
| 5.45 | 1.22 | 0.26 | 0.26 | 0.02 | 0.20 | 8.80 | 0 | 0 | 0 | 8.54 | 0 | 11.13 | 3.56 | 0 | 7.58 |
| 5.55 | 1.25 | 0.76 | 0.72 | 0.03 | 0.71 | 9.47 | 0 | 0 | 0 | 9.42 | 0 | 12.24 | 3.64 | 0 | 8.69 |
| 5.65 | 1.04 | 1.57 | 1.57 | 0.11 | 1.51 | 6.78 | 0 | 0 | 0 | 6.85 | 0 | 7.94 | 2.99 | 0 | 5.78 |
| 5.75 | 0.77 | 2.56 | 2.61 | 0.29 | 2.52 | 3.36 | 0 | 0 | 0 | 2.84 | 0 | 2.94 | 1.93 | 0 | 1.73 |
| 5.85 | 0.67 | 3.00 | 3.07 | 0.61 | 3.20 | 1.09 | 0 | 0.01 | 0 | 0.77 | 0.01 | 0.74 | 0.98 | 0.01 | 0.25 |
| 5.95 | 0.81 | 2.57 | 2.60 | 1.11 | 2.87 | 0.21 | 0 | 0.08 | 0 | 0.12 | 0.06 | 0.08 | 0.37 | 0.03 | 0.02 |

At 1550 K:

| r (Å) | O–O | O–Ti | O–Ge | O–Sr | O–Ru | Ti–Ti | Ti–Ge | Ti–Sr | Ti–Ru | Ge–Ge | Ge–Sr | Ge–Ru | Sr–Sr | Sr–Ru | Ru–Ru |
| --- | --- | --- | --- | --- | --- | --- | --- | --- | --- | --- | --- | --- | --- | --- | --- |
| 1.55 | 0 | 0 | 0 | 0 | 0 | 0 | 0 | 0 | 0 | 0 | 0 | 0 | 0 | 0 | 0 |
| 1.65 | 0 | 0.31 | 0.54 | 0 | 0.01 | 0 | 0 | 0 | 0 | 0 | 0 | 0 | 0 | 0 | 0 |
| 1.75 | 0 | 2.46 | 4.12 | 0 | 0.68 | 0 | 0 | 0 | 0 | 0 | 0 | 0 | 0 | 0 | 0 |
| 1.85 | 0 | 5.74 | 7.77 | 0 | 4.18 | 0 | 0 | 0 | 0 | 0 | 0 | 0 | 0 | 0 | 0 |
| 1.95 | 0 | 6.48 | 6.47 | 0 | 8.14 | 0 | 0 | 0 | 0 | 0 | 0 | 0 | 0 | 0 | 0 |
| 2.05 | 0 | 4.81 | 3.67 | 0 | 6.82 | 0 | 0 | 0 | 0 | 0 | 0 | 0 | 0 | 0 | 0 |
| 2.15 | 0 | 2.70 | 1.82 | 0.04 | 3.19 | 0 | 0 | 0 | 0 | 0 | 0 | 0 | 0 | 0 | 0 |
| 2.25 | 0.02 | 1.32 | 0.80 | 0.27 | 0.95 | 0 | 0 | 0 | 0 | 0 | 0 | 0 | 0 | 0 | 0 |
| 2.35 | 0.15 | 0.53 | 0.38 | 0.99 | 0.16 | 0 | 0 | 0 | 0 | 0 | 0 | 0 | 0 | 0 | 0 |
| 2.45 | 0.64 | 0.20 | 0.15 | 2.16 | 0.02 | 0 | 0 | 0 | 0 | 0 | 0 | 0 | 0 | 0 | 0 |
| 2.55 | 1.72 | 0.06 | 0.07 | 3.34 | 0 | 0 | 0 | 0 | 0 | 0 | 0 | 0 | 0 | 0 | 0 |
| 2.65 | 3.09 | 0.01 | 0.01 | 4.12 | 0 | 0 | 0 | 0 | 0 | 0 | 0 | 0 | 0 | 0 | 0 |
| 2.75 | 3.74 | 0.01 | 0 | 4.08 | 0 | 0 | 0 | 0 | 0 | 0 | 0 | 0 | 0 | 0 | 0 |
| 2.85 | 3.26 | 0 | 0 | 3.59 | 0 | 0 | 0 | 0.04 | 0 | 0 | 0.05 | 0 | 0 | 0.02 | 0 |
| 2.95 | 2.18 | 0 | 0 | 2.74 | 0 | 0 | 0 | 0.20 | 0 | 0 | 0.29 | 0 | 0 | 0.20 | 0 |
| 3.05 | 1.14 | 0 | 0 | 1.86 | 0 | 0 | 0 | 1.00 | 0 | 0 | 1.24 | 0 | 0 | 0.94 | 0 |
| 3.15 | 0.48 | 0 | 0 | 1.06 | 0 | 0 | 0 | 2.99 | 0 | 0 | 3.13 | 0 | 0 | 2.59 | 0 |
| 3.25 | 0.19 | 0 | 0 | 0.59 | 0 | 0 | 0 | 5.65 | 0 | 0 | 5.80 | 0 | 0.04 | 5.52 | 0 |
| 3.35 | 0.13 | 0 | 0 | 0.26 | 0 | 0 | 0.02 | 7.40 | 0 | 0 | 7.33 | 0 | 0.13 | 7.20 | 0 |
| 3.45 | 0.18 | 0 | 0 | 0.11 | 0 | 0 | 0.05 | 6.83 | 0 | 0 | 6.57 | 0 | 0.37 | 7.35 | 0 |
| 3.55 | 0.33 | 0 | 0 | 0.04 | 0 | 0 | 0.47 | 4.94 | 0.13 | 0 | 4.70 | 0 | 0.83 | 5.16 | 0 |
| 3.65 | 0.53 | 0.01 | 0.01 | 0.01 | 0 | 0 | 2.34 | 2.71 | 0.97 | 0 | 2.65 | 0 | 1.82 | 2.61 | 0 |
| 3.75 | 0.77 | 0.06 | 0.05 | 0 | 0.03 | 0 | 6.00 | 1.13 | 4.37 | 0 | 1.15 | 0 | 2.58 | 1.20 | 0 |
| 3.85 | 1.02 | 0.20 | 0.14 | 0 | 0.08 | 0 | 9.01 | 0.40 | 9.06 | 0 | 0.43 | 0 | 3.15 | 0.34 | 0 |
| 3.95 | 1.06 | 0.54 | 0.45 | 0 | 0.33 | 0 | 8.82 | 0.09 | 10.22 | 0 | 0.13 | 0 | 3.22 | 0.11 | 0 |
| 4.05 | 0.92 | 1.21 | 1.07 | 0 | 0.88 | 0 | 6.36 | 0.02 | 7.17 | 0 | 0.03 | 0 | 2.74 | 0.02 | 0 |
| 4.15 | 0.69 | 2.12 | 2.02 | 0.03 | 1.78 | 0 | 3.14 | 0 | 3.80 | 0 | 0 | 0 | 1.93 | 0 | 0 |
| 4.25 | 0.54 | 3.13 | 3.13 | 0.10 | 2.99 | 0 | 1.16 | 0 | 1.12 | 0 | 0 | 0 | 1.08 | 0 | 0 |
| 4.35 | 0.57 | 3.67 | 3.75 | 0.34 | 3.88 | 0 | 0.29 | 0 | 0.31 | 0 | 0 | 0 | 0.58 | 0 | 0 |
| 4.45 | 0.78 | 3.45 | 3.56 | 0.81 | 3.97 | 0 | 0.06 | 0 | 0.06 | 0 | 0 | 0 | 0.24 | 0 | 0 |
| 4.55 | 1.12 | 2.64 | 2.73 | 1.59 | 2.98 | 0 | 0.02 | 0 | 0.01 | 0 | 0 | 0 | 0.10 | 0 | 0 |
| 4.65 | 1.51 | 1.69 | 1.67 | 2.40 | 1.79 | 0 | 0 | 0 | 0 | 0 | 0 | 0 | 0.03 | 0 | 0 |
| 4.75 | 1.74 | 0.84 | 0.88 | 2.94 | 0.81 | 0 | 0 | 0 | 0 | 0.01 | 0 | 0 | 0.01 | 0 | 0 |
| 4.85 | 1.73 | 0.37 | 0.39 | 2.96 | 0.30 | 0 | 0 | 0 | 0 | 0.01 | 0 | 0 | 0.04 | 0 | 0 |
| 4.95 | 1.50 | 0.14 | 0.14 | 2.37 | 0.10 | 0.02 | 0 | 0 | 0 | 0.01 | 0 | 0.01 | 0.11 | 0 | 0 |
| 5.05 | 1.17 | 0.04 | 0.04 | 1.62 | 0.02 | 0.18 | 0 | 0 | 0 | 0.16 | 0 | 0.10 | 0.34 | 0 | 0 |
| 5.15 | 0.90 | 0.02 | 0.02 | 0.89 | 0.01 | 0.63 | 0 | 0 | 0 | 0.57 | 0 | 0.41 | 0.75 | 0 | 0.11 |
| 5.25 | 0.83 | 0.03 | 0.04 | 0.43 | 0.02 | 2.11 | 0 | 0 | 0 | 1.73 | 0 | 1.64 | 1.41 | 0 | 0.63 |
| 5.35 | 0.92 | 0.11 | 0.11 | 0.16 | 0.07 | 4.40 | 0 | 0 | 0 | 3.81 | 0 | 4.58 | 2.24 | 0 | 2.96 |
| 5.45 | 1.08 | 0.31 | 0.32 | 0.07 | 0.25 | 7.19 | 0 | 0 | 0 | 6.78 | 0 | 8.56 | 2.93 | 0 | 6.12 |
| 5.55 | 1.15 | 0.75 | 0.73 | 0.08 | 0.67 | 8.14 | 0 | 0 | 0 | 8.36 | 0 | 11.03 | 3.19 | 0 | 8.12 |
| 5.65 | 1.05 | 1.43 | 1.44 | 0.15 | 1.34 | 7.09 | 0 | 0 | 0 | 6.87 | 0 | 8.45 | 2.93 | 0 | 5.66 |
| 5.75 | 0.88 | 2.12 | 2.17 | 0.33 | 2.13 | 4.61 | 0 | 0.01 | 0 | 4.13 | 0.01 | 4.90 | 2.19 | 0.01 | 3.43 |
| 5.85 | 0.79 | 2.56 | 2.60 | 0.61 | 2.73 | 2.14 | 0 | 0.03 | 0 | 1.95 | 0.04 | 1.98 | 1.40 | 0.01 | 0.94 |
| 5.95 | 0.86 | 2.42 | 2.43 | 0.95 | 2.69 | 0.82 | 0 | 0.13 | 0 | 0.62 | 0.12 | 0.50 | 0.75 | 0.09 | 0.16 |

At 1975 K:

| r (Å) | O–O | O–Ti | O–Ge | O–Sr | O–Ru | Ti–Ti | Ti–Ge | Ti–Sr | Ti–Ru | Ge–Ge | Ge–Sr | Ge–Ru | Sr–Sr | Sr–Ru | Ru–Ru |
| --- | --- | --- | --- | --- | --- | --- | --- | --- | --- | --- | --- | --- | --- | --- | --- |
| 1.55 | 0 | 0.02 | 0.03 | 0 | 0 | 0 | 0 | 0 | 0 | 0 | 0 | 0 | 0 | 0 | 0 |
| 1.65 | 0 | 0.60 | 0.89 | 0 | 0.04 | 0 | 0 | 0 | 0 | 0 | 0 | 0 | 0 | 0 | 0 |
| 1.75 | 0 | 2.98 | 4.55 | 0 | 0.98 | 0 | 0 | 0 | 0 | 0 | 0 | 0 | 0 | 0 | 0 |
| 1.85 | 0 | 5.35 | 6.96 | 0 | 4.20 | 0 | 0 | 0 | 0 | 0 | 0 | 0 | 0 | 0 | 0 |
| 1.95 | 0 | 5.72 | 5.77 | 0 | 6.89 | 0 | 0 | 0 | 0 | 0 | 0 | 0 | 0 | 0 | 0 |
| 2.05 | 0 | 4.22 | 3.37 | 0.01 | 6.40 | 0 | 0 | 0 | 0 | 0 | 0 | 0 | 0 | 0 | 0 |
| 2.15 | 0.01 | 2.76 | 1.88 | 0.12 | 3.63 | 0 | 0 | 0 | 0 | 0 | 0 | 0 | 0 | 0 | 0 |
| 2.25 | 0.05 | 1.64 | 1.09 | 0.52 | 1.55 | 0 | 0 | 0 | 0 | 0 | 0 | 0 | 0 | 0 | 0 |
| 2.35 | 0.24 | 0.87 | 0.64 | 1.30 | 0.48 | 0 | 0 | 0 | 0 | 0 | 0 | 0 | 0 | 0 | 0 |
| 2.45 | 0.76 | 0.41 | 0.40 | 2.25 | 0.12 | 0 | 0 | 0 | 0 | 0 | 0 | 0 | 0 | 0 | 0 |
| 2.55 | 1.67 | 0.19 | 0.19 | 3.16 | 0.03 | 0 | 0 | 0 | 0 | 0 | 0 | 0 | 0 | 0.01 | 0 |
| 2.65 | 2.73 | 0.06 | 0.09 | 3.67 | 0 | 0 | 0 | 0 | 0 | 0 | 0 | 0 | 0 | 0 | 0 |
| 2.75 | 3.26 | 0.02 | 0.04 | 3.61 | 0 | 0 | 0 | 0.01 | 0 | 0 | 0.03 | 0 | 0 | 0.03 | 0 |
| 2.85 | 3.03 | 0.01 | 0.01 | 3.21 | 0 | 0 | 0 | 0.06 | 0 | 0 | 0.13 | 0 | 0 | 0.07 | 0 |
| 2.95 | 2.26 | 0 | 0 | 2.56 | 0 | 0 | 0 | 0.35 | 0 | 0 | 0.54 | 0 | 0 | 0.32 | 0 |
| 3.05 | 1.40 | 0 | 0 | 1.94 | 0 | 0 | 0 | 1.32 | 0 | 0 | 1.36 | 0 | 0 | 1.16 | 0 |
| 3.15 | 0.79 | 0 | 0 | 1.37 | 0 | 0 | 0 | 2.97 | 0 | 0 | 3.25 | 0 | 0.02 | 2.83 | 0 |
| 3.25 | 0.42 | 0 | 0 | 0.84 | 0 | 0 | 0 | 4.98 | 0 | 0 | 5.15 | 0 | 0.06 | 4.85 | 0 |
| 3.35 | 0.27 | 0 | 0 | 0.50 | 0 | 0 | 0.03 | 6.32 | 0 | 0 | 6.00 | 0 | 0.16 | 5.89 | 0 |
| 3.45 | 0.26 | 0.01 | 0 | 0.26 | 0 | 0 | 0.16 | 6.25 | 0.02 | 0 | 5.96 | 0 | 0.46 | 6.43 | 0 |
| 3.55 | 0.34 | 0.01 | 0.01 | 0.12 | 0.01 | 0 | 0.77 | 5.01 | 0.32 | 0 | 4.87 | 0 | 1.00 | 5.36 | 0 |
| 3.65 | 0.51 | 0.04 | 0.03 | 0.05 | 0.02 | 0 | 2.65 | 3.20 | 1.47 | 0 | 3.18 | 0 | 1.66 | 3.37 | 0 |
| 3.75 | 0.70 | 0.11 | 0.10 | 0.02 | 0.05 | 0 | 5.36 | 1.75 | 4.31 | 0 | 1.78 | 0 | 2.31 | 2.03 | 0 |
| 3.85 | 0.85 | 0.30 | 0.28 | 0.01 | 0.17 | 0 | 7.48 | 0.85 | 7.31 | 0 | 0.94 | 0 | 2.72 | 0.69 | 0 |
| 3.95 | 0.92 | 0.67 | 0.62 | 0.01 | 0.41 | 0 | 7.52 | 0.38 | 9.04 | 0 | 0.36 | 0 | 2.79 | 0.33 | 0 |
| 4.05 | 0.87 | 1.23 | 1.14 | 0.02 | 0.90 | 0 | 6.24 | 0.14 | 7.26 | 0 | 0.14 | 0 | 2.66 | 0.11 | 0 |
| 4.15 | 0.77 | 1.94 | 1.90 | 0.06 | 1.66 | 0 | 3.88 | 0.03 | 4.48 | 0 | 0.04 | 0 | 2.06 | 0.02 | 0 |
| 4.25 | 0.70 | 2.65 | 2.60 | 0.17 | 2.64 | 0 | 2.31 | 0.01 | 2.13 | 0 | 0.01 | 0 | 1.37 | 0 | 0 |
| 4.35 | 0.71 | 3.08 | 3.18 | 0.42 | 3.26 | 0 | 1.04 | 0 | 0.95 | 0 | 0 | 0 | 0.86 | 0 | 0 |
| 4.45 | 0.85 | 3.09 | 3.05 | 0.84 | 3.45 | 0 | 0.40 | 0 | 0.23 | 0 | 0 | 0 | 0.47 | 0 | 0 |
| 4.55 | 1.07 | 2.65 | 2.70 | 1.43 | 3.00 | 0 | 0.12 | 0 | 0.07 | 0 | 0 | 0 | 0.22 | 0 | 0 |
| 4.65 | 1.33 | 1.95 | 2.01 | 2.08 | 2.15 | 0 | 0.03 | 0 | 0 | 0 | 0 | 0 | 0.10 | 0 | 0 |
| 4.75 | 1.48 | 1.26 | 1.25 | 2.49 | 1.31 | 0 | 0.01 | 0 | 0.01 | 0.01 | 0 | 0 | 0.06 | 0 | 0 |
| 4.85 | 1.55 | 0.71 | 0.74 | 2.59 | 0.67 | 0.03 | 0 | 0 | 0 | 0.02 | 0 | 0 | 0.10 | 0 | 0 |
| 4.95 | 1.44 | 0.34 | 0.35 | 2.33 | 0.27 | 0.06 | 0 | 0 | 0 | 0.09 | 0 | 0.07 | 0.19 | 0 | 0 |
| 5.05 | 1.27 | 0.16 | 0.17 | 1.81 | 0.11 | 0.32 | 0 | 0 | 0 | 0.26 | 0 | 0.13 | 0.41 | 0 | 0.06 |
| 5.15 | 1.09 | 0.08 | 0.08 | 1.22 | 0.04 | 0.86 | 0 | 0 | 0 | 0.86 | 0 | 0.53 | 0.77 | 0 | 0.22 |
| 5.25 | 0.97 | 0.08 | 0.09 | 0.72 | 0.05 | 1.92 | 0 | 0 | 0 | 1.91 | 0 | 1.84 | 1.30 | 0 | 0.86 |
| 5.35 | 0.98 | 0.16 | 0.17 | 0.39 | 0.13 | 3.78 | 0 | 0 | 0 | 3.36 | 0 | 4.12 | 1.95 | 0 | 2.10 |
| 5.45 | 1.03 | 0.38 | 0.39 | 0.21 | 0.32 | 5.65 | 0 | 0 | 0 | 5.37 | 0 | 6.85 | 2.39 | 0 | 4.38 |
| 5.55 | 1.06 | 0.75 | 0.75 | 0.17 | 0.63 | 6.90 | 0 | 0 | 0 | 6.64 | 0 | 8.39 | 2.74 | 0 | 6.78 |
| 5.65 | 1.04 | 1.23 | 1.26 | 0.22 | 1.16 | 6.83 | 0 | 0 | 0 | 6.18 | 0 | 8.24 | 2.72 | 0 | 7.11 |
| 5.75 | 0.96 | 1.74 | 1.78 | 0.35 | 1.78 | 5.22 | 0 | 0.02 | 0 | 5.11 | 0.02 | 6.23 | 2.24 | 0.01 | 4.13 |
| 5.85 | 0.90 | 2.11 | 2.09 | 0.58 | 2.30 | 3.53 | 0 | 0.06 | 0 | 3.10 | 0.07 | 3.86 | 1.73 | 0.04 | 1.80 |
| 5.95 | 0.90 | 2.15 | 2.15 | 0.83 | 2.35 | 1.65 | 0 | 0.22 | 0 | 1.52 | 0.20 | 1.50 | 1.19 | 0.10 | 0.69 |

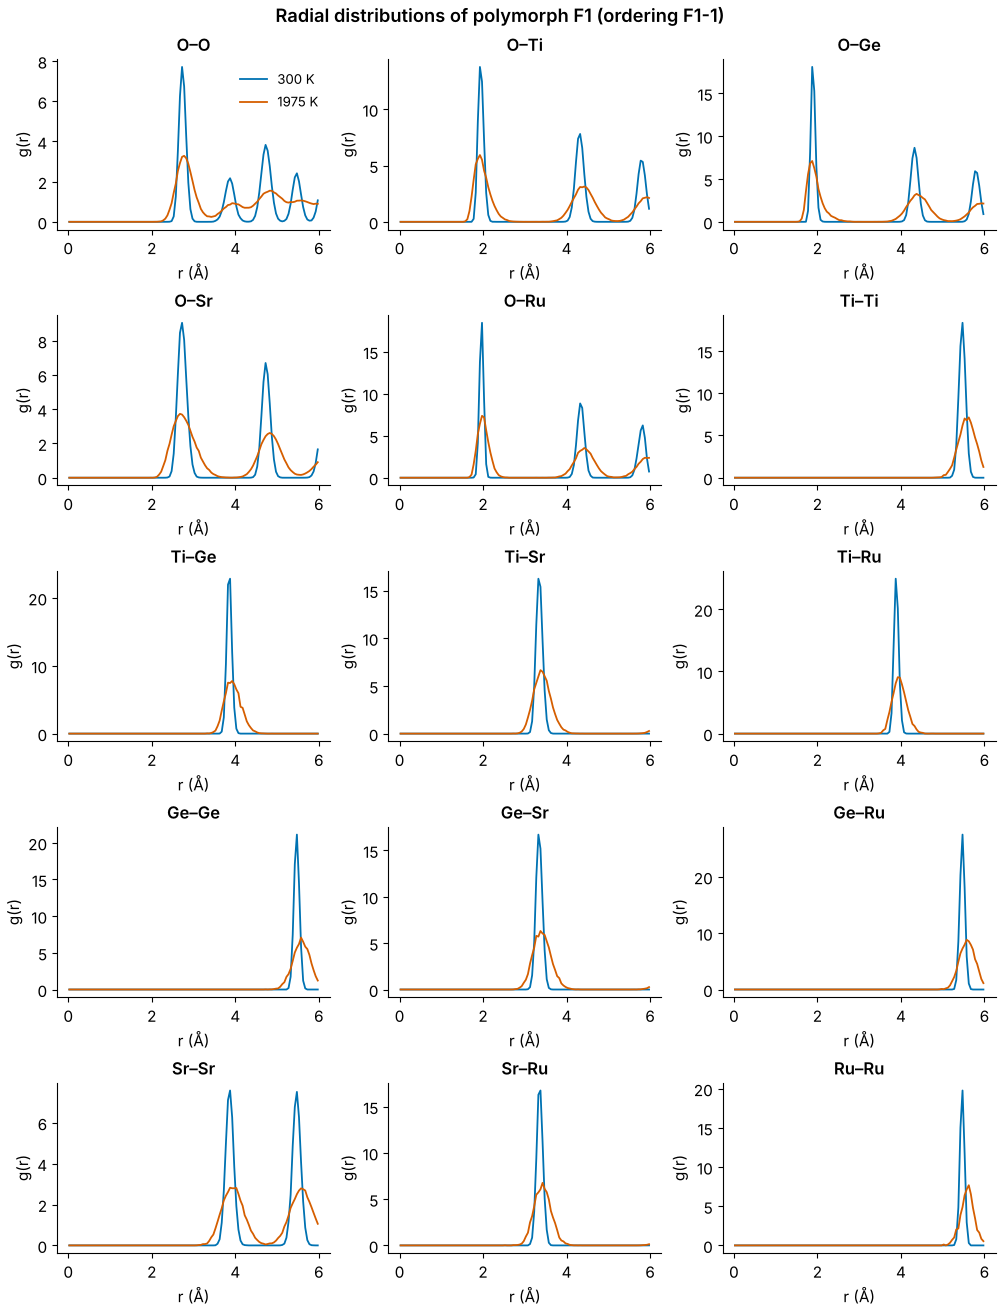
The radial distribution of each pair of elements in polymorph F1 (ordering F1-1), at 300 and 1975 K.

The number of neighbours is the integral of 4πr²ρ g(r) out to the minimum after the first peak, on the finer steps. A peak under 0.8 doesn't count, and a pair is left out unless g(r), smoothed, then falls to under 1 and under 0.6 of the peak within the range gathered.

| T (K) | Pair | Peak (Å) | Height | Minimum (Å) | Of the second round the first | Of the first round the second |
| --- | --- | --- | --- | --- | --- | --- |
| 300 | O–O | 2.73 | 7.7 | 3.25 | 8.00 | 8.00 |
| 725 | O–O | 2.73 | 5.5 | 3.30 | 8.00 | 8.00 |
| 1150 | O–O | 2.78 | 4.4 | 3.35 | 8.03 | 8.03 |
| 1550 | O–O | 2.73 | 3.8 | 3.40 | 8.09 | 8.09 |
| 1975 | O–O | 2.78 | 3.3 | 3.45 | 8.19 | 8.19 |
| 300 | O–Ti | 1.93 | 13.8 | 2.45 | 1.00 | 6.00 |
| 725 | O–Ti | 1.93 | 10.0 | 2.60 | 1.00 | 6.00 |
| 1150 | O–Ti | 1.93 | 7.9 | 2.80 | 1.00 | 6.00 |
| 1550 | O–Ti | 1.93 | 6.7 | 2.95 | 1.00 | 6.00 |
| 1975 | O–Ti | 1.93 | 5.9 | 3.10 | 1.00 | 6.00 |
| 300 | O–Ge | 1.88 | 18.1 | 2.35 | 0.67 | 6.00 |
| 725 | O–Ge | 1.88 | 11.7 | 2.65 | 0.67 | 6.00 |
| 1150 | O–Ge | 1.88 | 9.0 | 2.80 | 0.67 | 6.00 |
| 1550 | O–Ge | 1.88 | 7.8 | 2.95 | 0.67 | 6.00 |
| 1975 | O–Ge | 1.88 | 7.1 | 3.20 | 0.67 | 6.00 |
| 300 | O–Sr | 2.73 | 9.0 | 3.40 | 4.00 | 12.00 |
| 725 | O–Sr | 2.73 | 6.2 | 3.60 | 4.00 | 12.00 |
| 1150 | O–Sr | 2.68 | 4.8 | 3.85 | 4.00 | 12.00 |
| 1550 | O–Sr | 2.68 | 4.2 | 3.95 | 4.00 | 12.00 |
| 1975 | O–Sr | 2.68 | 3.7 | 3.95 | 4.00 | 12.00 |
| 300 | O–Ru | 1.98 | 18.4 | 2.35 | 0.33 | 6.00 |
| 725 | O–Ru | 1.98 | 12.8 | 2.45 | 0.33 | 6.00 |
| 1150 | O–Ru | 1.98 | 9.6 | 2.60 | 0.33 | 6.00 |
| 1550 | O–Ru | 1.98 | 9.0 | 2.70 | 0.33 | 6.00 |
| 1975 | O–Ru | 1.98 | 7.4 | 2.75 | 0.33 | 6.00 |
| 300 | Ti–Ge | 3.88 | 22.8 | 4.25 | 4.00 | 6.00 |
| 725 | Ti–Ge | 3.88 | 15.1 | 4.40 | 4.00 | 6.00 |
| 1150 | Ti–Ge | 3.88 | 11.9 | 4.65 | 4.00 | 6.00 |
| 1550 | Ti–Ge | 3.88 | 9.6 | 4.90 | 4.00 | 6.00 |
| 1975 | Ti–Ge | 3.93 | 7.8 | 5.05 | 4.00 | 6.00 |
| 300 | Ti–Sr | 3.33 | 16.2 | 3.85 | 8.00 | 4.00 |
| 725 | Ti–Sr | 3.38 | 10.9 | 4.10 | 8.00 | 4.00 |
| 1150 | Ti–Sr | 3.38 | 8.6 | 4.20 | 8.00 | 4.00 |
| 1550 | Ti–Sr | 3.38 | 7.7 | 4.45 | 8.00 | 4.00 |
| 1975 | Ti–Sr | 3.38 | 6.7 | 4.55 | 8.00 | 4.00 |
| 300 | Ti–Ru | 3.88 | 24.9 | 4.30 | 2.00 | 6.00 |
| 725 | Ti–Ru | 3.88 | 16.2 | 4.40 | 2.00 | 6.00 |
| 1150 | Ti–Ru | 3.93 | 12.6 | 4.55 | 2.00 | 6.00 |
| 1550 | Ti–Ru | 3.93 | 10.9 | 4.75 | 2.00 | 6.00 |
| 1975 | Ti–Ru | 3.93 | 9.1 | 4.95 | 2.00 | 6.00 |
| 300 | Ge–Ge | 5.48 | 21.1 | 5.85 | 7.50 | 7.50 |
| 300 | Ge–Sr | 3.33 | 16.7 | 3.80 | 8.00 | 2.67 |
| 725 | Ge–Sr | 3.38 | 11.0 | 4.00 | 8.00 | 2.67 |
| 1150 | Ge–Sr | 3.33 | 8.3 | 4.20 | 8.00 | 2.67 |
| 1550 | Ge–Sr | 3.38 | 7.6 | 4.40 | 8.00 | 2.67 |
| 1975 | Ge–Sr | 3.38 | 6.3 | 4.50 | 8.00 | 2.67 |
| 300 | Ge–Ru | 5.48 | 27.5 | 5.85 | 4.50 | 9.00 |
| 300 | Sr–Sr | 3.88 | 7.6 | 4.45 | 6.00 | 6.00 |
| 725 | Sr–Sr | 3.88 | 4.9 | 4.65 | 6.00 | 6.00 |
| 1150 | Sr–Sr | 3.88 | 4.0 | 4.75 | 6.00 | 6.00 |
| 1550 | Sr–Sr | 3.88 | 3.3 | 4.75 | 6.00 | 6.00 |
| 1975 | Sr–Sr | 3.88 | 2.8 | 4.75 | 5.99 | 5.99 |
| 300 | Sr–Ru | 3.38 | 16.7 | 3.80 | 1.33 | 8.00 |
| 725 | Sr–Ru | 3.38 | 11.7 | 4.00 | 1.33 | 8.00 |
| 1150 | Sr–Ru | 3.38 | 8.8 | 4.10 | 1.33 | 8.00 |
| 1550 | Sr–Ru | 3.43 | 7.8 | 4.30 | 1.33 | 8.00 |
| 1975 | Sr–Ru | 3.43 | 6.8 | 4.50 | 1.33 | 8.00 |
| 300 | Ru–Ru | 5.48 | 19.8 | 5.80 | 3.00 | 3.00 |

#### Vibrational spectra

Each element's spectrum is the power of the Fourier transform of its velocities, in overlapping windows of 4 ps, with the frequencies corrected for the time step. For comparison the 1440 harmonic modes of the same box were found at 0 K by finite displacements, up to 25.7 THz, and none is imaginary beyond 0.3i THz. The difference between the two is from expansion and anharmonic motion.

The spectrum of O in 1/THz, smoothed by a Gaussian of σ = 0.30 THz, up to 29.2 THz and without the empty rows:

| THz | Harmonic | 300 K | 725 K | 1150 K | 1550 K | 1975 K |
| --- | --- | --- | --- | --- | --- | --- |
| 0.25 | 0.001 | 0.000 | 0.000 | 0.000 | 0.000 | 0.000 |
| 0.75 | 0.001 | 0.000 | 0.000 | 0.000 | 0.000 | 0.000 |
| 1.25 | 0.004 | 0.000 | 0.000 | 0.001 | 0.001 | 0.002 |
| 1.75 | 0.003 | 0.002 | 0.002 | 0.003 | 0.003 | 0.004 |
| 2.25 | 0.004 | 0.007 | 0.005 | 0.005 | 0.006 | 0.007 |
| 2.75 | 0.012 | 0.010 | 0.008 | 0.008 | 0.009 | 0.011 |
| 3.25 | 0.020 | 0.017 | 0.014 | 0.014 | 0.016 | 0.017 |
| 3.75 | 0.027 | 0.026 | 0.022 | 0.020 | 0.021 | 0.022 |
| 4.25 | 0.028 | 0.028 | 0.027 | 0.027 | 0.029 | 0.032 |
| 4.75 | 0.035 | 0.038 | 0.042 | 0.043 | 0.047 | 0.050 |
| 5.25 | 0.054 | 0.058 | 0.059 | 0.059 | 0.062 | 0.060 |
| 5.75 | 0.070 | 0.065 | 0.065 | 0.062 | 0.062 | 0.061 |
| 6.25 | 0.058 | 0.054 | 0.058 | 0.058 | 0.057 | 0.060 |
| 6.75 | 0.044 | 0.049 | 0.053 | 0.057 | 0.057 | 0.062 |
| 7.25 | 0.048 | 0.056 | 0.059 | 0.060 | 0.063 | 0.066 |
| 7.75 | 0.063 | 0.067 | 0.068 | 0.068 | 0.069 | 0.070 |
| 8.25 | 0.079 | 0.076 | 0.072 | 0.072 | 0.073 | 0.074 |
| 8.75 | 0.074 | 0.076 | 0.071 | 0.074 | 0.077 | 0.078 |
| 9.25 | 0.064 | 0.074 | 0.076 | 0.081 | 0.084 | 0.083 |
| 9.75 | 0.087 | 0.086 | 0.085 | 0.090 | 0.086 | 0.082 |
| 10.25 | 0.086 | 0.083 | 0.082 | 0.083 | 0.078 | 0.076 |
| 10.75 | 0.061 | 0.069 | 0.069 | 0.070 | 0.071 | 0.072 |
| 11.25 | 0.056 | 0.060 | 0.063 | 0.067 | 0.070 | 0.072 |
| 11.75 | 0.058 | 0.058 | 0.066 | 0.069 | 0.069 | 0.072 |
| 12.25 | 0.059 | 0.055 | 0.062 | 0.066 | 0.068 | 0.070 |
| 12.75 | 0.046 | 0.050 | 0.060 | 0.064 | 0.068 | 0.067 |
| 13.25 | 0.046 | 0.050 | 0.061 | 0.064 | 0.066 | 0.065 |
| 13.75 | 0.035 | 0.055 | 0.066 | 0.064 | 0.064 | 0.064 |
| 14.25 | 0.060 | 0.071 | 0.069 | 0.063 | 0.060 | 0.058 |
| 14.75 | 0.084 | 0.071 | 0.061 | 0.055 | 0.054 | 0.051 |
| 15.25 | 0.066 | 0.055 | 0.049 | 0.046 | 0.048 | 0.045 |
| 15.75 | 0.043 | 0.035 | 0.037 | 0.043 | 0.043 | 0.040 |
| 16.25 | 0.020 | 0.023 | 0.038 | 0.044 | 0.041 | 0.036 |
| 16.75 | 0.005 | 0.028 | 0.046 | 0.043 | 0.038 | 0.032 |
| 17.25 | 0.016 | 0.049 | 0.050 | 0.039 | 0.032 | 0.028 |
| 17.75 | 0.057 | 0.068 | 0.043 | 0.031 | 0.027 | 0.026 |
| 18.25 | 0.112 | 0.056 | 0.031 | 0.025 | 0.022 | 0.022 |
| 18.75 | 0.066 | 0.029 | 0.021 | 0.019 | 0.019 | 0.020 |
| 19.25 | 0.013 | 0.015 | 0.016 | 0.016 | 0.017 | 0.018 |
| 19.75 | 0.014 | 0.012 | 0.013 | 0.014 | 0.015 | 0.016 |
| 20.25 | 0.013 | 0.011 | 0.011 | 0.012 | 0.014 | 0.015 |
| 20.75 | 0.005 | 0.010 | 0.010 | 0.011 | 0.013 | 0.015 |
| 21.25 | 0.009 | 0.008 | 0.009 | 0.011 | 0.014 | 0.016 |
| 21.75 | 0.012 | 0.007 | 0.009 | 0.013 | 0.015 | 0.017 |
| 22.25 | 0.007 | 0.006 | 0.011 | 0.016 | 0.018 | 0.019 |
| 22.75 | 0.002 | 0.008 | 0.016 | 0.020 | 0.020 | 0.020 |
| 23.25 | 0.003 | 0.016 | 0.024 | 0.024 | 0.021 | 0.019 |
| 23.75 | 0.018 | 0.031 | 0.031 | 0.024 | 0.019 | 0.016 |
| 24.25 | 0.043 | 0.042 | 0.029 | 0.020 | 0.016 | 0.013 |
| 24.75 | 0.060 | 0.037 | 0.021 | 0.014 | 0.012 | 0.010 |
| 25.25 | 0.044 | 0.021 | 0.012 | 0.010 | 0.009 | 0.008 |
| 25.75 | 0.009 | 0.008 | 0.007 | 0.007 | 0.006 | 0.006 |
| 26.25 | 0.000 | 0.003 | 0.004 | 0.005 | 0.005 | 0.005 |
| 26.75 | 0.000 | 0.002 | 0.003 | 0.004 | 0.004 | 0.004 |
| 27.25 | 0.000 | 0.001 | 0.002 | 0.003 | 0.003 | 0.003 |
| 27.75 | 0.000 | 0.001 | 0.002 | 0.002 | 0.003 | 0.003 |
| 28.25 | 0.000 | 0.001 | 0.001 | 0.002 | 0.002 | 0.002 |
| 28.75 | 0.000 | 0.001 | 0.001 | 0.002 | 0.002 | 0.002 |
| 29.25 | 0.000 | 0.001 | 0.001 | 0.001 | 0.002 | 0.002 |

The spectrum of Ti in 1/THz, smoothed by a Gaussian of σ = 0.30 THz, up to 29.2 THz and without the empty rows:

| THz | Harmonic | 300 K | 725 K | 1150 K | 1550 K | 1975 K |
| --- | --- | --- | --- | --- | --- | --- |
| 0.25 | 0.002 | 0.000 | 0.000 | 0.000 | 0.000 | 0.000 |
| 0.75 | 0.000 | 0.000 | 0.000 | 0.000 | 0.001 | 0.001 |
| 1.25 | 0.000 | 0.001 | 0.001 | 0.001 | 0.002 | 0.004 |
| 1.75 | 0.001 | 0.003 | 0.004 | 0.008 | 0.010 | 0.013 |
| 2.25 | 0.013 | 0.017 | 0.015 | 0.018 | 0.022 | 0.024 |
| 2.75 | 0.026 | 0.031 | 0.027 | 0.028 | 0.035 | 0.040 |
| 3.25 | 0.054 | 0.052 | 0.050 | 0.051 | 0.055 | 0.059 |
| 3.75 | 0.060 | 0.057 | 0.058 | 0.058 | 0.057 | 0.056 |
| 4.25 | 0.024 | 0.028 | 0.034 | 0.039 | 0.043 | 0.050 |
| 4.75 | 0.024 | 0.032 | 0.042 | 0.053 | 0.063 | 0.069 |
| 5.25 | 0.067 | 0.075 | 0.083 | 0.088 | 0.084 | 0.079 |
| 5.75 | 0.094 | 0.090 | 0.089 | 0.084 | 0.076 | 0.075 |
| 6.25 | 0.071 | 0.070 | 0.072 | 0.070 | 0.074 | 0.081 |
| 6.75 | 0.051 | 0.059 | 0.067 | 0.072 | 0.084 | 0.094 |
| 7.25 | 0.054 | 0.075 | 0.089 | 0.095 | 0.105 | 0.108 |
| 7.75 | 0.104 | 0.114 | 0.118 | 0.116 | 0.121 | 0.115 |
| 8.25 | 0.127 | 0.138 | 0.129 | 0.118 | 0.119 | 0.111 |
| 8.75 | 0.104 | 0.125 | 0.118 | 0.110 | 0.109 | 0.108 |
| 9.25 | 0.100 | 0.103 | 0.109 | 0.105 | 0.109 | 0.108 |
| 9.75 | 0.125 | 0.095 | 0.103 | 0.110 | 0.110 | 0.104 |
| 10.25 | 0.119 | 0.097 | 0.107 | 0.114 | 0.100 | 0.090 |
| 10.75 | 0.111 | 0.114 | 0.109 | 0.095 | 0.080 | 0.074 |
| 11.25 | 0.114 | 0.106 | 0.085 | 0.073 | 0.065 | 0.062 |
| 11.75 | 0.086 | 0.076 | 0.061 | 0.063 | 0.058 | 0.054 |
| 12.25 | 0.069 | 0.056 | 0.053 | 0.055 | 0.052 | 0.048 |
| 12.75 | 0.050 | 0.044 | 0.048 | 0.049 | 0.046 | 0.043 |
| 13.25 | 0.041 | 0.039 | 0.041 | 0.042 | 0.041 | 0.040 |
| 13.75 | 0.027 | 0.038 | 0.043 | 0.042 | 0.041 | 0.038 |
| 14.25 | 0.047 | 0.051 | 0.050 | 0.044 | 0.039 | 0.034 |
| 14.75 | 0.072 | 0.062 | 0.049 | 0.039 | 0.033 | 0.028 |
| 15.25 | 0.061 | 0.049 | 0.036 | 0.027 | 0.024 | 0.022 |
| 15.75 | 0.030 | 0.023 | 0.018 | 0.018 | 0.017 | 0.017 |
| 16.25 | 0.008 | 0.008 | 0.010 | 0.013 | 0.013 | 0.014 |
| 16.75 | 0.001 | 0.005 | 0.008 | 0.011 | 0.011 | 0.012 |
| 17.25 | 0.002 | 0.005 | 0.007 | 0.009 | 0.009 | 0.010 |
| 17.75 | 0.005 | 0.006 | 0.006 | 0.007 | 0.007 | 0.009 |
| 18.25 | 0.009 | 0.005 | 0.005 | 0.005 | 0.006 | 0.008 |
| 18.75 | 0.006 | 0.003 | 0.003 | 0.005 | 0.006 | 0.007 |
| 19.25 | 0.001 | 0.002 | 0.003 | 0.004 | 0.005 | 0.006 |
| 19.75 | 0.001 | 0.002 | 0.002 | 0.004 | 0.005 | 0.006 |
| 20.25 | 0.001 | 0.002 | 0.002 | 0.003 | 0.004 | 0.006 |
| 20.75 | 0.001 | 0.002 | 0.002 | 0.003 | 0.004 | 0.005 |
| 21.25 | 0.002 | 0.002 | 0.002 | 0.003 | 0.004 | 0.005 |
| 21.75 | 0.002 | 0.001 | 0.002 | 0.004 | 0.004 | 0.005 |
| 22.25 | 0.001 | 0.001 | 0.003 | 0.004 | 0.005 | 0.005 |
| 22.75 | 0.000 | 0.002 | 0.004 | 0.005 | 0.005 | 0.006 |
| 23.25 | 0.001 | 0.004 | 0.006 | 0.005 | 0.005 | 0.005 |
| 23.75 | 0.005 | 0.008 | 0.007 | 0.005 | 0.004 | 0.004 |
| 24.25 | 0.013 | 0.008 | 0.005 | 0.004 | 0.004 | 0.004 |
| 24.75 | 0.008 | 0.005 | 0.003 | 0.003 | 0.003 | 0.003 |
| 25.25 | 0.002 | 0.002 | 0.002 | 0.002 | 0.002 | 0.003 |
| 25.75 | 0.000 | 0.001 | 0.001 | 0.002 | 0.002 | 0.002 |
| 26.25 | 0.000 | 0.001 | 0.001 | 0.001 | 0.002 | 0.002 |
| 26.75 | 0.000 | 0.001 | 0.001 | 0.001 | 0.001 | 0.002 |
| 27.25 | 0.000 | 0.000 | 0.001 | 0.001 | 0.001 | 0.002 |
| 27.75 | 0.000 | 0.000 | 0.001 | 0.001 | 0.001 | 0.001 |
| 28.25 | 0.000 | 0.000 | 0.001 | 0.001 | 0.001 | 0.001 |
| 28.75 | 0.000 | 0.000 | 0.001 | 0.001 | 0.001 | 0.001 |
| 29.25 | 0.000 | 0.000 | 0.000 | 0.001 | 0.001 | 0.001 |

The spectrum of Ge in 1/THz, smoothed by a Gaussian of σ = 0.30 THz, up to 29.2 THz and without the empty rows:

| THz | Harmonic | 300 K | 725 K | 1150 K | 1550 K | 1975 K |
| --- | --- | --- | --- | --- | --- | --- |
| 0.25 | 0.004 | 0.000 | 0.000 | 0.000 | 0.000 | 0.000 |
| 0.75 | 0.000 | 0.000 | 0.000 | 0.001 | 0.001 | 0.002 |
| 1.25 | 0.000 | 0.000 | 0.001 | 0.002 | 0.004 | 0.008 |
| 1.75 | 0.002 | 0.005 | 0.007 | 0.013 | 0.017 | 0.025 |
| 2.25 | 0.017 | 0.023 | 0.022 | 0.028 | 0.036 | 0.046 |
| 2.75 | 0.026 | 0.033 | 0.030 | 0.036 | 0.052 | 0.069 |
| 3.25 | 0.026 | 0.034 | 0.038 | 0.052 | 0.070 | 0.091 |
| 3.75 | 0.030 | 0.038 | 0.050 | 0.063 | 0.077 | 0.095 |
| 4.25 | 0.031 | 0.037 | 0.053 | 0.067 | 0.089 | 0.106 |
| 4.75 | 0.052 | 0.065 | 0.089 | 0.120 | 0.159 | 0.168 |
| 5.25 | 0.134 | 0.155 | 0.187 | 0.217 | 0.225 | 0.203 |
| 5.75 | 0.216 | 0.211 | 0.230 | 0.214 | 0.194 | 0.164 |
| 6.25 | 0.173 | 0.166 | 0.169 | 0.152 | 0.130 | 0.116 |
| 6.75 | 0.139 | 0.120 | 0.119 | 0.110 | 0.091 | 0.088 |
| 7.25 | 0.099 | 0.095 | 0.104 | 0.095 | 0.080 | 0.078 |
| 7.75 | 0.101 | 0.103 | 0.097 | 0.087 | 0.075 | 0.073 |
| 8.25 | 0.114 | 0.104 | 0.084 | 0.079 | 0.071 | 0.067 |
| 8.75 | 0.101 | 0.092 | 0.075 | 0.073 | 0.067 | 0.063 |
| 9.25 | 0.088 | 0.083 | 0.074 | 0.069 | 0.065 | 0.062 |
| 9.75 | 0.078 | 0.079 | 0.075 | 0.069 | 0.064 | 0.057 |
| 10.25 | 0.068 | 0.078 | 0.077 | 0.069 | 0.056 | 0.048 |
| 10.75 | 0.077 | 0.089 | 0.078 | 0.056 | 0.047 | 0.040 |
| 11.25 | 0.093 | 0.082 | 0.059 | 0.043 | 0.039 | 0.035 |
| 11.75 | 0.056 | 0.055 | 0.039 | 0.037 | 0.033 | 0.031 |
| 12.25 | 0.042 | 0.035 | 0.031 | 0.031 | 0.029 | 0.028 |
| 12.75 | 0.033 | 0.027 | 0.026 | 0.026 | 0.026 | 0.025 |
| 13.25 | 0.028 | 0.024 | 0.022 | 0.023 | 0.024 | 0.023 |
| 13.75 | 0.017 | 0.022 | 0.024 | 0.022 | 0.023 | 0.023 |
| 14.25 | 0.029 | 0.028 | 0.027 | 0.024 | 0.023 | 0.021 |
| 14.75 | 0.037 | 0.033 | 0.027 | 0.023 | 0.021 | 0.019 |
| 15.25 | 0.036 | 0.029 | 0.021 | 0.017 | 0.017 | 0.016 |
| 15.75 | 0.021 | 0.015 | 0.011 | 0.012 | 0.012 | 0.012 |
| 16.25 | 0.005 | 0.005 | 0.006 | 0.008 | 0.009 | 0.009 |
| 16.75 | 0.000 | 0.002 | 0.004 | 0.006 | 0.007 | 0.008 |
| 17.25 | 0.000 | 0.002 | 0.003 | 0.004 | 0.005 | 0.007 |
| 17.75 | 0.001 | 0.001 | 0.002 | 0.003 | 0.004 | 0.006 |
| 18.25 | 0.002 | 0.001 | 0.002 | 0.003 | 0.004 | 0.005 |
| 18.75 | 0.001 | 0.001 | 0.002 | 0.003 | 0.004 | 0.005 |
| 19.25 | 0.000 | 0.001 | 0.002 | 0.003 | 0.003 | 0.004 |
| 19.75 | 0.000 | 0.001 | 0.002 | 0.003 | 0.003 | 0.004 |
| 20.25 | 0.000 | 0.001 | 0.002 | 0.002 | 0.003 | 0.004 |
| 20.75 | 0.000 | 0.001 | 0.002 | 0.002 | 0.003 | 0.003 |
| 21.25 | 0.001 | 0.001 | 0.001 | 0.002 | 0.003 | 0.003 |
| 21.75 | 0.001 | 0.001 | 0.001 | 0.002 | 0.003 | 0.003 |
| 22.25 | 0.000 | 0.001 | 0.002 | 0.002 | 0.003 | 0.003 |
| 22.75 | 0.000 | 0.001 | 0.002 | 0.003 | 0.003 | 0.004 |
| 23.25 | 0.000 | 0.001 | 0.003 | 0.003 | 0.003 | 0.003 |
| 23.75 | 0.001 | 0.003 | 0.003 | 0.003 | 0.003 | 0.003 |
| 24.25 | 0.003 | 0.004 | 0.003 | 0.003 | 0.002 | 0.003 |
| 24.75 | 0.006 | 0.004 | 0.002 | 0.002 | 0.002 | 0.002 |
| 25.25 | 0.005 | 0.002 | 0.002 | 0.002 | 0.002 | 0.002 |
| 25.75 | 0.001 | 0.001 | 0.001 | 0.001 | 0.001 | 0.001 |
| 26.25 | 0.000 | 0.000 | 0.001 | 0.001 | 0.001 | 0.001 |
| 26.75 | 0.000 | 0.000 | 0.001 | 0.001 | 0.001 | 0.001 |
| 27.25 | 0.000 | 0.000 | 0.000 | 0.001 | 0.001 | 0.001 |
| 27.75 | 0.000 | 0.000 | 0.000 | 0.001 | 0.001 | 0.001 |
| 28.25 | 0.000 | 0.000 | 0.000 | 0.001 | 0.001 | 0.001 |
| 28.75 | 0.000 | 0.000 | 0.000 | 0.000 | 0.001 | 0.001 |
| 29.25 | 0.000 | 0.000 | 0.000 | 0.000 | 0.001 | 0.001 |

The spectrum of Sr in 1/THz, smoothed by a Gaussian of σ = 0.30 THz, up to 29.2 THz and without the empty rows:

| THz | Harmonic | 300 K | 725 K | 1150 K | 1550 K | 1975 K |
| --- | --- | --- | --- | --- | --- | --- |
| 0.25 | 0.004 | 0.000 | 0.000 | 0.000 | 0.000 | 0.000 |
| 0.75 | 0.000 | 0.000 | 0.001 | 0.001 | 0.001 | 0.002 |
| 1.25 | 0.000 | 0.001 | 0.002 | 0.004 | 0.006 | 0.010 |
| 1.75 | 0.004 | 0.011 | 0.013 | 0.023 | 0.027 | 0.035 |
| 2.25 | 0.043 | 0.057 | 0.049 | 0.059 | 0.070 | 0.079 |
| 2.75 | 0.107 | 0.130 | 0.117 | 0.128 | 0.158 | 0.190 |
| 3.25 | 0.389 | 0.360 | 0.357 | 0.361 | 0.381 | 0.405 |
| 3.75 | 0.647 | 0.593 | 0.594 | 0.549 | 0.510 | 0.474 |
| 4.25 | 0.428 | 0.423 | 0.412 | 0.379 | 0.337 | 0.296 |
| 4.75 | 0.142 | 0.161 | 0.156 | 0.160 | 0.158 | 0.151 |
| 5.25 | 0.072 | 0.078 | 0.089 | 0.097 | 0.102 | 0.098 |
| 5.75 | 0.048 | 0.050 | 0.056 | 0.063 | 0.064 | 0.064 |
| 6.25 | 0.022 | 0.027 | 0.033 | 0.039 | 0.039 | 0.042 |
| 6.75 | 0.013 | 0.017 | 0.022 | 0.025 | 0.027 | 0.029 |
| 7.25 | 0.009 | 0.012 | 0.016 | 0.018 | 0.021 | 0.022 |
| 7.75 | 0.008 | 0.011 | 0.013 | 0.014 | 0.016 | 0.017 |
| 8.25 | 0.008 | 0.010 | 0.011 | 0.011 | 0.013 | 0.013 |
| 8.75 | 0.005 | 0.008 | 0.008 | 0.009 | 0.010 | 0.011 |
| 9.25 | 0.004 | 0.006 | 0.007 | 0.008 | 0.009 | 0.009 |
| 9.75 | 0.005 | 0.005 | 0.006 | 0.007 | 0.008 | 0.008 |
| 10.25 | 0.005 | 0.005 | 0.006 | 0.007 | 0.007 | 0.006 |
| 10.75 | 0.004 | 0.005 | 0.005 | 0.005 | 0.005 | 0.005 |
| 11.25 | 0.004 | 0.004 | 0.004 | 0.004 | 0.004 | 0.004 |
| 11.75 | 0.003 | 0.003 | 0.003 | 0.003 | 0.003 | 0.003 |
| 12.25 | 0.003 | 0.003 | 0.003 | 0.003 | 0.003 | 0.003 |
| 12.75 | 0.003 | 0.002 | 0.002 | 0.003 | 0.003 | 0.003 |
| 13.25 | 0.002 | 0.002 | 0.002 | 0.002 | 0.002 | 0.002 |
| 13.75 | 0.001 | 0.002 | 0.002 | 0.002 | 0.002 | 0.002 |
| 14.25 | 0.002 | 0.002 | 0.002 | 0.002 | 0.002 | 0.002 |
| 14.75 | 0.002 | 0.002 | 0.002 | 0.002 | 0.002 | 0.002 |
| 15.25 | 0.002 | 0.002 | 0.001 | 0.001 | 0.001 | 0.001 |
| 15.75 | 0.001 | 0.001 | 0.001 | 0.001 | 0.001 | 0.001 |
| 16.25 | 0.000 | 0.000 | 0.001 | 0.001 | 0.001 | 0.001 |
| 16.75 | 0.000 | 0.000 | 0.000 | 0.001 | 0.001 | 0.001 |
| 17.25 | 0.000 | 0.000 | 0.000 | 0.001 | 0.001 | 0.001 |
| 17.75 | 0.000 | 0.000 | 0.000 | 0.000 | 0.000 | 0.001 |
| 18.25 | 0.000 | 0.000 | 0.000 | 0.000 | 0.000 | 0.001 |
| 23.75 | 0.000 | 0.001 | 0.000 | 0.000 | 0.000 | 0.000 |
| 24.25 | 0.001 | 0.001 | 0.000 | 0.000 | 0.000 | 0.000 |
| 24.75 | 0.001 | 0.000 | 0.000 | 0.000 | 0.000 | 0.000 |

The spectrum of Ru in 1/THz, smoothed by a Gaussian of σ = 0.30 THz, up to 29.2 THz and without the empty rows:

| THz | Harmonic | 300 K | 725 K | 1150 K | 1550 K | 1975 K |
| --- | --- | --- | --- | --- | --- | --- |
| 0.25 | 0.005 | 0.000 | 0.000 | 0.000 | 0.000 | 0.000 |
| 0.75 | 0.000 | 0.000 | 0.000 | 0.000 | 0.001 | 0.001 |
| 1.25 | 0.000 | 0.000 | 0.001 | 0.002 | 0.003 | 0.005 |
| 1.75 | 0.002 | 0.005 | 0.005 | 0.012 | 0.015 | 0.019 |
| 2.25 | 0.019 | 0.026 | 0.020 | 0.027 | 0.032 | 0.031 |
| 2.75 | 0.030 | 0.037 | 0.031 | 0.032 | 0.039 | 0.044 |
| 3.25 | 0.029 | 0.032 | 0.037 | 0.042 | 0.052 | 0.060 |
| 3.75 | 0.041 | 0.044 | 0.054 | 0.057 | 0.068 | 0.074 |
| 4.25 | 0.052 | 0.050 | 0.066 | 0.073 | 0.090 | 0.112 |
| 4.75 | 0.109 | 0.116 | 0.147 | 0.157 | 0.186 | 0.209 |
| 5.25 | 0.244 | 0.247 | 0.264 | 0.246 | 0.237 | 0.225 |
| 5.75 | 0.203 | 0.194 | 0.194 | 0.182 | 0.165 | 0.157 |
| 6.25 | 0.110 | 0.107 | 0.116 | 0.121 | 0.109 | 0.108 |
| 6.75 | 0.090 | 0.079 | 0.084 | 0.087 | 0.078 | 0.082 |
| 7.25 | 0.059 | 0.059 | 0.066 | 0.071 | 0.068 | 0.072 |
| 7.75 | 0.056 | 0.059 | 0.059 | 0.065 | 0.068 | 0.074 |
| 8.25 | 0.063 | 0.058 | 0.056 | 0.064 | 0.078 | 0.079 |
| 8.75 | 0.048 | 0.056 | 0.062 | 0.075 | 0.090 | 0.084 |
| 9.25 | 0.062 | 0.079 | 0.084 | 0.088 | 0.092 | 0.092 |
| 9.75 | 0.098 | 0.098 | 0.096 | 0.098 | 0.092 | 0.082 |
| 10.25 | 0.095 | 0.103 | 0.099 | 0.100 | 0.081 | 0.066 |
| 10.75 | 0.108 | 0.120 | 0.096 | 0.076 | 0.059 | 0.049 |
| 11.25 | 0.106 | 0.099 | 0.068 | 0.052 | 0.043 | 0.037 |
| 11.75 | 0.068 | 0.056 | 0.043 | 0.038 | 0.033 | 0.029 |
| 12.25 | 0.047 | 0.036 | 0.033 | 0.029 | 0.026 | 0.022 |
| 12.75 | 0.032 | 0.027 | 0.025 | 0.021 | 0.020 | 0.019 |
| 13.25 | 0.021 | 0.018 | 0.015 | 0.015 | 0.016 | 0.017 |
| 13.75 | 0.010 | 0.011 | 0.012 | 0.015 | 0.016 | 0.018 |
| 14.25 | 0.010 | 0.011 | 0.013 | 0.016 | 0.018 | 0.017 |
| 14.75 | 0.011 | 0.014 | 0.017 | 0.017 | 0.018 | 0.015 |
| 15.25 | 0.013 | 0.016 | 0.019 | 0.017 | 0.016 | 0.013 |
| 15.75 | 0.016 | 0.015 | 0.016 | 0.016 | 0.013 | 0.011 |
| 16.25 | 0.011 | 0.011 | 0.015 | 0.014 | 0.011 | 0.009 |
| 16.75 | 0.002 | 0.013 | 0.016 | 0.012 | 0.008 | 0.007 |
| 17.25 | 0.010 | 0.022 | 0.013 | 0.009 | 0.006 | 0.006 |
| 17.75 | 0.027 | 0.023 | 0.009 | 0.006 | 0.005 | 0.005 |
| 18.25 | 0.034 | 0.013 | 0.006 | 0.004 | 0.004 | 0.004 |
| 18.75 | 0.015 | 0.006 | 0.004 | 0.003 | 0.003 | 0.003 |
| 19.25 | 0.002 | 0.003 | 0.003 | 0.003 | 0.003 | 0.003 |
| 19.75 | 0.002 | 0.002 | 0.002 | 0.002 | 0.002 | 0.003 |
| 20.25 | 0.002 | 0.002 | 0.002 | 0.002 | 0.002 | 0.003 |
| 20.75 | 0.000 | 0.002 | 0.002 | 0.002 | 0.002 | 0.003 |
| 21.25 | 0.001 | 0.001 | 0.001 | 0.002 | 0.002 | 0.003 |
| 21.75 | 0.002 | 0.001 | 0.001 | 0.002 | 0.003 | 0.003 |
| 22.25 | 0.001 | 0.001 | 0.002 | 0.002 | 0.003 | 0.003 |
| 22.75 | 0.000 | 0.001 | 0.002 | 0.003 | 0.003 | 0.003 |
| 23.25 | 0.000 | 0.002 | 0.004 | 0.004 | 0.003 | 0.003 |
| 23.75 | 0.002 | 0.005 | 0.005 | 0.003 | 0.003 | 0.003 |
| 24.25 | 0.006 | 0.007 | 0.004 | 0.003 | 0.002 | 0.002 |
| 24.75 | 0.011 | 0.006 | 0.003 | 0.002 | 0.002 | 0.002 |
| 25.25 | 0.008 | 0.003 | 0.002 | 0.001 | 0.001 | 0.001 |
| 25.75 | 0.001 | 0.001 | 0.001 | 0.001 | 0.001 | 0.001 |
| 26.25 | 0.000 | 0.001 | 0.001 | 0.001 | 0.001 | 0.001 |
| 26.75 | 0.000 | 0.000 | 0.001 | 0.001 | 0.001 | 0.001 |
| 27.25 | 0.000 | 0.000 | 0.000 | 0.001 | 0.001 | 0.001 |
| 27.75 | 0.000 | 0.000 | 0.000 | 0.000 | 0.001 | 0.001 |
| 28.25 | 0.000 | 0.000 | 0.000 | 0.000 | 0.000 | 0.001 |

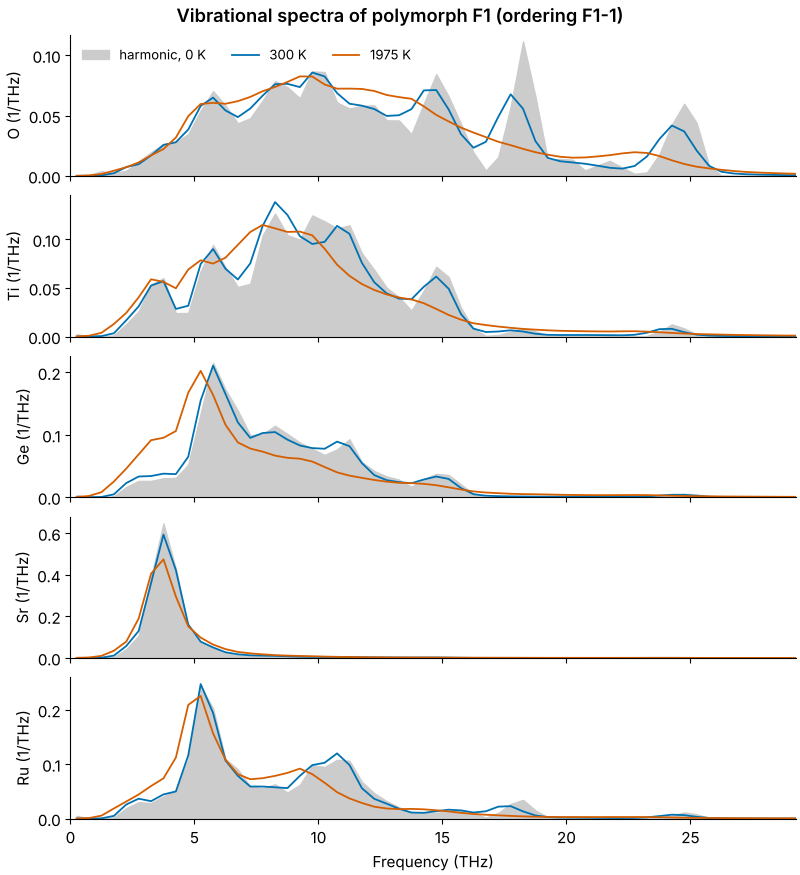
Each element's vibrational spectrum in polymorph F1 (ordering F1-1), from its velocities at 300 and 1975 K, over the harmonic spectrum of the same box at 0 K (grey). Each curve has an area of 1.

Each element's mean frequency is the first moment of its spectrum before smoothing, from 0.2 THz to a quarter above the highest harmonic mode. Broad tails count in it, so it can rise while the peaks fall. The table has it in THz, with the error from the scatter between parts of the run, and its change from the harmonic one.

| Element | Harmonic | 300 K | 725 K | 1150 K | 1550 K | 1975 K |
| --- | --- | --- | --- | --- | --- | --- |
| O | 12.65 | 12.45 ± 0.06 (−1.6%) | 12.30 ± 0.04 (−2.8%) | 12.16 ± 0.06 (−3.9%) | 12.01 ± 0.02 (−5.0%) | 11.89 ± 0.01 (−6.0%) |
| Ti | 9.68 | 9.52 ± 0.02 (−1.7%) | 9.43 ± 0.05 (−2.6%) | 9.38 ± 0.05 (−3.2%) | 9.25 ± 0.04 (−4.5%) | 9.21 ± 0.04 (−4.9%) |
| Ge | 8.38 | 8.27 ± 0.04 (−1.2%) | 8.00 ± 0.05 (−4.5%) | 7.79 ± 0.04 (−7.1%) | 7.58 ± 0.02 (−9.5%) | 7.43 ± 0.05 (−11.3%) |
| Sr | 4.14 | 4.19 ± 0.02 (+1.3%) | 4.25 ± 0.01 (+2.7%) | 4.27 ± 0.01 (+3.3%) | 4.26 ± 0.01 (+3.0%) | 4.22 ± 0.01 (+2.1%) |
| Ru | 8.57 | 8.48 ± 0.05 (−1.1%) | 8.11 ± 0.05 (−5.4%) | 7.92 ± 0.04 (−7.6%) | 7.69 ± 0.04 (−10.3%) | 7.46 ± 0.06 (−12.9%) |

### Over the orderings

Averaged over these orderings, with their spread and their mean error in quadrature, the volume at 300 K is 11.576 ± 0.004 Å³ per atom, the volume's expansion is 42 ± 2 × 10⁻⁶/K and the heat capacity is 3.19 ± 0.04 k per atom.

## Core-level photoemission of Sr6Ti3Ge2RuO18, polymorph F1

A core electron's binding energy is the cost of taking it out, and has two parts. The first is the depth of its level in the ground state, which follows the electrostatic potential at the atom. The second is the energy that the other electrons gain as they screen the hole. The second's change between crystals can outweigh the first's, so both are calculated. What the hole adds to the depth is E(hole) − E(ground) + the level in that supercell + the images' correction, or in a metal less the Fermi level in place of that correction. Softer PAW files move the zero of all levels, so a supercell's level differs from that in the crystal's own cell.

The depths come from the crystal's own cell, in r²SCAN+U at a cutoff of 500 eV, on the structure that r²SCAN+rVV10 relaxed. They are repeated in LAK, a meta-GGA of another design, for an error bar. A level includes exchange and correlation, and feels the potential over its own shell, so its shifts differ from shell to shell, and from those of the electrostatic potential at the core. The holes are made one at a time in supercells, in the same functional at 450 eV with the atoms held, and with softer PAW files for the atoms that only screen. They are made on sites that are picked to differ in depth and in neighbours, and each other site takes the screening of the one that is most like it in both.

Every energy with a hole holds a constant of that atom's PAW file, so the sums below aren't binding energies, and only their differences between crystals or sites have meaning. Each crystal's energies are counted from its own valence top, or from its Fermi level if it has no gap. A spectrometer counts from the Fermi level, whose place in a gap depends on the sample, so a measurement would shift all of one insulator's lines together, and their spacings are the safer test. Spin–orbit partners, multiplets and satellites aren't calculated.

Orderings of polymorph F1: F1-2, Cc, 60 atoms, standing for orderings with 48% of the polymorph's weight at 300 K; F1-1, P1, 60 atoms, standing for orderings with 45% of the polymorph's weight at 300 K. Taken as metals: Sr2TiRuO6. Within 0.1 Å F1-2 has the symmetry C2/c, so small splittings between sites which that makes alike may be left over from the relaxation. Within 0.1 Å F1-1 has the symmetry C2/m, so small splittings between sites which that makes alike may be left over from the relaxation.

Spins in F1-2 are parallel (ferromagnetic), the lowest order found in this cell; in F1-1 are parallel (ferromagnetic), the lowest order found in this cell; in Sr2TiRuO6 are parallel (ferromagnetic), as relaxed, which need not be the lowest order. U − J is 1.7 eV on Ru (set by HSE06's moment), in r²SCAN and LAK alike. The orbitals' filling isn't controlled, so a shell that can be filled in several ways need not be in the lowest, or in the same one in every run. There is no Hubbard U in Sr2TiRuO6, since metals and phases without spin get none, so a comparison between a phase with it and one without mixes two methods, which ± leaves out.

For reference, Sr2TiRuO6, SrGeO3 and SrTiO3 are relaxed in the same way and put through the same calculation, but for the U. They made up the lowest mixture of competing phases at 0 K in the learned potential of the structure search. DFT may favour another mixture, so a sample that split could hold other phases, with other spectra.

### Sr6Ti3Ge2RuO18, polymorph F1, ordering F1-2

Within 0.02 Å its space group is Cc, and its cell of 60 atoms has these vectors in Å, which fix x, y and z: a₁ = (4.7404, -8.1970, -0.0008); a₂ = (4.7404, 8.1970, -0.0008); a₃ = (-3.1732, 0.0000, 8.9277). Each atom's number in VASP's tables for this cell (a supercell has its own), its site and its fractional coordinates are:

(This output is printed above, under “Field gradients and hyperfine fields at the nuclei of Sr6Ti3Ge2RuO18, polymorph F1”.)

(This table is printed above, under “Field gradients and hyperfine fields at the nuclei of Sr6Ti3Ge2RuO18, polymorph F1”.)

The ground state in r²SCAN+U, on a 3×3×3 mesh, where the highest filled level is at 6.4339 and the lowest empty one at 7.4013 eV. Its core levels, by atom, are:

```
       N       E                     dE             d eps       ncg     rms          rms(c)
DAV:  21    -0.822722892171E+03    0.70966E-05   -0.83660E-05 12760   0.554E-02
   1 F= -.82272289E+03 E0= -.82272289E+03  d E =-.161274E-15  mag=     4.0001

the core state eigenenergies are
   1-  1s   -511.5397
   2-  1s   -511.5084
   3-  1s   -511.9903
   4-  1s   -511.8287
   5-  1s   -511.8565
   6-  1s   -511.9506
   7-  1s   -511.5324
   8-  1s   -511.4883
   9-  1s   -511.9021
  10-  1s   -511.5301
  11-  1s   -511.4558
  12-  1s   -511.5490
  13-  1s   -511.9903
  14-  1s   -511.5084
  15-  1s   -511.5397
  16-  1s   -511.4865
  17-  1s   -511.4852
  18-  1s   -511.6301
  19-  1s   -511.5243
  20-  1s   -511.8080
  21-  1s   -511.4964
  22-  1s   -511.5490
  23-  1s   -511.4558
  24-  1s   -511.5301
  25-  1s   -511.9021
  26-  1s   -511.4883
  27-  1s   -511.5324
  28-  1s   -511.9506
  29-  1s   -511.8565
  30-  1s   -511.8287
  31-  1s   -511.4964
  32-  1s   -511.8080
  33-  1s   -511.5243
  34-  1s   -511.6301
  35-  1s   -511.4852
  36-  1s   -511.4865
  37-  1s  -4902.6641  2s   -540.4523  2p   -448.3070
  38-  1s  -4902.6570  2s   -540.4453  2p   -448.3000
  39-  1s  -4902.6641  2s   -540.4523  2p   -448.3070
  40-  1s  -4902.5969  2s   -540.3820  2p   -448.2370
  41-  1s  -4902.6570  2s   -540.4453  2p   -448.3000
  42-  1s  -4902.5969  2s   -540.3820  2p   -448.2370
  43-  1s -11017.6332  2s  -1382.8215  2p  -1211.0908  3s   -166.8090  3p   -113.1559
       3d    -24.7084
  44-  1s -11017.6322  2s  -1382.8213  2p  -1211.0903  3s   -166.8152  3p   -113.1622
       3d    -24.7155
  45-  1s -11017.6332  2s  -1382.8215  2p  -1211.0908  3s   -166.8090  3p   -113.1559
       3d    -24.7084
  46-  1s -11017.6322  2s  -1382.8213  2p  -1211.0903  3s   -166.8152  3p   -113.1622
       3d    -24.7155
  47-  1s -16006.6904  2s  -2173.5693  2p  -1934.7671  3s   -333.0325  3p   -254.6838
       3d   -124.9404
  48-  1s -16006.6752  2s  -2173.5541  2p  -1934.7519  3s   -333.0172  3p   -254.6685
       3d   -124.9251
  49-  1s -16006.5829  2s  -2173.4636  2p  -1934.6611  3s   -332.9304  3p   -254.5818
       3d   -124.8384
  50-  1s -16006.5903  2s  -2173.4710  2p  -1934.6685  3s   -332.9377  3p   -254.5891
       3d   -124.8457
  51-  1s -16006.6904  2s  -2173.5693  2p  -1934.7671  3s   -333.0325  3p   -254.6838
       3d   -124.9404
  52-  1s -16006.5798  2s  -2173.4606  2p  -1934.6581  3s   -332.9276  3p   -254.5790
       3d   -124.8355
  53-  1s -16006.5748  2s  -2173.4555  2p  -1934.6530  3s   -332.9222  3p   -254.5736
       3d   -124.8301
  54-  1s -16006.5903  2s  -2173.4710  2p  -1934.6685  3s   -332.9377  3p   -254.5891
       3d   -124.8457
  55-  1s -16006.5829  2s  -2173.4636  2p  -1934.6611  3s   -332.9304  3p   -254.5818
       3d   -124.8384
  56-  1s -16006.6752  2s  -2173.5541  2p  -1934.7519  3s   -333.0172  3p   -254.6685
       3d   -124.9251
  57-  1s -16006.5748  2s  -2173.4555  2p  -1934.6530  3s   -332.9222  3p   -254.5736
       3d   -124.8301
  58-  1s -16006.5798  2s  -2173.4606  2p  -1934.6581  3s   -332.9276  3p   -254.5790
       3d   -124.8355
  59-  1s -22026.8001  2s  -3181.8895  2p  -2854.5113  3s   -563.4230  3p   -454.5639
       3d   -279.2450
  60-  1s -22026.8001  2s  -3181.8895  2p  -2854.5113  3s   -563.4230  3p   -454.5639
       3d   -279.2450
```

The ground state in LAK+U, on a 3×3×3 mesh, where the highest filled level is at 6.5742 and the lowest empty one at 7.7402 eV. Its core levels, by atom, are:

```
       N       E                     dE             d eps       ncg     rms          rms(c)
DAV:  21    -0.931582825394E+02    0.50552E-05   -0.13877E-05  9296   0.353E-02
   1 F= -.93158283E+02 E0= -.93158283E+02  d E =-.115455E-33  mag=     3.9997

the core state eigenenergies are
   1-  1s   -511.9340
   2-  1s   -511.9057
   3-  1s   -512.3706
   4-  1s   -512.1825
   5-  1s   -512.2177
   6-  1s   -512.3337
   7-  1s   -511.9248
   8-  1s   -511.8855
   9-  1s   -512.2661
  10-  1s   -511.9230
  11-  1s   -511.8499
  12-  1s   -511.9421
  13-  1s   -512.3706
  14-  1s   -511.9057
  15-  1s   -511.9340
  16-  1s   -511.8798
  17-  1s   -511.8814
  18-  1s   -512.0307
  19-  1s   -511.9196
  20-  1s   -512.1662
  21-  1s   -511.8911
  22-  1s   -511.9421
  23-  1s   -511.8499
  24-  1s   -511.9230
  25-  1s   -512.2661
  26-  1s   -511.8855
  27-  1s   -511.9248
  28-  1s   -512.3337
  29-  1s   -512.2177
  30-  1s   -512.1825
  31-  1s   -511.8911
  32-  1s   -512.1662
  33-  1s   -511.9196
  34-  1s   -512.0307
  35-  1s   -511.8814
  36-  1s   -511.8798
  37-  1s  -4910.8133  2s   -544.2307  2p   -452.4309
  38-  1s  -4910.8034  2s   -544.2211  2p   -452.4212
  39-  1s  -4910.8133  2s   -544.2307  2p   -452.4309
  40-  1s  -4910.7439  2s   -544.1593  2p   -452.3596
  41-  1s  -4910.8034  2s   -544.2211  2p   -452.4212
  42-  1s  -4910.7439  2s   -544.1593  2p   -452.3596
  43-  1s -11030.6397  2s  -1389.2915  2p  -1218.3142  3s   -169.9167  3p   -115.9195
       3d    -26.5460
  44-  1s -11030.6395  2s  -1389.2921  2p  -1218.3145  3s   -169.9233  3p   -115.9264
       3d    -26.5536
  45-  1s -11030.6397  2s  -1389.2915  2p  -1218.3142  3s   -169.9167  3p   -115.9195
       3d    -26.5460
  46-  1s -11030.6395  2s  -1389.2921  2p  -1218.3145  3s   -169.9233  3p   -115.9264
       3d    -26.5536
  47-  1s -16023.0838  2s  -2182.0904  2p  -1944.1984  3s   -336.9421  3p   -258.3798
       3d   -128.1485
  48-  1s -16023.0685  2s  -2182.0750  2p  -1944.1830  3s   -336.9267  3p   -258.3644
       3d   -128.1332
  49-  1s -16022.9818  2s  -2181.9899  2p  -1944.0977  3s   -336.8448  3p   -258.2826
       3d   -128.0514
  50-  1s -16022.9882  2s  -2181.9963  2p  -1944.1040  3s   -336.8512  3p   -258.2889
       3d   -128.0577
  51-  1s -16023.0838  2s  -2182.0904  2p  -1944.1984  3s   -336.9421  3p   -258.3798
       3d   -128.1485
  52-  1s -16022.9783  2s  -2181.9864  2p  -1944.0942  3s   -336.8415  3p   -258.2792
       3d   -128.0480
  53-  1s -16022.9723  2s  -2181.9804  2p  -1944.0881  3s   -336.8353  3p   -258.2730
       3d   -128.0418
  54-  1s -16022.9882  2s  -2181.9963  2p  -1944.1040  3s   -336.8512  3p   -258.2889
       3d   -128.0577
  55-  1s -16022.9818  2s  -2181.9899  2p  -1944.0977  3s   -336.8448  3p   -258.2826
       3d   -128.0514
  56-  1s -16023.0685  2s  -2182.0750  2p  -1944.1830  3s   -336.9267  3p   -258.3644
       3d   -128.1332
  57-  1s -16022.9723  2s  -2181.9804  2p  -1944.0881  3s   -336.8353  3p   -258.2730
       3d   -128.0418
  58-  1s -16022.9783  2s  -2181.9864  2p  -1944.0942  3s   -336.8415  3p   -258.2792
       3d   -128.0480
  59-  1s -22046.4775  2s  -3192.5563  2p  -2866.1852  3s   -567.8738  3p   -458.9376
       3d   -283.5964
  60-  1s -22046.4775  2s  -3192.5563  2p  -2866.1852  3s   -567.8738  3p   -458.9376
       3d   -283.5964
```

A level's depth is the highest filled level less its own energy:

| Site | Shell | Depth in r²SCAN (eV) | Depth in LAK (eV) |
| --- | --- | --- | --- |
| O1 | 1s | 517.974 | 518.508 |
| O2 | 1s | 517.942 | 518.480 |
| O3 | 1s | 518.424 | 518.945 |
| O4 | 1s | 518.263 | 518.757 |
| O5 | 1s | 518.290 | 518.792 |
| O6 | 1s | 518.385 | 518.908 |
| O7 | 1s | 517.966 | 518.499 |
| O8 | 1s | 517.922 | 518.460 |
| O9 | 1s | 518.336 | 518.840 |
| O10 | 1s | 517.964 | 518.497 |
| O11 | 1s | 517.890 | 518.424 |
| O12 | 1s | 517.983 | 518.516 |
| O13 | 1s | 517.920 | 518.454 |
| O14 | 1s | 517.919 | 518.456 |
| O15 | 1s | 518.064 | 518.605 |
| O16 | 1s | 517.958 | 518.494 |
| O17 | 1s | 518.242 | 518.740 |
| O18 | 1s | 517.930 | 518.465 |
| Ti1 | 2p | 454.741 | 459.005 |
| Ti2 | 2p | 454.734 | 458.995 |
| Ti3 | 2p | 454.671 | 458.934 |
| Ge1 | 3d | 31.142 | 33.120 |
| Ge2 | 3d | 31.149 | 33.128 |
| Sr1 | 3d | 131.374 | 134.723 |
| Sr2 | 3d | 131.359 | 134.707 |
| Sr3 | 3d | 131.272 | 134.626 |
| Sr4 | 3d | 131.280 | 134.632 |
| Sr5 | 3d | 131.269 | 134.622 |
| Sr6 | 3d | 131.264 | 134.616 |
| Ru1 | 3d | 285.679 | 290.171 |

Its holes are made in a supercell of 60 atoms, in which a hole's images lie at least 9.5 Å away. The electron leaves the cell, whose charge a uniform background cancels.

The charge's images are screened by the electrons' permittivity, which r²SCAN gives, for independent particles and at zero frequency, as:

```
  frequency dependent      REAL DIELECTRIC FUNCTION (independent particle, no local field effects) density-density
     E(ev)        X           Y           Z
  ------------------------------------------------
    0.000000    5.518682    5.637057    5.921214
```

Only the diagonal is shown and used.

With it, Ewald's sum for a point charge in this supercell gives 0.411 eV, which the images have taken off the hole's energy and is added back.

A hole in O3's 1s shell, on a 3×3×3 mesh, with a net moment of 4 μB before it. The net moment is held, since making a hole flips no spin. The settings with the hole are below, and then the last cycles without it and with it.

```
ENCUT = 450
LREAL = Auto
NBANDS = 232
ISMEAR = 0
SIGMA = 0.03
ISPIN = 2
LDAU = True
LDAUL = -1 -1 -1 -1 -1 2
LDAUU = 0.0 0.0 0.0 0.0 0.0 1.7
METAGGA = R2SCAN
ICORELEVEL = 2
CLNT = 1
CLN = 1
CLL = 0
CLZ = 1
NELECT = 444.0
NUPDOWN = 4

       N       E                     dE             d eps       ncg     rms          rms(c)
DAV:  19    -0.751202884674E+03    0.49376E-04   -0.73434E-04 14336   0.745E-02    0.418E-02
DAV:  20    -0.751202897936E+03   -0.13262E-04   -0.11649E-04  8152   0.344E-02
   1 F= -.75120290E+03 E0= -.75120290E+03  d E =-.192184E-71  mag=     4.0001
the core state eigenenergies are
   1-  1s   -513.9613

       N       E                     dE             d eps       ncg     rms          rms(c)
DAV:  24    -0.883213785122E+03   -0.77355E-04   -0.50875E-04 10632   0.576E-02    0.215E-02
DAV:  25    -0.883213773003E+03    0.12119E-04   -0.50801E-04  7816   0.422E-02
   1 F= -.88321377E+03 E0= -.88321377E+03  d E =-.363550E-12  mag=     4.0000
```

VASP's list of core levels for the supercell without the hole has it at -513.9613 eV. So the hole adds (-883.214) − (-751.203) + (-513.961) + 0.411 = -645.561 eV to the level's depth.

A hole in O7's 1s shell, on a 3×3×3 mesh, with a net moment of 4 μB before it. The net moment is held, since making a hole flips no spin. The settings with the hole are below, and then the last cycles without it and with it.

```
ENCUT = 450
LREAL = Auto
NBANDS = 232
ISMEAR = 0
SIGMA = 0.03
ISPIN = 2
LDAU = True
LDAUL = -1 -1 -1 -1 -1 2
LDAUU = 0.0 0.0 0.0 0.0 0.0 1.7
METAGGA = R2SCAN
ICORELEVEL = 2
CLNT = 1
CLN = 1
CLL = 0
CLZ = 1
NELECT = 444.0
NUPDOWN = 4

       N       E                     dE             d eps       ncg     rms          rms(c)
DAV:  19    -0.751205038345E+03    0.44511E-04   -0.67148E-04 14096   0.710E-02    0.415E-02
DAV:  20    -0.751205053715E+03   -0.15370E-04   -0.11168E-04  7888   0.344E-02
   1 F= -.75120505E+03 E0= -.75120505E+03  d E =-.561936E-73  mag=     4.0000
the core state eigenenergies are
   1-  1s   -513.4943

       N       E                     dE             d eps       ncg     rms          rms(c)
DAV:  14    -0.883373208431E+03    0.19189E-04   -0.68578E-04 14304   0.101E-01    0.491E-02
DAV:  15    -0.883373222752E+03   -0.14321E-04   -0.20905E-04 10192   0.524E-02
   1 F= -.88337322E+03 E0= -.88337322E+03  d E =-.414457E-11  mag=     4.0000
```

VASP's list of core levels for the supercell without the hole has it at -513.4943 eV. So the hole adds (-883.373) − (-751.205) + (-513.494) + 0.411 = -645.251 eV to the level's depth.

A hole in Ti1's 2p shell, on a 3×3×3 mesh, with a net moment of 4 μB before it. The net moment is held, since making a hole flips no spin. The settings with the hole are below, and then the last cycles without it and with it.

```
ENCUT = 450
LREAL = Auto
NBANDS = 233
ISMEAR = 0
SIGMA = 0.03
ISPIN = 2
LDAU = True
LDAUL = -1 -1 -1 -1 -1 2
LDAUU = 0.0 0.0 0.0 0.0 0.0 1.7
NELECT = 446.0
METAGGA = R2SCAN
ICORELEVEL = 2
CLNT = 2
CLN = 2
CLL = 1
CLZ = 1
NUPDOWN = 4

       N       E                     dE             d eps       ncg     rms          rms(c)
DAV:  20    -0.753618907716E+03   -0.10438E-03   -0.62849E-04 12358   0.793E-02    0.469E-02
DAV:  21    -0.753618903195E+03    0.45211E-05   -0.63938E-05  7848   0.607E-02
   1 F= -.75361890E+03 E0= -.75361890E+03  d E =-.295585E-28  mag=     3.9997
the core state eigenenergies are
  37-  1s  -4904.4145  2s   -542.2258  2p   -450.0777

       N       E                     dE             d eps       ncg     rms          rms(c)
DAV:  18    -0.100004098851E+04   -0.22145E-04   -0.84920E-04 16776   0.155E-01    0.953E-02
DAV:  19    -0.100004101171E+04   -0.23199E-04   -0.39823E-04 12208   0.812E-02
   1 F= -.10000410E+04 E0= -.10000410E+04  d E =-.651582E-11  mag=     4.0000
```

VASP's list of core levels for the supercell without the hole has it at -450.0777 eV. So the hole adds (-1000.041) − (-753.619) + (-450.078) + 0.411 = -696.089 eV to the level's depth.

A hole in Ti2's 2p shell, on a 3×3×3 mesh, with a net moment of 4 μB before it. The net moment is held, since making a hole flips no spin. The hole pulls an empty level down to the valence top or below it, and the gap, which is negative if an empty level of one spin lies under a filled one of the other, goes from 0.96 to 0.06 eV. Electrons flow into that level, and the charge may spread. The settings with the hole are below, and then the last cycles without it and with it.

```
ENCUT = 450
LREAL = Auto
NBANDS = 233
ISMEAR = 0
SIGMA = 0.03
ISPIN = 2
LDAU = True
LDAUL = -1 -1 -1 -1 -1 2
LDAUU = 0.0 0.0 0.0 0.0 0.0 1.7
NELECT = 446.0
METAGGA = R2SCAN
ICORELEVEL = 2
CLNT = 2
CLN = 2
CLL = 1
CLZ = 1
NUPDOWN = 4

       N       E                     dE             d eps       ncg     rms          rms(c)
DAV:  18    -0.753618854724E+03   -0.79895E-04   -0.71583E-04 17486   0.111E-01    0.513E-02
DAV:  19    -0.753618863783E+03   -0.90591E-05   -0.14185E-04  7928   0.574E-02
   1 F= -.75361886E+03 E0= -.75361886E+03  d E =-.346686E-29  mag=     4.0003
the core state eigenenergies are
  37-  1s  -4904.4078  2s   -542.2184  2p   -450.0705

       N       E                     dE             d eps       ncg     rms          rms(c)
DAV:  26    -0.999974642315E+03   -0.89272E-03   -0.14669E-04  8392   0.525E-02    0.975E-01
DAV:  27    -0.999974636084E+03    0.62310E-05   -0.26707E-05  7592   0.401E-02
   1 F= -.99997464E+03 E0= -.99997392E+03  d E =-.142787E-02  mag=     4.0000
```

VASP's list of core levels for the supercell without the hole has it at -450.0705 eV. So the hole adds (-999.974) − (-753.619) + (-450.070) + 0.411 = -696.015 eV to the level's depth.

A hole in Ge2's 3d shell, on a 3×3×3 mesh, with a net moment of 4 μB before it. The net moment is held, since making a hole flips no spin. The settings with the hole are below, and then the last cycles without it and with it.

```
ENCUT = 450
LREAL = Auto
NBANDS = 232
ISMEAR = 0
SIGMA = 0.03
ISPIN = 2
LDAU = True
LDAUL = -1 -1 -1 -1 -1 2
LDAUU = 0.0 0.0 0.0 0.0 0.0 1.7
METAGGA = R2SCAN
ICORELEVEL = 2
CLNT = 3
CLN = 3
CLL = 2
CLZ = 1
NELECT = 444.0
NUPDOWN = 4

       N       E                     dE             d eps       ncg     rms          rms(c)
DAV:  19    -0.751233142550E+03    0.33951E-04   -0.72653E-04 13816   0.719E-02    0.400E-02
DAV:  20    -0.751233157995E+03   -0.15445E-04   -0.91635E-05  7760   0.338E-02
   1 F= -.75123316E+03 E0= -.75123316E+03  d E =-.576897E-13  mag=     4.0000
the core state eigenenergies are
  43-  1s -11019.4922  2s  -1384.6820  2p  -1212.9510  3s   -168.6775  3p   -115.0247
       3d    -26.5784

       N       E                     dE             d eps       ncg     rms          rms(c)
DAV:  12    -0.768149926689E+03   -0.17070E-03   -0.17534E-03 18600   0.119E-01    0.746E-02
DAV:  13    -0.768149940663E+03   -0.13974E-04   -0.38104E-04 12736   0.592E-02
   1 F= -.76814994E+03 E0= -.76814994E+03  d E =-.207572E-17  mag=     4.0000
```

VASP's list of core levels for the supercell without the hole has it at -26.5784 eV. So the hole adds (-768.150) − (-751.233) + (-26.578) + 0.411 = -43.084 eV to the level's depth.

A hole in Sr1's 3d shell, on a 3×3×3 mesh, with a net moment of 4 μB before it. The net moment is held, since making a hole flips no spin. The settings with the hole are below, and then the last cycles without it and with it.

```
ENCUT = 450
LREAL = Auto
NBANDS = 232
ISMEAR = 0
SIGMA = 0.03
ISPIN = 2
LDAU = True
LDAUL = -1 -1 -1 -1 -1 2
LDAUU = 0.0 0.0 0.0 0.0 0.0 1.7
METAGGA = R2SCAN
ICORELEVEL = 2
CLNT = 4
CLN = 3
CLL = 2
CLZ = 1
NELECT = 444.0
NUPDOWN = 4

       N       E                     dE             d eps       ncg     rms          rms(c)
DAV:  18    -0.755962146208E+03   -0.20656E-03   -0.70494E-04 13960   0.945E-02    0.728E-02
DAV:  19    -0.755962125458E+03    0.20750E-04   -0.16008E-04  8904   0.466E-02
   1 F= -.75596213E+03 E0= -.75596213E+03  d E =-.134091E-13  mag=     4.0000
the core state eigenenergies are
  47-  1s -16008.4686  2s  -2175.3471  2p  -1936.5449  3s   -334.8097  3p   -256.4610
       3d   -126.7175

       N       E                     dE             d eps       ncg     rms          rms(c)
DAV:  12    -0.883586920054E+03    0.67895E-04   -0.75638E-04 15976   0.910E-02    0.747E-02
DAV:  13    -0.883586918062E+03    0.19924E-05   -0.11755E-04  8208   0.370E-02
   1 F= -.88358692E+03 E0= -.88358692E+03  d E =-.958512E-17  mag=     4.0000
```

VASP's list of core levels for the supercell without the hole has it at -126.7175 eV. So the hole adds (-883.587) − (-755.962) + (-126.718) + 0.411 = -253.931 eV to the level's depth.

A hole in Sr3's 3d shell, on a 3×3×3 mesh, with a net moment of 4 μB before it. The net moment is held, since making a hole flips no spin. The settings with the hole are below, and then the last cycles without it and with it.

```
ENCUT = 450
LREAL = Auto
NBANDS = 232
ISMEAR = 0
SIGMA = 0.03
ISPIN = 2
LDAU = True
LDAUL = -1 -1 -1 -1 -1 2
LDAUU = 0.0 0.0 0.0 0.0 0.0 1.7
METAGGA = R2SCAN
ICORELEVEL = 2
CLNT = 4
CLN = 3
CLL = 2
CLZ = 1
NELECT = 444.0
NUPDOWN = 4

       N       E                     dE             d eps       ncg     rms          rms(c)
DAV:  18    -0.755962453272E+03   -0.13996E-03   -0.96019E-04 15640   0.959E-02    0.794E-02
DAV:  19    -0.755962455643E+03   -0.23709E-05   -0.20976E-04  9232   0.554E-02
   1 F= -.75596246E+03 E0= -.75596246E+03  d E =-.313005E-11  mag=     4.0001
the core state eigenenergies are
  47-  1s -16008.3655  2s  -2175.2452  2p  -1936.4428  3s   -334.7103  3p   -256.3616
       3d   -126.6182

       N       E                     dE             d eps       ncg     rms          rms(c)
DAV:  12    -0.883685534288E+03    0.15011E-03   -0.24717E-03 16904   0.136E-01    0.697E-02
DAV:  13    -0.883685542053E+03   -0.77649E-05   -0.26076E-04 10800   0.487E-02
   1 F= -.88368554E+03 E0= -.88368554E+03  d E =-.176315E-20  mag=     4.0000
```

VASP's list of core levels for the supercell without the hole has it at -126.6182 eV. So the hole adds (-883.686) − (-755.962) + (-126.618) + 0.411 = -253.930 eV to the level's depth.

A hole in Ru1's 3d shell, on a 3×3×3 mesh, with a net moment of 4 μB before it. The atom's own moment goes from 1.10 to 0.53 μB. The net moment is held, since making a hole flips no spin. The settings with the hole are below, and then the last cycles without it and with it.

```
ENCUT = 450
LREAL = Auto
NBANDS = 232
ISMEAR = 0
SIGMA = 0.1
ISPIN = 2
LDAU = True
LDAUL = -1 -1 -1 -1 2 2
LDAUU = 0.0 0.0 0.0 0.0 1.7 1.7
METAGGA = R2SCAN
ICORELEVEL = 2
CLNT = 5
CLN = 3
CLL = 2
CLZ = 1
NELECT = 444.0
NUPDOWN = 4

       N       E                     dE             d eps       ncg     rms          rms(c)
DAV:  19    -0.751218390925E+03    0.39536E-04   -0.69332E-04 13640   0.707E-02    0.411E-02
DAV:  20    -0.751218409618E+03   -0.18694E-04   -0.10800E-04  7816   0.352E-02
   1 F= -.75121841E+03 E0= -.75121841E+03  d E =-.666630E-12  mag=     4.0000
the core state eigenenergies are
  59-  1s -22028.5904  2s  -3183.6921  2p  -2856.3118  3s   -565.2503  3p   -456.3913
       3d   -281.0709

       N       E                     dE             d eps       ncg     rms          rms(c)
DAV:  18    -0.105907483313E+04    0.94448E-04   -0.25650E-03 15992   0.150E-01    0.942E-02
DAV:  19    -0.105907485699E+04   -0.23859E-04   -0.44905E-04 12752   0.742E-02
   1 F= -.10590749E+04 E0= -.10590749E+04  d E =-.598583E-07  mag=     4.0000
```

VASP's list of core levels for the supercell without the hole has it at -281.0709 eV. So the hole adds (-1059.075) − (-751.218) + (-281.071) + 0.411 = -588.516 eV to the level's depth.

| Site | Depth (eV) | Hole taken from | What it adds (eV) | Sum (eV) |
| --- | --- | --- | --- | --- |
| O1 | 517.974 | O7 | -645.251 | -127.278 |
| O2 | 517.942 | O7 | -645.251 | -127.309 |
| O3 | 518.424 | O3 | -645.561 | -127.137 |
| O4 | 518.263 | O3 | -645.561 | -127.299 |
| O5 | 518.290 | O3 | -645.561 | -127.271 |
| O6 | 518.385 | O3 | -645.561 | -127.177 |
| O7 | 517.966 | O7 | -645.251 | -127.285 |
| O8 | 517.922 | O7 | -645.251 | -127.329 |
| O9 | 518.336 | O3 | -645.561 | -127.225 |
| O10 | 517.964 | O7 | -645.251 | -127.287 |
| O11 | 517.890 | O7 | -645.251 | -127.362 |
| O12 | 517.983 | O7 | -645.251 | -127.269 |
| O13 | 517.920 | O7 | -645.251 | -127.331 |
| O14 | 517.919 | O7 | -645.251 | -127.332 |
| O15 | 518.064 | O7 | -645.251 | -127.187 |
| O16 | 517.958 | O7 | -645.251 | -127.293 |
| O17 | 518.242 | O3 | -645.561 | -127.319 |
| O18 | 517.930 | O7 | -645.251 | -127.321 |
| Ti1 | 454.741 | Ti1 | -696.089 | -241.348 |
| Ti2 | 454.734 | Ti2 | -696.015 | -241.281 |
| Ti3 | 454.671 | Ti1 | -696.089 | -241.418 |
| Ge1 | 31.142 | Ge2 | -43.084 | -11.942 |
| Ge2 | 31.149 | Ge2 | -43.084 | -11.935 |
| Sr1 | 131.374 | Sr1 | -253.931 | -122.557 |
| Sr2 | 131.359 | Sr1 | -253.931 | -122.572 |
| Sr3 | 131.272 | Sr3 | -253.930 | -122.658 |
| Sr4 | 131.280 | Sr3 | -253.930 | -122.651 |
| Sr5 | 131.269 | Sr3 | -253.930 | -122.661 |
| Sr6 | 131.264 | Sr3 | -253.930 | -122.666 |
| Ru1 | 285.679 | Ru1 | -588.516 | -302.837 |

### Sr6Ti3Ge2RuO18, polymorph F1, ordering F1-1

Within 0.02 Å its space group is P1, and its cell of 60 atoms has these vectors in Å, which fix x, y and z: a₁ = (9.4662, 0.0002, -0.0010); a₂ = (-4.7259, 8.2029, -0.0011); a₃ = (-1.5883, -2.7481, 8.9343). Each atom's number in VASP's tables for this cell (a supercell has its own), its site and its fractional coordinates are:

(This output is printed above, under “Field gradients and hyperfine fields at the nuclei of Sr6Ti3Ge2RuO18, polymorph F1”.)

(This table is printed above, under “Field gradients and hyperfine fields at the nuclei of Sr6Ti3Ge2RuO18, polymorph F1”.)

The ground state in r²SCAN+U, on a 3×3×3 mesh, where the highest filled level is at 6.4796 and the lowest empty one at 7.3231 eV. Its core levels, by atom, are:

```
       N       E                     dE             d eps       ncg     rms          rms(c)
DAV:  21    -0.822718247749E+03    0.11300E-04   -0.38210E-05 13536   0.425E-02
   1 F= -.82271825E+03 E0= -.82271825E+03  d E =-.180572E-12  mag=     4.0001

the core state eigenenergies are
   1-  1s   -511.9866
   2-  1s   -511.8508
   3-  1s   -511.5321
   4-  1s   -511.4858
   5-  1s   -511.5329
   6-  1s   -511.4848
   7-  1s   -511.5239
   8-  1s   -511.4576
   9-  1s   -511.4924
  10-  1s   -511.8152
  11-  1s   -511.7998
  12-  1s   -511.9366
  13-  1s   -511.6802
  14-  1s   -511.5655
  15-  1s   -511.6794
  16-  1s   -511.5019
  17-  1s   -511.5153
  18-  1s   -511.5527
  19-  1s   -511.4914
  20-  1s   -511.4575
  21-  1s   -511.5235
  22-  1s   -511.6300
  23-  1s   -511.4419
  24-  1s   -511.6308
  25-  1s   -511.5345
  26-  1s   -511.8502
  27-  1s   -511.9880
  28-  1s   -511.5530
  29-  1s   -511.5148
  30-  1s   -511.5043
  31-  1s   -511.7640
  32-  1s   -511.4088
  33-  1s   -511.7620
  34-  1s   -511.9362
  35-  1s   -511.7973
  36-  1s   -511.8149
  37-  1s  -4902.6795  2s   -540.4669  2p   -448.3217
  38-  1s  -4902.5967  2s   -540.3813  2p   -448.2364
  39-  1s  -4902.7582  2s   -540.5506  2p   -448.4051
  40-  1s  -4902.5969  2s   -540.3814  2p   -448.2364
  41-  1s  -4902.6790  2s   -540.4665  2p   -448.3213
  42-  1s  -4902.5787  2s   -540.3637  2p   -448.2187
  43-  1s -11017.6320  2s  -1382.8197  2p  -1211.0891  3s   -166.8049  3p   -113.1516
       3d    -24.7036
  44-  1s -11017.6248  2s  -1382.8152  2p  -1211.0840  3s   -166.8128  3p   -113.1601
       3d    -24.7141
  45-  1s -11017.6307  2s  -1382.8217  2p  -1211.0903  3s   -166.8259  3p   -113.1734
       3d    -24.7281
  46-  1s -11017.6252  2s  -1382.8157  2p  -1211.0845  3s   -166.8134  3p   -113.1607
       3d    -24.7147
  47-  1s -16006.6825  2s  -2173.5617  2p  -1934.7594  3s   -333.0251  3p   -254.6764
       3d   -124.9329
  48-  1s -16006.4746  2s  -2173.3572  2p  -1934.5544  3s   -332.8278  3p   -254.4792
       3d   -124.7358
  49-  1s -16006.5767  2s  -2173.4575  2p  -1934.6550  3s   -332.9245  3p   -254.5759
       3d   -124.8324
  50-  1s -16006.5877  2s  -2173.4686  2p  -1934.6661  3s   -332.9357  3p   -254.5871
       3d   -124.8436
  51-  1s -16006.4935  2s  -2173.3764  2p  -1934.5736  3s   -332.8476  3p   -254.4991
       3d   -124.7556
  52-  1s -16006.6669  2s  -2173.5460  2p  -1934.7437  3s   -333.0095  3p   -254.6608
       3d   -124.9173
  53-  1s -16006.5822  2s  -2173.4629  2p  -1934.6604  3s   -332.9297  3p   -254.5810
       3d   -124.8376
  54-  1s -16006.6916  2s  -2173.5708  2p  -1934.7685  3s   -333.0341  3p   -254.6854
       3d   -124.9420
  55-  1s -16006.6823  2s  -2173.5614  2p  -1934.7592  3s   -333.0248  3p   -254.6762
       3d   -124.9327
  56-  1s -16006.6697  2s  -2173.5487  2p  -1934.7465  3s   -333.0122  3p   -254.6635
       3d   -124.9200
  57-  1s -16006.6598  2s  -2173.5388  2p  -1934.7366  3s   -333.0022  3p   -254.6535
       3d   -124.9100
  58-  1s -16006.5903  2s  -2173.4712  2p  -1934.6686  3s   -332.9381  3p   -254.5895
       3d   -124.8460
  59-  1s -22026.7856  2s  -3181.8731  2p  -2854.4951  3s   -563.4056  3p   -454.5465
       3d   -279.2276
  60-  1s -22026.7849  2s  -3181.8725  2p  -2854.4944  3s   -563.4049  3p   -454.5459
       3d   -279.2270
```

The ground state in LAK+U, on a 3×3×3 mesh, where the highest filled level is at 6.6212 and the lowest empty one at 7.6670 eV. Its core levels, by atom, are:

```
       N       E                     dE             d eps       ncg     rms          rms(c)
DAV:  21    -0.931594865850E+02    0.66002E-06   -0.19815E-05 13288   0.357E-02
   1 F= -.93159487E+02 E0= -.93159487E+02  d E =-.118662E-18  mag=     3.9996

the core state eigenenergies are
   1-  1s   -512.3659
   2-  1s   -512.2132
   3-  1s   -511.9269
   4-  1s   -511.8804
   5-  1s   -511.9281
   6-  1s   -511.8798
   7-  1s   -511.9237
   8-  1s   -511.8566
   9-  1s   -511.8891
  10-  1s   -512.1720
  11-  1s   -512.1585
  12-  1s   -512.3195
  13-  1s   -512.0813
  14-  1s   -511.9638
  15-  1s   -512.0789
  16-  1s   -511.8984
  17-  1s   -511.9145
  18-  1s   -511.9501
  19-  1s   -511.8901
  20-  1s   -511.8568
  21-  1s   -511.9229
  22-  1s   -512.0351
  23-  1s   -511.8405
  24-  1s   -512.0357
  25-  1s   -511.9304
  26-  1s   -512.2116
  27-  1s   -512.3676
  28-  1s   -511.9500
  29-  1s   -511.9133
  30-  1s   -511.9012
  31-  1s   -512.1223
  32-  1s   -511.8047
  33-  1s   -512.1216
  34-  1s   -512.3190
  35-  1s   -512.1568
  36-  1s   -512.1702
  37-  1s  -4910.8270  2s   -544.2443  2p   -452.4445
  38-  1s  -4910.7410  2s   -544.1564  2p   -452.3567
  39-  1s  -4910.8992  2s   -544.3204  2p   -452.5204
  40-  1s  -4910.7419  2s   -544.1572  2p   -452.3574
  41-  1s  -4910.8259  2s   -544.2434  2p   -452.4436
  42-  1s  -4910.7182  2s   -544.1342  2p   -452.3344
  43-  1s -11030.6406  2s  -1389.2916  2p  -1218.3144  3s   -169.9143  3p   -115.9170
       3d    -26.5431
  44-  1s -11030.6298  2s  -1389.2836  2p  -1218.3058  3s   -169.9189  3p   -115.9221
       3d    -26.5502
  45-  1s -11030.6368  2s  -1389.2912  2p  -1218.3131  3s   -169.9327  3p   -115.9362
       3d    -26.5649
  46-  1s -11030.6304  2s  -1389.2843  2p  -1218.3065  3s   -169.9196  3p   -115.9229
       3d    -26.5509
  47-  1s -16023.0766  2s  -2182.0832  2p  -1944.1912  3s   -336.9350  3p   -258.3726
       3d   -128.1414
  48-  1s -16022.8778  2s  -2181.8875  2p  -1943.9951  3s   -336.7458  3p   -258.1835
       3d   -127.9523
  49-  1s -16022.9758  2s  -2181.9839  2p  -1944.0917  3s   -336.8389  3p   -258.2766
       3d   -128.0454
  50-  1s -16022.9869  2s  -2181.9951  2p  -1944.1029  3s   -336.8502  3p   -258.2879
       3d   -128.0567
  51-  1s -16022.8976  2s  -2181.9077  2p  -1944.0152  3s   -336.7665  3p   -258.2043
       3d   -127.9731
  52-  1s -16023.0610  2s  -2182.0676  2p  -1944.1756  3s   -336.9194  3p   -258.3571
       3d   -128.1259
  53-  1s -16022.9813  2s  -2181.9894  2p  -1944.0971  3s   -336.8441  3p   -258.2818
       3d   -128.0506
  54-  1s -16023.0859  2s  -2182.0925  2p  -1944.2005  3s   -336.9443  3p   -258.3820
       3d   -128.1507
  55-  1s -16023.0763  2s  -2182.0829  2p  -1944.1909  3s   -336.9347  3p   -258.3723
       3d   -128.1411
  56-  1s -16023.0639  2s  -2182.0704  2p  -1944.1784  3s   -336.9222  3p   -258.3599
       3d   -128.1286
  57-  1s -16023.0533  2s  -2182.0598  2p  -1944.1678  3s   -336.9115  3p   -258.3491
       3d   -128.1179
  58-  1s -16022.9894  2s  -2181.9976  2p  -1944.1053  3s   -336.8525  3p   -258.2902
       3d   -128.0590
  59-  1s -22046.4630  2s  -3192.5400  2p  -2866.1691  3s   -567.8566  3p   -458.9204
       3d   -283.5792
  60-  1s -22046.4620  2s  -3192.5391  2p  -2866.1682  3s   -567.8556  3p   -458.9194
       3d   -283.5782
```

A level's depth is the highest filled level less its own energy:

| Site | Shell | Depth in r²SCAN (eV) | Depth in LAK (eV) |
| --- | --- | --- | --- |
| O1 | 1s | 518.466 | 518.987 |
| O2 | 1s | 518.330 | 518.834 |
| O3 | 1s | 518.012 | 518.548 |
| O4 | 1s | 517.965 | 518.502 |
| O5 | 1s | 518.012 | 518.549 |
| O6 | 1s | 517.964 | 518.501 |
| O7 | 1s | 518.004 | 518.545 |
| O8 | 1s | 517.937 | 518.478 |
| O9 | 1s | 517.972 | 518.510 |
| O10 | 1s | 518.295 | 518.793 |
| O11 | 1s | 518.279 | 518.780 |
| O12 | 1s | 518.416 | 518.941 |
| O13 | 1s | 518.160 | 518.703 |
| O14 | 1s | 518.045 | 518.585 |
| O15 | 1s | 518.159 | 518.700 |
| O16 | 1s | 517.981 | 518.520 |
| O17 | 1s | 517.995 | 518.536 |
| O18 | 1s | 518.032 | 518.571 |
| O19 | 1s | 517.971 | 518.511 |
| O20 | 1s | 517.937 | 518.478 |
| O21 | 1s | 518.003 | 518.544 |
| O22 | 1s | 518.110 | 518.656 |
| O23 | 1s | 517.921 | 518.462 |
| O24 | 1s | 518.110 | 518.657 |
| O25 | 1s | 518.014 | 518.552 |
| O26 | 1s | 518.330 | 518.833 |
| O27 | 1s | 518.468 | 518.989 |
| O28 | 1s | 518.033 | 518.571 |
| O29 | 1s | 517.994 | 518.534 |
| O30 | 1s | 517.984 | 518.522 |
| O31 | 1s | 518.244 | 518.744 |
| O32 | 1s | 517.888 | 518.426 |
| O33 | 1s | 518.242 | 518.743 |
| O34 | 1s | 518.416 | 518.940 |
| O35 | 1s | 518.277 | 518.778 |
| O36 | 1s | 518.294 | 518.791 |
| Ti1 | 2p | 454.801 | 459.066 |
| Ti2 | 2p | 454.716 | 458.978 |
| Ti3 | 2p | 454.885 | 459.142 |
| Ti4 | 2p | 454.716 | 458.979 |
| Ti5 | 2p | 454.801 | 459.065 |
| Ti6 | 2p | 454.698 | 458.956 |
| Ge1 | 3d | 31.183 | 33.164 |
| Ge2 | 3d | 31.194 | 33.171 |
| Ge3 | 3d | 31.208 | 33.186 |
| Ge4 | 3d | 31.194 | 33.172 |
| Sr1 | 3d | 131.412 | 134.763 |
| Sr2 | 3d | 131.215 | 134.573 |
| Sr3 | 3d | 131.312 | 134.667 |
| Sr4 | 3d | 131.323 | 134.678 |
| Sr5 | 3d | 131.235 | 134.594 |
| Sr6 | 3d | 131.397 | 134.747 |
| Sr7 | 3d | 131.317 | 134.672 |
| Sr8 | 3d | 131.422 | 134.772 |
| Sr9 | 3d | 131.412 | 134.762 |
| Sr10 | 3d | 131.400 | 134.750 |
| Sr11 | 3d | 131.390 | 134.739 |
| Sr12 | 3d | 131.326 | 134.680 |
| Ru1 | 3d | 285.707 | 290.200 |
| Ru2 | 3d | 285.707 | 290.199 |

Its holes are made in a supercell of 60 atoms, in which a hole's images lie at least 9.5 Å away. The electron leaves the cell, whose charge a uniform background cancels.

The run for its permittivity gave no value, so the images aren't corrected for, and only its lines' spacings can be set against another crystal's.

A hole in O18's 1s shell, on a 3×3×3 mesh, with a net moment of 4 μB before it. The net moment is held, since making a hole flips no spin. The settings with the hole are below, and then the last cycles without it and with it.

```
ENCUT = 450
LREAL = Auto
NBANDS = 232
ISMEAR = 0
SIGMA = 0.03
ISPIN = 2
LDAU = True
LDAUL = -1 -1 -1 -1 -1 2
LDAUU = 0.0 0.0 0.0 0.0 0.0 1.7
METAGGA = R2SCAN
ICORELEVEL = 2
CLNT = 1
CLN = 1
CLL = 0
CLZ = 1
NELECT = 444.0
NUPDOWN = 4

       N       E                     dE             d eps       ncg     rms          rms(c)
DAV:  18    -0.751202964340E+03   -0.10525E-03   -0.70276E-04 12680   0.913E-02    0.680E-02
DAV:  19    -0.751202955010E+03    0.93299E-05   -0.40115E-04 12672   0.591E-02
   1 F= -.75120296E+03 E0= -.75120296E+03  d E =-.659913E-17  mag=     4.0008
the core state eigenenergies are
   1-  1s   -513.5169

       N       E                     dE             d eps       ncg     rms          rms(c)
DAV:  13    -0.883344930354E+03    0.23187E-04   -0.17500E-03 16568   0.139E-01    0.771E-02
DAV:  14    -0.883344926177E+03    0.41768E-05   -0.38661E-04 12456   0.738E-02
   1 F= -.88334493E+03 E0= -.88334493E+03  d E =-.283810E-18  mag=     4.0000
```

VASP's list of core levels for the supercell without the hole has it at -513.5169 eV. So the hole adds (-883.345) − (-751.203) + (-513.517) + 0.000 = -645.659 eV to the level's depth.

A hole in O27's 1s shell, on a 3×3×3 mesh, with a net moment of 4 μB before it. The net moment is held, since making a hole flips no spin. The settings with the hole are below, and then the last cycles without it and with it.

```
ENCUT = 450
LREAL = Auto
NBANDS = 232
ISMEAR = 0
SIGMA = 0.03
ISPIN = 2
LDAU = True
LDAUL = -1 -1 -1 -1 -1 2
LDAUU = 0.0 0.0 0.0 0.0 0.0 1.7
METAGGA = R2SCAN
ICORELEVEL = 2
CLNT = 1
CLN = 1
CLL = 0
CLZ = 1
NELECT = 444.0
NUPDOWN = 4

       N       E                     dE             d eps       ncg     rms          rms(c)
DAV:  18    -0.751200462077E+03   -0.91322E-04   -0.76755E-04 13120   0.970E-02    0.745E-02
DAV:  19    -0.751200452122E+03    0.99552E-05   -0.51529E-04 13256   0.648E-02
   1 F= -.75120045E+03 E0= -.75120045E+03  d E =-.287660E-18  mag=     4.0008
the core state eigenenergies are
   1-  1s   -513.9584

       N       E                     dE             d eps       ncg     rms          rms(c)
DAV:  45    -0.883331184413E+03   -0.51472E-03   -0.15409E-03 10696   0.526E-02    0.125E-01
DAV:  46    -0.883331203479E+03   -0.19066E-04   -0.11692E-04  9384   0.378E-02
   1 F= -.88333120E+03 E0= -.88333120E+03  d E =-.604419E-46  mag=     4.0000
```

VASP's list of core levels for the supercell without the hole has it at -513.9584 eV. So the hole adds (-883.331) − (-751.200) + (-513.958) + 0.000 = -646.089 eV to the level's depth.

A hole in Ti4's 2p shell, on a 3×3×3 mesh, with a net moment of 4 μB before it. The net moment is held, since making a hole flips no spin. The settings with the hole are below, and then the last cycles without it and with it.

```
ENCUT = 450
LREAL = Auto
NBANDS = 233
ISMEAR = 0
SIGMA = 0.03
ISPIN = 2
LDAU = True
LDAUL = -1 -1 -1 -1 -1 2
LDAUU = 0.0 0.0 0.0 0.0 0.0 1.7
NELECT = 446.0
METAGGA = R2SCAN
ICORELEVEL = 2
CLNT = 2
CLN = 2
CLL = 1
CLZ = 1
NUPDOWN = 4

       N       E                     dE             d eps       ncg     rms          rms(c)
DAV:  18    -0.753616847952E+03   -0.13683E-03   -0.99365E-04 20034   0.119E-01    0.681E-02
DAV:  19    -0.753616863919E+03   -0.15967E-04   -0.15640E-04  7848   0.589E-02
   1 F= -.75361686E+03 E0= -.75361686E+03  d E =-.192625E-18  mag=     4.0003
the core state eigenenergies are
  37-  1s  -4904.3411  2s   -542.1490  2p   -450.0012

       N       E                     dE             d eps       ncg     rms          rms(c)
DAV:  24    -0.100015260940E+04   -0.54072E-04   -0.15330E-03 16616   0.121E-01    0.129E-01
DAV:  25    -0.100015262127E+04   -0.11868E-04   -0.18503E-04  8968   0.589E-02
   1 F= -.10001526E+04 E0= -.10001526E+04  d E =-.168435E-13  mag=     4.0000
```

VASP's list of core levels for the supercell without the hole has it at -450.0012 eV. So the hole adds (-1000.153) − (-753.617) + (-450.001) + 0.000 = -696.537 eV to the level's depth.

A hole in Ti5's 2p shell, on a 3×3×3 mesh, with a net moment of 4 μB before it. The net moment is held, since making a hole flips no spin. The settings with the hole are below, and then the last cycles without it and with it.

```
ENCUT = 450
LREAL = Auto
NBANDS = 233
ISMEAR = 0
SIGMA = 0.03
ISPIN = 2
LDAU = True
LDAUL = -1 -1 -1 -1 -1 2
LDAUU = 0.0 0.0 0.0 0.0 0.0 1.7
NELECT = 446.0
METAGGA = R2SCAN
ICORELEVEL = 2
CLNT = 2
CLN = 2
CLL = 1
CLZ = 1
NUPDOWN = 4

       N       E                     dE             d eps       ncg     rms          rms(c)
DAV:  20    -0.753615604645E+03   -0.18006E-03   -0.95466E-04 12384   0.896E-02    0.655E-02
DAV:  21    -0.753615654456E+03   -0.49811E-04   -0.19277E-04  8896   0.570E-02
   1 F= -.75361565E+03 E0= -.75361565E+03  d E =-.183155E-13  mag=     3.9993
the core state eigenenergies are
  37-  1s  -4904.4219  2s   -542.2335  2p   -450.0854

       N       E                     dE             d eps       ncg     rms          rms(c)
DAV:  36    -0.100005932718E+04    0.20326E-03   -0.91328E-05  8648   0.494E-02    0.271E-01
DAV:  37    -0.100005927102E+04    0.56152E-04   -0.36696E-05  7608   0.380E-02
   1 F= -.10000593E+04 E0= -.10000593E+04  d E =-.635498E-11  mag=     4.0000
```

VASP's list of core levels for the supercell without the hole has it at -450.0854 eV. So the hole adds (-1000.059) − (-753.616) + (-450.085) + 0.000 = -696.529 eV to the level's depth.

A hole in Ge2's 3d shell, on a 3×3×3 mesh, with a net moment of 4 μB before it. The net moment is held, since making a hole flips no spin. The settings with the hole are below, and then the last cycles without it and with it.

```
ENCUT = 450
LREAL = Auto
NBANDS = 232
ISMEAR = 0
SIGMA = 0.03
ISPIN = 2
LDAU = True
LDAUL = -1 -1 -1 -1 -1 2
LDAUU = 0.0 0.0 0.0 0.0 0.0 1.7
METAGGA = R2SCAN
ICORELEVEL = 2
CLNT = 3
CLN = 3
CLL = 2
CLZ = 1
NELECT = 444.0
NUPDOWN = 4

       N       E                     dE             d eps       ncg     rms          rms(c)
DAV:  18    -0.751231037956E+03   -0.10998E-03   -0.84810E-04 13384   0.965E-02    0.772E-02
DAV:  19    -0.751231047607E+03   -0.96508E-05   -0.51427E-04 13272   0.613E-02
   1 F= -.75123105E+03 E0= -.75123105E+03  d E =-.518250E-13  mag=     4.0008
the core state eigenenergies are
  43-  1s -11019.4835  2s  -1384.6747  2p  -1212.9435  3s   -168.6737  3p   -115.0210
       3d    -26.5755

       N       E                     dE             d eps       ncg     rms          rms(c)
DAV:  13    -0.768148136170E+03   -0.71072E-04   -0.63089E-04 13176   0.654E-02    0.692E-02
DAV:  14    -0.768148100360E+03    0.35810E-04   -0.14931E-04  8384   0.568E-02
   1 F= -.76814810E+03 E0= -.76814810E+03  d E =-.716567E-15  mag=     4.0000
```

VASP's list of core levels for the supercell without the hole has it at -26.5755 eV. So the hole adds (-768.148) − (-751.231) + (-26.576) + 0.000 = -43.493 eV to the level's depth.

A hole in Sr2's 3d shell, on a 3×3×3 mesh, with a net moment of 4 μB before it. The net moment is held, since making a hole flips no spin. The settings with the hole are below, and then the last cycles without it and with it.

```
ENCUT = 450
LREAL = Auto
NBANDS = 232
ISMEAR = 0
SIGMA = 0.03
ISPIN = 2
LDAU = True
LDAUL = -1 -1 -1 -1 -1 2
LDAUU = 0.0 0.0 0.0 0.0 0.0 1.7
METAGGA = R2SCAN
ICORELEVEL = 2
CLNT = 4
CLN = 3
CLL = 2
CLZ = 1
NELECT = 444.0
NUPDOWN = 4

       N       E                     dE             d eps       ncg     rms          rms(c)
DAV:  18    -0.755960713956E+03   -0.66577E-04   -0.32714E-04 11280   0.685E-02    0.757E-02
DAV:  19    -0.755960724005E+03   -0.10049E-04   -0.54941E-04 13704   0.677E-02
   1 F= -.75596072E+03 E0= -.75596072E+03  d E =-.929449E-14  mag=     4.0004
the core state eigenenergies are
  47-  1s -16008.2577  2s  -2175.1393  2p  -1936.3366  3s   -334.6082  3p   -256.2596
       3d   -126.5162

       N       E                     dE             d eps       ncg     rms          rms(c)
DAV:  12    -0.883782188310E+03    0.19193E-03   -0.18127E-03 16016   0.125E-01    0.139E-01
DAV:  13    -0.883782220939E+03   -0.32629E-04   -0.47573E-04 13984   0.593E-02
   1 F= -.88378222E+03 E0= -.88378222E+03  d E =-.175322E-30  mag=     4.0000
```

VASP's list of core levels for the supercell without the hole has it at -126.5162 eV. So the hole adds (-883.782) − (-755.961) + (-126.516) + 0.000 = -254.338 eV to the level's depth.

A hole in Sr12's 3d shell, on a 3×3×3 mesh, with a net moment of 4 μB before it. The net moment is held, since making a hole flips no spin. The settings with the hole are below, and then the last cycles without it and with it.

```
ENCUT = 450
LREAL = Auto
NBANDS = 232
ISMEAR = 0
SIGMA = 0.03
ISPIN = 2
LDAU = True
LDAUL = -1 -1 -1 -1 -1 2
LDAUU = 0.0 0.0 0.0 0.0 0.0 1.7
METAGGA = R2SCAN
ICORELEVEL = 2
CLNT = 4
CLN = 3
CLL = 2
CLZ = 1
NELECT = 444.0
NUPDOWN = 4

       N       E                     dE             d eps       ncg     rms          rms(c)
DAV:  19    -0.755960464922E+03   -0.81388E-04   -0.31664E-04  9936   0.542E-02    0.489E-02
DAV:  20    -0.755960468335E+03   -0.34126E-05   -0.12248E-04  7616   0.411E-02
   1 F= -.75596047E+03 E0= -.75596047E+03  d E =-.199624E-11  mag=     4.0001
the core state eigenenergies are
  47-  1s -16008.3759  2s  -2175.2552  2p  -1936.4529  3s   -334.7197  3p   -256.3711
       3d   -126.6276

       N       E                     dE             d eps       ncg     rms          rms(c)
DAV:  12    -0.883676937158E+03    0.11002E-03   -0.16981E-03 17808   0.131E-01    0.177E-01
DAV:  13    -0.883676932527E+03    0.46307E-05   -0.33191E-04 11960   0.591E-02
   1 F= -.88367693E+03 E0= -.88367693E+03  d E =-.758543E-18  mag=     4.0000
```

VASP's list of core levels for the supercell without the hole has it at -126.6276 eV. So the hole adds (-883.677) − (-755.960) + (-126.628) + 0.000 = -254.344 eV to the level's depth.

A hole in Ru1's 3d shell, on a 3×3×3 mesh, with a net moment of 4 μB before it. The atom's own moment goes from 1.11 to 0.54 μB. The net moment is held, since making a hole flips no spin. The settings with the hole are below, and then the last cycles without it and with it.

```
ENCUT = 450
LREAL = Auto
NBANDS = 232
ISMEAR = 0
SIGMA = 0.1
ISPIN = 2
LDAU = True
LDAUL = -1 -1 -1 -1 2 2
LDAUU = 0.0 0.0 0.0 0.0 1.7 1.7
METAGGA = R2SCAN
ICORELEVEL = 2
CLNT = 5
CLN = 3
CLL = 2
CLZ = 1
NELECT = 444.0
NUPDOWN = 4

       N       E                     dE             d eps       ncg     rms          rms(c)
DAV:  18    -0.751216411450E+03   -0.13161E-03   -0.86760E-04 13280   0.956E-02    0.691E-02
DAV:  19    -0.751216406379E+03    0.50713E-05   -0.35050E-04 12224   0.573E-02
   1 F= -.75121641E+03 E0= -.75121641E+03  d E =-.160732E-09  mag=     4.0006
the core state eigenenergies are
  59-  1s -22028.5821  2s  -3183.6812  2p  -2856.3012  3s   -565.2369  3p   -456.3779
       3d   -281.0575

       N       E                     dE             d eps       ncg     rms          rms(c)
DAV:  21    -0.105911034217E+04   -0.74731E-04   -0.67012E-04 14272   0.833E-02    0.711E-02
DAV:  22    -0.105911033584E+04    0.63268E-05   -0.13558E-04  9304   0.478E-02
   1 F= -.10591103E+04 E0= -.10591103E+04  d E =-.933415E-06  mag=     4.0000
```

VASP's list of core levels for the supercell without the hole has it at -281.0575 eV. So the hole adds (-1059.110) − (-751.216) + (-281.058) + 0.000 = -588.951 eV to the level's depth.

A hole in Ru2's 3d shell, on a 3×3×3 mesh, with a net moment of 4 μB before it. The atom's own moment goes from 1.11 to 0.54 μB. The net moment is held, since making a hole flips no spin. The settings with the hole are below, and then the last cycles without it and with it.

```
ENCUT = 450
LREAL = Auto
NBANDS = 232
ISMEAR = 0
SIGMA = 0.1
ISPIN = 2
LDAU = True
LDAUL = -1 -1 -1 -1 2 2
LDAUU = 0.0 0.0 0.0 0.0 1.7 1.7
METAGGA = R2SCAN
ICORELEVEL = 2
CLNT = 5
CLN = 3
CLL = 2
CLZ = 1
NELECT = 444.0
NUPDOWN = 4

       N       E                     dE             d eps       ncg     rms          rms(c)
DAV:  18    -0.751216411449E+03   -0.13161E-03   -0.86760E-04 13280   0.956E-02    0.691E-02
DAV:  19    -0.751216406378E+03    0.50711E-05   -0.35050E-04 12224   0.573E-02
   1 F= -.75121641E+03 E0= -.75121641E+03  d E =-.160732E-09  mag=     4.0006
the core state eigenenergies are
  59-  1s -22028.5824  2s  -3183.6815  2p  -2856.3015  3s   -565.2369  3p   -456.3779
       3d   -281.0575

       N       E                     dE             d eps       ncg     rms          rms(c)
DAV:  20    -0.105910898442E+04    0.90948E-04   -0.73118E-04 14480   0.891E-02    0.757E-02
DAV:  21    -0.105910896994E+04    0.14480E-04   -0.29872E-04 12080   0.591E-02
   1 F= -.10591090E+04 E0= -.10591090E+04  d E =-.908970E-06  mag=     4.0000
```

VASP's list of core levels for the supercell without the hole has it at -281.0575 eV. So the hole adds (-1059.109) − (-751.216) + (-281.058) + 0.000 = -588.950 eV to the level's depth.

| Site | Depth (eV) | Hole taken from | What it adds (eV) | Sum (eV) |
| --- | --- | --- | --- | --- |
| O1 | 518.466 | O27 | -646.089 | -127.623 |
| O2 | 518.330 | O27 | -646.089 | -127.759 |
| O3 | 518.012 | O18 | -645.659 | -127.647 |
| O4 | 517.965 | O18 | -645.659 | -127.693 |
| O5 | 518.012 | O18 | -645.659 | -127.646 |
| O6 | 517.964 | O18 | -645.659 | -127.694 |
| O7 | 518.004 | O18 | -645.659 | -127.655 |
| O8 | 517.937 | O18 | -645.659 | -127.722 |
| O9 | 517.972 | O18 | -645.659 | -127.687 |
| O10 | 518.295 | O27 | -646.089 | -127.794 |
| O11 | 518.279 | O27 | -646.089 | -127.810 |
| O12 | 518.416 | O27 | -646.089 | -127.673 |
| O13 | 518.160 | O18 | -645.659 | -127.499 |
| O14 | 518.045 | O18 | -645.659 | -127.614 |
| O15 | 518.159 | O18 | -645.659 | -127.500 |
| O16 | 517.981 | O18 | -645.659 | -127.677 |
| O17 | 517.995 | O18 | -645.659 | -127.664 |
| O18 | 518.032 | O18 | -645.659 | -127.627 |
| O19 | 517.971 | O18 | -645.659 | -127.688 |
| O20 | 517.937 | O18 | -645.659 | -127.722 |
| O21 | 518.003 | O18 | -645.659 | -127.656 |
| O22 | 518.110 | O18 | -645.659 | -127.549 |
| O23 | 517.921 | O18 | -645.659 | -127.737 |
| O24 | 518.110 | O18 | -645.659 | -127.548 |
| O25 | 518.014 | O18 | -645.659 | -127.645 |
| O26 | 518.330 | O27 | -646.089 | -127.759 |
| O27 | 518.468 | O27 | -646.089 | -127.622 |
| O28 | 518.033 | O18 | -645.659 | -127.626 |
| O29 | 517.994 | O18 | -645.659 | -127.664 |
| O30 | 517.984 | O18 | -645.659 | -127.675 |
| O31 | 518.244 | O27 | -646.089 | -127.846 |
| O32 | 517.888 | O18 | -645.659 | -127.770 |
| O33 | 518.242 | O27 | -646.089 | -127.848 |
| O34 | 518.416 | O27 | -646.089 | -127.673 |
| O35 | 518.277 | O27 | -646.089 | -127.812 |
| O36 | 518.294 | O27 | -646.089 | -127.795 |
| Ti1 | 454.801 | Ti4 | -696.537 | -241.736 |
| Ti2 | 454.716 | Ti5 | -696.529 | -241.813 |
| Ti3 | 454.885 | Ti5 | -696.529 | -241.644 |
| Ti4 | 454.716 | Ti4 | -696.537 | -241.821 |
| Ti5 | 454.801 | Ti5 | -696.529 | -241.728 |
| Ti6 | 454.698 | Ti5 | -696.529 | -241.831 |
| Ge1 | 31.183 | Ge2 | -43.493 | -12.309 |
| Ge2 | 31.194 | Ge2 | -43.493 | -12.299 |
| Ge3 | 31.208 | Ge2 | -43.493 | -12.285 |
| Ge4 | 31.194 | Ge2 | -43.493 | -12.298 |
| Sr1 | 131.412 | Sr12 | -254.344 | -122.932 |
| Sr2 | 131.215 | Sr2 | -254.338 | -123.122 |
| Sr3 | 131.312 | Sr12 | -254.344 | -123.032 |
| Sr4 | 131.323 | Sr12 | -254.344 | -123.021 |
| Sr5 | 131.235 | Sr2 | -254.338 | -123.102 |
| Sr6 | 131.397 | Sr12 | -254.344 | -122.947 |
| Sr7 | 131.317 | Sr12 | -254.344 | -123.027 |
| Sr8 | 131.422 | Sr12 | -254.344 | -122.922 |
| Sr9 | 131.412 | Sr12 | -254.344 | -122.932 |
| Sr10 | 131.400 | Sr12 | -254.344 | -122.944 |
| Sr11 | 131.390 | Sr12 | -254.344 | -122.954 |
| Sr12 | 131.326 | Sr12 | -254.344 | -123.018 |
| Ru1 | 285.707 | Ru1 | -588.951 | -303.244 |
| Ru2 | 285.707 | Ru2 | -588.950 | -303.243 |

### Sr2TiRuO6, a competing phase

Within 0.02 Å its space group is I4/m, and its cell of 10 atoms has these vectors in Å, which fix x, y and z: a₁ = (-5.5148, 0.0000, 0.0000); a₂ = (0.0000, 5.5148, 0.0000); a₃ = (2.7574, -2.7574, -3.9130). Each atom's number in VASP's tables for this cell (a supercell has its own), its site and its fractional coordinates are:

(This output is printed above, under “Field gradients and hyperfine fields at the nuclei of Sr6Ti3Ge2RuO18, polymorph F1”.)

(This table is printed above, under “Field gradients and hyperfine fields at the nuclei of Sr6Ti3Ge2RuO18, polymorph F1”.)

The ground state in r²SCAN, on a 7×7×9 mesh, where the Fermi level is at 7.2828 eV. Its core levels, by atom, are:

```
       N       E                     dE             d eps       ncg     rms          rms(c)
DAV:  20    -0.143828426665E+03    0.46778E-06   -0.22420E-06 31580   0.174E-02
   1 F= -.14382843E+03 E0= -.14382230E+03  d E =-.122623E-01  mag=     2.0000

the core state eigenenergies are
   1-  1s   -511.7532
   2-  1s   -511.7394
   3-  1s   -511.7394
   4-  1s   -511.7394
   5-  1s   -511.7394
   6-  1s   -511.7532
   7-  1s  -4902.1798  2s   -539.9267  2p   -447.7843
   8-  1s -16006.7009  2s  -2173.5758  2p  -1934.7742  3s   -333.0316  3p   -254.6827
       3d   -124.9393
   9-  1s -16006.7009  2s  -2173.5758  2p  -1934.7742  3s   -333.0316  3p   -254.6827
       3d   -124.9393
  10-  1s -22026.5408  2s  -3181.6121  2p  -2854.2364  3s   -563.1172  3p   -454.2584
       3d   -278.9416
```

The ground state in LAK, on a 7×7×9 mesh, where the Fermi level is at 7.5332 eV. Its core levels, by atom, are:

```
       N       E                     dE             d eps       ncg     rms          rms(c)
DAV:  20    -0.101055180326E+02   -0.94138E-06   -0.13097E-06 31628   0.244E-02
   1 F= -.10105518E+02 E0= -.10099209E+02  d E =-.126189E-01  mag=     2.0000

the core state eigenenergies are
   1-  1s   -512.1222
   2-  1s   -512.1109
   3-  1s   -512.1109
   4-  1s   -512.1109
   5-  1s   -512.1109
   6-  1s   -512.1222
   7-  1s  -4910.3202  2s   -543.7029  2p   -451.9049
   8-  1s -16023.0845  2s  -2182.0881  2p  -1944.1966  3s   -336.9343  3p   -258.3719
       3d   -128.1406
   9-  1s -16023.0845  2s  -2182.0881  2p  -1944.1966  3s   -336.9343  3p   -258.3719
       3d   -128.1406
  10-  1s -22046.1904  2s  -3192.2482  2p  -2865.8793  3s   -567.5356  3p   -458.5995
       3d   -283.2609
```

A level's depth is the Fermi level less its own energy:

| Site | Shell | Depth in r²SCAN (eV) | Depth in LAK (eV) |
| --- | --- | --- | --- |
| O1 | 1s | 519.036 | 519.655 |
| O2 | 1s | 519.022 | 519.644 |
| Ti1 | 2p | 455.067 | 459.438 |
| Sr1 | 3d | 132.222 | 135.674 |
| Ru1 | 3d | 286.224 | 290.794 |

Its holes are made in a supercell of 60 atoms, in which a hole's images lie at least 9.6 Å away. It has no gap, so the electron stays in the cell, at the Fermi level.

A hole in O1's 1s shell, on a 4×4×4 mesh, with a net moment of 12 μB before it. The settings with the hole are below, and then the last cycles without it and with it.

```
ENCUT = 450
LREAL = Auto
NBANDS = 252
ISMEAR = 0
SIGMA = 0.1
ISPIN = 2
METAGGA = R2SCAN
ICORELEVEL = 2
CLNT = 1
CLN = 1
CLL = 0
CLZ = 1
NELECT = 445.0

       N       E                     dE             d eps       ncg     rms          rms(c)
DAV:  19    -0.792509398749E+03    0.99594E-06   -0.74597E-04 43470   0.652E-02    0.116E-01
DAV:  20    -0.792509367016E+03    0.31733E-04   -0.13169E-04 24300   0.353E-02
   1 F= -.79250937E+03 E0= -.79248267E+03  d E =-.533897E-01  mag=    11.9984
the core state eigenenergies are
   1-  1s   -513.6363

       N       E                     dE             d eps       ncg     rms          rms(c)
DAV:  16    -0.919477616615E+03   -0.18130E-03   -0.14914E-03 41025   0.841E-02    0.204E-01
DAV:  17    -0.919477575014E+03    0.41601E-04   -0.59985E-04 39015   0.685E-02
   1 F= -.91947758E+03 E0= -.91944757E+03  d E =-.600119E-01  mag=    10.9912
```

VASP's list of core levels for the supercell without the hole has it at -513.6363 eV, and that run has its Fermi level at 5.5345 eV. So the hole adds (-919.448) − (-792.483) + (-513.636) − (5.535) = -646.136 eV to the level's depth.

A hole in Ti1's 2p shell, on a 4×4×4 mesh, with a net moment of 12 μB before it. The settings with the hole are below, and then the last cycles without it and with it.

```
ENCUT = 450
LREAL = Auto
NBANDS = 253
ISMEAR = 0
SIGMA = 0.1
ISPIN = 2
NELECT = 447.0
METAGGA = R2SCAN
ICORELEVEL = 2
CLNT = 2
CLN = 2
CLL = 1
CLZ = 1

       N       E                     dE             d eps       ncg     rms          rms(c)
DAV:  20    -0.794923023255E+03    0.42182E-03   -0.14792E-03 49360   0.125E-01    0.175E-01
DAV:  21    -0.794923028948E+03   -0.56931E-05   -0.46858E-04 44648   0.695E-02
   1 F= -.79492303E+03 E0= -.79489635E+03  d E =-.533530E-01  mag=    12.0016
the core state eigenenergies are
  37-  1s  -4903.8549  2s   -541.6212  2p   -449.4763

       N       E                     dE             d eps       ncg     rms          rms(c)
DAV:  15    -0.103703928653E+04    0.75106E-04   -0.32593E-04 36960   0.142E-01    0.777E-02
DAV:  16    -0.103703934004E+04   -0.53513E-04   -0.22467E-04 33232   0.469E-02
   1 F= -.10370393E+04 E0= -.10370131E+04  d E =-.525299E-01  mag=    10.9999
```

VASP's list of core levels for the supercell without the hole has it at -449.4763 eV, and that run has its Fermi level at 5.5746 eV. So the hole adds (-1037.013) − (-794.896) + (-449.476) − (5.575) = -697.168 eV to the level's depth.

A hole in Sr1's 3d shell, on a 4×4×4 mesh, with a net moment of 12 μB before it. The settings with the hole are below, and then the last cycles without it and with it.

```
ENCUT = 450
LREAL = Auto
NBANDS = 252
ISMEAR = 0
SIGMA = 0.1
ISPIN = 2
METAGGA = R2SCAN
ICORELEVEL = 2
CLNT = 3
CLN = 3
CLL = 2
CLZ = 1
NELECT = 445.0

       N       E                     dE             d eps       ncg     rms          rms(c)
DAV:  22    -0.797265325795E+03   -0.40601E-04   -0.14907E-03 38632   0.962E-02    0.120E-01
DAV:  23    -0.797265295478E+03    0.30317E-04   -0.19590E-04 28480   0.477E-02
   1 F= -.79726530E+03 E0= -.79723861E+03  d E =-.533703E-01  mag=    12.0112
the core state eigenenergies are
  43-  1s -16008.3849  2s  -2175.2597  2p  -1936.4580  3s   -334.7155  3p   -256.3666
       3d   -126.6231

       N       E                     dE             d eps       ncg     rms          rms(c)
DAV:  16    -0.919313462845E+03   -0.88163E-04   -0.21557E-03 38464   0.106E-01    0.182E-01
DAV:  17    -0.919313471040E+03   -0.81943E-05   -0.41298E-04 32592   0.487E-02
   1 F= -.91931347E+03 E0= -.91927816E+03  d E =-.706268E-01  mag=    11.0006
```

VASP's list of core levels for the supercell without the hole has it at -126.6231 eV, and that run has its Fermi level at 5.5908 eV. So the hole adds (-919.278) − (-797.239) + (-126.623) − (5.591) = -254.253 eV to the level's depth.

A hole in Ru1's 3d shell, on a 4×4×4 mesh, with a net moment of 12 μB before it. The atom's own moment goes from 1.11 to 0.21 μB. The settings with the hole are below, and then the last cycles without it and with it.

```
ENCUT = 450
LREAL = Auto
NBANDS = 256
ISMEAR = 0
SIGMA = 0.1
ISPIN = 2
NELECT = 453.0
METAGGA = R2SCAN
ICORELEVEL = 2
CLNT = 4
CLN = 3
CLL = 2
CLZ = 1

       N       E                     dE             d eps       ncg     rms          rms(c)
DAV:  24    -0.792352376001E+03   -0.26434E-03   -0.11959E-03 44952   0.110E-01    0.207E-01
DAV:  25    -0.792352339453E+03    0.36548E-04   -0.21380E-04 28992   0.470E-02
   1 F= -.79235234E+03 E0= -.79232564E+03  d E =-.533889E-01  mag=    11.9981
the core state eigenenergies are
  55-  1s -22028.2274  2s  -3183.3131  2p  -2855.9350  3s   -564.8462  3p   -455.9875
       3d   -280.6689

       N       E                     dE             d eps       ncg     rms          rms(c)
DAV:  17    -0.109594978570E+04   -0.71830E-04   -0.36541E-04 34400   0.549E-02    0.722E-02
DAV:  18    -0.109594977645E+04    0.92556E-05   -0.91666E-05 23280   0.383E-02
   1 F= -.10959498E+04 E0= -.10959219E+04  d E =-.557475E-01  mag=    11.0017
```

VASP's list of core levels for the supercell without the hole has it at -280.6689 eV, and that run has its Fermi level at 5.5092 eV. So the hole adds (-1095.922) − (-792.326) + (-280.669) − (5.509) = -589.774 eV to the level's depth.

| Site | Depth (eV) | Hole taken from | What it adds (eV) | Sum (eV) |
| --- | --- | --- | --- | --- |
| O1 | 519.036 | O1 | -646.136 | -127.100 |
| O2 | 519.022 | O1 | -646.136 | -127.114 |
| Ti1 | 455.067 | Ti1 | -697.168 | -242.100 |
| Sr1 | 132.222 | Sr1 | -254.253 | -122.031 |
| Ru1 | 286.224 | Ru1 | -589.774 | -303.550 |

### SrGeO3, a competing phase

Within 0.02 Å its space group is P-1, and its cell of 60 atoms has these vectors in Å, which fix x, y and z: a₁ = (8.6320, -0.0057, 0.0016); a₂ = (2.0634, 9.6974, -0.0108); a₃ = (0.0128, 3.1417, 10.6454). Each atom's number in VASP's tables for this cell (a supercell has its own), its site and its fractional coordinates are:

(This output is printed above, under “Field gradients and hyperfine fields at the nuclei of Sr6Ti3Ge2RuO18, polymorph F1”.)

(This table is printed above, under “Field gradients and hyperfine fields at the nuclei of Sr6Ti3Ge2RuO18, polymorph F1”.)

The ground state in r²SCAN, on a 3×3×2 mesh, where the highest filled level is at 1.7873 and the lowest empty one at 5.9182 eV. Its core levels, by atom, are:

```
       N       E                     dE             d eps       ncg     rms          rms(c)
DAV:   8    -0.770518659364E+03    0.11924E-04   -0.71211E-05  6160   0.304E-02
   1 F= -.77051866E+03 E0= -.77051866E+03  d E =-.766786E-32

the core state eigenenergies are
   1-  1s   -515.6165
   2-  1s   -514.4074
   3-  1s   -514.4628
   4-  1s   -514.5510
   5-  1s   -514.4628
   6-  1s   -515.5962
   7-  1s   -514.3760
   8-  1s   -515.6445
   9-  1s   -515.6560
  10-  1s   -514.3759
  11-  1s   -514.3759
  12-  1s   -514.3600
  13-  1s   -514.5009
  14-  1s   -515.6445
  15-  1s   -514.3949
  16-  1s   -515.5962
  17-  1s   -514.5538
  18-  1s   -515.6715
  19-  1s   -514.3782
  20-  1s   -514.3760
  21-  1s   -514.5538
  22-  1s   -514.3949
  23-  1s   -515.6117
  24-  1s   -514.4190
  25-  1s   -515.6715
  26-  1s   -514.3843
  27-  1s   -515.6560
  28-  1s   -514.5510
  29-  1s   -514.4190
  30-  1s   -514.3782
  31-  1s   -514.5009
  32-  1s   -514.3600
  33-  1s   -515.6165
  34-  1s   -514.4074
  35-  1s   -514.3843
  36-  1s   -515.6117
  37-  1s -11019.5652  2s  -1384.9411  2p  -1213.1843  3s   -169.3197  3p   -115.6874
       3d    -27.3368
  38-  1s -11019.5854  2s  -1384.9607  2p  -1213.2040  3s   -169.3367  3p   -115.7044
       3d    -27.3534
  39-  1s -11019.6009  2s  -1384.9748  2p  -1213.2184  3s   -169.3439  3p   -115.7113
       3d    -27.3592
  40-  1s -11019.5652  2s  -1384.9411  2p  -1213.1843  3s   -169.3196  3p   -115.6874
       3d    -27.3368
  41-  1s -11019.5854  2s  -1384.9607  2p  -1213.2040  3s   -169.3367  3p   -115.7044
       3d    -27.3534
  42-  1s -11019.4853  2s  -1384.8683  2p  -1213.1104  3s   -169.2626  3p   -115.6313
       3d    -27.2846
  43-  1s -11019.6438  2s  -1385.0078  2p  -1213.2534  3s   -169.3354  3p   -115.7011
       3d    -27.3418
  44-  1s -11019.4853  2s  -1384.8683  2p  -1213.1104  3s   -169.2626  3p   -115.6313
       3d    -27.2846
  45-  1s -11019.6010  2s  -1384.9748  2p  -1213.2184  3s   -169.3439  3p   -115.7113
       3d    -27.3593
  46-  1s -11019.5991  2s  -1384.9656  2p  -1213.2107  3s   -169.3068  3p   -115.6731
       3d    -27.3158
  47-  1s -11019.5991  2s  -1384.9656  2p  -1213.2107  3s   -169.3069  3p   -115.6731
       3d    -27.3158
  48-  1s -11019.6438  2s  -1385.0077  2p  -1213.2534  3s   -169.3354  3p   -115.7011
       3d    -27.3418
  49-  1s -16009.2652  2s  -2176.1538  2p  -1937.3504  3s   -335.6304  3p   -257.2821
       3d   -127.5389
  50-  1s -16009.2461  2s  -2176.1316  2p  -1937.3288  3s   -335.5962  3p   -257.2477
       3d   -127.5047
  51-  1s -16009.2348  2s  -2176.1253  2p  -1937.3216  3s   -335.6058  3p   -257.2575
       3d   -127.5143
  52-  1s -16009.2859  2s  -2176.1772  2p  -1937.3734  3s   -335.6608  3p   -257.3125
       3d   -127.5692
  53-  1s -16009.4399  2s  -2176.3246  2p  -1937.5218  3s   -335.7941  3p   -257.4456
       3d   -127.7023
  54-  1s -16009.2652  2s  -2176.1538  2p  -1937.3504  3s   -335.6304  3p   -257.2821
       3d   -127.5389
  55-  1s -16009.2354  2s  -2176.1219  2p  -1937.3190  3s   -335.5889  3p   -257.2403
       3d   -127.4974
  56-  1s -16009.4399  2s  -2176.3246  2p  -1937.5218  3s   -335.7941  3p   -257.4456
       3d   -127.7023
  57-  1s -16009.2461  2s  -2176.1316  2p  -1937.3288  3s   -335.5962  3p   -257.2477
       3d   -127.5047
  58-  1s -16009.2348  2s  -2176.1253  2p  -1937.3216  3s   -335.6058  3p   -257.2575
       3d   -127.5143
  59-  1s -16009.2354  2s  -2176.1219  2p  -1937.3190  3s   -335.5889  3p   -257.2403
       3d   -127.4974
  60-  1s -16009.2859  2s  -2176.1772  2p  -1937.3734  3s   -335.6608  3p   -257.3125
       3d   -127.5692
```

The ground state in LAK, on a 3×3×2 mesh, where the highest filled level is at 1.9252 and the lowest empty one at 6.1098 eV. Its core levels, by atom, are:

```
       N       E                     dE             d eps       ncg     rms          rms(c)
DAV:  13     0.876526272156E+01    0.45013E-05   -0.96316E-06  3360   0.151E-02
   1 F= 0.87652627E+01 E0= 0.87652627E+01  d E =-.667722E-28

the core state eigenenergies are
   1-  1s   -516.1808
   2-  1s   -514.9213
   3-  1s   -514.9710
   4-  1s   -515.0677
   5-  1s   -514.9710
   6-  1s   -516.1442
   7-  1s   -514.8877
   8-  1s   -516.1971
   9-  1s   -516.2194
  10-  1s   -514.8867
  11-  1s   -514.8867
  12-  1s   -514.8752
  13-  1s   -515.0081
  14-  1s   -516.1971
  15-  1s   -514.9092
  16-  1s   -516.1442
  17-  1s   -515.0686
  18-  1s   -516.2276
  19-  1s   -514.8980
  20-  1s   -514.8877
  21-  1s   -515.0686
  22-  1s   -514.9092
  23-  1s   -516.1645
  24-  1s   -514.9361
  25-  1s   -516.2276
  26-  1s   -514.8993
  27-  1s   -516.2194
  28-  1s   -515.0677
  29-  1s   -514.9361
  30-  1s   -514.8980
  31-  1s   -515.0081
  32-  1s   -514.8752
  33-  1s   -516.1808
  34-  1s   -514.9213
  35-  1s   -514.8993
  36-  1s   -516.1645
  37-  1s -11032.5212  2s  -1391.3580  2p  -1220.3548  3s   -172.3909  3p   -118.4156
       3d    -29.1447
  38-  1s -11032.5452  2s  -1391.3813  2p  -1220.3783  3s   -172.4115  3p   -118.4360
       3d    -29.1649
  39-  1s -11032.5628  2s  -1391.3975  2p  -1220.3948  3s   -172.4211  3p   -118.4453
       3d    -29.1732
  40-  1s -11032.5212  2s  -1391.3580  2p  -1220.3548  3s   -172.3909  3p   -118.4156
       3d    -29.1448
  41-  1s -11032.5451  2s  -1391.3813  2p  -1220.3783  3s   -172.4115  3p   -118.4360
       3d    -29.1649
  42-  1s -11032.4459  2s  -1391.2897  2p  -1220.2856  3s   -172.3384  3p   -118.3639
       3d    -29.0971
  43-  1s -11032.6139  2s  -1391.4400  2p  -1220.4393  3s   -172.4247  3p   -118.4475
       3d    -29.1696
  44-  1s -11032.4459  2s  -1391.2897  2p  -1220.2856  3s   -172.3384  3p   -118.3639
       3d    -29.0971
  45-  1s -11032.5628  2s  -1391.3975  2p  -1220.3948  3s   -172.4211  3p   -118.4454
       3d    -29.1732
  46-  1s -11032.5639  2s  -1391.3926  2p  -1220.3912  3s   -172.3907  3p   -118.4141
       3d    -29.1381
  47-  1s -11032.5639  2s  -1391.3926  2p  -1220.3912  3s   -172.3907  3p   -118.4140
       3d    -29.1380
  48-  1s -11032.6139  2s  -1391.4401  2p  -1220.4393  3s   -172.4247  3p   -118.4475
       3d    -29.1697
  49-  1s -16025.6440  2s  -2184.6596  2p  -1946.7666  3s   -339.5239  3p   -260.9620
       3d   -130.7311
  50-  1s -16025.6179  2s  -2184.6311  2p  -1946.7388  3s   -339.4854  3p   -260.9233
       3d   -130.6927
  51-  1s -16025.6089  2s  -2184.6270  2p  -1946.7336  3s   -339.4960  3p   -260.9341
       3d   -130.7032
  52-  1s -16025.6692  2s  -2184.6880  2p  -1946.7945  3s   -339.5599  3p   -260.9981
       3d   -130.7672
  53-  1s -16025.8175  2s  -2184.8300  2p  -1946.9374  3s   -339.6881  3p   -261.1260
       3d   -130.8951
  54-  1s -16025.6440  2s  -2184.6596  2p  -1946.7666  3s   -339.5239  3p   -260.9620
       3d   -130.7311
  55-  1s -16025.6102  2s  -2184.6244  2p  -1946.7319  3s   -339.4808  3p   -260.9188
       3d   -130.6881
  56-  1s -16025.8175  2s  -2184.8300  2p  -1946.9374  3s   -339.6881  3p   -261.1260
       3d   -130.8951
  57-  1s -16025.6179  2s  -2184.6311  2p  -1946.7388  3s   -339.4854  3p   -260.9233
       3d   -130.6927
  58-  1s -16025.6089  2s  -2184.6270  2p  -1946.7336  3s   -339.4960  3p   -260.9341
       3d   -130.7032
  59-  1s -16025.6102  2s  -2184.6244  2p  -1946.7319  3s   -339.4808  3p   -260.9188
       3d   -130.6881
  60-  1s -16025.6692  2s  -2184.6880  2p  -1946.7945  3s   -339.5599  3p   -260.9981
       3d   -130.7672
```

A level's depth is the highest filled level less its own energy:

| Site | Shell | Depth in r²SCAN (eV) | Depth in LAK (eV) |
| --- | --- | --- | --- |
| O1 | 1s | 517.404 | 518.106 |
| O2 | 1s | 516.195 | 516.846 |
| O3 | 1s | 516.250 | 516.896 |
| O4 | 1s | 516.338 | 516.993 |
| O5 | 1s | 517.383 | 518.069 |
| O6 | 1s | 516.163 | 516.813 |
| O7 | 1s | 517.432 | 518.122 |
| O8 | 1s | 517.443 | 518.145 |
| O9 | 1s | 516.163 | 516.812 |
| O10 | 1s | 516.147 | 516.800 |
| O11 | 1s | 516.288 | 516.933 |
| O12 | 1s | 516.182 | 516.834 |
| O13 | 1s | 516.341 | 516.994 |
| O14 | 1s | 517.459 | 518.153 |
| O15 | 1s | 516.165 | 516.823 |
| O16 | 1s | 517.399 | 518.090 |
| O17 | 1s | 516.206 | 516.861 |
| O18 | 1s | 516.172 | 516.825 |
| Ge1 | 3d | 29.124 | 31.070 |
| Ge2 | 3d | 29.141 | 31.090 |
| Ge3 | 3d | 29.147 | 31.098 |
| Ge4 | 3d | 29.072 | 31.022 |
| Ge5 | 3d | 29.129 | 31.095 |
| Ge6 | 3d | 29.103 | 31.063 |
| Sr1 | 3d | 129.326 | 132.656 |
| Sr2 | 3d | 129.292 | 132.618 |
| Sr3 | 3d | 129.302 | 132.628 |
| Sr4 | 3d | 129.356 | 132.692 |
| Sr5 | 3d | 129.490 | 132.820 |
| Sr6 | 3d | 129.285 | 132.613 |

Its holes are made in a supercell of 60 atoms, in which a hole's images lie at least 8.6 Å away. The electron leaves the cell, whose charge a uniform background cancels.

The charge's images are screened by the electrons' permittivity, which r²SCAN gives, for independent particles and at zero frequency, as:

```
  frequency dependent      REAL DIELECTRIC FUNCTION (independent particle, no local field effects) density-density
     E(ev)        X           Y           Z          XY          YZ          ZX
  --------------------------------------------------------------------------------------------------------------
    0.000000    3.113540    3.122919    3.162161   -0.000356    0.013463    0.003129
```

With it, Ewald's sum for a point charge in this supercell gives 0.673 eV, which the images have taken off the hole's energy and is added back.

A hole in O1's 1s shell, on a 2×2×2 mesh. The settings with the hole are below, and then the last cycles without it and with it.

```
ENCUT = 450
LREAL = Auto
NBANDS = 201
ISMEAR = 0
SIGMA = 0.03
METAGGA = R2SCAN
ICORELEVEL = 2
CLNT = 1
CLN = 1
CLL = 0
CLZ = 1
NELECT = 384.0

       N       E                     dE             d eps       ncg     rms          rms(c)
DAV:   8    -0.712757089753E+03   -0.29871E-04   -0.12319E-03  3288   0.954E-02    0.469E-02
DAV:   9    -0.712757072183E+03    0.17569E-04   -0.10977E-04  1824   0.417E-02
   1 F= -.71275707E+03 E0= -.71275707E+03  d E =-.284428E-32
the core state eigenenergies are
   1-  1s   -516.9111

       N       E                     dE             d eps       ncg     rms          rms(c)
DAV:  12    -0.841036238168E+03    0.49094E-04   -0.14604E-03  3360   0.121E-01    0.603E-02
DAV:  13    -0.841036187214E+03    0.50954E-04   -0.43612E-04  3168   0.795E-02
   1 F= -.84103619E+03 E0= -.84103619E+03  d E =-.130923E-29
```

VASP's list of core levels for the supercell without the hole has it at -516.9111 eV. So the hole adds (-841.036) − (-712.757) + (-516.911) + 0.673 = -644.517 eV to the level's depth.

A hole in O10's 1s shell, on a 2×2×2 mesh. The settings with the hole are below, and then the last cycles without it and with it.

```
ENCUT = 450
LREAL = Auto
NBANDS = 201
ISMEAR = 0
SIGMA = 0.03
METAGGA = R2SCAN
ICORELEVEL = 2
CLNT = 1
CLN = 1
CLL = 0
CLZ = 1
NELECT = 384.0

       N       E                     dE             d eps       ncg     rms          rms(c)
DAV:   8    -0.712756977228E+03   -0.14568E-04   -0.64546E-04  3096   0.705E-02    0.340E-02
DAV:   9    -0.712756979500E+03   -0.22719E-05   -0.62484E-05  1824   0.278E-02
   1 F= -.71275698E+03 E0= -.71275698E+03  d E =-.321328E-32
the core state eigenenergies are
   1-  1s   -515.6358

       N       E                     dE             d eps       ncg     rms          rms(c)
DAV:  12    -0.842302779840E+03    0.70395E-04   -0.28125E-03  4320   0.165E-01    0.688E-02
DAV:  13    -0.842302742561E+03    0.37279E-04   -0.33427E-04  2752   0.770E-02
   1 F= -.84230274E+03 E0= -.84230274E+03  d E =-.970457E-24
```

VASP's list of core levels for the supercell without the hole has it at -515.6358 eV. So the hole adds (-842.303) − (-712.757) + (-515.636) + 0.673 = -644.509 eV to the level's depth.

A hole in O11's 1s shell, on a 2×2×2 mesh. The settings with the hole are below, and then the last cycles without it and with it.

```
ENCUT = 450
LREAL = Auto
NBANDS = 201
ISMEAR = 0
SIGMA = 0.03
METAGGA = R2SCAN
ICORELEVEL = 2
CLNT = 1
CLN = 1
CLL = 0
CLZ = 1
NELECT = 384.0

       N       E                     dE             d eps       ncg     rms          rms(c)
DAV:   8    -0.712754476666E+03   -0.15397E-04   -0.72075E-04  3704   0.780E-02    0.347E-02
DAV:   9    -0.712754475855E+03    0.81080E-06   -0.71668E-05  1824   0.314E-02
   1 F= -.71275448E+03 E0= -.71275448E+03  d E =-.372866E-31
the core state eigenenergies are
   1-  1s   -515.7742

       N       E                     dE             d eps       ncg     rms          rms(c)
DAV:  13    -0.842099173154E+03    0.84067E-04   -0.63405E-04  3304   0.940E-02    0.550E-02
DAV:  14    -0.842099143652E+03    0.29502E-04   -0.17341E-04  2448   0.467E-02
   1 F= -.84209914E+03 E0= -.84209914E+03  d E =-.215818E-11
```

VASP's list of core levels for the supercell without the hole has it at -515.7742 eV. So the hole adds (-842.099) − (-712.754) + (-515.774) + 0.673 = -644.446 eV to the level's depth.

A hole in O14's 1s shell, on a 2×2×2 mesh. The settings with the hole are below, and then the last cycles without it and with it.

```
ENCUT = 450
LREAL = Auto
NBANDS = 201
ISMEAR = 0
SIGMA = 0.03
METAGGA = R2SCAN
ICORELEVEL = 2
CLNT = 1
CLN = 1
CLL = 0
CLZ = 1
NELECT = 384.0

       N       E                     dE             d eps       ncg     rms          rms(c)
DAV:   8    -0.712753312695E+03   -0.29560E-04   -0.12994E-03  3424   0.985E-02    0.475E-02
DAV:   9    -0.712753289206E+03    0.23489E-04   -0.11920E-04  1840   0.404E-02
   1 F= -.71275329E+03 E0= -.71275329E+03  d E =-.557174E-33
the core state eigenenergies are
   1-  1s   -516.9676

       N       E                     dE             d eps       ncg     rms          rms(c)
DAV:  13    -0.840968573543E+03    0.93422E-04   -0.45668E-04  3216   0.725E-02    0.628E-02
DAV:  14    -0.840968531971E+03    0.41573E-04   -0.26414E-04  2736   0.524E-02
   1 F= -.84096853E+03 E0= -.84096853E+03  d E =-.132237E-22
```

VASP's list of core levels for the supercell without the hole has it at -516.9676 eV. So the hole adds (-840.969) − (-712.753) + (-516.968) + 0.673 = -644.510 eV to the level's depth.

A hole in Ge1's 3d shell, on a 2×2×2 mesh. The settings with the hole are below, and then the last cycles without it and with it.

```
ENCUT = 450
LREAL = Auto
NBANDS = 201
ISMEAR = 0
SIGMA = 0.03
METAGGA = R2SCAN
ICORELEVEL = 2
CLNT = 2
CLN = 3
CLL = 2
CLZ = 1
NELECT = 384.0

       N       E                     dE             d eps       ncg     rms          rms(c)
DAV:   7    -0.712774884878E+03    0.12562E-03   -0.35983E-03  3303   0.155E-01    0.676E-02
DAV:   8    -0.712774908233E+03   -0.23354E-04   -0.33566E-04  2744   0.445E-02
   1 F= -.71277491E+03 E0= -.71277491E+03  d E =-.101907E-12
the core state eigenenergies are
  37-  1s -11020.7383  2s  -1386.1162  2p  -1214.3590  3s   -170.5001  3p   -116.8682
       3d    -28.5187

       N       E                     dE             d eps       ncg     rms          rms(c)
DAV:  13    -0.727315856342E+03    0.10145E-03   -0.11698E-03  3448   0.115E-01    0.411E-02
DAV:  14    -0.727315850509E+03    0.58333E-05   -0.22455E-04  2639   0.454E-02
   1 F= -.72731585E+03 E0= -.72731585E+03  d E =-.624625E-25
```

VASP's list of core levels for the supercell without the hole has it at -28.5187 eV. So the hole adds (-727.316) − (-712.775) + (-28.519) + 0.673 = -42.387 eV to the level's depth.

A hole in Sr5's 3d shell, on a 2×2×2 mesh. The settings with the hole are below, and then the last cycles without it and with it.

```
ENCUT = 450
LREAL = Auto
NBANDS = 201
ISMEAR = 0
SIGMA = 0.03
METAGGA = R2SCAN
ICORELEVEL = 2
CLNT = 3
CLN = 3
CLL = 2
CLZ = 1
NELECT = 384.0

       N       E                     dE             d eps       ncg     rms          rms(c)
DAV:   7    -0.717496133408E+03    0.82900E-04   -0.39864E-03  3168   0.168E-01    0.691E-02
DAV:   8    -0.717496112194E+03    0.21214E-04   -0.36458E-04  2744   0.500E-02
   1 F= -.71749611E+03 E0= -.71749611E+03  d E =-.142206E-30
the core state eigenenergies are
  49-  1s -16010.5451  2s  -2177.4284  2p  -1938.6257  3s   -336.8954  3p   -258.5468
       3d   -128.8036

       N       E                     dE             d eps       ncg     rms          rms(c)
DAV:  11    -0.842747955091E+03    0.68534E-04   -0.12486E-03  3264   0.103E-01    0.103E-01
DAV:  12    -0.842747999921E+03   -0.44831E-04   -0.17887E-04  2384   0.366E-02
   1 F= -.84274800E+03 E0= -.84274800E+03  d E =-.188984E-37
```

VASP's list of core levels for the supercell without the hole has it at -128.8036 eV. So the hole adds (-842.748) − (-717.496) + (-128.804) + 0.673 = -253.383 eV to the level's depth.

A hole in Sr6's 3d shell, on a 2×2×2 mesh. The settings with the hole are below, and then the last cycles without it and with it.

```
ENCUT = 450
LREAL = Auto
NBANDS = 201
ISMEAR = 0
SIGMA = 0.03
METAGGA = R2SCAN
ICORELEVEL = 2
CLNT = 3
CLN = 3
CLL = 2
CLZ = 1
NELECT = 384.0

       N       E                     dE             d eps       ncg     rms          rms(c)
DAV:   7    -0.717491858014E+03    0.12379E-03   -0.39133E-03  3136   0.165E-01    0.664E-02
DAV:   8    -0.717491861488E+03   -0.34737E-05   -0.33267E-04  2736   0.455E-02
   1 F= -.71749186E+03 E0= -.71749186E+03  d E =-.103338E-30
the core state eigenenergies are
  49-  1s -16010.3389  2s  -2177.2241  2p  -1938.4213  3s   -336.6889  3p   -258.3403
       3d   -128.5973

       N       E                     dE             d eps       ncg     rms          rms(c)
DAV:  12    -0.842969383880E+03    0.63433E-04   -0.46543E-04  3352   0.571E-02    0.604E-02
DAV:  13    -0.842969377093E+03    0.67873E-05   -0.16389E-04  2320   0.425E-02
   1 F= -.84296938E+03 E0= -.84296938E+03  d E =-.640612E-18
```

VASP's list of core levels for the supercell without the hole has it at -128.5973 eV. So the hole adds (-842.969) − (-717.492) + (-128.597) + 0.673 = -253.402 eV to the level's depth.

| Site | Depth (eV) | Hole taken from | What it adds (eV) | Sum (eV) |
| --- | --- | --- | --- | --- |
| O1 | 517.404 | O1 | -644.517 | -127.113 |
| O2 | 516.195 | O10 | -644.509 | -128.314 |
| O3 | 516.250 | O11 | -644.446 | -128.196 |
| O4 | 516.338 | O11 | -644.446 | -128.108 |
| O5 | 517.383 | O14 | -644.510 | -127.126 |
| O6 | 516.163 | O10 | -644.509 | -128.345 |
| O7 | 517.432 | O14 | -644.510 | -127.078 |
| O8 | 517.443 | O1 | -644.517 | -127.074 |
| O9 | 516.163 | O10 | -644.509 | -128.345 |
| O10 | 516.147 | O10 | -644.509 | -128.361 |
| O11 | 516.288 | O11 | -644.446 | -128.158 |
| O12 | 516.182 | O10 | -644.509 | -128.326 |
| O13 | 516.341 | O11 | -644.446 | -128.105 |
| O14 | 517.459 | O14 | -644.510 | -127.051 |
| O15 | 516.165 | O10 | -644.509 | -128.343 |
| O16 | 517.399 | O14 | -644.510 | -127.111 |
| O17 | 516.206 | O10 | -644.509 | -128.302 |
| O18 | 516.172 | O10 | -644.509 | -128.337 |
| Ge1 | 29.124 | Ge1 | -42.387 | -13.263 |
| Ge2 | 29.141 | Ge1 | -42.387 | -13.246 |
| Ge3 | 29.147 | Ge1 | -42.387 | -13.240 |
| Ge4 | 29.072 | Ge1 | -42.387 | -13.315 |
| Ge5 | 29.129 | Ge1 | -42.387 | -13.258 |
| Ge6 | 29.103 | Ge1 | -42.387 | -13.284 |
| Sr1 | 129.326 | Sr5 | -253.383 | -124.056 |
| Sr2 | 129.292 | Sr6 | -253.402 | -124.110 |
| Sr3 | 129.302 | Sr5 | -253.383 | -124.081 |
| Sr4 | 129.356 | Sr5 | -253.383 | -124.026 |
| Sr5 | 129.490 | Sr5 | -253.383 | -123.893 |
| Sr6 | 129.285 | Sr6 | -253.402 | -124.117 |

### SrTiO3, a competing phase

Within 0.02 Å its space group is R3c, and its cell of 10 atoms has these vectors in Å, which fix x, y and z: a₁ = (-2.7583, 4.7775, 0.0000); a₂ = (2.7583, 4.7775, 0.0000); a₃ = (2.7583, -1.5925, -4.5036). Each atom's number in VASP's tables for this cell (a supercell has its own), its site and its fractional coordinates are:

(This output is printed above, under “Field gradients and hyperfine fields at the nuclei of Sr6Ti3Ge2RuO18, polymorph F1”.)

(This table is printed above, under “Field gradients and hyperfine fields at the nuclei of Sr6Ti3Ge2RuO18, polymorph F1”.)

The ground state in r²SCAN, on a 6×5×5 mesh, where the highest filled level is at 5.2112 and the lowest empty one at 7.7194 eV. Its core levels, by atom, are:

```
       N       E                     dE             d eps       ncg     rms          rms(c)
DAV:   7    -0.140753328420E+03    0.14192E-05   -0.42716E-06  7008   0.383E-02
   1 F= -.14075333E+03 E0= -.14075333E+03  d E =-.940016E-13

the core state eigenenergies are
   1-  1s   -511.6190
   2-  1s   -511.6189
   3-  1s   -511.6189
   4-  1s   -511.6189
   5-  1s   -511.6190
   6-  1s   -511.6189
   7-  1s  -4902.5015  2s   -540.3221  2p   -448.1737
   8-  1s  -4902.5015  2s   -540.3221  2p   -448.1737
   9-  1s -16006.8243  2s  -2173.7022  2p  -1934.9001  3s   -333.1629  3p   -254.8142
       3d   -125.0707
  10-  1s -16006.8243  2s  -2173.7022  2p  -1934.9001  3s   -333.1629  3p   -254.8141
       3d   -125.0707
```

The ground state in LAK, on a 6×5×5 mesh, where the highest filled level is at 5.4120 and the lowest empty one at 8.0743 eV. Its core levels, by atom, are:

```
       N       E                     dE             d eps       ncg     rms          rms(c)
DAV:  12    -0.400241815681E+02   -0.65320E-06   -0.77150E-06  8592   0.239E-02
   1 F= -.40024182E+02 E0= -.40024182E+02  d E =-.987715E-24

the core state eigenenergies are
   1-  1s   -512.0142
   2-  1s   -512.0141
   3-  1s   -512.0142
   4-  1s   -512.0141
   5-  1s   -512.0142
   6-  1s   -512.0140
   7-  1s  -4910.6284  2s   -544.0750  2p   -452.2724
   8-  1s  -4910.6284  2s   -544.0750  2p   -452.2724
   9-  1s -16023.2189  2s  -2182.2234  2p  -1944.3317  3s   -337.0709  3p   -258.5084
       3d   -128.2772
  10-  1s -16023.2190  2s  -2182.2235  2p  -1944.3318  3s   -337.0710  3p   -258.5085
       3d   -128.2773
```

A level's depth is the highest filled level less its own energy:

| Site | Shell | Depth in r²SCAN (eV) | Depth in LAK (eV) |
| --- | --- | --- | --- |
| O1 | 1s | 516.830 | 517.426 |
| Ti1 | 2p | 453.385 | 457.684 |
| Sr1 | 3d | 130.282 | 133.689 |

Its holes are made in a supercell of 60 atoms, in which a hole's images lie at least 9.6 Å away. The electron leaves the cell, whose charge a uniform background cancels.

The charge's images are screened by the electrons' permittivity, which r²SCAN gives, for independent particles and at zero frequency, as:

```
  frequency dependent      REAL DIELECTRIC FUNCTION (independent particle, no local field effects) density-density
     E(ev)        X           Y           Z
  ------------------------------------------------
    0.000000    5.573065    5.573065    5.444992
```

Only the diagonal is shown and used.

With it, Ewald's sum for a point charge in this supercell gives 0.419 eV, which the images have taken off the hole's energy and is added back.

A hole in O1's 1s shell, on a 2×2×2 mesh. The settings with the hole are below, and then the last cycles without it and with it.

```
ENCUT = 450
LREAL = Auto
NBANDS = 237
ISMEAR = 0
SIGMA = 0.03
METAGGA = R2SCAN
ICORELEVEL = 2
CLNT = 1
CLN = 1
CLL = 0
CLZ = 1
NELECT = 456.0

       N       E                     dE             d eps       ncg     rms          rms(c)
DAV:   6    -0.758684449735E+03   -0.62011E-04   -0.29885E-03  5592   0.194E-01    0.847E-02
DAV:   7    -0.758684472047E+03   -0.22312E-04   -0.43018E-04  3944   0.820E-02
   1 F= -.75868447E+03 E0= -.75868447E+03  d E =-.501384E-25
the core state eigenenergies are
   1-  1s   -513.8970

       N       E                     dE             d eps       ncg     rms          rms(c)
DAV:  14    -0.890627061659E+03    0.30820E-03   -0.20116E-03  4320   0.132E-01    0.572E-02
DAV:  15    -0.890627060699E+03    0.96024E-06   -0.47946E-04  3720   0.556E-02
   1 F= -.89062706E+03 E0= -.89062706E+03  d E =-.248872E-20
```

VASP's list of core levels for the supercell without the hole has it at -513.8970 eV. So the hole adds (-890.627) − (-758.684) + (-513.897) + 0.419 = -645.421 eV to the level's depth.

A hole in Ti1's 2p shell, on a 2×2×2 mesh. The settings with the hole are below, and then the last cycles without it and with it.

```
ENCUT = 450
LREAL = Auto
NBANDS = 238
ISMEAR = 0
SIGMA = 0.03
NELECT = 458.0
METAGGA = R2SCAN
ICORELEVEL = 2
CLNT = 2
CLN = 2
CLL = 1
CLZ = 1

       N       E                     dE             d eps       ncg     rms          rms(c)
DAV:   7    -0.761091773380E+03   -0.24912E-04   -0.13673E-03  5736   0.158E-01    0.539E-02
DAV:   8    -0.761091802188E+03   -0.28808E-04   -0.45083E-04  4414   0.100E-01
   1 F= -.76109180E+03 E0= -.76109180E+03  d E =-.482890E-37
the core state eigenenergies are
  37-  1s  -4904.5295  2s   -542.3750  2p   -450.2236

       N       E                     dE             d eps       ncg     rms          rms(c)
DAV:  14    -0.100689071077E+04   -0.33299E-04   -0.62299E-04  3872   0.878E-02    0.657E-02
DAV:  15    -0.100689072854E+04   -0.17769E-04   -0.19365E-04  2968   0.667E-02
   1 F= -.10068907E+04 E0= -.10068907E+04  d E =-.366655E-26
```

VASP's list of core levels for the supercell without the hole has it at -450.2236 eV. So the hole adds (-1006.891) − (-761.092) + (-450.224) + 0.419 = -695.604 eV to the level's depth.

A hole in Sr1's 3d shell, on a 2×2×2 mesh. The settings with the hole are below, and then the last cycles without it and with it.

```
ENCUT = 450
LREAL = Auto
NBANDS = 237
ISMEAR = 0
SIGMA = 0.03
METAGGA = R2SCAN
ICORELEVEL = 2
CLNT = 3
CLN = 3
CLL = 2
CLZ = 1
NELECT = 456.0

       N       E                     dE             d eps       ncg     rms          rms(c)
DAV:  10    -0.763440858948E+03    0.10822E-03   -0.65937E-04  3312   0.691E-02    0.270E-02
DAV:  11    -0.763440860689E+03   -0.17412E-05   -0.18180E-04  2664   0.368E-02
   1 F= -.76344086E+03 E0= -.76344086E+03  d E =-.132813E-21
the core state eigenenergies are
  49-  1s -16008.9141  2s  -2175.7905  2p  -1936.9886  3s   -335.2488  3p   -256.9000
       3d   -127.1565

       N       E                     dE             d eps       ncg     rms          rms(c)
DAV:  14    -0.890623675855E+03    0.90484E-05   -0.63678E-04  4024   0.737E-02    0.452E-02
DAV:  15    -0.890623689110E+03   -0.13255E-04   -0.95586E-05  2168   0.292E-02
   1 F= -.89062369E+03 E0= -.89062369E+03  d E =-.137254E-27
```

VASP's list of core levels for the supercell without the hole has it at -127.1565 eV. So the hole adds (-890.624) − (-763.441) + (-127.156) + 0.419 = -253.921 eV to the level's depth.

| Site | Depth (eV) | Hole taken from | What it adds (eV) | Sum (eV) |
| --- | --- | --- | --- | --- |
| O1 | 516.830 | O1 | -645.421 | -128.591 |
| Ti1 | 453.385 | Ti1 | -695.604 | -242.219 |
| Sr1 | 130.282 | Sr1 | -253.921 | -123.639 |

### Shifts

The mean of O's sums in Sr2TiRuO6, weighted by atoms, is -127.109 eV. So O1's line lies at -127.278 − (-127.109) = -0.17 eV from it. The column without the hole is the same difference of the depths alone, and the error bar is how much that changes in LAK.

| Element | Reference | Mean of its sums (eV) |
| --- | --- | --- |
| O | Sr2TiRuO6 | -127.109 |
| Ti | Sr2TiRuO6 | -242.100 |
| Ge | SrGeO3 | -13.267 |
| Sr | Sr2TiRuO6 | -122.031 |
| Ru | Sr2TiRuO6 | -303.550 |

| Line | Phase | Site | Atoms | Reference | Shift (eV) | That shell's level, without the hole (eV) | Own hole |
| --- | --- | --- | --- | --- | --- | --- | --- |
| O 1s | F1-2 | O1 | 2 | Sr2TiRuO6 | -0.17 ± 0.09 | -1.05 | no |
| O 1s | F1-2 | O2 | 2 | Sr2TiRuO6 | -0.20 ± 0.08 | -1.08 | no |
| O 1s | F1-2 | O3 | 2 | Sr2TiRuO6 | -0.03 ± 0.10 | -0.60 | yes |
| O 1s | F1-2 | O4 | 2 | Sr2TiRuO6 | -0.19 ± 0.13 | -0.76 | no |
| O 1s | F1-2 | O5 | 2 | Sr2TiRuO6 | -0.16 ± 0.12 | -0.74 | no |
| O 1s | F1-2 | O6 | 2 | Sr2TiRuO6 | -0.07 ± 0.10 | -0.64 | no |
| O 1s | F1-2 | O7 | 2 | Sr2TiRuO6 | -0.18 ± 0.09 | -1.06 | yes |
| O 1s | F1-2 | O8 | 2 | Sr2TiRuO6 | -0.22 ± 0.08 | -1.10 | no |
| O 1s | F1-2 | O9 | 2 | Sr2TiRuO6 | -0.12 ± 0.12 | -0.69 | no |
| O 1s | F1-2 | O10 | 2 | Sr2TiRuO6 | -0.18 ± 0.09 | -1.06 | no |
| O 1s | F1-2 | O11 | 2 | Sr2TiRuO6 | -0.25 ± 0.09 | -1.14 | no |
| O 1s | F1-2 | O12 | 2 | Sr2TiRuO6 | -0.16 ± 0.09 | -1.04 | no |
| O 1s | F1-2 | O13 | 2 | Sr2TiRuO6 | -0.22 ± 0.09 | -1.11 | no |
| O 1s | F1-2 | O14 | 2 | Sr2TiRuO6 | -0.22 ± 0.08 | -1.11 | no |
| O 1s | F1-2 | O15 | 2 | Sr2TiRuO6 | -0.08 ± 0.08 | -0.96 | no |
| O 1s | F1-2 | O16 | 2 | Sr2TiRuO6 | -0.18 ± 0.09 | -1.07 | no |
| O 1s | F1-2 | O17 | 2 | Sr2TiRuO6 | -0.21 ± 0.12 | -0.78 | no |
| O 1s | F1-2 | O18 | 2 | Sr2TiRuO6 | -0.21 ± 0.09 | -1.10 | no |
| O 1s | Sr2TiRuO6 | O1 | 2 | Sr2TiRuO6 | +0.01 ± <0.01 | +0.01 | yes |
| O 1s | Sr2TiRuO6 | O2 | 4 | Sr2TiRuO6 | +0.00 ± <0.01 | +0.00 | no |
| O 1s | SrGeO3 | O1 | 2 | Sr2TiRuO6 | +0.00 ± 0.08 | -1.62 | yes |
| O 1s | SrGeO3 | O2 | 2 | Sr2TiRuO6 | -1.20 ± 0.03 | -2.83 | no |
| O 1s | SrGeO3 | O3 | 2 | Sr2TiRuO6 | -1.09 ± 0.03 | -2.78 | no |
| O 1s | SrGeO3 | O4 | 2 | Sr2TiRuO6 | -1.00 ± 0.03 | -2.69 | no |
| O 1s | SrGeO3 | O5 | 2 | Sr2TiRuO6 | -0.02 ± 0.06 | -1.64 | no |
| O 1s | SrGeO3 | O6 | 2 | Sr2TiRuO6 | -1.24 ± 0.03 | -2.86 | no |
| O 1s | SrGeO3 | O7 | 2 | Sr2TiRuO6 | +0.03 ± 0.07 | -1.59 | no |
| O 1s | SrGeO3 | O8 | 2 | Sr2TiRuO6 | +0.03 ± 0.08 | -1.58 | no |
| O 1s | SrGeO3 | O9 | 2 | Sr2TiRuO6 | -1.24 ± 0.03 | -2.86 | no |
| O 1s | SrGeO3 | O10 | 2 | Sr2TiRuO6 | -1.25 ± 0.03 | -2.88 | yes |
| O 1s | SrGeO3 | O11 | 2 | Sr2TiRuO6 | -1.05 ± 0.02 | -2.74 | yes |
| O 1s | SrGeO3 | O12 | 2 | Sr2TiRuO6 | -1.22 ± 0.03 | -2.84 | no |
| O 1s | SrGeO3 | O13 | 2 | Sr2TiRuO6 | -1.00 ± 0.03 | -2.69 | no |
| O 1s | SrGeO3 | O14 | 2 | Sr2TiRuO6 | +0.06 ± 0.07 | -1.57 | yes |
| O 1s | SrGeO3 | O15 | 2 | Sr2TiRuO6 | -1.23 ± 0.04 | -2.86 | no |
| O 1s | SrGeO3 | O16 | 2 | Sr2TiRuO6 | +0.00 ± 0.07 | -1.63 | no |
| O 1s | SrGeO3 | O17 | 2 | Sr2TiRuO6 | -1.19 ± 0.03 | -2.82 | no |
| O 1s | SrGeO3 | O18 | 2 | Sr2TiRuO6 | -1.23 ± 0.03 | -2.86 | no |
| O 1s | SrTiO3 | O1 | 6 | Sr2TiRuO6 | -1.48 ± 0.03 | -2.20 | yes |
| Ti 2p | F1-2 | Ti1 | 2 | Sr2TiRuO6 | +0.75 ± 0.52 | -0.33 | yes |
| Ti 2p | F1-2 | Ti2 | 2 | Sr2TiRuO6 | +0.82 ± 0.52 | -0.33 | yes |
| Ti 2p | F1-2 | Ti3 | 2 | Sr2TiRuO6 | +0.68 ± 0.52 | -0.40 | no |
| Ti 2p | SrTiO3 | Ti1 | 2 | Sr2TiRuO6 | -0.12 ± 0.07 | -1.68 | yes |
| Ge 3d | F1-2 | Ge1 | 2 | SrGeO3 | +1.33 ± 0.02 | +2.02 | no |
| Ge 3d | F1-2 | Ge2 | 2 | SrGeO3 | +1.33 ± 0.02 | +2.03 | yes |
| Ge 3d | SrGeO3 | Ge1 | 2 | SrGeO3 | +0.00 ± 0.01 | +0.00 | yes |
| Ge 3d | SrGeO3 | Ge2 | 2 | SrGeO3 | +0.02 ± <0.01 | +0.02 | no |
| Ge 3d | SrGeO3 | Ge3 | 2 | SrGeO3 | +0.03 ± <0.01 | +0.03 | no |
| Ge 3d | SrGeO3 | Ge4 | 2 | SrGeO3 | -0.05 ± <0.01 | -0.05 | no |
| Ge 3d | SrGeO3 | Ge5 | 2 | SrGeO3 | +0.01 ± 0.01 | +0.01 | no |
| Ge 3d | SrGeO3 | Ge6 | 2 | SrGeO3 | -0.02 ± 0.01 | -0.02 | no |
| Sr 3d | F1-2 | Sr1 | 2 | Sr2TiRuO6 | -0.53 ± 0.10 | -0.85 | yes |
| Sr 3d | F1-2 | Sr2 | 2 | Sr2TiRuO6 | -0.54 ± 0.10 | -0.86 | no |
| Sr 3d | F1-2 | Sr3 | 2 | Sr2TiRuO6 | -0.63 ± 0.10 | -0.95 | yes |
| Sr 3d | F1-2 | Sr4 | 2 | Sr2TiRuO6 | -0.62 ± 0.10 | -0.94 | no |
| Sr 3d | F1-2 | Sr5 | 2 | Sr2TiRuO6 | -0.63 ± 0.10 | -0.95 | no |
| Sr 3d | F1-2 | Sr6 | 2 | Sr2TiRuO6 | -0.63 ± 0.10 | -0.96 | no |
| Sr 3d | SrGeO3 | Sr1 | 2 | Sr2TiRuO6 | -2.02 ± 0.12 | -2.90 | no |
| Sr 3d | SrGeO3 | Sr2 | 2 | Sr2TiRuO6 | -2.08 ± 0.13 | -2.93 | no |
| Sr 3d | SrGeO3 | Sr3 | 2 | Sr2TiRuO6 | -2.05 ± 0.12 | -2.92 | no |
| Sr 3d | SrGeO3 | Sr4 | 2 | Sr2TiRuO6 | -1.99 ± 0.12 | -2.87 | no |
| Sr 3d | SrGeO3 | Sr5 | 2 | Sr2TiRuO6 | -1.86 ± 0.12 | -2.73 | yes |
| Sr 3d | SrGeO3 | Sr6 | 2 | Sr2TiRuO6 | -2.09 ± 0.12 | -2.94 | yes |
| Sr 3d | SrTiO3 | Sr1 | 2 | Sr2TiRuO6 | -1.61 ± 0.04 | -1.94 | yes |
| Ru 3d | F1-2 | Ru1 | 2 | Sr2TiRuO6 | +0.71 ± 0.08 | -0.55 | yes |

Where a hole closes the gap in one of two crystals that are compared, that crystal's correction for images is added to the ± of that line's shifts and spacings, and where it does in both, the difference between their corrections is.

The spacing of two elements' lines needs no valence top, and no correction for images while both holes stay compact, so its change from a competing phase is the surer mark. Its error bar is how much the same change, taken from the depths alone, differs in LAK.

| Lines | Phase | Competing phase | Difference of the mean sums (eV) | The same in the competing phase (eV) | Change (eV) |
| --- | --- | --- | --- | --- | --- |
| Ti 2p − O 1s | F1-2 | Sr2TiRuO6 | -114.070 | -114.992 | +0.92 ± 0.42 |
| Ti 2p − O 1s | F1-2 | SrTiO3 | -114.070 | -113.628 | -0.44 ± 0.44 |
| Ti 2p − O 1s | F1-1 | Sr2TiRuO6 | -114.078 | -114.992 | +0.91 ± 0.02 |
| Ti 2p − O 1s | F1-1 | SrTiO3 | -114.078 | -113.628 | -0.45 ± 0.03 |
| Ge 3d − O 1s | F1-2 | SrGeO3 | 115.340 | 114.610 | +0.73 ± 0.16 |
| Ge 3d − O 1s | F1-1 | SrGeO3 | 115.386 | 114.610 | +0.78 ± 0.16 |
| Sr 3d − O 1s | F1-2 | Sr2TiRuO6 | 4.651 | 5.078 | -0.43 ± 0.01 |
| Sr 3d − O 1s | F1-2 | SrGeO3 | 4.651 | 3.830 | +0.82 ± 0.16 |
| Sr 3d − O 1s | F1-2 | SrTiO3 | 4.651 | 4.952 | -0.30 ± 0.01 |
| Sr 3d − O 1s | F1-1 | Sr2TiRuO6 | 4.688 | 5.078 | -0.39 ± 0.01 |
| Sr 3d − O 1s | F1-1 | SrGeO3 | 4.688 | 3.830 | +0.86 ± 0.16 |
| Sr 3d − O 1s | F1-1 | SrTiO3 | 4.688 | 4.952 | -0.26 ± 0.01 |
| Ru 3d − O 1s | F1-2 | Sr2TiRuO6 | -175.559 | -176.441 | +0.88 ± 0.02 |
| Ru 3d − O 1s | F1-1 | Sr2TiRuO6 | -175.560 | -176.441 | +0.88 ± 0.02 |
| Sr 3d − Ti 2p | F1-2 | Sr2TiRuO6 | 118.721 | 120.069 | -1.35 ± 0.42 |
| Sr 3d − Ti 2p | F1-2 | SrTiO3 | 118.721 | 118.580 | +0.14 ± 0.43 |
| Sr 3d − Ti 2p | F1-1 | Sr2TiRuO6 | 118.766 | 120.069 | -1.30 ± 0.01 |
| Sr 3d − Ti 2p | F1-1 | SrTiO3 | 118.766 | 118.580 | +0.19 ± 0.02 |
| Ru 3d − Ti 2p | F1-2 | Sr2TiRuO6 | -61.489 | -61.449 | -0.04 ± 0.44 |
| Ru 3d − Ti 2p | F1-1 | Sr2TiRuO6 | -61.482 | -61.449 | -0.03 ± 0.03 |
| Sr 3d − Ge 3d | F1-2 | SrGeO3 | -110.689 | -110.780 | +0.09 ± <0.01 |
| Sr 3d − Ge 3d | F1-1 | SrGeO3 | -110.698 | -110.780 | +0.08 ± <0.01 |
| Ru 3d − Sr 3d | F1-2 | Sr2TiRuO6 | -180.210 | -181.519 | +1.31 ± 0.02 |
| Ru 3d − Sr 3d | F1-1 | Sr2TiRuO6 | -180.248 | -181.519 | +1.27 ± 0.02 |

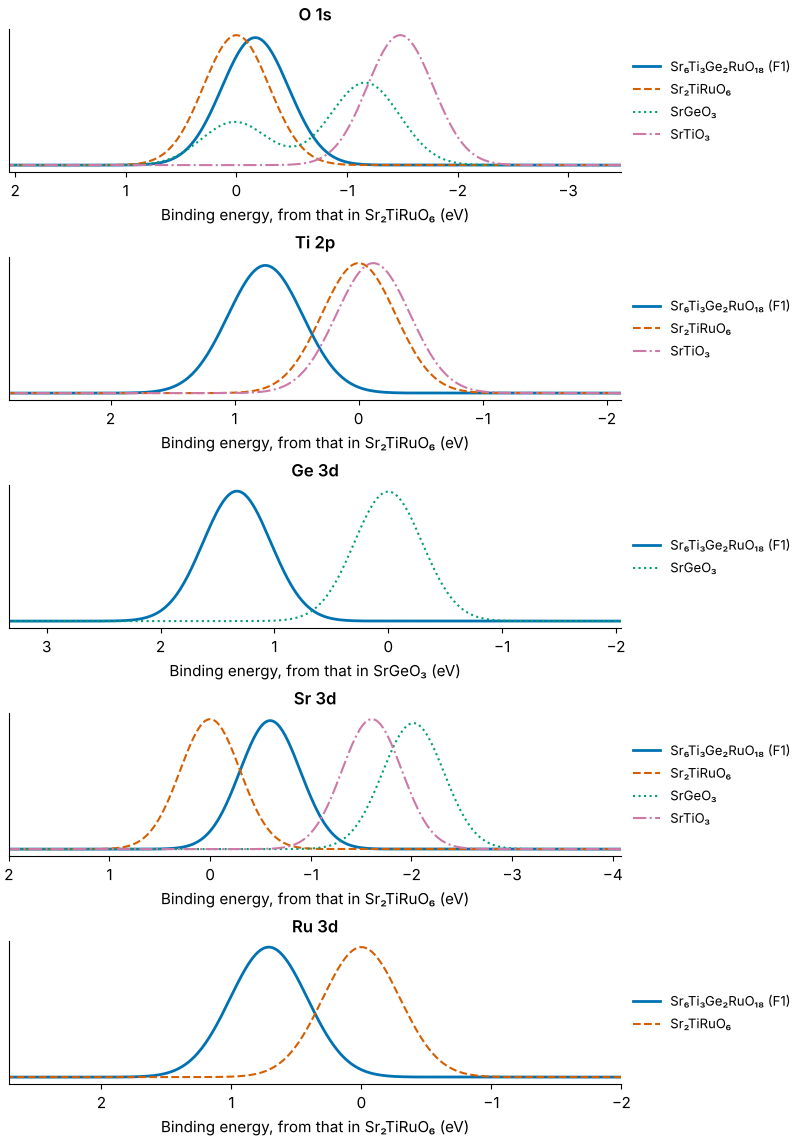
The core-level photoemission lines of Sr6Ti3Ge2RuO18 (F1) and of its competing phases, with a core hole, in r²SCAN+U (with no U in Sr2TiRuO6). Each crystal's energies are counted from its own valence top, or Fermi level if it has no gap, so unless both are metals, an offset between two crystals' lines includes the difference between those zeros. Each panel's zero is the mean line of the phase that its axis names. Lines are drawn 0.7 eV wide, without spin–orbit partners or satellites.

In a crystal with no correction for images nothing is added, so there ± leaves out the doubt from a hole that closes the gap, which can far exceed it.

### Wall times

Each is the whole time from the start to the converged result. Like runs can differ several times over from one machine to another.

```
VASP, r²SCAN+U, core levels, Sr6Ti3Ge2RuO18 (F1-2), 60 atoms, 500 eV, 3×3×3 k-points: 41.9 min on 16 virtual CPU cores (AMD EPYC)
VASP, LAK+U, core levels, Sr6Ti3Ge2RuO18 (F1-2), 60 atoms, 500 eV, 3×3×3 k-points: 39.7 min on 16 virtual CPU cores (AMD EPYC)
VASP, r²SCAN+U, permittivity, Sr6Ti3Ge2RuO18 (F1-2), 60 atoms, 450 eV, 4×4×4 k-points: 52.7 min on 30 virtual CPU cores (AMD EPYC)
VASP, r²SCAN+U, ground state, a hole in O3's 1s and its K edge, Sr6Ti3Ge2RuO18 (F1-2), 60 atoms, 450 eV, 3×3×3 k-points, then 624 bands on 3×3×3: 55.7 min on 16 virtual CPU cores (AMD EPYC)
VASP, r²SCAN+U, ground state, a hole in O7's 1s and its K edge, Sr6Ti3Ge2RuO18 (F1-2), 60 atoms, 450 eV, 3×3×3 k-points, then 624 bands on 3×3×3: 59.1 min on 16 virtual CPU cores (Intel(R) Xeon(R) Processor)
VASP, r²SCAN+U, ground state and a hole in Ti1's 2p, Sr6Ti3Ge2RuO18 (F1-2), 60 atoms, 450 eV, 3×3×3 k-points: 40.4 min on 16 virtual CPU cores (AMD EPYC)
VASP, r²SCAN+U, ground state and a hole in Ti2's 2p, Sr6Ti3Ge2RuO18 (F1-2), 60 atoms, 450 eV, 3×3×3 k-points: 50.5 min on 16 virtual CPU cores (Intel(R) Xeon(R) Processor)
VASP, r²SCAN+U, ground state and a hole in Ge2's 3d, Sr6Ti3Ge2RuO18 (F1-2), 60 atoms, 450 eV, 3×3×3 k-points: 28.1 min on 16 virtual CPU cores (Intel(R) Xeon(R) Processor)
VASP, r²SCAN+U, ground state and a hole in Sr1's 3d, Sr6Ti3Ge2RuO18 (F1-2), 60 atoms, 450 eV, 3×3×3 k-points: 19.8 min on 16 virtual CPU cores (Intel(R) Xeon(R) Processor)
VASP, r²SCAN+U, ground state and a hole in Sr3's 3d, Sr6Ti3Ge2RuO18 (F1-2), 60 atoms, 450 eV, 3×3×3 k-points: 27.5 min on 16 virtual CPU cores (AMD EPYC)
VASP, r²SCAN+U, ground state and a hole in Ru1's 3d, Sr6Ti3Ge2RuO18 (F1-2), 60 atoms, 450 eV, 3×3×3 k-points: 35.3 min on 16 virtual CPU cores (AMD EPYC)
VASP, r²SCAN+U, core levels, Sr6Ti3Ge2RuO18 (F1-1), 60 atoms, 500 eV, 3×3×3 k-points: 66.2 min on 16 virtual CPU cores (Intel(R) Xeon(R) Processor)
VASP, LAK+U, core levels, Sr6Ti3Ge2RuO18 (F1-1), 60 atoms, 500 eV, 3×3×3 k-points: 54.8 min on 16 virtual CPU cores (Intel(R) Xeon(R) Processor)
VASP, r²SCAN+U, ground state, a hole in O18's 1s and its K edge, Sr6Ti3Ge2RuO18 (F1-1), 60 atoms, 450 eV, 3×3×3 k-points, then 624 bands on 3×3×3: 37.9 min on 16 virtual CPU cores (AMD EPYC)
VASP, r²SCAN+U, ground state, a hole in O27's 1s and its K edge, Sr6Ti3Ge2RuO18 (F1-1), 60 atoms, 450 eV, 3×3×3 k-points, then 624 bands on 3×3×3: 69.8 min on 16 virtual CPU cores (AMD EPYC)
VASP, r²SCAN+U, ground state and a hole in Ti4's 2p, Sr6Ti3Ge2RuO18 (F1-1), 60 atoms, 450 eV, 3×3×3 k-points: 17.5 min on 16 virtual CPU cores (AMD EPYC)
VASP, r²SCAN+U, ground state and a hole in Ti5's 2p, Sr6Ti3Ge2RuO18 (F1-1), 60 atoms, 450 eV, 3×3×3 k-points: 64.6 min on 16 virtual CPU cores (AMD EPYC)
VASP, r²SCAN+U, ground state and a hole in Ge2's 3d, Sr6Ti3Ge2RuO18 (F1-1), 60 atoms, 450 eV, 3×3×3 k-points: 25.5 min on 16 virtual CPU cores (AMD EPYC)
VASP, r²SCAN+U, ground state and a hole in Sr2's 3d, Sr6Ti3Ge2RuO18 (F1-1), 60 atoms, 450 eV, 3×3×3 k-points: 16.2 min on 16 virtual CPU cores (AMD EPYC)
VASP, r²SCAN+U, ground state and a hole in Sr12's 3d, Sr6Ti3Ge2RuO18 (F1-1), 60 atoms, 450 eV, 3×3×3 k-points: 25.4 min on 16 virtual CPU cores (AMD EPYC)
VASP, r²SCAN+U, ground state and a hole in Ru1's 3d, Sr6Ti3Ge2RuO18 (F1-1), 60 atoms, 450 eV, 3×3×3 k-points: 25.7 min on 16 virtual CPU cores (Intel(R) Xeon(R) Processor)
VASP, r²SCAN+U, ground state and a hole in Ru2's 3d, Sr6Ti3Ge2RuO18 (F1-1), 60 atoms, 450 eV, 3×3×3 k-points: 19.2 min on 16 virtual CPU cores (AMD EPYC)
VASP, r²SCAN, core levels, Sr2TiRuO6, 10 atoms, 500 eV, 7×7×9 k-points: 4.6 min on 16 virtual CPU cores (AMD EPYC)
VASP, LAK, core levels, Sr2TiRuO6, 10 atoms, 500 eV, 7×7×9 k-points: 8.8 min on 16 virtual CPU cores (AMD EPYC)
VASP, r²SCAN, ground state, a hole in O1's 1s and its K edge, Sr2TiRuO6, 60 atoms, 450 eV, 4×4×4 k-points, then 660 bands on 5×5×4: 83.3 min on 60 virtual CPU cores (Intel(R) Xeon(R) Processor)
VASP, r²SCAN, ground state and a hole in Ti1's 2p, Sr2TiRuO6, 60 atoms, 450 eV, 4×4×4 k-points: 149.6 min on 16 virtual CPU cores (Intel(R) Xeon(R) Processor @ 2.80GHz)
VASP, r²SCAN, ground state and a hole in Sr1's 3d, Sr2TiRuO6, 60 atoms, 450 eV, 4×4×4 k-points: 79.0 min on 16 virtual CPU cores (AMD EPYC)
VASP, r²SCAN, ground state and a hole in Ru1's 3d, Sr2TiRuO6, 60 atoms, 450 eV, 4×4×4 k-points: 80.9 min on 16 virtual CPU cores (AMD EPYC)
VASP, r²SCAN, core levels, SrGeO3, 60 atoms, 500 eV, 3×3×2 k-points: 14.1 min on 16 virtual CPU cores (Intel(R) Xeon(R) Processor)
VASP, LAK, core levels, SrGeO3, 60 atoms, 500 eV, 3×3×2 k-points: 13.5 min on 16 virtual CPU cores (AMD EPYC)
VASP, r²SCAN, permittivity, SrGeO3, 60 atoms, 450 eV, 3×3×2 k-points: 22.0 min on 16 virtual CPU cores (Intel(R) Xeon(R) Processor @ 2.80GHz)
VASP, r²SCAN, ground state, a hole in O1's 1s and its K edge, SrGeO3, 60 atoms, 450 eV, 2×2×2 k-points, then 704 bands on 3×3×3: 17.7 min on 16 virtual CPU cores (AMD EPYC)
VASP, r²SCAN, ground state, a hole in O10's 1s and its K edge, SrGeO3, 60 atoms, 450 eV, 2×2×2 k-points, then 704 bands on 3×3×3: 16.3 min on 16 virtual CPU cores (Intel(R) Xeon(R) Processor)
VASP, r²SCAN, ground state, a hole in O11's 1s and its K edge, SrGeO3, 60 atoms, 450 eV, 2×2×2 k-points, then 704 bands on 3×3×3: 18.0 min on 16 virtual CPU cores (AMD EPYC)
VASP, r²SCAN, ground state, a hole in O14's 1s and its K edge, SrGeO3, 60 atoms, 450 eV, 2×2×2 k-points, then 704 bands on 3×3×3: 27.3 min on 16 virtual CPU cores (Intel(R) Xeon(R) Processor)
VASP, r²SCAN, ground state and a hole in Ge1's 3d, SrGeO3, 60 atoms, 450 eV, 2×2×2 k-points: 5.4 min on 16 virtual CPU cores (AMD EPYC)
VASP, r²SCAN, ground state and a hole in Sr5's 3d, SrGeO3, 60 atoms, 450 eV, 2×2×2 k-points: 6.5 min on 16 virtual CPU cores (Intel(R) Xeon(R) Processor)
VASP, r²SCAN, ground state and a hole in Sr6's 3d, SrGeO3, 60 atoms, 450 eV, 2×2×2 k-points: 3.6 min on 16 virtual CPU cores (AMD EPYC)
VASP, r²SCAN, core levels, SrTiO3, 10 atoms, 500 eV, 6×5×5 k-points: 1.3 min on 16 virtual CPU cores (AMD EPYC)
VASP, LAK, core levels, SrTiO3, 10 atoms, 500 eV, 6×5×5 k-points: 3.0 min on 16 virtual CPU cores (AMD EPYC)
VASP, r²SCAN, permittivity, SrTiO3, 10 atoms, 450 eV, 7×6×6 k-points: 3.1 min on 16 virtual CPU cores (AMD EPYC)
VASP, r²SCAN, ground state, a hole in O1's 1s and its K edge, SrTiO3, 60 atoms, 450 eV, 2×2×2 k-points, then 640 bands on 3×3×3: 10.3 min on 16 virtual CPU cores (AMD EPYC)
VASP, r²SCAN, ground state and a hole in Ti1's 2p, SrTiO3, 60 atoms, 450 eV, 2×2×2 k-points: 7.1 min on 16 virtual CPU cores (AMD EPYC)
VASP, r²SCAN, ground state and a hole in Sr1's 3d, SrTiO3, 60 atoms, 450 eV, 2×2×2 k-points: 9.9 min on 16 virtual CPU cores (AMD EPYC)
```

## Valence photoemission of Sr6Ti3Ge2RuO18, polymorph F1

An X-ray ejects a valence electron from close to a nucleus, where its orbital is much as in the free atom. So the spectrum is the density of filled states, with each element's s, p, d and f parts weighted by that atomic shell's cross-section: I(E) = Σ (σ/s) × D(E), with s the share that is explained below. The weights fall at different rates as the photons harden, so two photon energies tell the orbitals apart.

The states are from r²SCAN+U, at a cutoff of 500 eV, on the structure that r²SCAN+rVV10 relaxed, and are repeated in LAK, a meta-GGA of another design, for an error bar. Their energies are Kohn–Sham levels, which put localised bands at too small a binding energy. Spin–orbit splitting, satellites, lifetimes and the angle of emission are left out. Spectra are broadened to 0.6 eV at half height.

A cross-section is for a whole electron, while D(E) counts only the part of each state that lies inside the atoms' spheres. So each cross-section is divided by the share of the free atom's orbital that lies inside the same sphere. That is rough where the share is small, as for a cation's empty outer shells.

Nothing bound by more than 34 eV is shown. That limit cuts through these bands, whose peaks may be missing or too low: Ti p in SrTiO3.

Orderings of polymorph F1: F1-2, Cc, 60 atoms, standing for orderings with 48% of the polymorph's weight at 300 K; F1-1, P1, 60 atoms, standing for orderings with 45% of the polymorph's weight at 300 K. Taken as metals: Sr2TiRuO6. Within 0.1 Å F1-2 has the symmetry C2/c, so small splittings between sites which that makes alike may be left over from the relaxation. Within 0.1 Å F1-1 has the symmetry C2/m, so small splittings between sites which that makes alike may be left over from the relaxation.

Spins in F1-2 are parallel (ferromagnetic), the lowest order found in this cell; in F1-1 are parallel (ferromagnetic), the lowest order found in this cell; in Sr2TiRuO6 are parallel (ferromagnetic), as relaxed, which need not be the lowest order. U − J is 1.7 eV on Ru (set by HSE06's moment), in r²SCAN and LAK alike. The orbitals' filling isn't controlled, so a shell that can be filled in several ways need not be in the lowest, or in the same one in every run. There is no Hubbard U in Sr2TiRuO6, since metals and phases without spin get none, so a comparison between a phase with it and one without mixes two methods, which ± leaves out.

For reference, Sr2TiRuO6, SrGeO3 and SrTiO3 are relaxed in the same way and put through the same calculation, but for the U. They made up the lowest mixture of competing phases at 0 K in the learned potential of the structure search. DFT may favour another mixture, so a sample that split could hold other phases, with other spectra.

The cross-sections are calculated for free atoms in their ground configurations, in the Hartree–Fock–Slater model, without relativity. For each electron of a shell l they are σ = (4π²αω/3)[l R(l − 1)² + (l + 1) R(l + 1)²]/(2l + 1), with R the radial dipole integral to the continuum. Each orbital is given the cross-section of the element's outermost shell of that kind. Where the filled s or p shell beneath is in the valence too, states within 6 eV of that deep band's peak are given the deep shell's cross-section instead. A d or f part with no such shell in the valence is mostly the neighbours' tails, and gets no weight.

| Shell | Level in the free atom (eV) | Barns per electron at 1.5 keV | Barns per electron at 6 keV | Radius set for the sphere (Å) | Share inside it |
| --- | --- | --- | --- | --- | --- |
| O 2s | -29.2 | 934 | 18.3 | 0.85 | 0.85 |
| O 2p | -14.2 | 63.5 | 0.31 | 0.85 | 0.778 |
| Ti 4s | -6.2 | 237 | 10.4 | 1.45 | 0.315 |
| Ti 4p | -3.4 | 58.3 | 0.831 | 1.45 | 0.104 |
| Ti 3d | -8.6 | 90.9 | 0.285 | 1.45 | 0.938 |
| Ge 4s | -14.4 | 744 | 42.5 | 1.2 | 0.66 |
| Ge 4p | -6.4 | 382 | 9.03 | 1.2 | 0.387 |
| Ge 3d | -39.4 | 1880 | 9.91 | 1.2 | 0.997 |
| Sr 5p | -2.9 | 72.1 | 2.2 | 1.45 | 0.0359 |
| Sr 4p | -27.7 | 1700 | 52.2 | 1.45 | 0.968 |
| Sr 4d | -4.0 | 280 | 2.1 | 1.45 | 0.616 |
| Ru 5s | -6.0 | 243 | 16.1 | 1.45 | 0.307 |
| Ru 5p | -3.2 | 83.3 | 3.13 | 1.45 | 0.0803 |
| Ru 4d | -9.4 | 1290 | 13.1 | 1.45 | 0.93 |
| Sr 5s | -5.0 | 171 | 10.7 | 1.45 | 0.14 |
| Sr 4s | -45.0 | 1970 | 124 | 1.45 | 0.99 |
| Ti 3p | -44.6 | 1800 | 25.2 | 1.45 | 0.997 |

### Sr6Ti3Ge2RuO18, polymorph F1, ordering F1-2

In r²SCAN+U, on a 4×4×3 mesh, the highest filled level is at 6.3320 eV. The settings and the last cycles are below, and then, as a sample of VASP's projections, those of the highest filled band of spin up at the first k-point. The atoms are 36 O, 6 Ti, 4 Ge, 12 Sr, 2 Ru, in that order.

```
ENCUT = 500
ISMEAR = 0
SIGMA = 0.03
ISPIN = 2
LDAU = True
LDAUL = -1 -1 -1 -1 2
LDAUU = 0.0 0.0 0.0 0.0 1.7
METAGGA = R2SCAN
LORBIT = 1
RWIGS = 0.85 1.45 1.2 1.45 1.45

       N       E                     dE             d eps       ncg     rms          rms(c)
DAV:   4    -0.822754453816E+03    0.26237E-05   -0.11190E-05 15980   0.304E-02    0.446E-03
DAV:   5    -0.822754453511E+03    0.30484E-06   -0.79283E-06 14690   0.186E-02
   1 F= -.82275445E+03 E0= -.82275445E+03  d E =-.716161E-54  mag=     4.0000

band   250 # energy    5.81322652 # occ.  1.00000000
ion      s     py     pz     px    dxy    dyz    dz2    dxz  x2-y2  fy3x2   fxyz   fyz2    fz3   fxz2   fzx2    fx3    tot
    1  0.000  0.000  0.001  0.000  0.000  0.000  0.000  0.000  0.000  0.000  0.000  0.000  0.000  0.000  0.000  0.000  0.001
    2  0.000  0.000  0.000  0.001  0.000  0.000  0.000  0.000  0.000  0.000  0.000  0.000  0.000  0.000  0.000  0.000  0.001
    3  0.000  0.001  0.006  0.008  0.000  0.000  0.000  0.000  0.000  0.000  0.000  0.000  0.000  0.000  0.000  0.000  0.015
    4  0.000  0.000  0.013  0.019  0.000  0.000  0.000  0.000  0.000  0.000  0.000  0.000  0.000  0.000  0.000  0.000  0.032
    5  0.000  0.026  0.006  0.001  0.000  0.000  0.000  0.000  0.000  0.000  0.000  0.000  0.000  0.000  0.000  0.000  0.033
    6  0.000  0.000  0.001  0.005  0.000  0.000  0.000  0.000  0.000  0.000  0.000  0.000  0.000  0.000  0.000  0.000  0.005
    7  0.000  0.000  0.000  0.000  0.000  0.000  0.000  0.000  0.000  0.000  0.000  0.000  0.000  0.000  0.000  0.000  0.000
    8  0.000  0.000  0.000  0.002  0.000  0.000  0.000  0.000  0.000  0.000  0.000  0.000  0.000  0.000  0.000  0.000  0.003
    9  0.000  0.000  0.006  0.014  0.000  0.000  0.000  0.000  0.000  0.000  0.000  0.000  0.000  0.000  0.000  0.000  0.020
   10  0.000  0.000  0.000  0.000  0.000  0.000  0.000  0.000  0.000  0.000  0.000  0.000  0.000  0.000  0.000  0.000  0.000
   11  0.000  0.001  0.000  0.002  0.000  0.000  0.000  0.000  0.000  0.000  0.000  0.000  0.000  0.000  0.000  0.000  0.004
   12  0.000  0.000  0.000  0.000  0.000  0.000  0.000  0.000  0.000  0.000  0.000  0.000  0.000  0.000  0.000  0.000  0.001
   13  0.000  0.001  0.006  0.008  0.000  0.000  0.000  0.000  0.000  0.000  0.000  0.000  0.000  0.000  0.000  0.000  0.015
   14  0.000  0.000  0.000  0.001  0.000  0.000  0.000  0.000  0.000  0.000  0.000  0.000  0.000  0.000  0.000  0.000  0.001
   15  0.000  0.000  0.001  0.000  0.000  0.000  0.000  0.000  0.000  0.000  0.000  0.000  0.000  0.000  0.000  0.000  0.001
   16  0.000  0.000  0.002  0.001  0.000  0.000  0.000  0.000  0.000  0.000  0.000  0.000  0.000  0.000  0.000  0.000  0.004
   17  0.000  0.001  0.002  0.001  0.000  0.000  0.000  0.000  0.000  0.000  0.000  0.000  0.000  0.000  0.000  0.000  0.003
   18  0.000  0.000  0.000  0.003  0.000  0.000  0.000  0.000  0.000  0.000  0.000  0.000  0.000  0.000  0.000  0.000  0.004
   19  0.000  0.000  0.000  0.001  0.000  0.000  0.000  0.000  0.000  0.000  0.000  0.000  0.000  0.000  0.000  0.000  0.001
   20  0.000  0.038  0.000  0.001  0.000  0.000  0.000  0.000  0.000  0.000  0.000  0.000  0.000  0.000  0.000  0.000  0.039
   21  0.000  0.000  0.000  0.003  0.000  0.000  0.000  0.000  0.000  0.000  0.000  0.000  0.000  0.000  0.000  0.000  0.003
   22  0.000  0.000  0.000  0.000  0.000  0.000  0.000  0.000  0.000  0.000  0.000  0.000  0.000  0.000  0.000  0.000  0.001
   23  0.000  0.001  0.000  0.002  0.000  0.000  0.000  0.000  0.000  0.000  0.000  0.000  0.000  0.000  0.000  0.000  0.004
   24  0.000  0.000  0.000  0.000  0.000  0.000  0.000  0.000  0.000  0.000  0.000  0.000  0.000  0.000  0.000  0.000  0.000
   25  0.000  0.000  0.006  0.014  0.000  0.000  0.000  0.000  0.000  0.000  0.000  0.000  0.000  0.000  0.000  0.000  0.020
   26  0.000  0.000  0.000  0.002  0.000  0.000  0.000  0.000  0.000  0.000  0.000  0.000  0.000  0.000  0.000  0.000  0.003
   27  0.000  0.000  0.000  0.000  0.000  0.000  0.000  0.000  0.000  0.000  0.000  0.000  0.000  0.000  0.000  0.000  0.000
   28  0.000  0.000  0.001  0.005  0.000  0.000  0.000  0.000  0.000  0.000  0.000  0.000  0.000  0.000  0.000  0.000  0.005
   29  0.000  0.026  0.006  0.001  0.000  0.000  0.000  0.000  0.000  0.000  0.000  0.000  0.000  0.000  0.000  0.000  0.033
   30  0.000  0.000  0.013  0.019  0.000  0.000  0.000  0.000  0.000  0.000  0.000  0.000  0.000  0.000  0.000  0.000  0.032
   31  0.000  0.000  0.000  0.003  0.000  0.000  0.000  0.000  0.000  0.000  0.000  0.000  0.000  0.000  0.000  0.000  0.003
   32  0.000  0.038  0.000  0.001  0.000  0.000  0.000  0.000  0.000  0.000  0.000  0.000  0.000  0.000  0.000  0.000  0.039
   33  0.000  0.000  0.000  0.001  0.000  0.000  0.000  0.000  0.000  0.000  0.000  0.000  0.000  0.000  0.000  0.000  0.001
   34  0.000  0.000  0.000  0.003  0.000  0.000  0.000  0.000  0.000  0.000  0.000  0.000  0.000  0.000  0.000  0.000  0.004
   35  0.000  0.001  0.002  0.001  0.000  0.000  0.000  0.000  0.000  0.000  0.000  0.000  0.000  0.000  0.000  0.000  0.003
   36  0.000  0.000  0.002  0.001  0.000  0.000  0.000  0.000  0.000  0.000  0.000  0.000  0.000  0.000  0.000  0.000  0.004
   37  0.000  0.000  0.000  0.000  0.001  0.000  0.001  0.000  0.000  0.000  0.001  0.000  0.000  0.000  0.000  0.000  0.003
   38  0.000  0.000  0.000  0.000  0.001  0.000  0.001  0.000  0.000  0.000  0.000  0.000  0.000  0.000  0.001  0.000  0.004
   39  0.000  0.000  0.000  0.000  0.001  0.000  0.001  0.000  0.000  0.000  0.001  0.000  0.000  0.000  0.000  0.000  0.003
   40  0.000  0.000  0.000  0.000  0.000  0.000  0.004  0.001  0.001  0.000  0.001  0.000  0.000  0.000  0.000  0.000  0.007
   41  0.000  0.000  0.000  0.000  0.001  0.000  0.001  0.000  0.000  0.000  0.000  0.000  0.000  0.000  0.001  0.000  0.004
   42  0.000  0.000  0.000  0.000  0.000  0.000  0.004  0.001  0.001  0.000  0.001  0.000  0.000  0.000  0.000  0.000  0.007
   43  0.000  0.000  0.000  0.000  0.000  0.000  0.000  0.000  0.000  0.000  0.000  0.000  0.000  0.000  0.000  0.000  0.000
   44  0.000  0.000  0.000  0.000  0.000  0.000  0.000  0.000  0.000  0.000  0.000  0.000  0.000  0.000  0.000  0.000  0.000
   45  0.000  0.000  0.000  0.000  0.000  0.000  0.000  0.000  0.000  0.000  0.000  0.000  0.000  0.000  0.000  0.000  0.000
   46  0.000  0.000  0.000  0.000  0.000  0.000  0.000  0.000  0.000  0.000  0.000  0.000  0.000  0.000  0.000  0.000  0.000
   47  0.000  0.000  0.000  0.000  0.000  0.001  0.000  0.000  0.000  0.000  0.000  0.000  0.000  0.000  0.000  0.000  0.001
   48  0.000  0.000  0.000  0.000  0.000  0.001  0.000  0.000  0.000  0.000  0.000  0.000  0.000  0.000  0.000  0.000  0.002
   49  0.000  0.000  0.000  0.000  0.000  0.000  0.000  0.000  0.000  0.000  0.000  0.000  0.000  0.000  0.000  0.000  0.001
   50  0.000  0.000  0.000  0.000  0.001  0.000  0.000  0.000  0.000  0.000  0.000  0.000  0.000  0.000  0.000  0.000  0.001
   51  0.000  0.000  0.000  0.000  0.000  0.001  0.000  0.000  0.000  0.000  0.000  0.000  0.000  0.000  0.000  0.000  0.001
   52  0.000  0.000  0.000  0.000  0.000  0.000  0.000  0.000  0.000  0.000  0.000  0.000  0.000  0.000  0.000  0.000  0.001
   53  0.000  0.000  0.000  0.000  0.001  0.000  0.000  0.000  0.000  0.000  0.000  0.000  0.000  0.000  0.000  0.000  0.001
   54  0.000  0.000  0.000  0.000  0.001  0.000  0.000  0.000  0.000  0.000  0.000  0.000  0.000  0.000  0.000  0.000  0.001
   55  0.000  0.000  0.000  0.000  0.000  0.000  0.000  0.000  0.000  0.000  0.000  0.000  0.000  0.000  0.000  0.000  0.001
   56  0.000  0.000  0.000  0.000  0.000  0.001  0.000  0.000  0.000  0.000  0.000  0.000  0.000  0.000  0.000  0.000  0.002
   57  0.000  0.000  0.000  0.000  0.001  0.000  0.000  0.000  0.000  0.000  0.000  0.000  0.000  0.000  0.000  0.000  0.001
   58  0.000  0.000  0.000  0.000  0.000  0.000  0.000  0.000  0.000  0.000  0.000  0.000  0.000  0.000  0.000  0.000  0.001
   59  0.000  0.000  0.000  0.000  0.131  0.070  0.022  0.002  0.005  0.000  0.000  0.000  0.000  0.000  0.000  0.000  0.231
   60  0.000  0.000  0.000  0.000  0.131  0.070  0.022  0.002  0.005  0.000  0.000  0.000  0.000  0.000  0.000  0.000  0.231
tot    0.001  0.139  0.076  0.129  0.271  0.145  0.058  0.007  0.014  0.001  0.004  0.001  0.001  0.001  0.002  0.001  0.851
```

In LAK+U, on a 4×4×3 mesh, the highest filled level is at 6.4702 eV. The settings and the last cycles are below, and then, as a sample of VASP's projections, those of the highest filled band of spin up at the first k-point. The atoms are 36 O, 6 Ti, 4 Ge, 12 Sr, 2 Ru, in that order.

```
ENCUT = 500
ISMEAR = 0
SIGMA = 0.03
ISPIN = 2
LDAU = True
LDAUL = -1 -1 -1 -1 2
LDAUU = 0.0 0.0 0.0 0.0 1.7
METAGGA = LAK
LORBIT = 1
RWIGS = 0.85 1.45 1.2 1.45 1.45

       N       E                     dE             d eps       ncg     rms          rms(c)
DAV:  22    -0.935980461475E+02    0.11748E-03   -0.13417E-04 16840   0.104E-01    0.714E-02
DAV:  23    -0.935980726405E+02   -0.26493E-04   -0.48330E-04 24380   0.826E-02
   1 F= -.93598073E+02 E0= -.93598073E+02  d E =-.391612E-41  mag=     4.0000

band   250 # energy    5.89559284 # occ.  1.00000000
ion      s     py     pz     px    dxy    dyz    dz2    dxz  x2-y2  fy3x2   fxyz   fyz2    fz3   fxz2   fzx2    fx3    tot
    1  0.000  0.000  0.001  0.000  0.000  0.000  0.000  0.000  0.000  0.000  0.000  0.000  0.000  0.000  0.000  0.000  0.001
    2  0.000  0.000  0.000  0.001  0.000  0.000  0.000  0.000  0.000  0.000  0.000  0.000  0.000  0.000  0.000  0.000  0.002
    3  0.000  0.001  0.007  0.009  0.000  0.000  0.000  0.000  0.000  0.000  0.000  0.000  0.000  0.000  0.000  0.000  0.016
    4  0.000  0.000  0.013  0.021  0.000  0.000  0.000  0.000  0.000  0.000  0.000  0.000  0.000  0.000  0.000  0.000  0.034
    5  0.000  0.027  0.006  0.001  0.000  0.000  0.000  0.000  0.000  0.000  0.000  0.000  0.000  0.000  0.000  0.000  0.035
    6  0.000  0.000  0.001  0.005  0.000  0.000  0.000  0.000  0.000  0.000  0.000  0.000  0.000  0.000  0.000  0.000  0.005
    7  0.000  0.000  0.000  0.000  0.000  0.000  0.000  0.000  0.000  0.000  0.000  0.000  0.000  0.000  0.000  0.000  0.000
    8  0.000  0.000  0.000  0.002  0.000  0.000  0.000  0.000  0.000  0.000  0.000  0.000  0.000  0.000  0.000  0.000  0.003
    9  0.000  0.000  0.006  0.015  0.000  0.000  0.000  0.000  0.000  0.000  0.000  0.000  0.000  0.000  0.000  0.000  0.021
   10  0.000  0.000  0.000  0.000  0.000  0.000  0.000  0.000  0.000  0.000  0.000  0.000  0.000  0.000  0.000  0.000  0.000
   11  0.000  0.001  0.000  0.002  0.000  0.000  0.000  0.000  0.000  0.000  0.000  0.000  0.000  0.000  0.000  0.000  0.004
   12  0.000  0.000  0.000  0.000  0.000  0.000  0.000  0.000  0.000  0.000  0.000  0.000  0.000  0.000  0.000  0.000  0.001
   13  0.000  0.001  0.007  0.009  0.000  0.000  0.000  0.000  0.000  0.000  0.000  0.000  0.000  0.000  0.000  0.000  0.016
   14  0.000  0.000  0.000  0.001  0.000  0.000  0.000  0.000  0.000  0.000  0.000  0.000  0.000  0.000  0.000  0.000  0.002
   15  0.000  0.000  0.001  0.000  0.000  0.000  0.000  0.000  0.000  0.000  0.000  0.000  0.000  0.000  0.000  0.000  0.001
   16  0.000  0.000  0.002  0.001  0.000  0.000  0.000  0.000  0.000  0.000  0.000  0.000  0.000  0.000  0.000  0.000  0.004
   17  0.000  0.001  0.002  0.001  0.000  0.000  0.000  0.000  0.000  0.000  0.000  0.000  0.000  0.000  0.000  0.000  0.003
   18  0.000  0.000  0.001  0.003  0.000  0.000  0.000  0.000  0.000  0.000  0.000  0.000  0.000  0.000  0.000  0.000  0.004
   19  0.000  0.000  0.000  0.001  0.000  0.000  0.000  0.000  0.000  0.000  0.000  0.000  0.000  0.000  0.000  0.000  0.002
   20  0.000  0.040  0.000  0.001  0.000  0.000  0.000  0.000  0.000  0.000  0.000  0.000  0.000  0.000  0.000  0.000  0.041
   21  0.000  0.000  0.000  0.003  0.000  0.000  0.000  0.000  0.000  0.000  0.000  0.000  0.000  0.000  0.000  0.000  0.003
   22  0.000  0.000  0.000  0.000  0.000  0.000  0.000  0.000  0.000  0.000  0.000  0.000  0.000  0.000  0.000  0.000  0.001
   23  0.000  0.001  0.000  0.002  0.000  0.000  0.000  0.000  0.000  0.000  0.000  0.000  0.000  0.000  0.000  0.000  0.004
   24  0.000  0.000  0.000  0.000  0.000  0.000  0.000  0.000  0.000  0.000  0.000  0.000  0.000  0.000  0.000  0.000  0.000
   25  0.000  0.000  0.006  0.015  0.000  0.000  0.000  0.000  0.000  0.000  0.000  0.000  0.000  0.000  0.000  0.000  0.021
   26  0.000  0.000  0.000  0.002  0.000  0.000  0.000  0.000  0.000  0.000  0.000  0.000  0.000  0.000  0.000  0.000  0.003
   27  0.000  0.000  0.000  0.000  0.000  0.000  0.000  0.000  0.000  0.000  0.000  0.000  0.000  0.000  0.000  0.000  0.000
   28  0.000  0.000  0.001  0.005  0.000  0.000  0.000  0.000  0.000  0.000  0.000  0.000  0.000  0.000  0.000  0.000  0.005
   29  0.000  0.027  0.006  0.001  0.000  0.000  0.000  0.000  0.000  0.000  0.000  0.000  0.000  0.000  0.000  0.000  0.035
   30  0.000  0.000  0.013  0.021  0.000  0.000  0.000  0.000  0.000  0.000  0.000  0.000  0.000  0.000  0.000  0.000  0.034
   31  0.000  0.000  0.000  0.003  0.000  0.000  0.000  0.000  0.000  0.000  0.000  0.000  0.000  0.000  0.000  0.000  0.003
   32  0.000  0.040  0.000  0.001  0.000  0.000  0.000  0.000  0.000  0.000  0.000  0.000  0.000  0.000  0.000  0.000  0.041
   33  0.000  0.000  0.000  0.001  0.000  0.000  0.000  0.000  0.000  0.000  0.000  0.000  0.000  0.000  0.000  0.000  0.002
   34  0.000  0.000  0.001  0.003  0.000  0.000  0.000  0.000  0.000  0.000  0.000  0.000  0.000  0.000  0.000  0.000  0.004
   35  0.000  0.001  0.002  0.001  0.000  0.000  0.000  0.000  0.000  0.000  0.000  0.000  0.000  0.000  0.000  0.000  0.003
   36  0.000  0.000  0.002  0.001  0.000  0.000  0.000  0.000  0.000  0.000  0.000  0.000  0.000  0.000  0.000  0.000  0.004
   37  0.000  0.000  0.000  0.000  0.001  0.000  0.000  0.000  0.000  0.000  0.001  0.000  0.000  0.000  0.000  0.000  0.003
   38  0.000  0.000  0.000  0.000  0.000  0.000  0.001  0.000  0.000  0.000  0.000  0.000  0.000  0.000  0.001  0.000  0.003
   39  0.000  0.000  0.000  0.000  0.001  0.000  0.000  0.000  0.000  0.000  0.001  0.000  0.000  0.000  0.000  0.000  0.003
   40  0.000  0.000  0.000  0.000  0.000  0.000  0.003  0.001  0.001  0.000  0.001  0.000  0.000  0.000  0.000  0.000  0.006
   41  0.000  0.000  0.000  0.000  0.000  0.000  0.001  0.000  0.000  0.000  0.000  0.000  0.000  0.000  0.001  0.000  0.003
   42  0.000  0.000  0.000  0.000  0.000  0.000  0.003  0.001  0.001  0.000  0.001  0.000  0.000  0.000  0.000  0.000  0.006
   43  0.000  0.000  0.000  0.000  0.000  0.000  0.000  0.000  0.000  0.000  0.000  0.000  0.000  0.000  0.000  0.000  0.000
   44  0.000  0.000  0.000  0.000  0.000  0.000  0.000  0.000  0.000  0.000  0.000  0.000  0.000  0.000  0.000  0.000  0.000
   45  0.000  0.000  0.000  0.000  0.000  0.000  0.000  0.000  0.000  0.000  0.000  0.000  0.000  0.000  0.000  0.000  0.000
   46  0.000  0.000  0.000  0.000  0.000  0.000  0.000  0.000  0.000  0.000  0.000  0.000  0.000  0.000  0.000  0.000  0.000
   47  0.000  0.000  0.000  0.000  0.000  0.001  0.000  0.000  0.000  0.000  0.000  0.000  0.000  0.000  0.000  0.000  0.001
   48  0.000  0.000  0.000  0.000  0.000  0.001  0.000  0.000  0.000  0.000  0.000  0.000  0.000  0.000  0.000  0.000  0.002
   49  0.000  0.000  0.000  0.000  0.000  0.000  0.000  0.000  0.000  0.000  0.000  0.000  0.000  0.000  0.000  0.000  0.001
   50  0.000  0.000  0.000  0.000  0.001  0.000  0.000  0.000  0.000  0.000  0.000  0.000  0.000  0.000  0.000  0.000  0.001
   51  0.000  0.000  0.000  0.000  0.000  0.001  0.000  0.000  0.000  0.000  0.000  0.000  0.000  0.000  0.000  0.000  0.001
   52  0.000  0.000  0.000  0.000  0.000  0.000  0.000  0.000  0.000  0.000  0.000  0.000  0.000  0.000  0.000  0.000  0.001
   53  0.000  0.000  0.000  0.000  0.001  0.000  0.000  0.000  0.000  0.000  0.000  0.000  0.000  0.000  0.000  0.000  0.001
   54  0.000  0.000  0.000  0.000  0.001  0.000  0.000  0.000  0.000  0.000  0.000  0.000  0.000  0.000  0.000  0.000  0.001
   55  0.000  0.000  0.000  0.000  0.000  0.000  0.000  0.000  0.000  0.000  0.000  0.000  0.000  0.000  0.000  0.000  0.001
   56  0.000  0.000  0.000  0.000  0.000  0.001  0.000  0.000  0.000  0.000  0.000  0.000  0.000  0.000  0.000  0.000  0.002
   57  0.000  0.000  0.000  0.000  0.001  0.000  0.000  0.000  0.000  0.000  0.000  0.000  0.000  0.000  0.000  0.000  0.001
   58  0.000  0.000  0.000  0.000  0.000  0.000  0.000  0.000  0.000  0.000  0.000  0.000  0.000  0.000  0.000  0.000  0.001
   59  0.000  0.000  0.000  0.000  0.127  0.068  0.020  0.002  0.005  0.000  0.000  0.000  0.000  0.000  0.000  0.000  0.222
   60  0.000  0.000  0.000  0.000  0.127  0.068  0.020  0.002  0.005  0.000  0.000  0.000  0.000  0.000  0.000  0.000  0.222
tot    0.001  0.147  0.079  0.134  0.262  0.141  0.050  0.007  0.014  0.001  0.004  0.001  0.001  0.001  0.002  0.001  0.846
```

The filled states of r²SCAN+U, per eV and atom, summed from VASP's projections with a Gaussian of standard deviation 0.15 eV, and the two spectra in barns per eV and atom, are below. Rows with next to no filled states are left out.

| Binding energy (eV) | O s | O p | Ti s | Ti p | Ti d | Ti f | Ge s | Ge p | Ge d | Ge f | Sr p | Sr d | Ru s | Ru p | Ru d | Ru f | At 1.5 keV | At 6 keV |
| --- | --- | --- | --- | --- | --- | --- | --- | --- | --- | --- | --- | --- | --- | --- | --- | --- | --- | --- |
| -0.4 | 0.000 | 0.000 | 0.000 | 0.000 | 0.000 | 0.000 | 0.000 | 0.000 | 0.000 | 0.000 | 0.000 | 0.000 | 0.000 | 0.000 | 0.001 | 0.000 | 9.72 | 0.0979 |
| -0.2 | 0.000 | 0.006 | 0.000 | 0.000 | 0.002 | 0.000 | 0.000 | 0.000 | 0.000 | 0.000 | 0.000 | 0.000 | 0.000 | 0.000 | 0.014 | 0.000 | 27.5 | 0.277 |
| 0.0 | 0.000 | 0.020 | 0.000 | 0.000 | 0.006 | 0.001 | 0.000 | 0.000 | 0.000 | 0.000 | 0.000 | 0.001 | 0.000 | 0.000 | 0.046 | 0.000 | 44.9 | 0.453 |
| 0.2 | 0.000 | 0.015 | 0.000 | 0.000 | 0.004 | 0.000 | 0.000 | 0.000 | 0.000 | 0.000 | 0.000 | 0.000 | 0.000 | 0.000 | 0.030 | 0.000 | 49.8 | 0.502 |
| 0.4 | 0.000 | 0.024 | 0.000 | 0.000 | 0.002 | 0.000 | 0.000 | 0.000 | 0.000 | 0.000 | 0.000 | 0.001 | 0.000 | 0.000 | 0.033 | 0.000 | 49.7 | 0.501 |
| 0.6 | 0.000 | 0.028 | 0.000 | 0.000 | 0.002 | 0.001 | 0.000 | 0.000 | 0.000 | 0.000 | 0.000 | 0.001 | 0.000 | 0.000 | 0.036 | 0.000 | 52.2 | 0.525 |
| 0.8 | 0.000 | 0.036 | 0.000 | 0.000 | 0.002 | 0.001 | 0.000 | 0.000 | 0.000 | 0.000 | 0.000 | 0.001 | 0.000 | 0.000 | 0.028 | 0.000 | 61.8 | 0.613 |
| 1.0 | 0.000 | 0.140 | 0.000 | 0.000 | 0.004 | 0.001 | 0.000 | 0.000 | 0.000 | 0.000 | 0.001 | 0.002 | 0.000 | 0.000 | 0.062 | 0.000 | 73.8 | 0.712 |
| 1.2 | 0.000 | 0.244 | 0.000 | 0.000 | 0.003 | 0.001 | 0.000 | 0.000 | 0.000 | 0.000 | 0.000 | 0.003 | 0.000 | 0.000 | 0.038 | 0.000 | 68.9 | 0.633 |
| 1.4 | 0.000 | 0.294 | 0.000 | 0.001 | 0.002 | 0.002 | 0.000 | 0.000 | 0.000 | 0.000 | 0.001 | 0.004 | 0.000 | 0.000 | 0.006 | 0.000 | 55.2 | 0.485 |
| 1.6 | 0.001 | 0.379 | 0.000 | 0.002 | 0.003 | 0.006 | 0.000 | 0.000 | 0.001 | 0.001 | 0.002 | 0.005 | 0.000 | 0.000 | 0.003 | 0.001 | 56.5 | 0.522 |
| 1.8 | 0.002 | 0.524 | 0.000 | 0.004 | 0.007 | 0.013 | 0.000 | 0.001 | 0.003 | 0.002 | 0.004 | 0.008 | 0.000 | 0.001 | 0.005 | 0.002 | 73.3 | 0.743 |
| 2.0 | 0.003 | 0.649 | 0.001 | 0.006 | 0.012 | 0.016 | 0.000 | 0.002 | 0.004 | 0.004 | 0.005 | 0.011 | 0.000 | 0.002 | 0.007 | 0.004 | 90.9 | 0.984 |
| 2.2 | 0.004 | 0.667 | 0.001 | 0.007 | 0.015 | 0.017 | 0.000 | 0.002 | 0.003 | 0.004 | 0.006 | 0.013 | 0.000 | 0.002 | 0.008 | 0.005 | 98.4 | 1.13 |
| 2.4 | 0.004 | 0.589 | 0.001 | 0.006 | 0.016 | 0.015 | 0.000 | 0.002 | 0.003 | 0.003 | 0.007 | 0.012 | 0.000 | 0.002 | 0.008 | 0.005 | 94.9 | 1.17 |
| 2.6 | 0.004 | 0.463 | 0.002 | 0.004 | 0.015 | 0.011 | 0.000 | 0.002 | 0.002 | 0.002 | 0.007 | 0.009 | 0.000 | 0.001 | 0.007 | 0.005 | 86 | 1.14 |
| 2.8 | 0.003 | 0.382 | 0.002 | 0.004 | 0.013 | 0.009 | 0.000 | 0.001 | 0.003 | 0.002 | 0.006 | 0.009 | 0.000 | 0.001 | 0.006 | 0.004 | 80.2 | 1.11 |
| 3.0 | 0.003 | 0.366 | 0.002 | 0.007 | 0.015 | 0.008 | 0.001 | 0.001 | 0.005 | 0.001 | 0.005 | 0.010 | 0.000 | 0.001 | 0.006 | 0.004 | 83.9 | 1.15 |
| 3.2 | 0.003 | 0.391 | 0.002 | 0.014 | 0.021 | 0.008 | 0.001 | 0.002 | 0.009 | 0.001 | 0.005 | 0.011 | 0.001 | 0.002 | 0.007 | 0.003 | 96.3 | 1.29 |
| 3.4 | 0.003 | 0.415 | 0.003 | 0.022 | 0.031 | 0.006 | 0.001 | 0.002 | 0.013 | 0.001 | 0.007 | 0.011 | 0.001 | 0.002 | 0.009 | 0.002 | 110 | 1.45 |
| 3.6 | 0.003 | 0.400 | 0.004 | 0.020 | 0.048 | 0.004 | 0.001 | 0.002 | 0.013 | 0.001 | 0.007 | 0.009 | 0.000 | 0.002 | 0.011 | 0.002 | 118 | 1.59 |
| 3.8 | 0.003 | 0.401 | 0.005 | 0.015 | 0.073 | 0.003 | 0.000 | 0.001 | 0.012 | 0.001 | 0.009 | 0.010 | 0.000 | 0.002 | 0.012 | 0.002 | 122 | 1.73 |
| 4.0 | 0.002 | 0.413 | 0.007 | 0.010 | 0.086 | 0.002 | 0.000 | 0.001 | 0.009 | 0.001 | 0.012 | 0.011 | 0.000 | 0.003 | 0.011 | 0.003 | 122 | 1.91 |
| 4.2 | 0.002 | 0.390 | 0.006 | 0.011 | 0.075 | 0.002 | 0.000 | 0.001 | 0.005 | 0.001 | 0.014 | 0.010 | 0.000 | 0.009 | 0.009 | 0.004 | 118 | 2.05 |
| 4.4 | 0.001 | 0.320 | 0.004 | 0.012 | 0.054 | 0.002 | 0.000 | 0.002 | 0.004 | 0.000 | 0.012 | 0.008 | 0.000 | 0.013 | 0.009 | 0.003 | 108 | 2.06 |
| 4.6 | 0.001 | 0.264 | 0.004 | 0.010 | 0.047 | 0.002 | 0.000 | 0.002 | 0.003 | 0.000 | 0.009 | 0.006 | 0.000 | 0.015 | 0.010 | 0.002 | 97.4 | 1.94 |
| 4.8 | 0.001 | 0.239 | 0.004 | 0.008 | 0.048 | 0.002 | 0.000 | 0.002 | 0.002 | 0.000 | 0.006 | 0.005 | 0.001 | 0.017 | 0.010 | 0.002 | 85.2 | 1.71 |
| 5.0 | 0.001 | 0.143 | 0.002 | 0.004 | 0.027 | 0.001 | 0.000 | 0.002 | 0.001 | 0.000 | 0.004 | 0.003 | 0.001 | 0.009 | 0.014 | 0.001 | 75.9 | 1.45 |
| 5.2 | 0.001 | 0.102 | 0.001 | 0.005 | 0.012 | 0.001 | 0.000 | 0.006 | 0.000 | 0.000 | 0.003 | 0.002 | 0.002 | 0.002 | 0.022 | 0.000 | 84.8 | 1.51 |
| 5.4 | 0.003 | 0.200 | 0.001 | 0.017 | 0.017 | 0.004 | 0.000 | 0.024 | 0.000 | 0.000 | 0.004 | 0.003 | 0.005 | 0.001 | 0.029 | 0.000 | 118 | 2.06 |
| 5.6 | 0.005 | 0.296 | 0.003 | 0.024 | 0.033 | 0.005 | 0.001 | 0.039 | 0.000 | 0.000 | 0.005 | 0.005 | 0.007 | 0.001 | 0.048 | 0.000 | 154 | 2.67 |
| 5.8 | 0.004 | 0.290 | 0.005 | 0.018 | 0.049 | 0.004 | 0.001 | 0.039 | 0.000 | 0.000 | 0.005 | 0.004 | 0.007 | 0.001 | 0.051 | 0.000 | 167 | 2.92 |
| 6.0 | 0.003 | 0.259 | 0.009 | 0.011 | 0.059 | 0.002 | 0.001 | 0.037 | 0.000 | 0.001 | 0.003 | 0.003 | 0.008 | 0.001 | 0.037 | 0.000 | 170 | 2.96 |
| 6.2 | 0.003 | 0.253 | 0.015 | 0.006 | 0.055 | 0.001 | 0.000 | 0.032 | 0.000 | 0.000 | 0.003 | 0.003 | 0.008 | 0.001 | 0.069 | 0.000 | 175 | 2.93 |
| 6.4 | 0.002 | 0.195 | 0.015 | 0.004 | 0.033 | 0.001 | 0.000 | 0.018 | 0.000 | 0.000 | 0.003 | 0.002 | 0.005 | 0.001 | 0.094 | 0.000 | 166 | 2.59 |
| 6.6 | 0.001 | 0.112 | 0.011 | 0.002 | 0.017 | 0.001 | 0.000 | 0.006 | 0.000 | 0.000 | 0.001 | 0.001 | 0.002 | 0.000 | 0.064 | 0.000 | 128 | 1.89 |
| 6.8 | 0.001 | 0.074 | 0.008 | 0.002 | 0.013 | 0.000 | 0.000 | 0.002 | 0.000 | 0.000 | 0.000 | 0.000 | 0.001 | 0.000 | 0.045 | 0.000 | 81.4 | 1.15 |
| 7.0 | 0.000 | 0.026 | 0.003 | 0.001 | 0.005 | 0.000 | 0.000 | 0.001 | 0.000 | 0.000 | 0.000 | 0.000 | 0.000 | 0.000 | 0.017 | 0.000 | 40.5 | 0.555 |
| 7.2 | 0.000 | 0.002 | 0.000 | 0.000 | 0.000 | 0.000 | 0.000 | 0.000 | 0.000 | 0.000 | 0.000 | 0.000 | 0.000 | 0.000 | 0.002 | 0.000 | 13.9 | 0.187 |
| 8.2 | 0.001 | 0.003 | 0.000 | 0.000 | 0.000 | 0.000 | 0.002 | 0.000 | 0.000 | 0.000 | 0.000 | 0.000 | 0.000 | 0.000 | 0.000 | 0.000 | 16.4 | 0.716 |
| 8.4 | 0.006 | 0.027 | 0.001 | 0.003 | 0.004 | 0.001 | 0.021 | 0.000 | 0.000 | 0.000 | 0.000 | 0.000 | 0.000 | 0.000 | 0.000 | 0.000 | 45.1 | 1.98 |
| 8.6 | 0.017 | 0.079 | 0.003 | 0.007 | 0.014 | 0.002 | 0.060 | 0.000 | 0.000 | 0.000 | 0.000 | 0.000 | 0.000 | 0.000 | 0.000 | 0.000 | 74.8 | 3.29 |
| 8.8 | 0.016 | 0.079 | 0.006 | 0.005 | 0.015 | 0.001 | 0.059 | 0.000 | 0.000 | 0.000 | 0.000 | 0.000 | 0.000 | 0.000 | 0.000 | 0.000 | 76.7 | 3.39 |
| 9.0 | 0.007 | 0.035 | 0.004 | 0.002 | 0.005 | 0.000 | 0.026 | 0.000 | 0.000 | 0.000 | 0.000 | 0.000 | 0.000 | 0.000 | 0.000 | 0.000 | 49.7 | 2.21 |
| 9.2 | 0.001 | 0.007 | 0.001 | 0.000 | 0.001 | 0.000 | 0.005 | 0.000 | 0.000 | 0.000 | 0.000 | 0.000 | 0.000 | 0.000 | 0.000 | 0.000 | 20.7 | 0.929 |
| 9.4 | 0.000 | 0.001 | 0.000 | 0.000 | 0.000 | 0.000 | 0.000 | 0.000 | 0.000 | 0.000 | 0.000 | 0.000 | 0.000 | 0.000 | 0.000 | 0.000 | 5.57 | 0.251 |
| 15.2 | 0.000 | 0.000 | 0.000 | 0.000 | 0.000 | 0.000 | 0.000 | 0.000 | 0.000 | 0.000 | 0.004 | 0.000 | 0.000 | 0.000 | 0.000 | 0.000 | 139 | 4.2 |
| 15.4 | 0.010 | 0.000 | 0.000 | 0.000 | 0.000 | 0.000 | 0.000 | 0.000 | 0.000 | 0.000 | 0.100 | 0.000 | 0.000 | 0.000 | 0.000 | 0.000 | 575 | 17.3 |
| 15.6 | 0.055 | 0.001 | 0.001 | 0.000 | 0.000 | 0.000 | 0.001 | 0.000 | 0.000 | 0.000 | 0.673 | 0.000 | 0.000 | 0.000 | 0.000 | 0.000 | 1470 | 44.5 |
| 15.8 | 0.099 | 0.004 | 0.001 | 0.001 | 0.001 | 0.001 | 0.002 | 0.001 | 0.001 | 0.000 | 1.677 | 0.000 | 0.000 | 0.000 | 0.001 | 0.000 | 2380 | 72 |
| 16.0 | 0.064 | 0.006 | 0.000 | 0.001 | 0.001 | 0.001 | 0.001 | 0.001 | 0.000 | 0.000 | 1.813 | 0.000 | 0.000 | 0.000 | 0.001 | 0.000 | 2430 | 73.9 |
| 16.2 | 0.018 | 0.004 | 0.000 | 0.000 | 0.001 | 0.000 | 0.000 | 0.000 | 0.000 | 0.000 | 0.785 | 0.000 | 0.000 | 0.000 | 0.000 | 0.000 | 1580 | 48 |
| 16.4 | 0.002 | 0.001 | 0.000 | 0.000 | 0.000 | 0.000 | 0.000 | 0.000 | 0.000 | 0.000 | 0.135 | 0.000 | 0.000 | 0.000 | 0.000 | 0.000 | 645 | 19.6 |
| 16.6 | 0.000 | 0.000 | 0.000 | 0.000 | 0.000 | 0.000 | 0.000 | 0.000 | 0.000 | 0.000 | 0.008 | 0.000 | 0.000 | 0.000 | 0.000 | 0.000 | 165 | 5.03 |
| 17.6 | 0.002 | 0.000 | 0.000 | 0.000 | 0.000 | 0.000 | 0.000 | 0.000 | 0.000 | 0.000 | 0.000 | 0.000 | 0.000 | 0.000 | 0.000 | 0.000 | 43.4 | 0.822 |
| 17.8 | 0.051 | 0.000 | 0.000 | 0.002 | 0.001 | 0.000 | 0.000 | 0.000 | 0.003 | 0.000 | 0.002 | 0.000 | 0.000 | 0.000 | 0.000 | 0.000 | 155 | 2.94 |
| 18.0 | 0.308 | 0.000 | 0.001 | 0.009 | 0.009 | 0.003 | 0.000 | 0.000 | 0.017 | 0.000 | 0.012 | 0.000 | 0.000 | 0.000 | 0.000 | 0.000 | 313 | 5.94 |
| 18.2 | 0.410 | 0.000 | 0.001 | 0.011 | 0.012 | 0.003 | 0.000 | 0.000 | 0.022 | 0.000 | 0.015 | 0.001 | 0.000 | 0.001 | 0.000 | 0.000 | 381 | 7.26 |
| 18.4 | 0.172 | 0.000 | 0.001 | 0.005 | 0.005 | 0.001 | 0.000 | 0.000 | 0.008 | 0.000 | 0.006 | 0.000 | 0.000 | 0.001 | 0.000 | 0.000 | 365 | 7.11 |
| 18.6 | 0.235 | 0.000 | 0.000 | 0.008 | 0.006 | 0.003 | 0.000 | 0.003 | 0.001 | 0.000 | 0.010 | 0.000 | 0.000 | 0.005 | 0.003 | 0.002 | 470 | 9.47 |
| 18.8 | 0.681 | 0.001 | 0.001 | 0.021 | 0.019 | 0.006 | 0.000 | 0.013 | 0.000 | 0.001 | 0.034 | 0.001 | 0.000 | 0.010 | 0.011 | 0.004 | 687 | 14 |
| 19.0 | 0.763 | 0.001 | 0.002 | 0.019 | 0.023 | 0.006 | 0.000 | 0.018 | 0.000 | 0.002 | 0.043 | 0.001 | 0.000 | 0.006 | 0.014 | 0.002 | 735 | 15.1 |
| 19.2 | 0.349 | 0.000 | 0.004 | 0.007 | 0.009 | 0.002 | 0.000 | 0.008 | 0.000 | 0.001 | 0.024 | 0.000 | 0.001 | 0.002 | 0.006 | 0.001 | 558 | 11.6 |
| 19.4 | 0.225 | 0.000 | 0.009 | 0.003 | 0.003 | 0.001 | 0.001 | 0.004 | 0.001 | 0.000 | 0.021 | 0.000 | 0.001 | 0.002 | 0.004 | 0.001 | 375 | 7.99 |
| 19.6 | 0.211 | 0.000 | 0.010 | 0.002 | 0.002 | 0.001 | 0.000 | 0.003 | 0.001 | 0.000 | 0.022 | 0.000 | 0.003 | 0.001 | 0.003 | 0.001 | 275 | 6.05 |
| 19.8 | 0.144 | 0.000 | 0.006 | 0.002 | 0.002 | 0.000 | 0.000 | 0.001 | 0.000 | 0.000 | 0.014 | 0.000 | 0.007 | 0.000 | 0.002 | 0.000 | 205 | 4.64 |
| 20.0 | 0.076 | 0.000 | 0.002 | 0.001 | 0.001 | 0.000 | 0.002 | 0.000 | 0.000 | 0.000 | 0.007 | 0.000 | 0.004 | 0.000 | 0.001 | 0.000 | 166 | 3.89 |
| 20.2 | 0.122 | 0.001 | 0.002 | 0.002 | 0.002 | 0.001 | 0.015 | 0.000 | 0.000 | 0.000 | 0.009 | 0.000 | 0.001 | 0.000 | 0.000 | 0.000 | 177 | 4.32 |
| 20.4 | 0.195 | 0.002 | 0.003 | 0.003 | 0.003 | 0.001 | 0.025 | 0.000 | 0.000 | 0.000 | 0.014 | 0.000 | 0.000 | 0.000 | 0.000 | 0.000 | 178 | 4.39 |
| 20.6 | 0.066 | 0.001 | 0.001 | 0.001 | 0.001 | 0.000 | 0.008 | 0.000 | 0.000 | 0.000 | 0.005 | 0.000 | 0.000 | 0.000 | 0.000 | 0.000 | 114 | 2.83 |
| 20.8 | 0.004 | 0.000 | 0.000 | 0.000 | 0.000 | 0.000 | 0.001 | 0.000 | 0.000 | 0.000 | 0.000 | 0.000 | 0.000 | 0.000 | 0.000 | 0.000 | 41.7 | 1.04 |
| 24.8 | 0.000 | 0.000 | 0.000 | 0.000 | 0.000 | 0.000 | 0.000 | 0.000 | 0.024 | 0.000 | 0.000 | 0.000 | 0.000 | 0.000 | 0.000 | 0.000 | 332 | 1.76 |
| 25.0 | 0.000 | 0.000 | 0.000 | 0.000 | 0.000 | 0.000 | 0.000 | 0.000 | 0.386 | 0.000 | 0.000 | 0.000 | 0.000 | 0.000 | 0.000 | 0.000 | 941 | 4.98 |
| 25.2 | 0.002 | 0.000 | 0.000 | 0.000 | 0.000 | 0.000 | 0.000 | 0.000 | 1.150 | 0.000 | 0.000 | 0.000 | 0.000 | 0.000 | 0.000 | 0.000 | 1560 | 8.31 |
| 25.4 | 0.012 | 0.002 | 0.000 | 0.000 | 0.000 | 0.000 | 0.000 | 0.000 | 1.051 | 0.000 | 0.000 | 0.000 | 0.000 | 0.000 | 0.000 | 0.000 | 1610 | 8.61 |
| 25.6 | 0.011 | 0.002 | 0.000 | 0.000 | 0.000 | 0.000 | 0.000 | 0.000 | 0.560 | 0.000 | 0.000 | 0.000 | 0.000 | 0.000 | 0.000 | 0.000 | 1070 | 5.74 |
| 25.8 | 0.002 | 0.000 | 0.000 | 0.000 | 0.000 | 0.000 | 0.000 | 0.000 | 0.082 | 0.000 | 0.000 | 0.000 | 0.000 | 0.000 | 0.000 | 0.000 | 448 | 2.43 |
| 26.0 | 0.000 | 0.000 | 0.000 | 0.000 | 0.000 | 0.000 | 0.000 | 0.000 | 0.002 | 0.000 | 0.000 | 0.000 | 0.000 | 0.000 | 0.000 | 0.000 | 114 | 0.619 |

The peaks at 1.5 keV are below. A peak's place in LAK is the energy that has the same share of the electrons above it.

| Phase | Binding energy (eV) | In LAK (eV) | Height (b/eV per atom) | Made of |
| --- | --- | --- | --- | --- |
| F1-2 | 1.1 ± <0.1 | 1.1 | 74 | Ru d 75%, O p 20% |
| F1-2 | 2.2 ± 0.1 | 2.1 | 98.4 | O p 51%, Sr p 12%, Ru d 10% |
| F1-2 | 3.9 ± 0.1 | 3.8 | 122 | O p 27%, Sr p 17%, Ge d 15%, Ru d 13% |
| F1-2 | 6.2 ± 0.1 | 6.1 | 175 | Ru d 52%, Ge p 16%, O p 11% |
| F1-2 | 8.7 ± 0.1 | 8.6 | 80.3 | Ge s 67%, O s 18% |
| F1-2 | 15.9 ± 0.2 | 16.1 | 2550 | Sr p 97% |
| F1-2 | 18.2 ± 0.5 | 18.7 | 381 | O s 85% |
| F1-2 | 18.9 ± 0.4 | 19.3 | 746 | O s 86% |
| F1-2 | 20.3 ± 0.3 | 20.6 | 184 | O s 78% |
| F1-2 | 25.3 ± <0.1 | 25.3 | 1680 | Ge d 100% |

### Sr6Ti3Ge2RuO18, polymorph F1, ordering F1-1

In r²SCAN+U, on a 4×4×3 mesh, the highest filled level is at 6.3858 eV. The settings and the last cycles are below, and then, as a sample of VASP's projections, those of the highest filled band of spin up at the first k-point. The atoms are 36 O, 6 Ti, 4 Ge, 12 Sr, 2 Ru, in that order.

```
ENCUT = 500
ISMEAR = 0
SIGMA = 0.03
ISPIN = 2
LDAU = True
LDAUL = -1 -1 -1 -1 2
LDAUU = 0.0 0.0 0.0 0.0 1.7
METAGGA = R2SCAN
LORBIT = 1
RWIGS = 0.85 1.45 1.2 1.45 1.45

       N       E                     dE             d eps       ncg     rms          rms(c)
DAV:  41    -0.822752958341E+03    0.34046E-04   -0.82612E-04 46410   0.107E-01    0.262E-01
DAV:  42    -0.822752948263E+03    0.10078E-04   -0.73334E-05 28605   0.113E-01
   1 F= -.82275295E+03 E0= -.82275295E+03  d E =-.144727E-58  mag=     4.0015

band   250 # energy    5.85271069 # occ.  1.00000000
ion      s     py     pz     px    dxy    dyz    dz2    dxz  x2-y2  fy3x2   fxyz   fyz2    fz3   fxz2   fzx2    fx3    tot
    1  0.000  0.010  0.003  0.001  0.000  0.000  0.000  0.000  0.000  0.000  0.000  0.000  0.000  0.000  0.000  0.000  0.014
    2  0.000  0.015  0.017  0.001  0.000  0.000  0.000  0.000  0.000  0.000  0.000  0.000  0.000  0.000  0.000  0.000  0.032
    3  0.000  0.000  0.000  0.001  0.000  0.000  0.000  0.000  0.000  0.000  0.000  0.000  0.000  0.000  0.000  0.000  0.001
    4  0.000  0.003  0.000  0.000  0.000  0.000  0.000  0.000  0.000  0.000  0.000  0.000  0.000  0.000  0.000  0.000  0.004
    5  0.000  0.001  0.000  0.002  0.000  0.000  0.000  0.000  0.000  0.000  0.000  0.000  0.000  0.000  0.000  0.000  0.003
    6  0.000  0.001  0.000  0.002  0.000  0.000  0.000  0.000  0.000  0.000  0.000  0.000  0.000  0.000  0.000  0.000  0.003
    7  0.000  0.000  0.001  0.001  0.000  0.000  0.000  0.000  0.000  0.000  0.000  0.000  0.000  0.000  0.000  0.000  0.002
    8  0.000  0.002  0.003  0.001  0.000  0.000  0.000  0.000  0.000  0.000  0.000  0.000  0.000  0.000  0.000  0.000  0.006
    9  0.000  0.001  0.001  0.000  0.000  0.000  0.000  0.000  0.000  0.000  0.000  0.000  0.000  0.000  0.000  0.000  0.003
   10  0.000  0.019  0.010  0.004  0.000  0.000  0.000  0.000  0.000  0.000  0.000  0.000  0.000  0.000  0.000  0.000  0.034
   11  0.000  0.013  0.022  0.002  0.000  0.000  0.000  0.000  0.000  0.000  0.000  0.000  0.000  0.000  0.000  0.000  0.037
   12  0.000  0.002  0.002  0.000  0.000  0.000  0.000  0.000  0.000  0.000  0.000  0.000  0.000  0.000  0.000  0.000  0.004
   13  0.000  0.000  0.000  0.000  0.000  0.000  0.000  0.000  0.000  0.000  0.000  0.000  0.000  0.000  0.000  0.000  0.000
   14  0.000  0.001  0.000  0.002  0.000  0.000  0.000  0.000  0.000  0.000  0.000  0.000  0.000  0.000  0.000  0.000  0.003
   15  0.000  0.000  0.000  0.000  0.000  0.000  0.000  0.000  0.000  0.000  0.000  0.000  0.000  0.000  0.000  0.000  0.000
   16  0.000  0.000  0.000  0.000  0.000  0.000  0.000  0.000  0.000  0.000  0.000  0.000  0.000  0.000  0.000  0.000  0.001
   17  0.000  0.000  0.000  0.001  0.000  0.000  0.000  0.000  0.000  0.000  0.000  0.000  0.000  0.000  0.000  0.000  0.001
   18  0.000  0.000  0.000  0.000  0.000  0.000  0.000  0.000  0.000  0.000  0.000  0.000  0.000  0.000  0.000  0.000  0.000
   19  0.000  0.000  0.001  0.001  0.000  0.000  0.000  0.000  0.000  0.000  0.000  0.000  0.000  0.000  0.000  0.000  0.003
   20  0.000  0.000  0.002  0.003  0.000  0.000  0.000  0.000  0.000  0.000  0.000  0.000  0.000  0.000  0.000  0.000  0.005
   21  0.000  0.001  0.001  0.000  0.000  0.000  0.000  0.000  0.000  0.000  0.000  0.000  0.000  0.000  0.000  0.000  0.002
   22  0.000  0.000  0.002  0.001  0.000  0.000  0.000  0.000  0.000  0.000  0.000  0.000  0.000  0.000  0.000  0.000  0.004
   23  0.000  0.002  0.000  0.007  0.000  0.000  0.000  0.000  0.000  0.000  0.000  0.000  0.000  0.000  0.000  0.000  0.009
   24  0.000  0.002  0.002  0.000  0.000  0.000  0.000  0.000  0.000  0.000  0.000  0.000  0.000  0.000  0.000  0.000  0.004
   25  0.000  0.001  0.000  0.000  0.000  0.000  0.000  0.000  0.000  0.000  0.000  0.000  0.000  0.000  0.000  0.000  0.002
   26  0.000  0.002  0.016  0.013  0.000  0.000  0.000  0.000  0.000  0.000  0.000  0.000  0.000  0.000  0.000  0.000  0.031
   27  0.000  0.006  0.003  0.004  0.000  0.000  0.000  0.000  0.000  0.000  0.000  0.000  0.000  0.000  0.000  0.000  0.013
   28  0.000  0.000  0.000  0.000  0.000  0.000  0.000  0.000  0.000  0.000  0.000  0.000  0.000  0.000  0.000  0.000  0.000
   29  0.000  0.001  0.000  0.000  0.000  0.000  0.000  0.000  0.000  0.000  0.000  0.000  0.000  0.000  0.000  0.000  0.001
   30  0.000  0.000  0.000  0.000  0.000  0.000  0.000  0.000  0.000  0.000  0.000  0.000  0.000  0.000  0.000  0.000  0.000
   31  0.000  0.012  0.009  0.004  0.000  0.000  0.000  0.000  0.000  0.000  0.000  0.000  0.000  0.000  0.000  0.000  0.025
   32  0.000  0.002  0.000  0.006  0.000  0.000  0.000  0.000  0.000  0.000  0.000  0.000  0.000  0.000  0.000  0.000  0.009
   33  0.000  0.011  0.008  0.004  0.000  0.000  0.000  0.000  0.000  0.000  0.000  0.000  0.000  0.000  0.000  0.000  0.023
   34  0.000  0.002  0.002  0.001  0.000  0.000  0.000  0.000  0.000  0.000  0.000  0.000  0.000  0.000  0.000  0.000  0.004
   35  0.000  0.010  0.022  0.005  0.000  0.000  0.000  0.000  0.000  0.000  0.000  0.000  0.000  0.000  0.000  0.000  0.037
   36  0.000  0.014  0.009  0.007  0.000  0.000  0.000  0.000  0.000  0.000  0.000  0.000  0.000  0.000  0.000  0.000  0.031
   37  0.000  0.000  0.000  0.000  0.000  0.000  0.001  0.001  0.001  0.000  0.000  0.000  0.000  0.000  0.000  0.000  0.003
   38  0.000  0.000  0.000  0.000  0.001  0.001  0.000  0.001  0.003  0.000  0.000  0.001  0.000  0.000  0.000  0.000  0.007
   39  0.000  0.000  0.000  0.000  0.000  0.000  0.000  0.000  0.000  0.000  0.000  0.000  0.000  0.000  0.000  0.000  0.000
   40  0.000  0.000  0.000  0.000  0.001  0.000  0.000  0.001  0.003  0.000  0.000  0.000  0.000  0.000  0.000  0.000  0.007
   41  0.000  0.000  0.000  0.000  0.000  0.001  0.001  0.000  0.000  0.000  0.000  0.000  0.000  0.000  0.000  0.000  0.003
   42  0.000  0.000  0.000  0.000  0.002  0.000  0.000  0.001  0.005  0.000  0.000  0.000  0.000  0.000  0.000  0.000  0.009
   43  0.000  0.000  0.000  0.000  0.000  0.000  0.000  0.000  0.000  0.000  0.000  0.000  0.000  0.000  0.000  0.000  0.000
   44  0.000  0.000  0.000  0.000  0.000  0.000  0.000  0.000  0.000  0.000  0.000  0.000  0.000  0.000  0.000  0.000  0.000
   45  0.000  0.000  0.000  0.000  0.000  0.000  0.000  0.000  0.000  0.000  0.000  0.000  0.000  0.000  0.000  0.000  0.000
   46  0.000  0.000  0.000  0.000  0.000  0.000  0.000  0.000  0.000  0.000  0.000  0.000  0.000  0.000  0.000  0.000  0.000
   47  0.000  0.000  0.000  0.000  0.000  0.000  0.000  0.000  0.000  0.000  0.000  0.000  0.000  0.000  0.000  0.000  0.001
   48  0.000  0.000  0.000  0.000  0.000  0.000  0.000  0.000  0.000  0.000  0.000  0.000  0.000  0.000  0.000  0.000  0.000
   49  0.000  0.000  0.000  0.000  0.000  0.000  0.000  0.000  0.000  0.000  0.000  0.000  0.000  0.000  0.000  0.000  0.001
   50  0.000  0.000  0.000  0.000  0.000  0.000  0.000  0.000  0.000  0.000  0.000  0.000  0.000  0.000  0.000  0.000  0.001
   51  0.000  0.000  0.000  0.000  0.000  0.000  0.000  0.000  0.000  0.000  0.000  0.000  0.000  0.000  0.000  0.000  0.000
   52  0.000  0.000  0.000  0.000  0.000  0.000  0.000  0.000  0.001  0.000  0.000  0.000  0.000  0.000  0.000  0.000  0.002
   53  0.000  0.000  0.000  0.000  0.000  0.000  0.000  0.000  0.000  0.000  0.000  0.000  0.000  0.000  0.000  0.000  0.001
   54  0.000  0.000  0.000  0.000  0.000  0.000  0.000  0.000  0.000  0.000  0.000  0.000  0.000  0.000  0.000  0.000  0.001
   55  0.000  0.000  0.000  0.000  0.000  0.000  0.000  0.000  0.000  0.000  0.000  0.000  0.000  0.000  0.000  0.000  0.001
   56  0.000  0.000  0.000  0.000  0.001  0.000  0.000  0.000  0.000  0.000  0.000  0.000  0.000  0.000  0.000  0.000  0.002
   57  0.000  0.000  0.000  0.000  0.000  0.000  0.000  0.000  0.000  0.000  0.000  0.000  0.000  0.000  0.000  0.000  0.001
   58  0.000  0.000  0.000  0.000  0.000  0.000  0.000  0.000  0.000  0.000  0.000  0.000  0.000  0.000  0.000  0.000  0.001
   59  0.000  0.000  0.000  0.000  0.012  0.006  0.132  0.028  0.054  0.000  0.000  0.000  0.000  0.000  0.000  0.000  0.232
   60  0.000  0.000  0.000  0.000  0.061  0.031  0.129  0.000  0.000  0.000  0.000  0.000  0.000  0.000  0.000  0.000  0.222
tot    0.002  0.137  0.139  0.075  0.078  0.041  0.266  0.034  0.069  0.001  0.001  0.002  0.000  0.002  0.001  0.000  0.850
```

In LAK+U, on a 4×4×3 mesh, the highest filled level is at 6.5231 eV. The settings and the last cycles are below, and then, as a sample of VASP's projections, those of the highest filled band of spin up at the first k-point. The atoms are 36 O, 6 Ti, 4 Ge, 12 Sr, 2 Ru, in that order.

```
ENCUT = 500
ISMEAR = 0
SIGMA = 0.03
ISPIN = 2
LDAU = True
LDAUL = -1 -1 -1 -1 2
LDAUU = 0.0 0.0 0.0 0.0 1.7
METAGGA = LAK
LORBIT = 1
RWIGS = 0.85 1.45 1.2 1.45 1.45

       N       E                     dE             d eps       ncg     rms          rms(c)
DAV:  21    -0.936032902841E+02    0.71349E-04   -0.11679E-03 49980   0.117E-01    0.104E-01
DAV:  22    -0.936032887385E+02    0.15456E-05   -0.59296E-05 23430   0.605E-02
   1 F= -.93603289E+02 E0= -.93603289E+02  d E =-.120516E-36  mag=     3.9999

band   250 # energy    5.93647475 # occ.  1.00000000
ion      s     py     pz     px    dxy    dyz    dz2    dxz  x2-y2  fy3x2   fxyz   fyz2    fz3   fxz2   fzx2    fx3    tot
    1  0.000  0.010  0.004  0.001  0.000  0.000  0.000  0.000  0.000  0.000  0.000  0.000  0.000  0.000  0.000  0.000  0.014
    2  0.000  0.015  0.017  0.000  0.000  0.000  0.000  0.000  0.000  0.000  0.000  0.000  0.000  0.000  0.000  0.000  0.032
    3  0.000  0.001  0.000  0.001  0.000  0.000  0.000  0.000  0.000  0.000  0.000  0.000  0.000  0.000  0.000  0.000  0.001
    4  0.000  0.003  0.000  0.000  0.000  0.000  0.000  0.000  0.000  0.000  0.000  0.000  0.000  0.000  0.000  0.000  0.003
    5  0.000  0.001  0.000  0.003  0.000  0.000  0.000  0.000  0.000  0.000  0.000  0.000  0.000  0.000  0.000  0.000  0.004
    6  0.000  0.001  0.000  0.002  0.000  0.000  0.000  0.000  0.000  0.000  0.000  0.000  0.000  0.000  0.000  0.000  0.004
    7  0.000  0.000  0.001  0.001  0.000  0.000  0.000  0.000  0.000  0.000  0.000  0.000  0.000  0.000  0.000  0.000  0.002
    8  0.000  0.002  0.003  0.001  0.000  0.000  0.000  0.000  0.000  0.000  0.000  0.000  0.000  0.000  0.000  0.000  0.006
    9  0.000  0.001  0.001  0.000  0.000  0.000  0.000  0.000  0.000  0.000  0.000  0.000  0.000  0.000  0.000  0.000  0.002
   10  0.000  0.020  0.011  0.004  0.000  0.000  0.000  0.000  0.000  0.000  0.000  0.000  0.000  0.000  0.000  0.000  0.035
   11  0.000  0.013  0.022  0.003  0.000  0.000  0.000  0.000  0.000  0.000  0.000  0.000  0.000  0.000  0.000  0.000  0.038
   12  0.000  0.002  0.002  0.001  0.000  0.000  0.000  0.000  0.000  0.000  0.000  0.000  0.000  0.000  0.000  0.000  0.005
   13  0.000  0.000  0.000  0.000  0.000  0.000  0.000  0.000  0.000  0.000  0.000  0.000  0.000  0.000  0.000  0.000  0.000
   14  0.000  0.001  0.000  0.002  0.000  0.000  0.000  0.000  0.000  0.000  0.000  0.000  0.000  0.000  0.000  0.000  0.003
   15  0.000  0.000  0.000  0.000  0.000  0.000  0.000  0.000  0.000  0.000  0.000  0.000  0.000  0.000  0.000  0.000  0.000
   16  0.000  0.000  0.001  0.000  0.000  0.000  0.000  0.000  0.000  0.000  0.000  0.000  0.000  0.000  0.000  0.000  0.001
   17  0.000  0.000  0.000  0.001  0.000  0.000  0.000  0.000  0.000  0.000  0.000  0.000  0.000  0.000  0.000  0.000  0.001
   18  0.000  0.000  0.000  0.000  0.000  0.000  0.000  0.000  0.000  0.000  0.000  0.000  0.000  0.000  0.000  0.000  0.000
   19  0.000  0.000  0.001  0.001  0.000  0.000  0.000  0.000  0.000  0.000  0.000  0.000  0.000  0.000  0.000  0.000  0.002
   20  0.000  0.000  0.003  0.003  0.000  0.000  0.000  0.000  0.000  0.000  0.000  0.000  0.000  0.000  0.000  0.000  0.006
   21  0.000  0.001  0.001  0.000  0.000  0.000  0.000  0.000  0.000  0.000  0.000  0.000  0.000  0.000  0.000  0.000  0.002
   22  0.000  0.000  0.002  0.001  0.000  0.000  0.000  0.000  0.000  0.000  0.000  0.000  0.000  0.000  0.000  0.000  0.004
   23  0.000  0.003  0.000  0.008  0.000  0.000  0.000  0.000  0.000  0.000  0.000  0.000  0.000  0.000  0.000  0.000  0.011
   24  0.000  0.002  0.002  0.000  0.000  0.000  0.000  0.000  0.000  0.000  0.000  0.000  0.000  0.000  0.000  0.000  0.004
   25  0.000  0.001  0.000  0.000  0.000  0.000  0.000  0.000  0.000  0.000  0.000  0.000  0.000  0.000  0.000  0.000  0.002
   26  0.000  0.002  0.017  0.013  0.000  0.000  0.000  0.000  0.000  0.000  0.000  0.000  0.000  0.000  0.000  0.000  0.033
   27  0.000  0.006  0.003  0.005  0.000  0.000  0.000  0.000  0.000  0.000  0.000  0.000  0.000  0.000  0.000  0.000  0.014
   28  0.000  0.000  0.000  0.000  0.000  0.000  0.000  0.000  0.000  0.000  0.000  0.000  0.000  0.000  0.000  0.000  0.000
   29  0.000  0.001  0.000  0.000  0.000  0.000  0.000  0.000  0.000  0.000  0.000  0.000  0.000  0.000  0.000  0.000  0.001
   30  0.000  0.000  0.001  0.000  0.000  0.000  0.000  0.000  0.000  0.000  0.000  0.000  0.000  0.000  0.000  0.000  0.001
   31  0.000  0.013  0.009  0.003  0.000  0.000  0.000  0.000  0.000  0.000  0.000  0.000  0.000  0.000  0.000  0.000  0.026
   32  0.000  0.002  0.000  0.007  0.000  0.000  0.000  0.000  0.000  0.000  0.000  0.000  0.000  0.000  0.000  0.000  0.009
   33  0.000  0.011  0.010  0.005  0.000  0.000  0.000  0.000  0.000  0.000  0.000  0.000  0.000  0.000  0.000  0.000  0.025
   34  0.000  0.002  0.002  0.001  0.000  0.000  0.000  0.000  0.000  0.000  0.000  0.000  0.000  0.000  0.000  0.000  0.005
   35  0.000  0.011  0.023  0.005  0.000  0.000  0.000  0.000  0.000  0.000  0.000  0.000  0.000  0.000  0.000  0.000  0.039
   36  0.000  0.015  0.011  0.008  0.000  0.000  0.000  0.000  0.000  0.000  0.000  0.000  0.000  0.000  0.000  0.000  0.034
   37  0.000  0.000  0.000  0.000  0.000  0.000  0.001  0.001  0.000  0.000  0.000  0.000  0.000  0.000  0.000  0.000  0.003
   38  0.000  0.000  0.000  0.000  0.001  0.001  0.000  0.000  0.002  0.000  0.000  0.001  0.000  0.000  0.000  0.000  0.006
   39  0.000  0.000  0.000  0.000  0.000  0.000  0.000  0.000  0.000  0.000  0.000  0.000  0.000  0.000  0.000  0.000  0.000
   40  0.000  0.000  0.000  0.000  0.001  0.000  0.000  0.001  0.003  0.000  0.000  0.000  0.000  0.001  0.000  0.000  0.006
   41  0.000  0.000  0.000  0.000  0.000  0.001  0.001  0.000  0.000  0.000  0.000  0.000  0.000  0.000  0.000  0.000  0.003
   42  0.000  0.000  0.000  0.000  0.001  0.000  0.000  0.001  0.004  0.000  0.000  0.000  0.000  0.000  0.000  0.000  0.007
   43  0.000  0.000  0.000  0.000  0.000  0.000  0.000  0.000  0.000  0.000  0.000  0.000  0.000  0.000  0.000  0.000  0.000
   44  0.000  0.000  0.000  0.000  0.000  0.000  0.000  0.000  0.000  0.000  0.000  0.000  0.000  0.000  0.000  0.000  0.000
   45  0.000  0.000  0.000  0.000  0.000  0.000  0.000  0.000  0.000  0.000  0.000  0.000  0.000  0.000  0.000  0.000  0.000
   46  0.000  0.000  0.000  0.000  0.000  0.000  0.000  0.000  0.000  0.000  0.000  0.000  0.000  0.000  0.000  0.000  0.000
   47  0.000  0.000  0.000  0.000  0.000  0.000  0.000  0.000  0.000  0.000  0.000  0.000  0.000  0.000  0.000  0.000  0.001
   48  0.000  0.000  0.000  0.000  0.000  0.000  0.000  0.000  0.000  0.000  0.000  0.000  0.000  0.000  0.000  0.000  0.000
   49  0.000  0.000  0.000  0.000  0.000  0.000  0.000  0.000  0.000  0.000  0.000  0.000  0.000  0.000  0.000  0.000  0.001
   50  0.000  0.000  0.000  0.000  0.000  0.000  0.001  0.000  0.000  0.000  0.000  0.000  0.000  0.000  0.000  0.000  0.001
   51  0.000  0.000  0.000  0.000  0.000  0.000  0.000  0.000  0.000  0.000  0.000  0.000  0.000  0.000  0.000  0.000  0.000
   52  0.000  0.000  0.000  0.000  0.000  0.000  0.000  0.000  0.001  0.000  0.000  0.000  0.000  0.000  0.000  0.000  0.002
   53  0.000  0.000  0.000  0.000  0.000  0.000  0.000  0.000  0.000  0.000  0.000  0.000  0.000  0.000  0.000  0.000  0.001
   54  0.000  0.000  0.000  0.000  0.000  0.000  0.000  0.000  0.000  0.000  0.000  0.000  0.000  0.000  0.000  0.000  0.001
   55  0.000  0.000  0.000  0.000  0.000  0.000  0.000  0.000  0.000  0.000  0.000  0.000  0.000  0.000  0.000  0.000  0.001
   56  0.000  0.000  0.000  0.000  0.001  0.000  0.000  0.000  0.000  0.000  0.000  0.000  0.000  0.000  0.000  0.000  0.002
   57  0.000  0.000  0.000  0.000  0.000  0.000  0.000  0.000  0.000  0.000  0.000  0.000  0.000  0.000  0.000  0.000  0.001
   58  0.000  0.000  0.000  0.000  0.000  0.000  0.001  0.000  0.000  0.000  0.000  0.000  0.000  0.000  0.000  0.000  0.001
   59  0.000  0.000  0.000  0.000  0.010  0.005  0.131  0.024  0.047  0.000  0.000  0.000  0.000  0.000  0.000  0.000  0.217
   60  0.000  0.000  0.000  0.000  0.055  0.028  0.134  0.000  0.000  0.000  0.000  0.000  0.000  0.000  0.000  0.000  0.217
tot    0.002  0.140  0.150  0.079  0.070  0.037  0.270  0.029  0.059  0.001  0.001  0.002  0.000  0.002  0.001  0.000  0.843
```

The filled states of r²SCAN+U, per eV and atom, summed from VASP's projections with a Gaussian of standard deviation 0.15 eV, and the two spectra in barns per eV and atom, are below. Rows with next to no filled states are left out.

| Binding energy (eV) | O s | O p | Ti s | Ti p | Ti d | Ti f | Ge s | Ge p | Ge d | Ge f | Sr p | Sr d | Ru s | Ru p | Ru d | Ru f | At 1.5 keV | At 6 keV |
| --- | --- | --- | --- | --- | --- | --- | --- | --- | --- | --- | --- | --- | --- | --- | --- | --- | --- | --- |
| -0.4 | 0.000 | 0.000 | 0.000 | 0.000 | 0.000 | 0.000 | 0.000 | 0.000 | 0.000 | 0.000 | 0.000 | 0.000 | 0.000 | 0.000 | 0.001 | 0.000 | 8.42 | 0.0847 |
| -0.2 | 0.000 | 0.005 | 0.000 | 0.000 | 0.001 | 0.000 | 0.000 | 0.000 | 0.000 | 0.000 | 0.000 | 0.000 | 0.000 | 0.000 | 0.012 | 0.000 | 25.2 | 0.254 |
| 0.0 | 0.000 | 0.019 | 0.000 | 0.000 | 0.006 | 0.001 | 0.000 | 0.000 | 0.000 | 0.000 | 0.000 | 0.001 | 0.000 | 0.000 | 0.044 | 0.000 | 43.4 | 0.437 |
| 0.2 | 0.000 | 0.016 | 0.000 | 0.000 | 0.004 | 0.000 | 0.000 | 0.000 | 0.000 | 0.000 | 0.000 | 0.000 | 0.000 | 0.000 | 0.033 | 0.000 | 49.6 | 0.5 |
| 0.4 | 0.000 | 0.021 | 0.000 | 0.000 | 0.002 | 0.000 | 0.000 | 0.000 | 0.000 | 0.000 | 0.000 | 0.001 | 0.000 | 0.000 | 0.030 | 0.000 | 50.4 | 0.509 |
| 0.6 | 0.000 | 0.032 | 0.000 | 0.000 | 0.002 | 0.001 | 0.000 | 0.000 | 0.000 | 0.000 | 0.000 | 0.001 | 0.000 | 0.000 | 0.041 | 0.000 | 52.9 | 0.533 |
| 0.8 | 0.000 | 0.031 | 0.000 | 0.000 | 0.001 | 0.000 | 0.000 | 0.000 | 0.000 | 0.000 | 0.000 | 0.001 | 0.000 | 0.000 | 0.029 | 0.000 | 56.9 | 0.568 |
| 1.0 | 0.000 | 0.090 | 0.000 | 0.000 | 0.002 | 0.001 | 0.000 | 0.000 | 0.000 | 0.000 | 0.000 | 0.001 | 0.000 | 0.000 | 0.043 | 0.000 | 64.9 | 0.63 |
| 1.2 | 0.000 | 0.221 | 0.000 | 0.000 | 0.003 | 0.001 | 0.000 | 0.000 | 0.000 | 0.000 | 0.001 | 0.003 | 0.000 | 0.000 | 0.044 | 0.000 | 67 | 0.623 |
| 1.4 | 0.000 | 0.284 | 0.000 | 0.000 | 0.002 | 0.002 | 0.000 | 0.000 | 0.000 | 0.000 | 0.001 | 0.004 | 0.000 | 0.000 | 0.016 | 0.000 | 58.6 | 0.522 |
| 1.6 | 0.001 | 0.343 | 0.000 | 0.001 | 0.002 | 0.005 | 0.000 | 0.000 | 0.001 | 0.001 | 0.001 | 0.005 | 0.000 | 0.000 | 0.004 | 0.001 | 56.1 | 0.513 |
| 1.8 | 0.002 | 0.487 | 0.000 | 0.003 | 0.006 | 0.011 | 0.000 | 0.001 | 0.003 | 0.002 | 0.004 | 0.007 | 0.000 | 0.001 | 0.004 | 0.002 | 69.2 | 0.69 |
| 2.0 | 0.003 | 0.632 | 0.001 | 0.006 | 0.011 | 0.016 | 0.000 | 0.002 | 0.004 | 0.003 | 0.005 | 0.010 | 0.000 | 0.002 | 0.006 | 0.004 | 87.4 | 0.935 |
| 2.2 | 0.003 | 0.679 | 0.001 | 0.007 | 0.014 | 0.017 | 0.000 | 0.002 | 0.004 | 0.004 | 0.006 | 0.013 | 0.000 | 0.002 | 0.008 | 0.005 | 97.6 | 1.1 |
| 2.4 | 0.004 | 0.616 | 0.001 | 0.006 | 0.015 | 0.015 | 0.000 | 0.002 | 0.003 | 0.004 | 0.007 | 0.012 | 0.000 | 0.001 | 0.008 | 0.005 | 96 | 1.16 |
| 2.6 | 0.004 | 0.486 | 0.001 | 0.005 | 0.014 | 0.012 | 0.000 | 0.002 | 0.002 | 0.003 | 0.007 | 0.010 | 0.000 | 0.001 | 0.007 | 0.005 | 87.5 | 1.14 |
| 2.8 | 0.003 | 0.401 | 0.002 | 0.004 | 0.013 | 0.010 | 0.000 | 0.002 | 0.002 | 0.002 | 0.006 | 0.009 | 0.000 | 0.001 | 0.006 | 0.004 | 80.6 | 1.11 |
| 3.0 | 0.003 | 0.364 | 0.002 | 0.006 | 0.015 | 0.008 | 0.001 | 0.001 | 0.004 | 0.001 | 0.005 | 0.010 | 0.000 | 0.001 | 0.006 | 0.004 | 81.8 | 1.13 |
| 3.2 | 0.003 | 0.374 | 0.002 | 0.012 | 0.019 | 0.008 | 0.001 | 0.001 | 0.007 | 0.001 | 0.005 | 0.011 | 0.001 | 0.002 | 0.007 | 0.003 | 93.5 | 1.26 |
| 3.4 | 0.003 | 0.421 | 0.003 | 0.021 | 0.029 | 0.007 | 0.001 | 0.002 | 0.012 | 0.001 | 0.006 | 0.011 | 0.001 | 0.002 | 0.009 | 0.002 | 110 | 1.45 |
| 3.6 | 0.003 | 0.432 | 0.004 | 0.024 | 0.044 | 0.005 | 0.001 | 0.001 | 0.014 | 0.001 | 0.007 | 0.010 | 0.001 | 0.002 | 0.011 | 0.002 | 120 | 1.6 |
| 3.8 | 0.003 | 0.402 | 0.005 | 0.018 | 0.065 | 0.003 | 0.000 | 0.001 | 0.012 | 0.001 | 0.008 | 0.010 | 0.000 | 0.002 | 0.012 | 0.002 | 121 | 1.67 |
| 4.0 | 0.002 | 0.385 | 0.006 | 0.010 | 0.081 | 0.002 | 0.000 | 0.001 | 0.009 | 0.001 | 0.011 | 0.011 | 0.000 | 0.002 | 0.010 | 0.003 | 116 | 1.76 |
| 4.2 | 0.002 | 0.360 | 0.006 | 0.007 | 0.076 | 0.001 | 0.000 | 0.001 | 0.005 | 0.001 | 0.014 | 0.010 | 0.000 | 0.004 | 0.009 | 0.003 | 113 | 1.92 |
| 4.4 | 0.001 | 0.340 | 0.005 | 0.010 | 0.062 | 0.002 | 0.000 | 0.002 | 0.004 | 0.000 | 0.013 | 0.008 | 0.000 | 0.011 | 0.009 | 0.003 | 112 | 2.1 |
| 4.6 | 0.002 | 0.320 | 0.005 | 0.014 | 0.057 | 0.002 | 0.000 | 0.003 | 0.004 | 0.000 | 0.010 | 0.007 | 0.000 | 0.020 | 0.009 | 0.003 | 107 | 2.13 |
| 4.8 | 0.001 | 0.267 | 0.004 | 0.010 | 0.051 | 0.002 | 0.000 | 0.002 | 0.003 | 0.000 | 0.007 | 0.005 | 0.000 | 0.019 | 0.011 | 0.002 | 94.3 | 1.89 |
| 5.0 | 0.001 | 0.160 | 0.002 | 0.004 | 0.030 | 0.001 | 0.000 | 0.001 | 0.001 | 0.000 | 0.005 | 0.004 | 0.000 | 0.008 | 0.016 | 0.001 | 79.1 | 1.51 |
| 5.2 | 0.001 | 0.100 | 0.001 | 0.003 | 0.014 | 0.001 | 0.000 | 0.003 | 0.001 | 0.000 | 0.003 | 0.002 | 0.001 | 0.002 | 0.020 | 0.000 | 79.8 | 1.43 |
| 5.4 | 0.003 | 0.160 | 0.001 | 0.013 | 0.014 | 0.003 | 0.000 | 0.017 | 0.000 | 0.000 | 0.003 | 0.003 | 0.005 | 0.001 | 0.026 | 0.000 | 108 | 1.88 |
| 5.6 | 0.005 | 0.273 | 0.002 | 0.023 | 0.028 | 0.005 | 0.000 | 0.034 | 0.000 | 0.000 | 0.005 | 0.004 | 0.008 | 0.001 | 0.048 | 0.000 | 147 | 2.53 |
| 5.8 | 0.005 | 0.293 | 0.004 | 0.020 | 0.044 | 0.004 | 0.001 | 0.039 | 0.000 | 0.000 | 0.005 | 0.004 | 0.007 | 0.001 | 0.055 | 0.000 | 167 | 2.88 |
| 6.0 | 0.004 | 0.266 | 0.007 | 0.013 | 0.057 | 0.003 | 0.001 | 0.039 | 0.000 | 0.001 | 0.003 | 0.003 | 0.007 | 0.001 | 0.038 | 0.000 | 171 | 2.96 |
| 6.2 | 0.003 | 0.258 | 0.013 | 0.007 | 0.059 | 0.002 | 0.000 | 0.034 | 0.000 | 0.000 | 0.003 | 0.003 | 0.009 | 0.001 | 0.061 | 0.000 | 177 | 2.98 |
| 6.4 | 0.002 | 0.217 | 0.016 | 0.004 | 0.040 | 0.001 | 0.000 | 0.021 | 0.000 | 0.000 | 0.003 | 0.002 | 0.006 | 0.001 | 0.091 | 0.000 | 173 | 2.76 |
| 6.6 | 0.001 | 0.145 | 0.013 | 0.003 | 0.024 | 0.001 | 0.000 | 0.010 | 0.000 | 0.000 | 0.001 | 0.001 | 0.002 | 0.000 | 0.077 | 0.000 | 142 | 2.13 |
| 6.8 | 0.001 | 0.084 | 0.009 | 0.002 | 0.013 | 0.000 | 0.000 | 0.005 | 0.000 | 0.000 | 0.000 | 0.000 | 0.001 | 0.000 | 0.047 | 0.000 | 90.5 | 1.3 |
| 7.0 | 0.000 | 0.024 | 0.003 | 0.001 | 0.003 | 0.000 | 0.000 | 0.001 | 0.000 | 0.000 | 0.000 | 0.000 | 0.000 | 0.000 | 0.014 | 0.000 | 42.2 | 0.595 |
| 7.2 | 0.000 | 0.002 | 0.000 | 0.000 | 0.000 | 0.000 | 0.000 | 0.000 | 0.000 | 0.000 | 0.000 | 0.000 | 0.000 | 0.000 | 0.001 | 0.000 | 13.2 | 0.185 |
| 8.2 | 0.000 | 0.001 | 0.000 | 0.000 | 0.000 | 0.000 | 0.001 | 0.000 | 0.000 | 0.000 | 0.000 | 0.000 | 0.000 | 0.000 | 0.000 | 0.000 | 9.66 | 0.422 |
| 8.4 | 0.003 | 0.013 | 0.000 | 0.001 | 0.002 | 0.000 | 0.010 | 0.000 | 0.000 | 0.000 | 0.000 | 0.000 | 0.000 | 0.000 | 0.000 | 0.000 | 32.7 | 1.43 |
| 8.6 | 0.013 | 0.061 | 0.002 | 0.005 | 0.011 | 0.001 | 0.046 | 0.000 | 0.000 | 0.000 | 0.000 | 0.000 | 0.000 | 0.000 | 0.000 | 0.000 | 66.3 | 2.91 |
| 8.8 | 0.019 | 0.092 | 0.005 | 0.007 | 0.018 | 0.002 | 0.069 | 0.000 | 0.000 | 0.000 | 0.000 | 0.000 | 0.000 | 0.000 | 0.000 | 0.000 | 81.7 | 3.6 |
| 9.0 | 0.010 | 0.051 | 0.005 | 0.003 | 0.008 | 0.001 | 0.038 | 0.000 | 0.000 | 0.000 | 0.000 | 0.000 | 0.000 | 0.000 | 0.000 | 0.000 | 62 | 2.75 |
| 9.2 | 0.002 | 0.012 | 0.002 | 0.001 | 0.001 | 0.000 | 0.009 | 0.000 | 0.000 | 0.000 | 0.000 | 0.000 | 0.000 | 0.000 | 0.000 | 0.000 | 29.4 | 1.31 |
| 9.4 | 0.000 | 0.001 | 0.000 | 0.000 | 0.000 | 0.000 | 0.001 | 0.000 | 0.000 | 0.000 | 0.000 | 0.000 | 0.000 | 0.000 | 0.000 | 0.000 | 8.74 | 0.393 |
| 15.2 | 0.000 | 0.000 | 0.000 | 0.000 | 0.000 | 0.000 | 0.000 | 0.000 | 0.000 | 0.000 | 0.002 | 0.000 | 0.000 | 0.000 | 0.000 | 0.000 | 93.8 | 2.82 |
| 15.4 | 0.006 | 0.000 | 0.000 | 0.000 | 0.000 | 0.000 | 0.000 | 0.000 | 0.000 | 0.000 | 0.056 | 0.000 | 0.000 | 0.000 | 0.000 | 0.000 | 427 | 12.9 |
| 15.6 | 0.040 | 0.001 | 0.001 | 0.000 | 0.000 | 0.000 | 0.001 | 0.000 | 0.000 | 0.000 | 0.474 | 0.000 | 0.000 | 0.000 | 0.000 | 0.000 | 1210 | 36.4 |
| 15.8 | 0.092 | 0.003 | 0.001 | 0.001 | 0.001 | 0.001 | 0.002 | 0.001 | 0.001 | 0.000 | 1.411 | 0.000 | 0.000 | 0.000 | 0.001 | 0.000 | 2170 | 65.7 |
| 16.0 | 0.078 | 0.006 | 0.000 | 0.001 | 0.001 | 0.001 | 0.001 | 0.001 | 0.000 | 0.000 | 1.896 | 0.000 | 0.000 | 0.000 | 0.001 | 0.000 | 2500 | 76 |
| 16.2 | 0.028 | 0.005 | 0.000 | 0.000 | 0.001 | 0.000 | 0.000 | 0.000 | 0.000 | 0.000 | 1.087 | 0.000 | 0.000 | 0.000 | 0.001 | 0.000 | 1850 | 56.2 |
| 16.4 | 0.004 | 0.002 | 0.000 | 0.000 | 0.000 | 0.000 | 0.000 | 0.000 | 0.000 | 0.000 | 0.247 | 0.000 | 0.000 | 0.000 | 0.000 | 0.000 | 866 | 26.4 |
| 16.6 | 0.000 | 0.000 | 0.000 | 0.000 | 0.000 | 0.000 | 0.000 | 0.000 | 0.000 | 0.000 | 0.021 | 0.000 | 0.000 | 0.000 | 0.000 | 0.000 | 255 | 7.78 |
| 16.8 | 0.000 | 0.000 | 0.000 | 0.000 | 0.000 | 0.000 | 0.000 | 0.000 | 0.000 | 0.000 | 0.001 | 0.000 | 0.000 | 0.000 | 0.000 | 0.000 | 46.9 | 1.43 |
| 17.8 | 0.022 | 0.000 | 0.000 | 0.001 | 0.001 | 0.000 | 0.000 | 0.000 | 0.001 | 0.000 | 0.001 | 0.000 | 0.000 | 0.000 | 0.000 | 0.000 | 111 | 2.1 |
| 18.0 | 0.208 | 0.000 | 0.000 | 0.006 | 0.006 | 0.002 | 0.000 | 0.000 | 0.011 | 0.000 | 0.008 | 0.000 | 0.000 | 0.000 | 0.000 | 0.000 | 268 | 5.07 |
| 18.2 | 0.436 | 0.000 | 0.001 | 0.013 | 0.012 | 0.004 | 0.000 | 0.000 | 0.023 | 0.000 | 0.016 | 0.001 | 0.000 | 0.001 | 0.000 | 0.000 | 380 | 7.23 |
| 18.4 | 0.247 | 0.000 | 0.001 | 0.007 | 0.007 | 0.002 | 0.000 | 0.000 | 0.012 | 0.000 | 0.009 | 0.000 | 0.000 | 0.001 | 0.001 | 0.000 | 381 | 7.38 |
| 18.6 | 0.190 | 0.000 | 0.001 | 0.006 | 0.005 | 0.002 | 0.000 | 0.002 | 0.002 | 0.000 | 0.008 | 0.000 | 0.000 | 0.004 | 0.002 | 0.002 | 440 | 8.8 |
| 18.8 | 0.566 | 0.001 | 0.001 | 0.017 | 0.016 | 0.005 | 0.000 | 0.009 | 0.000 | 0.001 | 0.028 | 0.001 | 0.000 | 0.010 | 0.010 | 0.004 | 636 | 12.9 |
| 19.0 | 0.787 | 0.001 | 0.002 | 0.021 | 0.023 | 0.006 | 0.000 | 0.018 | 0.000 | 0.002 | 0.043 | 0.001 | 0.000 | 0.007 | 0.014 | 0.003 | 739 | 15.1 |
| 19.2 | 0.451 | 0.001 | 0.003 | 0.010 | 0.013 | 0.003 | 0.000 | 0.012 | 0.000 | 0.001 | 0.029 | 0.001 | 0.001 | 0.003 | 0.007 | 0.001 | 608 | 12.6 |
| 19.4 | 0.235 | 0.000 | 0.008 | 0.003 | 0.004 | 0.001 | 0.001 | 0.005 | 0.001 | 0.001 | 0.021 | 0.000 | 0.001 | 0.002 | 0.003 | 0.001 | 417 | 8.83 |
| 19.6 | 0.226 | 0.000 | 0.011 | 0.002 | 0.002 | 0.001 | 0.001 | 0.004 | 0.001 | 0.000 | 0.024 | 0.000 | 0.003 | 0.001 | 0.003 | 0.001 | 302 | 6.59 |
| 19.8 | 0.168 | 0.000 | 0.007 | 0.002 | 0.002 | 0.000 | 0.000 | 0.002 | 0.000 | 0.000 | 0.017 | 0.000 | 0.006 | 0.001 | 0.002 | 0.000 | 222 | 4.98 |
| 20.0 | 0.079 | 0.000 | 0.003 | 0.001 | 0.001 | 0.000 | 0.001 | 0.000 | 0.000 | 0.000 | 0.007 | 0.000 | 0.004 | 0.000 | 0.001 | 0.000 | 161 | 3.73 |
| 20.2 | 0.075 | 0.001 | 0.001 | 0.001 | 0.001 | 0.000 | 0.008 | 0.000 | 0.000 | 0.000 | 0.006 | 0.000 | 0.001 | 0.000 | 0.000 | 0.000 | 158 | 3.82 |
| 20.4 | 0.193 | 0.002 | 0.003 | 0.003 | 0.003 | 0.001 | 0.025 | 0.000 | 0.000 | 0.000 | 0.014 | 0.000 | 0.000 | 0.000 | 0.000 | 0.000 | 179 | 4.42 |
| 20.6 | 0.117 | 0.001 | 0.002 | 0.001 | 0.002 | 0.000 | 0.015 | 0.000 | 0.000 | 0.000 | 0.008 | 0.000 | 0.000 | 0.000 | 0.000 | 0.000 | 141 | 3.49 |
| 20.8 | 0.014 | 0.000 | 0.000 | 0.000 | 0.000 | 0.000 | 0.002 | 0.000 | 0.000 | 0.000 | 0.001 | 0.000 | 0.000 | 0.000 | 0.000 | 0.000 | 63.7 | 1.58 |
| 24.8 | 0.000 | 0.000 | 0.000 | 0.000 | 0.000 | 0.000 | 0.000 | 0.000 | 0.008 | 0.000 | 0.000 | 0.000 | 0.000 | 0.000 | 0.000 | 0.000 | 219 | 1.15 |
| 25.0 | 0.000 | 0.000 | 0.000 | 0.000 | 0.000 | 0.000 | 0.000 | 0.000 | 0.203 | 0.000 | 0.000 | 0.000 | 0.000 | 0.000 | 0.000 | 0.000 | 730 | 3.86 |
| 25.2 | 0.001 | 0.001 | 0.000 | 0.000 | 0.000 | 0.000 | 0.000 | 0.000 | 0.975 | 0.000 | 0.000 | 0.000 | 0.000 | 0.000 | 0.000 | 0.000 | 1410 | 7.5 |
| 25.4 | 0.009 | 0.002 | 0.000 | 0.000 | 0.000 | 0.000 | 0.000 | 0.000 | 1.141 | 0.000 | 0.000 | 0.000 | 0.000 | 0.000 | 0.000 | 0.000 | 1670 | 8.91 |
| 25.6 | 0.014 | 0.003 | 0.000 | 0.000 | 0.000 | 0.000 | 0.000 | 0.000 | 0.743 | 0.000 | 0.000 | 0.000 | 0.000 | 0.000 | 0.000 | 0.000 | 1260 | 6.79 |
| 25.8 | 0.004 | 0.001 | 0.000 | 0.000 | 0.000 | 0.000 | 0.000 | 0.000 | 0.178 | 0.000 | 0.000 | 0.000 | 0.000 | 0.000 | 0.000 | 0.000 | 614 | 3.33 |
| 26.0 | 0.000 | 0.000 | 0.000 | 0.000 | 0.000 | 0.000 | 0.000 | 0.000 | 0.008 | 0.000 | 0.000 | 0.000 | 0.000 | 0.000 | 0.000 | 0.000 | 184 | 1 |

The peaks at 1.5 keV are below. A peak's place in LAK is the energy that has the same share of the electrons above it.

| Phase | Binding energy (eV) | In LAK (eV) | Height (b/eV per atom) | Made of |
| --- | --- | --- | --- | --- |
| F1-1 | 1.1 ± <0.1 | 1.1 | 67.6 | Ru d 77%, O p 19% |
| F1-1 | 2.3 ± 0.1 | 2.2 | 98.1 | O p 51%, Sr p 13%, Ru d 10% |
| F1-1 | 3.7 ± 0.1 | 3.6 | 122 | O p 28%, Ge d 19%, Sr p 13%, Ru d 12% |
| F1-1 | 6.3 ± 0.1 | 6.2 | 178 | Ru d 55%, Ge p 15%, O p 10% |
| F1-1 | 8.8 ± 0.1 | 8.7 | 81.7 | Ge s 66%, O s 18% |
| F1-1 | 16.0 ± 0.2 | 16.2 | 2500 | Sr p 97% |
| F1-1 | 19.0 ± 0.4 | 19.4 | 739 | O s 86% |
| F1-1 | 20.4 ± 0.3 | 20.7 | 179 | O s 78% |
| F1-1 | 25.4 ± <0.1 | 25.4 | 1670 | Ge d 100% |

### Sr2TiRuO6, a competing phase

In r²SCAN, on a 8×8×10 mesh, the Fermi level is at 7.2791 eV. The settings and the last cycles are below, and then, as a sample of VASP's projections, those of the highest filled band of spin up at the first k-point. The atoms are 6 O, 1 Ti, 2 Sr, 1 Ru, in that order.

```
ENCUT = 500
ISMEAR = 0
SIGMA = 0.1
ISPIN = 2
METAGGA = R2SCAN
LORBIT = 1
RWIGS = 0.85 1.45 1.45 1.45

       N       E                     dE             d eps       ncg     rms          rms(c)
DAV:  18    -0.143831401515E+03   -0.14330E-04   -0.74655E-05 63956   0.723E-02    0.218E-02
DAV:  19    -0.143831403007E+03   -0.14912E-05   -0.63762E-06 38400   0.401E-02
   1 F= -.14383140E+03 E0= -.14382773E+03  d E =-.733639E-02  mag=     2.0000

band    43 # energy    5.23716155 # occ.  1.00000000
ion      s     py     pz     px    dxy    dyz    dz2    dxz  x2-y2  fy3x2   fxyz   fyz2    fz3   fxz2   fzx2    fx3    tot
    1  0.000  0.007  0.000  0.110  0.000  0.001  0.000  0.000  0.000  0.000  0.000  0.000  0.000  0.000  0.000  0.000  0.118
    2  0.000  0.000  0.010  0.000  0.000  0.000  0.000  0.000  0.000  0.000  0.000  0.000  0.000  0.000  0.000  0.000  0.011
    3  0.000  0.000  0.010  0.000  0.000  0.000  0.000  0.000  0.000  0.000  0.000  0.000  0.000  0.000  0.000  0.000  0.011
    4  0.000  0.000  0.101  0.000  0.000  0.000  0.000  0.000  0.000  0.000  0.000  0.000  0.000  0.000  0.000  0.000  0.102
    5  0.000  0.000  0.101  0.000  0.000  0.000  0.000  0.000  0.000  0.000  0.000  0.000  0.000  0.000  0.000  0.000  0.102
    6  0.000  0.007  0.000  0.110  0.000  0.001  0.000  0.000  0.000  0.000  0.000  0.000  0.000  0.000  0.000  0.000  0.118
    7  0.000  0.000  0.000  0.000  0.000  0.064  0.000  0.001  0.000  0.000  0.000  0.000  0.000  0.000  0.000  0.000  0.064
    8  0.000  0.002  0.000  0.000  0.000  0.000  0.000  0.000  0.000  0.000  0.000  0.000  0.000  0.001  0.000  0.000  0.004
    9  0.000  0.002  0.000  0.000  0.000  0.000  0.000  0.000  0.000  0.000  0.000  0.000  0.000  0.001  0.000  0.000  0.004
   10  0.000  0.000  0.000  0.000  0.000  0.268  0.000  0.009  0.000  0.000  0.000  0.000  0.000  0.000  0.000  0.000  0.277
tot    0.000  0.018  0.224  0.219  0.000  0.335  0.000  0.011  0.000  0.000  0.000  0.000  0.000  0.002  0.000  0.001  0.809
```

In LAK, on a 8×8×10 mesh, the Fermi level is at 7.5321 eV. The settings and the last cycles are below, and then, as a sample of VASP's projections, those of the highest filled band of spin up at the first k-point. The atoms are 6 O, 1 Ti, 2 Sr, 1 Ru, in that order.

```
ENCUT = 500
ISMEAR = 0
SIGMA = 0.1
ISPIN = 2
METAGGA = LAK
LORBIT = 1
RWIGS = 0.85 1.45 1.45 1.45

       N       E                     dE             d eps       ncg     rms          rms(c)
DAV:  16    -0.101080989569E+02    0.24982E-04   -0.52062E-04 80872   0.283E-01    0.407E-02
DAV:  17    -0.101081063566E+02   -0.73997E-05   -0.29662E-05 45276   0.726E-02
   1 F= -.10108106E+02 E0= -.10104122E+02  d E =-.796809E-02  mag=     1.9998

band    43 # energy    5.41007565 # occ.  1.00000000
ion      s     py     pz     px    dxy    dyz    dz2    dxz  x2-y2  fy3x2   fxyz   fyz2    fz3   fxz2   fzx2    fx3    tot
    1  0.000  0.083  0.000  0.049  0.000  0.000  0.000  0.000  0.000  0.000  0.000  0.000  0.000  0.000  0.000  0.000  0.133
    2  0.000  0.000  0.098  0.000  0.000  0.000  0.000  0.000  0.000  0.000  0.000  0.000  0.000  0.000  0.000  0.000  0.098
    3  0.000  0.000  0.098  0.000  0.000  0.000  0.000  0.000  0.000  0.000  0.000  0.000  0.000  0.000  0.000  0.000  0.098
    4  0.000  0.000  0.029  0.000  0.000  0.000  0.000  0.000  0.000  0.000  0.000  0.000  0.000  0.000  0.000  0.000  0.030
    5  0.000  0.000  0.029  0.000  0.000  0.000  0.000  0.000  0.000  0.000  0.000  0.000  0.000  0.000  0.000  0.000  0.030
    6  0.000  0.083  0.000  0.049  0.000  0.000  0.000  0.000  0.000  0.000  0.000  0.000  0.000  0.000  0.000  0.000  0.133
    7  0.000  0.000  0.000  0.000  0.000  0.031  0.000  0.016  0.000  0.000  0.000  0.000  0.000  0.000  0.000  0.000  0.047
    8  0.000  0.001  0.000  0.001  0.000  0.000  0.000  0.000  0.000  0.000  0.000  0.000  0.000  0.001  0.000  0.000  0.003
    9  0.000  0.001  0.000  0.001  0.000  0.000  0.000  0.000  0.000  0.000  0.000  0.000  0.000  0.001  0.000  0.000  0.003
   10  0.000  0.000  0.000  0.000  0.000  0.165  0.000  0.058  0.000  0.000  0.000  0.000  0.000  0.000  0.000  0.000  0.223
tot    0.000  0.168  0.254  0.099  0.000  0.197  0.000  0.075  0.000  0.000  0.000  0.001  0.000  0.001  0.000  0.001  0.797
```

The filled states of r²SCAN, per eV and atom, summed from VASP's projections with a Gaussian of standard deviation 0.15 eV, and the two spectra in barns per eV and atom, are below. Rows with next to no filled states are left out.

| Binding energy (eV) | O s | O p | Ti s | Ti p | Ti d | Ti f | Sr p | Sr d | Ru s | Ru p | Ru d | Ru f | At 1.5 keV | At 6 keV |
| --- | --- | --- | --- | --- | --- | --- | --- | --- | --- | --- | --- | --- | --- | --- |
| -0.4 | 0.000 | 0.000 | 0.000 | 0.000 | 0.000 | 0.000 | 0.000 | 0.000 | 0.000 | 0.000 | 0.001 | 0.000 | 8.79 | 0.089 |
| -0.2 | 0.000 | 0.003 | 0.000 | 0.000 | 0.001 | 0.000 | 0.000 | 0.000 | 0.000 | 0.000 | 0.010 | 0.000 | 29.8 | 0.302 |
| 0.0 | 0.000 | 0.014 | 0.000 | 0.000 | 0.008 | 0.001 | 0.000 | 0.001 | 0.000 | 0.000 | 0.048 | 0.000 | 63.3 | 0.639 |
| 0.2 | 0.000 | 0.021 | 0.000 | 0.000 | 0.014 | 0.001 | 0.000 | 0.001 | 0.000 | 0.000 | 0.074 | 0.000 | 92.8 | 0.935 |
| 0.4 | 0.000 | 0.020 | 0.000 | 0.000 | 0.015 | 0.001 | 0.000 | 0.001 | 0.000 | 0.000 | 0.068 | 0.000 | 117 | 1.17 |
| 0.6 | 0.000 | 0.045 | 0.000 | 0.000 | 0.015 | 0.001 | 0.000 | 0.001 | 0.000 | 0.000 | 0.099 | 0.000 | 151 | 1.52 |
| 0.8 | 0.000 | 0.080 | 0.000 | 0.000 | 0.011 | 0.001 | 0.001 | 0.002 | 0.000 | 0.000 | 0.142 | 0.000 | 190 | 1.92 |
| 1.0 | 0.000 | 0.091 | 0.000 | 0.000 | 0.005 | 0.002 | 0.001 | 0.002 | 0.000 | 0.000 | 0.151 | 0.000 | 210 | 2.14 |
| 1.2 | 0.000 | 0.088 | 0.000 | 0.000 | 0.004 | 0.002 | 0.001 | 0.002 | 0.000 | 0.000 | 0.152 | 0.001 | 203 | 2.08 |
| 1.4 | 0.000 | 0.066 | 0.000 | 0.000 | 0.006 | 0.002 | 0.001 | 0.002 | 0.000 | 0.000 | 0.119 | 0.001 | 169 | 1.74 |
| 1.6 | 0.000 | 0.044 | 0.000 | 0.000 | 0.007 | 0.001 | 0.001 | 0.001 | 0.000 | 0.000 | 0.077 | 0.001 | 124 | 1.27 |
| 1.8 | 0.000 | 0.057 | 0.000 | 0.000 | 0.007 | 0.001 | 0.000 | 0.001 | 0.000 | 0.000 | 0.051 | 0.001 | 87.3 | 0.881 |
| 2.0 | 0.000 | 0.129 | 0.000 | 0.000 | 0.006 | 0.001 | 0.000 | 0.002 | 0.000 | 0.000 | 0.035 | 0.001 | 64.4 | 0.626 |
| 2.2 | 0.000 | 0.218 | 0.000 | 0.000 | 0.003 | 0.001 | 0.001 | 0.003 | 0.000 | 0.000 | 0.017 | 0.001 | 52.1 | 0.487 |
| 2.4 | 0.001 | 0.316 | 0.000 | 0.001 | 0.002 | 0.003 | 0.001 | 0.005 | 0.000 | 0.001 | 0.008 | 0.002 | 50.5 | 0.483 |
| 2.6 | 0.001 | 0.404 | 0.000 | 0.002 | 0.004 | 0.006 | 0.002 | 0.006 | 0.000 | 0.002 | 0.006 | 0.006 | 61.8 | 0.649 |
| 2.8 | 0.002 | 0.528 | 0.000 | 0.004 | 0.009 | 0.012 | 0.004 | 0.009 | 0.000 | 0.004 | 0.012 | 0.012 | 83.7 | 0.958 |
| 3.0 | 0.004 | 0.648 | 0.000 | 0.006 | 0.016 | 0.016 | 0.006 | 0.012 | 0.000 | 0.006 | 0.020 | 0.017 | 107 | 1.3 |
| 3.2 | 0.004 | 0.671 | 0.001 | 0.007 | 0.021 | 0.018 | 0.008 | 0.013 | 0.000 | 0.006 | 0.026 | 0.019 | 120 | 1.54 |
| 3.4 | 0.004 | 0.569 | 0.001 | 0.007 | 0.019 | 0.015 | 0.008 | 0.011 | 0.001 | 0.007 | 0.025 | 0.016 | 118 | 1.62 |
| 3.6 | 0.004 | 0.440 | 0.001 | 0.008 | 0.016 | 0.012 | 0.007 | 0.008 | 0.001 | 0.007 | 0.022 | 0.013 | 106 | 1.58 |
| 3.8 | 0.003 | 0.350 | 0.002 | 0.010 | 0.014 | 0.009 | 0.005 | 0.007 | 0.002 | 0.009 | 0.020 | 0.011 | 93.8 | 1.49 |
| 4.0 | 0.002 | 0.280 | 0.002 | 0.011 | 0.015 | 0.007 | 0.003 | 0.005 | 0.002 | 0.009 | 0.018 | 0.009 | 83.2 | 1.37 |
| 4.2 | 0.002 | 0.224 | 0.003 | 0.009 | 0.021 | 0.005 | 0.002 | 0.004 | 0.002 | 0.007 | 0.018 | 0.007 | 77.1 | 1.28 |
| 4.4 | 0.001 | 0.229 | 0.004 | 0.007 | 0.035 | 0.003 | 0.003 | 0.005 | 0.002 | 0.007 | 0.019 | 0.007 | 78.3 | 1.3 |
| 4.6 | 0.001 | 0.263 | 0.004 | 0.007 | 0.050 | 0.002 | 0.005 | 0.008 | 0.001 | 0.007 | 0.016 | 0.006 | 91 | 1.57 |
| 4.8 | 0.001 | 0.354 | 0.004 | 0.016 | 0.058 | 0.003 | 0.007 | 0.011 | 0.001 | 0.019 | 0.014 | 0.006 | 121 | 2.22 |
| 5.0 | 0.001 | 0.484 | 0.003 | 0.033 | 0.062 | 0.004 | 0.009 | 0.014 | 0.002 | 0.041 | 0.023 | 0.006 | 162 | 3.04 |
| 5.2 | 0.001 | 0.478 | 0.003 | 0.030 | 0.066 | 0.004 | 0.010 | 0.012 | 0.003 | 0.044 | 0.049 | 0.005 | 194 | 3.56 |
| 5.4 | 0.001 | 0.390 | 0.005 | 0.016 | 0.064 | 0.003 | 0.009 | 0.009 | 0.003 | 0.034 | 0.072 | 0.004 | 203 | 3.6 |
| 5.6 | 0.001 | 0.317 | 0.008 | 0.008 | 0.053 | 0.003 | 0.009 | 0.006 | 0.004 | 0.025 | 0.070 | 0.003 | 198 | 3.41 |
| 5.8 | 0.002 | 0.235 | 0.007 | 0.005 | 0.034 | 0.002 | 0.008 | 0.004 | 0.006 | 0.014 | 0.072 | 0.002 | 207 | 3.38 |
| 6.0 | 0.002 | 0.233 | 0.004 | 0.006 | 0.025 | 0.003 | 0.008 | 0.005 | 0.011 | 0.005 | 0.129 | 0.001 | 246 | 3.79 |
| 6.2 | 0.002 | 0.282 | 0.003 | 0.011 | 0.027 | 0.003 | 0.010 | 0.006 | 0.019 | 0.002 | 0.169 | 0.001 | 286 | 4.37 |
| 6.4 | 0.003 | 0.303 | 0.004 | 0.017 | 0.035 | 0.003 | 0.009 | 0.005 | 0.026 | 0.002 | 0.154 | 0.001 | 300 | 4.65 |
| 6.6 | 0.003 | 0.297 | 0.006 | 0.017 | 0.045 | 0.003 | 0.006 | 0.004 | 0.025 | 0.002 | 0.148 | 0.001 | 299 | 4.59 |
| 6.8 | 0.003 | 0.295 | 0.008 | 0.014 | 0.053 | 0.003 | 0.003 | 0.003 | 0.020 | 0.002 | 0.163 | 0.000 | 298 | 4.37 |
| 7.0 | 0.003 | 0.280 | 0.014 | 0.009 | 0.060 | 0.002 | 0.002 | 0.002 | 0.013 | 0.002 | 0.171 | 0.000 | 288 | 4 |
| 7.2 | 0.002 | 0.249 | 0.021 | 0.005 | 0.053 | 0.001 | 0.001 | 0.001 | 0.008 | 0.001 | 0.162 | 0.000 | 247 | 3.32 |
| 7.4 | 0.001 | 0.143 | 0.017 | 0.002 | 0.024 | 0.000 | 0.000 | 0.001 | 0.003 | 0.001 | 0.099 | 0.000 | 167 | 2.23 |
| 7.6 | 0.000 | 0.040 | 0.007 | 0.000 | 0.004 | 0.000 | 0.000 | 0.000 | 0.001 | 0.000 | 0.030 | 0.000 | 81.1 | 1.09 |
| 7.8 | 0.000 | 0.005 | 0.001 | 0.000 | 0.000 | 0.000 | 0.000 | 0.000 | 0.000 | 0.000 | 0.003 | 0.000 | 26.5 | 0.359 |
| 16.0 | 0.000 | 0.000 | 0.000 | 0.000 | 0.000 | 0.000 | 0.001 | 0.000 | 0.000 | 0.000 | 0.000 | 0.000 | 77.5 | 2.33 |
| 16.2 | 0.004 | 0.000 | 0.000 | 0.000 | 0.000 | 0.000 | 0.038 | 0.000 | 0.000 | 0.000 | 0.000 | 0.000 | 381 | 11.5 |
| 16.4 | 0.040 | 0.001 | 0.001 | 0.000 | 0.001 | 0.000 | 0.407 | 0.000 | 0.001 | 0.000 | 0.001 | 0.000 | 1140 | 34.5 |
| 16.6 | 0.106 | 0.004 | 0.001 | 0.002 | 0.002 | 0.002 | 1.362 | 0.000 | 0.002 | 0.002 | 0.002 | 0.002 | 2150 | 64.9 |
| 16.8 | 0.090 | 0.008 | 0.001 | 0.002 | 0.002 | 0.002 | 1.960 | 0.000 | 0.001 | 0.002 | 0.003 | 0.002 | 2560 | 77.4 |
| 17.0 | 0.030 | 0.006 | 0.000 | 0.001 | 0.001 | 0.001 | 1.150 | 0.000 | 0.000 | 0.001 | 0.002 | 0.001 | 1920 | 58.2 |
| 17.2 | 0.004 | 0.002 | 0.000 | 0.000 | 0.000 | 0.000 | 0.237 | 0.000 | 0.000 | 0.000 | 0.000 | 0.000 | 893 | 27.2 |
| 17.4 | 0.000 | 0.000 | 0.000 | 0.000 | 0.000 | 0.000 | 0.017 | 0.000 | 0.000 | 0.000 | 0.000 | 0.000 | 256 | 7.79 |
| 18.8 | 0.005 | 0.000 | 0.000 | 0.000 | 0.000 | 0.000 | 0.000 | 0.000 | 0.000 | 0.000 | 0.000 | 0.000 | 74.9 | 1.54 |
| 19.0 | 0.090 | 0.000 | 0.000 | 0.004 | 0.001 | 0.001 | 0.004 | 0.000 | 0.000 | 0.003 | 0.001 | 0.001 | 284 | 5.83 |
| 19.2 | 0.494 | 0.001 | 0.000 | 0.017 | 0.011 | 0.005 | 0.026 | 0.001 | 0.000 | 0.016 | 0.010 | 0.006 | 671 | 13.7 |
| 19.4 | 1.036 | 0.001 | 0.001 | 0.031 | 0.028 | 0.010 | 0.056 | 0.002 | 0.001 | 0.028 | 0.033 | 0.011 | 1010 | 20.5 |
| 19.6 | 0.947 | 0.001 | 0.001 | 0.024 | 0.030 | 0.008 | 0.048 | 0.002 | 0.001 | 0.020 | 0.041 | 0.008 | 995 | 20.2 |
| 19.8 | 0.435 | 0.001 | 0.003 | 0.009 | 0.014 | 0.003 | 0.024 | 0.001 | 0.003 | 0.007 | 0.021 | 0.003 | 703 | 14.4 |
| 20.0 | 0.239 | 0.000 | 0.006 | 0.004 | 0.005 | 0.001 | 0.021 | 0.001 | 0.007 | 0.003 | 0.007 | 0.001 | 466 | 9.92 |
| 20.2 | 0.286 | 0.001 | 0.010 | 0.004 | 0.004 | 0.001 | 0.030 | 0.000 | 0.012 | 0.003 | 0.005 | 0.001 | 392 | 8.74 |
| 20.4 | 0.308 | 0.000 | 0.013 | 0.003 | 0.004 | 0.001 | 0.032 | 0.000 | 0.015 | 0.002 | 0.005 | 0.001 | 351 | 7.99 |
| 20.6 | 0.186 | 0.000 | 0.009 | 0.001 | 0.002 | 0.000 | 0.019 | 0.000 | 0.010 | 0.001 | 0.003 | 0.000 | 245 | 5.61 |
| 20.8 | 0.045 | 0.000 | 0.002 | 0.000 | 0.001 | 0.000 | 0.005 | 0.000 | 0.002 | 0.000 | 0.001 | 0.000 | 115 | 2.65 |
| 21.0 | 0.003 | 0.000 | 0.000 | 0.000 | 0.000 | 0.000 | 0.000 | 0.000 | 0.000 | 0.000 | 0.000 | 0.000 | 34.6 | 0.796 |

The peaks at 1.5 keV are below. A peak's place in LAK is the energy that has the same share of the electrons above it.

| Phase | Binding energy (eV) | In LAK (eV) | Height (b/eV per atom) | Made of |
| --- | --- | --- | --- | --- |
| Sr2TiRuO6 | 1.1 ± 0.1 | 1.2 | 211 | Ru d 95% |
| Sr2TiRuO6 | 3.3 ± <0.1 | 3.3 | 121 | O p 40%, Ru d 28%, Sr p 12% |
| Sr2TiRuO6 | 6.4 ± <0.1 | 6.4 | 300 | Ru d 72% |
| Sr2TiRuO6 | 16.8 ± 0.3 | 17.1 | 2560 | Sr p 97% |
| Sr2TiRuO6 | 19.5 ± 0.6 | 20.1 | 1050 | O s 85% |

### SrGeO3, a competing phase

In r²SCAN, on a 3×3×3 mesh, the highest filled level is at 1.5230 eV. The settings and the last cycles are below, and then, as a sample of VASP's projections, those of the highest filled band at the first k-point. The atoms are 36 O, 12 Ge, 12 Sr, in that order.

```
ENCUT = 500
ISMEAR = 0
SIGMA = 0.03
METAGGA = R2SCAN
LORBIT = 1
RWIGS = 0.85 1.2 1.45

       N       E                     dE             d eps       ncg     rms          rms(c)
DAV:   8    -0.771578460344E+03    0.33516E-03   -0.12773E-03 12568   0.305E-01    0.958E-02
DAV:   9    -0.771578468087E+03   -0.77431E-05   -0.46057E-04  9344   0.987E-02
   1 F= -.77157847E+03 E0= -.77157847E+03  d E =-.452736E-29

band   252 # energy    1.52296711 # occ.  2.00000000
ion      s     py     pz     px    dxy    dyz    dz2    dxz  x2-y2  fy3x2   fxyz   fyz2    fz3   fxz2   fzx2    fx3    tot
    1  0.000  0.000  0.000  0.000  0.000  0.000  0.000  0.000  0.000  0.000  0.000  0.000  0.000  0.000  0.000  0.000  0.001
    2  0.000  0.005  0.000  0.001  0.000  0.000  0.000  0.000  0.000  0.000  0.000  0.000  0.000  0.000  0.000  0.000  0.007
    3  0.000  0.004  0.000  0.000  0.000  0.000  0.000  0.000  0.000  0.000  0.000  0.000  0.000  0.000  0.000  0.000  0.004
    4  0.000  0.001  0.000  0.002  0.000  0.000  0.000  0.000  0.000  0.000  0.000  0.000  0.000  0.000  0.000  0.000  0.003
    5  0.000  0.004  0.000  0.000  0.000  0.000  0.000  0.000  0.000  0.000  0.000  0.000  0.000  0.000  0.000  0.000  0.004
    6  0.000  0.001  0.000  0.000  0.000  0.000  0.000  0.000  0.000  0.000  0.000  0.000  0.000  0.000  0.000  0.000  0.001
    7  0.000  0.016  0.056  0.002  0.000  0.000  0.000  0.000  0.000  0.000  0.000  0.000  0.000  0.000  0.000  0.000  0.074
    8  0.000  0.000  0.001  0.001  0.000  0.000  0.000  0.000  0.000  0.000  0.000  0.000  0.000  0.000  0.000  0.000  0.002
    9  0.000  0.000  0.000  0.000  0.000  0.000  0.000  0.000  0.000  0.000  0.000  0.000  0.000  0.000  0.000  0.000  0.000
   10  0.000  0.053  0.016  0.001  0.000  0.000  0.000  0.000  0.000  0.000  0.000  0.000  0.000  0.000  0.000  0.000  0.070
   11  0.000  0.053  0.016  0.001  0.000  0.000  0.000  0.000  0.000  0.000  0.000  0.000  0.000  0.000  0.000  0.000  0.070
   12  0.000  0.059  0.017  0.001  0.000  0.000  0.000  0.000  0.000  0.000  0.000  0.000  0.000  0.000  0.000  0.000  0.077
   13  0.000  0.000  0.001  0.002  0.000  0.000  0.000  0.000  0.000  0.000  0.000  0.000  0.000  0.000  0.000  0.000  0.003
   14  0.000  0.000  0.001  0.001  0.000  0.000  0.000  0.000  0.000  0.000  0.000  0.000  0.000  0.000  0.000  0.000  0.002
   15  0.000  0.001  0.001  0.001  0.000  0.000  0.000  0.000  0.000  0.000  0.000  0.000  0.000  0.000  0.000  0.000  0.002
   16  0.000  0.001  0.000  0.000  0.000  0.000  0.000  0.000  0.000  0.000  0.000  0.000  0.000  0.000  0.000  0.000  0.001
   17  0.000  0.002  0.002  0.000  0.000  0.000  0.000  0.000  0.000  0.000  0.000  0.000  0.000  0.000  0.000  0.000  0.004
   18  0.000  0.001  0.000  0.000  0.000  0.000  0.000  0.000  0.000  0.000  0.000  0.000  0.000  0.000  0.000  0.000  0.002
   19  0.000  0.003  0.000  0.002  0.000  0.000  0.000  0.000  0.000  0.000  0.000  0.000  0.000  0.000  0.000  0.000  0.006
   20  0.000  0.016  0.056  0.002  0.000  0.000  0.000  0.000  0.000  0.000  0.000  0.000  0.000  0.000  0.000  0.000  0.074
   21  0.000  0.002  0.002  0.000  0.000  0.000  0.000  0.000  0.000  0.000  0.000  0.000  0.000  0.000  0.000  0.000  0.004
   22  0.000  0.001  0.001  0.001  0.000  0.000  0.000  0.000  0.000  0.000  0.000  0.000  0.000  0.000  0.000  0.000  0.002
   23  0.000  0.000  0.000  0.000  0.000  0.000  0.000  0.000  0.000  0.000  0.000  0.000  0.000  0.000  0.000  0.000  0.001
   24  0.000  0.002  0.002  0.001  0.000  0.000  0.000  0.000  0.000  0.000  0.000  0.000  0.000  0.000  0.000  0.000  0.005
   25  0.000  0.001  0.000  0.000  0.000  0.000  0.000  0.000  0.000  0.000  0.000  0.000  0.000  0.000  0.000  0.000  0.002
   26  0.000  0.018  0.057  0.002  0.000  0.000  0.000  0.000  0.000  0.000  0.000  0.000  0.000  0.000  0.000  0.000  0.078
   27  0.000  0.000  0.000  0.000  0.000  0.000  0.000  0.000  0.000  0.000  0.000  0.000  0.000  0.000  0.000  0.000  0.000
   28  0.000  0.001  0.000  0.002  0.000  0.000  0.000  0.000  0.000  0.000  0.000  0.000  0.000  0.000  0.000  0.000  0.003
   29  0.000  0.002  0.002  0.001  0.000  0.000  0.000  0.000  0.000  0.000  0.000  0.000  0.000  0.000  0.000  0.000  0.005
   30  0.000  0.003  0.000  0.002  0.000  0.000  0.000  0.000  0.000  0.000  0.000  0.000  0.000  0.000  0.000  0.000  0.006
   31  0.000  0.000  0.001  0.002  0.000  0.000  0.000  0.000  0.000  0.000  0.000  0.000  0.000  0.000  0.000  0.000  0.003
   32  0.000  0.059  0.017  0.001  0.000  0.000  0.000  0.000  0.000  0.000  0.000  0.000  0.000  0.000  0.000  0.000  0.077
   33  0.000  0.000  0.000  0.000  0.000  0.000  0.000  0.000  0.000  0.000  0.000  0.000  0.000  0.000  0.000  0.000  0.001
   34  0.000  0.005  0.000  0.001  0.000  0.000  0.000  0.000  0.000  0.000  0.000  0.000  0.000  0.000  0.000  0.000  0.007
   35  0.000  0.018  0.057  0.002  0.000  0.000  0.000  0.000  0.000  0.000  0.000  0.000  0.000  0.000  0.000  0.000  0.078
   36  0.000  0.000  0.000  0.000  0.000  0.000  0.000  0.000  0.000  0.000  0.000  0.000  0.000  0.000  0.000  0.000  0.001
   37  0.000  0.000  0.000  0.000  0.000  0.000  0.000  0.000  0.000  0.000  0.000  0.000  0.000  0.000  0.000  0.000  0.000
   38  0.000  0.000  0.000  0.000  0.000  0.000  0.000  0.000  0.000  0.000  0.000  0.000  0.000  0.000  0.000  0.000  0.000
   39  0.000  0.000  0.000  0.000  0.000  0.000  0.000  0.000  0.000  0.000  0.000  0.000  0.000  0.000  0.000  0.000  0.000
   40  0.000  0.000  0.000  0.000  0.000  0.000  0.000  0.000  0.000  0.000  0.000  0.000  0.000  0.000  0.000  0.000  0.000
   41  0.000  0.000  0.000  0.000  0.000  0.000  0.000  0.000  0.000  0.000  0.000  0.000  0.000  0.000  0.000  0.000  0.000
   42  0.000  0.000  0.000  0.000  0.000  0.000  0.000  0.000  0.000  0.000  0.000  0.000  0.000  0.000  0.000  0.000  0.001
   43  0.000  0.000  0.000  0.000  0.001  0.001  0.000  0.000  0.000  0.000  0.000  0.001  0.001  0.000  0.000  0.000  0.005
   44  0.000  0.000  0.000  0.000  0.000  0.000  0.000  0.000  0.000  0.000  0.000  0.000  0.000  0.000  0.000  0.000  0.001
   45  0.000  0.000  0.000  0.000  0.000  0.000  0.000  0.000  0.000  0.000  0.000  0.000  0.000  0.000  0.000  0.000  0.000
   46  0.000  0.000  0.000  0.000  0.001  0.001  0.001  0.000  0.000  0.000  0.000  0.001  0.001  0.000  0.000  0.000  0.005
   47  0.000  0.000  0.000  0.000  0.001  0.001  0.001  0.000  0.000  0.000  0.000  0.001  0.001  0.000  0.000  0.000  0.005
   48  0.000  0.000  0.000  0.000  0.001  0.001  0.000  0.000  0.000  0.000  0.000  0.001  0.001  0.000  0.000  0.000  0.005
   49  0.000  0.000  0.001  0.000  0.000  0.001  0.000  0.000  0.000  0.000  0.000  0.000  0.000  0.000  0.000  0.000  0.002
   50  0.000  0.000  0.001  0.000  0.000  0.000  0.000  0.000  0.000  0.000  0.000  0.000  0.000  0.000  0.000  0.000  0.002
   51  0.000  0.000  0.000  0.000  0.000  0.000  0.000  0.000  0.000  0.000  0.000  0.000  0.000  0.000  0.000  0.000  0.002
   52  0.000  0.000  0.001  0.000  0.000  0.000  0.000  0.000  0.000  0.000  0.000  0.000  0.000  0.000  0.000  0.000  0.002
   53  0.000  0.000  0.000  0.000  0.000  0.000  0.000  0.000  0.000  0.000  0.000  0.000  0.000  0.000  0.000  0.000  0.001
   54  0.000  0.000  0.001  0.000  0.000  0.001  0.000  0.000  0.000  0.000  0.000  0.000  0.000  0.000  0.000  0.000  0.002
   55  0.000  0.000  0.001  0.000  0.000  0.000  0.000  0.000  0.000  0.000  0.000  0.000  0.000  0.000  0.000  0.000  0.002
   56  0.000  0.000  0.000  0.000  0.000  0.000  0.000  0.000  0.000  0.000  0.000  0.000  0.000  0.000  0.000  0.000  0.001
   57  0.000  0.000  0.001  0.000  0.000  0.000  0.000  0.000  0.000  0.000  0.000  0.000  0.000  0.000  0.000  0.000  0.002
   58  0.000  0.000  0.000  0.000  0.000  0.000  0.000  0.000  0.000  0.000  0.000  0.000  0.000  0.000  0.000  0.000  0.002
   59  0.000  0.000  0.001  0.000  0.000  0.000  0.000  0.000  0.000  0.000  0.000  0.000  0.000  0.000  0.000  0.000  0.002
   60  0.000  0.000  0.001  0.000  0.000  0.000  0.000  0.000  0.000  0.000  0.000  0.000  0.000  0.000  0.000  0.000  0.002
tot    0.001  0.334  0.315  0.036  0.004  0.009  0.003  0.001  0.002  0.001  0.000  0.005  0.004  0.000  0.002  0.000  0.720
```

In LAK, on a 3×3×3 mesh, the highest filled level is at 1.6590 eV. The settings and the last cycles are below, and then, as a sample of VASP's projections, those of the highest filled band at the first k-point. The atoms are 36 O, 12 Ge, 12 Sr, in that order.

```
ENCUT = 500
ISMEAR = 0
SIGMA = 0.03
METAGGA = LAK
LORBIT = 1
RWIGS = 0.85 1.2 1.45

       N       E                     dE             d eps       ncg     rms          rms(c)
DAV:   9     0.685955067015E+01   -0.35697E-03   -0.13837E-03 11368   0.243E-01    0.186E-01
DAV:  10     0.685949739734E+01   -0.53273E-04   -0.38362E-04  8344   0.101E-01
   1 F= 0.68594974E+01 E0= 0.68594974E+01  d E =-.150465E-27

band   252 # energy    1.65897054 # occ.  2.00000000
ion      s     py     pz     px    dxy    dyz    dz2    dxz  x2-y2  fy3x2   fxyz   fyz2    fz3   fxz2   fzx2    fx3    tot
    1  0.000  0.000  0.000  0.000  0.000  0.000  0.000  0.000  0.000  0.000  0.000  0.000  0.000  0.000  0.000  0.000  0.001
    2  0.000  0.004  0.000  0.001  0.000  0.000  0.000  0.000  0.000  0.000  0.000  0.000  0.000  0.000  0.000  0.000  0.006
    3  0.000  0.003  0.000  0.000  0.000  0.000  0.000  0.000  0.000  0.000  0.000  0.000  0.000  0.000  0.000  0.000  0.004
    4  0.000  0.001  0.000  0.002  0.000  0.000  0.000  0.000  0.000  0.000  0.000  0.000  0.000  0.000  0.000  0.000  0.003
    5  0.000  0.003  0.000  0.000  0.000  0.000  0.000  0.000  0.000  0.000  0.000  0.000  0.000  0.000  0.000  0.000  0.004
    6  0.000  0.000  0.000  0.000  0.000  0.000  0.000  0.000  0.000  0.000  0.000  0.000  0.000  0.000  0.000  0.000  0.001
    7  0.000  0.016  0.056  0.002  0.000  0.000  0.000  0.000  0.000  0.000  0.000  0.000  0.000  0.000  0.000  0.000  0.073
    8  0.000  0.000  0.001  0.000  0.000  0.000  0.000  0.000  0.000  0.000  0.000  0.000  0.000  0.000  0.000  0.000  0.001
    9  0.000  0.000  0.000  0.000  0.000  0.000  0.000  0.000  0.000  0.000  0.000  0.000  0.000  0.000  0.000  0.000  0.000
   10  0.000  0.055  0.016  0.001  0.000  0.000  0.000  0.000  0.000  0.000  0.000  0.000  0.000  0.000  0.000  0.000  0.072
   11  0.000  0.055  0.016  0.001  0.000  0.000  0.000  0.000  0.000  0.000  0.000  0.000  0.000  0.000  0.000  0.000  0.072
   12  0.000  0.060  0.017  0.001  0.000  0.000  0.000  0.000  0.000  0.000  0.000  0.000  0.000  0.000  0.000  0.000  0.078
   13  0.000  0.000  0.001  0.002  0.000  0.000  0.000  0.000  0.000  0.000  0.000  0.000  0.000  0.000  0.000  0.000  0.003
   14  0.000  0.000  0.001  0.000  0.000  0.000  0.000  0.000  0.000  0.000  0.000  0.000  0.000  0.000  0.000  0.000  0.001
   15  0.000  0.001  0.001  0.001  0.000  0.000  0.000  0.000  0.000  0.000  0.000  0.000  0.000  0.000  0.000  0.000  0.003
   16  0.000  0.000  0.000  0.000  0.000  0.000  0.000  0.000  0.000  0.000  0.000  0.000  0.000  0.000  0.000  0.000  0.001
   17  0.000  0.002  0.002  0.000  0.000  0.000  0.000  0.000  0.000  0.000  0.000  0.000  0.000  0.000  0.000  0.000  0.004
   18  0.000  0.001  0.000  0.000  0.000  0.000  0.000  0.000  0.000  0.000  0.000  0.000  0.000  0.000  0.000  0.000  0.002
   19  0.000  0.003  0.000  0.002  0.000  0.000  0.000  0.000  0.000  0.000  0.000  0.000  0.000  0.000  0.000  0.000  0.005
   20  0.000  0.016  0.056  0.002  0.000  0.000  0.000  0.000  0.000  0.000  0.000  0.000  0.000  0.000  0.000  0.000  0.073
   21  0.000  0.002  0.002  0.000  0.000  0.000  0.000  0.000  0.000  0.000  0.000  0.000  0.000  0.000  0.000  0.000  0.004
   22  0.000  0.001  0.001  0.001  0.000  0.000  0.000  0.000  0.000  0.000  0.000  0.000  0.000  0.000  0.000  0.000  0.003
   23  0.000  0.000  0.000  0.000  0.000  0.000  0.000  0.000  0.000  0.000  0.000  0.000  0.000  0.000  0.000  0.000  0.001
   24  0.000  0.002  0.002  0.001  0.000  0.000  0.000  0.000  0.000  0.000  0.000  0.000  0.000  0.000  0.000  0.000  0.005
   25  0.000  0.001  0.000  0.000  0.000  0.000  0.000  0.000  0.000  0.000  0.000  0.000  0.000  0.000  0.000  0.000  0.002
   26  0.000  0.017  0.057  0.002  0.000  0.000  0.000  0.000  0.000  0.000  0.000  0.000  0.000  0.000  0.000  0.000  0.076
   27  0.000  0.000  0.000  0.000  0.000  0.000  0.000  0.000  0.000  0.000  0.000  0.000  0.000  0.000  0.000  0.000  0.000
   28  0.000  0.001  0.000  0.002  0.000  0.000  0.000  0.000  0.000  0.000  0.000  0.000  0.000  0.000  0.000  0.000  0.003
   29  0.000  0.002  0.002  0.001  0.000  0.000  0.000  0.000  0.000  0.000  0.000  0.000  0.000  0.000  0.000  0.000  0.005
   30  0.000  0.003  0.000  0.002  0.000  0.000  0.000  0.000  0.000  0.000  0.000  0.000  0.000  0.000  0.000  0.000  0.005
   31  0.000  0.000  0.001  0.002  0.000  0.000  0.000  0.000  0.000  0.000  0.000  0.000  0.000  0.000  0.000  0.000  0.003
   32  0.000  0.060  0.017  0.001  0.000  0.000  0.000  0.000  0.000  0.000  0.000  0.000  0.000  0.000  0.000  0.000  0.078
   33  0.000  0.000  0.000  0.000  0.000  0.000  0.000  0.000  0.000  0.000  0.000  0.000  0.000  0.000  0.000  0.000  0.001
   34  0.000  0.004  0.000  0.001  0.000  0.000  0.000  0.000  0.000  0.000  0.000  0.000  0.000  0.000  0.000  0.000  0.006
   35  0.000  0.017  0.057  0.002  0.000  0.000  0.000  0.000  0.000  0.000  0.000  0.000  0.000  0.000  0.000  0.000  0.076
   36  0.000  0.000  0.000  0.000  0.000  0.000  0.000  0.000  0.000  0.000  0.000  0.000  0.000  0.000  0.000  0.000  0.001
   37  0.000  0.000  0.000  0.000  0.000  0.000  0.000  0.000  0.000  0.000  0.000  0.000  0.000  0.000  0.000  0.000  0.000
   38  0.000  0.000  0.000  0.000  0.000  0.000  0.000  0.000  0.000  0.000  0.000  0.000  0.000  0.000  0.000  0.000  0.000
   39  0.000  0.000  0.000  0.000  0.000  0.000  0.000  0.000  0.000  0.000  0.000  0.000  0.000  0.000  0.000  0.000  0.000
   40  0.000  0.000  0.000  0.000  0.000  0.000  0.000  0.000  0.000  0.000  0.000  0.000  0.000  0.000  0.000  0.000  0.000
   41  0.000  0.000  0.000  0.000  0.000  0.000  0.000  0.000  0.000  0.000  0.000  0.000  0.000  0.000  0.000  0.000  0.000
   42  0.000  0.000  0.000  0.000  0.000  0.000  0.000  0.000  0.000  0.000  0.000  0.000  0.000  0.000  0.000  0.000  0.000
   43  0.000  0.000  0.000  0.000  0.001  0.002  0.000  0.000  0.000  0.000  0.000  0.001  0.001  0.000  0.000  0.000  0.005
   44  0.000  0.000  0.000  0.000  0.000  0.000  0.000  0.000  0.000  0.000  0.000  0.000  0.000  0.000  0.000  0.000  0.000
   45  0.000  0.000  0.000  0.000  0.000  0.000  0.000  0.000  0.000  0.000  0.000  0.000  0.000  0.000  0.000  0.000  0.000
   46  0.000  0.000  0.000  0.000  0.001  0.001  0.000  0.000  0.000  0.000  0.000  0.001  0.001  0.000  0.000  0.000  0.005
   47  0.000  0.000  0.000  0.000  0.001  0.001  0.000  0.000  0.000  0.000  0.000  0.001  0.001  0.000  0.000  0.000  0.005
   48  0.000  0.000  0.000  0.000  0.001  0.002  0.000  0.000  0.000  0.000  0.000  0.001  0.001  0.000  0.000  0.000  0.005
   49  0.000  0.000  0.000  0.000  0.000  0.001  0.000  0.000  0.000  0.000  0.000  0.000  0.000  0.000  0.000  0.000  0.002
   50  0.000  0.000  0.001  0.000  0.000  0.000  0.000  0.000  0.000  0.000  0.000  0.000  0.000  0.000  0.000  0.000  0.002
   51  0.000  0.000  0.000  0.000  0.000  0.000  0.000  0.000  0.000  0.000  0.000  0.000  0.000  0.000  0.000  0.000  0.002
   52  0.000  0.000  0.001  0.000  0.000  0.000  0.000  0.000  0.000  0.000  0.000  0.000  0.000  0.000  0.000  0.000  0.002
   53  0.000  0.000  0.000  0.000  0.000  0.000  0.000  0.000  0.000  0.000  0.000  0.000  0.000  0.000  0.000  0.000  0.001
   54  0.000  0.000  0.000  0.000  0.000  0.001  0.000  0.000  0.000  0.000  0.000  0.000  0.000  0.000  0.000  0.000  0.002
   55  0.000  0.000  0.001  0.000  0.000  0.000  0.000  0.000  0.000  0.000  0.000  0.000  0.000  0.000  0.000  0.000  0.002
   56  0.000  0.000  0.000  0.000  0.000  0.000  0.000  0.000  0.000  0.000  0.000  0.000  0.000  0.000  0.000  0.000  0.001
   57  0.000  0.000  0.001  0.000  0.000  0.000  0.000  0.000  0.000  0.000  0.000  0.000  0.000  0.000  0.000  0.000  0.002
   58  0.000  0.000  0.000  0.000  0.000  0.000  0.000  0.000  0.000  0.000  0.000  0.000  0.000  0.000  0.000  0.000  0.002
   59  0.000  0.000  0.001  0.000  0.000  0.000  0.000  0.000  0.000  0.000  0.000  0.000  0.000  0.000  0.000  0.000  0.002
   60  0.000  0.000  0.001  0.000  0.000  0.000  0.000  0.000  0.000  0.000  0.000  0.000  0.000  0.000  0.000  0.000  0.002
tot    0.001  0.335  0.314  0.035  0.004  0.009  0.003  0.001  0.002  0.001  0.000  0.005  0.004  0.000  0.002  0.000  0.719
```

The filled states of r²SCAN, per eV and atom, summed from VASP's projections with a Gaussian of standard deviation 0.15 eV, and the two spectra in barns per eV and atom, are below. Rows with next to no filled states are left out.

| Binding energy (eV) | O s | O p | Ge s | Ge p | Ge d | Ge f | Sr s | Sr p | Sr d | At 1.5 keV | At 6 keV |
| --- | --- | --- | --- | --- | --- | --- | --- | --- | --- | --- | --- |
| -0.4 | 0.000 | 0.002 | 0.000 | 0.000 | 0.000 | 0.000 | 0.000 | 0.000 | 0.000 | 4.91 | 0.0545 |
| -0.2 | 0.000 | 0.044 | 0.000 | 0.000 | 0.001 | 0.001 | 0.000 | 0.001 | 0.001 | 19.8 | 0.225 |
| 0.0 | 0.000 | 0.266 | 0.000 | 0.001 | 0.005 | 0.003 | 0.000 | 0.004 | 0.003 | 51.6 | 0.598 |
| 0.2 | 0.001 | 0.595 | 0.000 | 0.002 | 0.012 | 0.007 | 0.001 | 0.010 | 0.008 | 93.6 | 1.1 |
| 0.4 | 0.001 | 0.810 | 0.001 | 0.004 | 0.018 | 0.009 | 0.002 | 0.014 | 0.015 | 129 | 1.53 |
| 0.6 | 0.002 | 0.822 | 0.001 | 0.005 | 0.021 | 0.009 | 0.002 | 0.014 | 0.019 | 149 | 1.78 |
| 0.8 | 0.002 | 0.777 | 0.001 | 0.006 | 0.024 | 0.007 | 0.003 | 0.014 | 0.020 | 160 | 1.93 |
| 1.0 | 0.002 | 0.821 | 0.001 | 0.010 | 0.029 | 0.007 | 0.003 | 0.014 | 0.022 | 167 | 2.02 |
| 1.2 | 0.003 | 0.781 | 0.001 | 0.013 | 0.030 | 0.006 | 0.003 | 0.012 | 0.020 | 160 | 1.97 |
| 1.4 | 0.002 | 0.553 | 0.001 | 0.012 | 0.024 | 0.004 | 0.004 | 0.008 | 0.013 | 137 | 1.74 |
| 1.6 | 0.002 | 0.404 | 0.001 | 0.011 | 0.020 | 0.003 | 0.005 | 0.005 | 0.008 | 110 | 1.47 |
| 1.8 | 0.002 | 0.314 | 0.001 | 0.012 | 0.017 | 0.003 | 0.003 | 0.004 | 0.005 | 93 | 1.32 |
| 2.0 | 0.004 | 0.253 | 0.001 | 0.024 | 0.010 | 0.002 | 0.002 | 0.003 | 0.004 | 90.2 | 1.41 |
| 2.2 | 0.007 | 0.312 | 0.002 | 0.041 | 0.009 | 0.002 | 0.001 | 0.004 | 0.005 | 98.7 | 1.68 |
| 2.4 | 0.007 | 0.304 | 0.002 | 0.045 | 0.009 | 0.002 | 0.002 | 0.004 | 0.005 | 108 | 1.93 |
| 2.6 | 0.008 | 0.332 | 0.002 | 0.054 | 0.009 | 0.001 | 0.002 | 0.004 | 0.005 | 114 | 2.11 |
| 2.8 | 0.008 | 0.298 | 0.002 | 0.052 | 0.007 | 0.001 | 0.002 | 0.004 | 0.004 | 117 | 2.27 |
| 3.0 | 0.008 | 0.255 | 0.006 | 0.056 | 0.006 | 0.001 | 0.001 | 0.005 | 0.004 | 122 | 2.52 |
| 3.2 | 0.011 | 0.304 | 0.010 | 0.075 | 0.006 | 0.001 | 0.001 | 0.006 | 0.006 | 119 | 2.56 |
| 3.4 | 0.006 | 0.180 | 0.006 | 0.045 | 0.004 | 0.000 | 0.001 | 0.003 | 0.004 | 96.6 | 2.12 |
| 3.6 | 0.005 | 0.105 | 0.003 | 0.026 | 0.001 | 0.000 | 0.000 | 0.002 | 0.002 | 78.6 | 1.74 |
| 3.8 | 0.010 | 0.190 | 0.005 | 0.049 | 0.002 | 0.000 | 0.001 | 0.003 | 0.003 | 79.9 | 1.78 |
| 4.0 | 0.011 | 0.191 | 0.007 | 0.049 | 0.001 | 0.000 | 0.000 | 0.003 | 0.003 | 77.6 | 1.75 |
| 4.2 | 0.007 | 0.119 | 0.005 | 0.030 | 0.001 | 0.000 | 0.000 | 0.002 | 0.002 | 58.6 | 1.33 |
| 4.4 | 0.002 | 0.040 | 0.002 | 0.010 | 0.000 | 0.000 | 0.000 | 0.001 | 0.001 | 41.7 | 0.929 |
| 4.6 | 0.001 | 0.057 | 0.001 | 0.020 | 0.002 | 0.000 | 0.000 | 0.001 | 0.000 | 49.3 | 1.08 |
| 4.8 | 0.003 | 0.161 | 0.003 | 0.057 | 0.005 | 0.000 | 0.000 | 0.002 | 0.001 | 76.4 | 1.9 |
| 5.0 | 0.012 | 0.137 | 0.020 | 0.038 | 0.004 | 0.000 | 0.000 | 0.002 | 0.001 | 102 | 3.1 |
| 5.2 | 0.036 | 0.131 | 0.067 | 0.009 | 0.003 | 0.000 | 0.001 | 0.003 | 0.001 | 109 | 3.84 |
| 5.4 | 0.024 | 0.078 | 0.045 | 0.003 | 0.002 | 0.000 | 0.000 | 0.002 | 0.001 | 81 | 3.06 |
| 5.6 | 0.003 | 0.011 | 0.006 | 0.000 | 0.000 | 0.000 | 0.000 | 0.000 | 0.000 | 36.7 | 1.42 |
| 5.8 | 0.000 | 0.000 | 0.000 | 0.000 | 0.000 | 0.000 | 0.000 | 0.000 | 0.000 | 9.48 | 0.371 |
| 6.8 | 0.002 | 0.011 | 0.008 | 0.001 | 0.000 | 0.000 | 0.000 | 0.000 | 0.000 | 63.9 | 2.75 |
| 7.0 | 0.023 | 0.116 | 0.090 | 0.012 | 0.003 | 0.001 | 0.000 | 0.002 | 0.001 | 152 | 6.56 |
| 7.2 | 0.048 | 0.241 | 0.188 | 0.024 | 0.005 | 0.002 | 0.000 | 0.004 | 0.001 | 199 | 8.59 |
| 7.4 | 0.020 | 0.099 | 0.077 | 0.010 | 0.002 | 0.001 | 0.000 | 0.002 | 0.001 | 144 | 6.2 |
| 7.6 | 0.002 | 0.008 | 0.006 | 0.001 | 0.000 | 0.000 | 0.000 | 0.000 | 0.000 | 57 | 2.46 |
| 13.2 | 0.001 | 0.000 | 0.000 | 0.000 | 0.000 | 0.000 | 0.000 | 0.005 | 0.000 | 146 | 4.38 |
| 13.4 | 0.011 | 0.001 | 0.001 | 0.001 | 0.001 | 0.000 | 0.000 | 0.118 | 0.000 | 554 | 16.7 |
| 13.6 | 0.056 | 0.006 | 0.004 | 0.005 | 0.003 | 0.000 | 0.000 | 0.668 | 0.000 | 1320 | 39.9 |
| 13.8 | 0.076 | 0.011 | 0.006 | 0.006 | 0.004 | 0.000 | 0.000 | 1.352 | 0.000 | 2100 | 63.7 |
| 14.0 | 0.044 | 0.011 | 0.004 | 0.003 | 0.002 | 0.000 | 0.000 | 1.621 | 0.000 | 2320 | 70.5 |
| 14.2 | 0.016 | 0.008 | 0.002 | 0.001 | 0.001 | 0.000 | 0.000 | 1.121 | 0.000 | 1760 | 53.5 |
| 14.4 | 0.003 | 0.002 | 0.000 | 0.000 | 0.000 | 0.000 | 0.000 | 0.289 | 0.000 | 874 | 26.7 |
| 14.6 | 0.000 | 0.000 | 0.000 | 0.000 | 0.000 | 0.000 | 0.000 | 0.019 | 0.000 | 271 | 8.28 |
| 16.2 | 0.000 | 0.000 | 0.000 | 0.000 | 0.000 | 0.000 | 0.000 | 0.000 | 0.000 | 26.8 | 0.517 |
| 16.4 | 0.020 | 0.000 | 0.000 | 0.001 | 0.001 | 0.000 | 0.000 | 0.001 | 0.000 | 121 | 2.35 |
| 16.6 | 0.190 | 0.001 | 0.000 | 0.012 | 0.013 | 0.001 | 0.000 | 0.011 | 0.001 | 332 | 6.48 |
| 16.8 | 0.488 | 0.003 | 0.002 | 0.031 | 0.035 | 0.002 | 0.001 | 0.036 | 0.002 | 581 | 11.4 |
| 17.0 | 0.554 | 0.004 | 0.005 | 0.033 | 0.041 | 0.002 | 0.001 | 0.051 | 0.001 | 713 | 14.2 |
| 17.2 | 0.472 | 0.004 | 0.010 | 0.027 | 0.038 | 0.002 | 0.001 | 0.043 | 0.001 | 696 | 13.9 |
| 17.4 | 0.427 | 0.004 | 0.011 | 0.025 | 0.035 | 0.002 | 0.001 | 0.037 | 0.000 | 590 | 11.9 |
| 17.6 | 0.309 | 0.003 | 0.009 | 0.018 | 0.025 | 0.001 | 0.001 | 0.027 | 0.000 | 412 | 8.32 |
| 17.8 | 0.080 | 0.001 | 0.002 | 0.005 | 0.006 | 0.000 | 0.000 | 0.007 | 0.000 | 219 | 4.46 |
| 18.0 | 0.013 | 0.000 | 0.001 | 0.001 | 0.001 | 0.000 | 0.000 | 0.001 | 0.000 | 144 | 3.03 |
| 18.2 | 0.121 | 0.002 | 0.013 | 0.004 | 0.010 | 0.001 | 0.000 | 0.002 | 0.000 | 237 | 5.11 |
| 18.4 | 0.370 | 0.006 | 0.041 | 0.013 | 0.030 | 0.004 | 0.000 | 0.008 | 0.000 | 355 | 7.71 |
| 18.6 | 0.280 | 0.005 | 0.031 | 0.010 | 0.022 | 0.003 | 0.000 | 0.007 | 0.000 | 317 | 6.89 |
| 18.8 | 0.051 | 0.001 | 0.006 | 0.002 | 0.004 | 0.001 | 0.000 | 0.001 | 0.000 | 162 | 3.53 |
| 19.0 | 0.002 | 0.000 | 0.000 | 0.000 | 0.000 | 0.000 | 0.000 | 0.000 | 0.000 | 57.1 | 1.28 |
| 19.2 | 0.007 | 0.000 | 0.001 | 0.000 | 0.000 | 0.000 | 0.000 | 0.000 | 0.000 | 57.7 | 1.43 |
| 19.4 | 0.085 | 0.002 | 0.017 | 0.001 | 0.002 | 0.001 | 0.000 | 0.001 | 0.000 | 127 | 3.2 |
| 19.6 | 0.205 | 0.005 | 0.041 | 0.003 | 0.005 | 0.003 | 0.000 | 0.002 | 0.000 | 175 | 4.4 |
| 19.8 | 0.096 | 0.002 | 0.019 | 0.002 | 0.002 | 0.001 | 0.000 | 0.001 | 0.000 | 132 | 3.34 |
| 20.0 | 0.009 | 0.000 | 0.002 | 0.000 | 0.000 | 0.000 | 0.000 | 0.000 | 0.000 | 55 | 1.39 |
| 23.0 | 0.000 | 0.000 | 0.000 | 0.000 | 0.020 | 0.000 | 0.000 | 0.000 | 0.000 | 505 | 2.68 |
| 23.2 | 0.000 | 0.000 | 0.000 | 0.000 | 0.467 | 0.000 | 0.000 | 0.000 | 0.000 | 1730 | 9.18 |
| 23.4 | 0.005 | 0.003 | 0.000 | 0.000 | 2.195 | 0.000 | 0.000 | 0.000 | 0.000 | 3560 | 19 |
| 23.6 | 0.036 | 0.011 | 0.000 | 0.002 | 3.114 | 0.000 | 0.000 | 0.000 | 0.000 | 4690 | 25.4 |
| 23.8 | 0.074 | 0.014 | 0.001 | 0.003 | 2.645 | 0.000 | 0.000 | 0.000 | 0.000 | 4160 | 22.8 |
| 24.0 | 0.043 | 0.005 | 0.000 | 0.002 | 1.077 | 0.000 | 0.000 | 0.000 | 0.000 | 2460 | 13.6 |
| 24.2 | 0.006 | 0.001 | 0.000 | 0.000 | 0.131 | 0.000 | 0.000 | 0.000 | 0.000 | 935 | 5.22 |
| 24.4 | 0.000 | 0.000 | 0.000 | 0.000 | 0.004 | 0.000 | 0.000 | 0.000 | 0.000 | 216 | 1.22 |
| 32.2 | 0.000 | 0.000 | 0.000 | 0.000 | 0.000 | 0.000 | 0.017 | 0.000 | 0.000 | 246 | 15.4 |
| 32.4 | 0.000 | 0.000 | 0.000 | 0.000 | 0.000 | 0.000 | 0.264 | 0.000 | 0.000 | 691 | 43.4 |
| 32.6 | 0.000 | 0.000 | 0.000 | 0.000 | 0.000 | 0.000 | 0.839 | 0.000 | 0.000 | 1090 | 68.6 |
| 32.8 | 0.000 | 0.000 | 0.000 | 0.000 | 0.000 | 0.000 | 0.625 | 0.000 | 0.000 | 979 | 61.4 |
| 33.0 | 0.000 | 0.000 | 0.000 | 0.000 | 0.000 | 0.000 | 0.123 | 0.000 | 0.000 | 501 | 31.4 |
| 33.2 | 0.000 | 0.000 | 0.000 | 0.000 | 0.000 | 0.000 | 0.006 | 0.000 | 0.000 | 147 | 9.22 |

The peaks at 1.5 keV are below. A peak's place in LAK is the energy that has the same share of the electrons above it.

| Phase | Binding energy (eV) | In LAK (eV) | Height (b/eV per atom) | Made of |
| --- | --- | --- | --- | --- |
| SrGeO3 | 1.0 ± <0.1 | 1.0 | 167 | O p 38%, Ge d 30%, Sr p 16% |
| SrGeO3 | 3.1 ± <0.1 | 3.1 | 123 | Ge p 48%, O p 18% |
| SrGeO3 | 5.1 ± <0.1 | 5.1 | 109 | Ge s 38%, Ge p 22%, O s 20% |
| SrGeO3 | 7.2 ± <0.1 | 7.2 | 199 | Ge s 65%, O s 16% |
| SrGeO3 | 14.0 ± 0.2 | 14.2 | 2320 | Sr p 97% |
| SrGeO3 | 17.1 ± 0.5 | 17.6 | 720 | O s 74%, Sr p 11% |
| SrGeO3 | 18.5 ± 0.5 | 19.0 | 360 | O s 76%, Ge d 10% |
| SrGeO3 | 19.6 ± 0.4 | 20.0 | 175 | O s 78%, Ge s 16% |
| SrGeO3 | 23.6 ± 0.1 | 23.7 | 4690 | Ge d 99% |
| SrGeO3 | 32.7 ± 0.3 | 33.0 | 1110 | Sr s 100% |

### SrTiO3, a competing phase

In r²SCAN, on a 7×6×6 mesh, the highest filled level is at 5.2113 eV. The settings and the last cycles are below, and then, as a sample of VASP's projections, those of the highest filled band at the first k-point. The atoms are 6 O, 2 Ti, 2 Sr, in that order.

```
ENCUT = 500
ISMEAR = 0
SIGMA = 0.03
METAGGA = R2SCAN
LORBIT = 1
RWIGS = 0.85 1.45 1.45

       N       E                     dE             d eps       ncg     rms          rms(c)
DAV:   6    -0.140753419125E+03    0.43193E-04   -0.23725E-04 22672   0.135E-01    0.175E-02
DAV:   7    -0.140753415350E+03    0.37746E-05   -0.97238E-06  9760   0.660E-02
   1 F= -.14075342E+03 E0= -.14075342E+03  d E =-.915632E-18

band    40 # energy    5.21129427 # occ.  2.00000000
ion      s     py     pz     px    dxy    dyz    dz2    dxz  x2-y2  fy3x2   fxyz   fyz2    fz3   fxz2   fzx2    fx3    tot
    1  0.000  0.096  0.001  0.027  0.000  0.000  0.000  0.000  0.000  0.000  0.000  0.000  0.000  0.000  0.000  0.000  0.124
    2  0.000  0.092  0.001  0.026  0.000  0.000  0.000  0.000  0.000  0.000  0.000  0.000  0.000  0.000  0.000  0.000  0.120
    3  0.000  0.086  0.001  0.033  0.000  0.000  0.000  0.000  0.000  0.000  0.000  0.000  0.000  0.000  0.000  0.000  0.120
    4  0.000  0.000  0.001  0.124  0.000  0.000  0.000  0.000  0.000  0.000  0.000  0.000  0.000  0.000  0.000  0.000  0.125
    5  0.000  0.090  0.002  0.032  0.000  0.000  0.000  0.000  0.000  0.000  0.000  0.000  0.000  0.000  0.000  0.000  0.124
    6  0.000  0.000  0.002  0.123  0.000  0.000  0.000  0.000  0.000  0.000  0.000  0.000  0.000  0.000  0.000  0.000  0.125
    7  0.001  0.000  0.000  0.000  0.000  0.000  0.001  0.000  0.000  0.000  0.000  0.000  0.000  0.000  0.000  0.000  0.003
    8  0.001  0.000  0.000  0.000  0.000  0.000  0.001  0.000  0.000  0.000  0.000  0.000  0.000  0.000  0.000  0.000  0.003
    9  0.000  0.000  0.000  0.000  0.000  0.000  0.001  0.000  0.000  0.000  0.000  0.000  0.000  0.000  0.000  0.003  0.005
   10  0.000  0.000  0.000  0.000  0.000  0.000  0.001  0.000  0.000  0.000  0.000  0.000  0.000  0.000  0.000  0.003  0.005
tot    0.002  0.365  0.008  0.365  0.000  0.000  0.005  0.000  0.000  0.001  0.000  0.000  0.000  0.000  0.000  0.006  0.754
```

In LAK, on a 7×6×6 mesh, the highest filled level is at 5.4114 eV. The settings and the last cycles are below, and then, as a sample of VASP's projections, those of the highest filled band at the first k-point. The atoms are 6 O, 2 Ti, 2 Sr, in that order.

```
ENCUT = 500
ISMEAR = 0
SIGMA = 0.03
METAGGA = LAK
LORBIT = 1
RWIGS = 0.85 1.45 1.45

       N       E                     dE             d eps       ncg     rms          rms(c)
DAV:  11    -0.400242570396E+02    0.14236E-04   -0.13311E-05 10608   0.604E-02    0.583E-03
DAV:  12    -0.400242566407E+02    0.39885E-06   -0.51775E-06  9728   0.326E-02
   1 F= -.40024257E+02 E0= -.40024257E+02  d E =-.136097E-33

band    40 # energy    5.41138242 # occ.  2.00000000
ion      s     py     pz     px    dxy    dyz    dz2    dxz  x2-y2  fy3x2   fxyz   fyz2    fz3   fxz2   fzx2    fx3    tot
    1  0.000  0.100  0.000  0.027  0.000  0.000  0.000  0.000  0.000  0.000  0.000  0.000  0.000  0.000  0.000  0.000  0.127
    2  0.000  0.088  0.001  0.027  0.000  0.000  0.000  0.000  0.000  0.000  0.000  0.000  0.000  0.000  0.000  0.000  0.116
    3  0.000  0.083  0.001  0.032  0.000  0.000  0.000  0.000  0.000  0.000  0.000  0.000  0.000  0.000  0.000  0.000  0.116
    4  0.000  0.000  0.000  0.124  0.000  0.000  0.000  0.000  0.000  0.000  0.000  0.000  0.000  0.000  0.000  0.000  0.124
    5  0.000  0.094  0.002  0.032  0.000  0.000  0.000  0.000  0.000  0.000  0.000  0.000  0.000  0.000  0.000  0.000  0.128
    6  0.000  0.000  0.002  0.123  0.000  0.000  0.000  0.000  0.000  0.000  0.000  0.000  0.000  0.000  0.000  0.000  0.125
    7  0.001  0.000  0.000  0.000  0.000  0.000  0.001  0.000  0.000  0.000  0.000  0.000  0.000  0.000  0.000  0.000  0.003
    8  0.001  0.000  0.000  0.000  0.000  0.000  0.001  0.000  0.000  0.000  0.000  0.000  0.000  0.000  0.000  0.000  0.003
    9  0.000  0.000  0.000  0.000  0.000  0.000  0.001  0.000  0.000  0.000  0.000  0.000  0.000  0.000  0.000  0.003  0.004
   10  0.000  0.000  0.000  0.000  0.000  0.000  0.001  0.000  0.000  0.000  0.000  0.000  0.000  0.000  0.000  0.003  0.004
tot    0.002  0.365  0.007  0.365  0.000  0.000  0.004  0.000  0.000  0.001  0.000  0.000  0.000  0.000  0.000  0.006  0.751
```

The filled states of r²SCAN, per eV and atom, summed from VASP's projections with a Gaussian of standard deviation 0.15 eV, and the two spectra in barns per eV and atom, are below. Rows with next to no filled states are left out.

| Binding energy (eV) | O s | O p | Ti s | Ti p | Ti d | Ti f | Sr s | Sr p | Sr d | At 1.5 keV | At 6 keV |
| --- | --- | --- | --- | --- | --- | --- | --- | --- | --- | --- | --- |
| -0.4 | 0.000 | 0.001 | 0.000 | 0.000 | 0.000 | 0.000 | 0.000 | 0.000 | 0.000 | 1.45 | 0.00886 |
| -0.2 | 0.000 | 0.022 | 0.000 | 0.000 | 0.000 | 0.000 | 0.000 | 0.000 | 0.000 | 5.85 | 0.0375 |
| 0.0 | 0.000 | 0.142 | 0.000 | 0.000 | 0.000 | 0.001 | 0.000 | 0.000 | 0.002 | 15.1 | 0.104 |
| 0.2 | 0.000 | 0.292 | 0.000 | 0.001 | 0.001 | 0.003 | 0.000 | 0.001 | 0.004 | 28.3 | 0.217 |
| 0.4 | 0.001 | 0.382 | 0.000 | 0.004 | 0.005 | 0.010 | 0.000 | 0.002 | 0.005 | 44.8 | 0.392 |
| 0.6 | 0.002 | 0.537 | 0.001 | 0.010 | 0.015 | 0.023 | 0.000 | 0.003 | 0.008 | 65.1 | 0.634 |
| 0.8 | 0.003 | 0.698 | 0.001 | 0.017 | 0.032 | 0.037 | 0.000 | 0.005 | 0.011 | 84.5 | 0.885 |
| 1.0 | 0.004 | 0.770 | 0.002 | 0.019 | 0.043 | 0.042 | 0.001 | 0.007 | 0.014 | 93.7 | 1.05 |
| 1.2 | 0.004 | 0.640 | 0.002 | 0.017 | 0.037 | 0.034 | 0.001 | 0.007 | 0.011 | 89.3 | 1.08 |
| 1.4 | 0.003 | 0.476 | 0.003 | 0.015 | 0.028 | 0.025 | 0.001 | 0.007 | 0.008 | 78.4 | 1.05 |
| 1.6 | 0.003 | 0.386 | 0.004 | 0.017 | 0.025 | 0.020 | 0.002 | 0.005 | 0.007 | 69.3 | 1.01 |
| 1.8 | 0.003 | 0.354 | 0.007 | 0.021 | 0.027 | 0.019 | 0.002 | 0.004 | 0.007 | 62.1 | 0.943 |
| 2.0 | 0.002 | 0.275 | 0.006 | 0.015 | 0.033 | 0.013 | 0.001 | 0.003 | 0.007 | 54.5 | 0.822 |
| 2.2 | 0.001 | 0.239 | 0.005 | 0.012 | 0.043 | 0.009 | 0.001 | 0.003 | 0.006 | 51.2 | 0.752 |
| 2.4 | 0.001 | 0.234 | 0.005 | 0.014 | 0.049 | 0.007 | 0.001 | 0.003 | 0.007 | 62.5 | 0.899 |
| 2.6 | 0.001 | 0.362 | 0.005 | 0.031 | 0.073 | 0.008 | 0.001 | 0.007 | 0.013 | 95.8 | 1.38 |
| 2.8 | 0.002 | 0.679 | 0.007 | 0.086 | 0.123 | 0.012 | 0.001 | 0.015 | 0.023 | 136 | 1.99 |
| 3.0 | 0.002 | 0.682 | 0.007 | 0.087 | 0.145 | 0.012 | 0.002 | 0.018 | 0.020 | 152 | 2.29 |
| 3.2 | 0.002 | 0.509 | 0.008 | 0.052 | 0.147 | 0.009 | 0.002 | 0.017 | 0.011 | 140 | 2.25 |
| 3.4 | 0.002 | 0.451 | 0.011 | 0.039 | 0.154 | 0.007 | 0.003 | 0.016 | 0.007 | 123 | 2.1 |
| 3.6 | 0.002 | 0.384 | 0.013 | 0.028 | 0.151 | 0.005 | 0.004 | 0.012 | 0.005 | 110 | 1.98 |
| 3.8 | 0.002 | 0.398 | 0.017 | 0.024 | 0.180 | 0.005 | 0.005 | 0.008 | 0.005 | 105 | 1.97 |
| 4.0 | 0.001 | 0.406 | 0.025 | 0.019 | 0.199 | 0.003 | 0.005 | 0.005 | 0.005 | 106 | 2.14 |
| 4.2 | 0.001 | 0.426 | 0.051 | 0.014 | 0.204 | 0.002 | 0.005 | 0.003 | 0.005 | 104 | 2.35 |
| 4.4 | 0.001 | 0.347 | 0.066 | 0.008 | 0.146 | 0.001 | 0.003 | 0.001 | 0.004 | 85.1 | 2.1 |
| 4.6 | 0.000 | 0.115 | 0.027 | 0.002 | 0.042 | 0.000 | 0.001 | 0.000 | 0.001 | 48.6 | 1.28 |
| 4.8 | 0.000 | 0.011 | 0.003 | 0.000 | 0.003 | 0.000 | 0.000 | 0.000 | 0.000 | 17.5 | 0.484 |
| 14.2 | 0.002 | 0.000 | 0.000 | 0.000 | 0.000 | 0.000 | 0.000 | 0.019 | 0.000 | 267 | 7.98 |
| 14.4 | 0.031 | 0.001 | 0.001 | 0.001 | 0.001 | 0.001 | 0.000 | 0.258 | 0.000 | 882 | 26.5 |
| 14.6 | 0.108 | 0.003 | 0.003 | 0.003 | 0.003 | 0.003 | 0.000 | 1.044 | 0.000 | 1840 | 55.4 |
| 14.8 | 0.119 | 0.006 | 0.002 | 0.005 | 0.005 | 0.004 | 0.000 | 1.796 | 0.000 | 2480 | 75 |
| 15.0 | 0.051 | 0.007 | 0.000 | 0.002 | 0.004 | 0.002 | 0.000 | 1.498 | 0.000 | 2160 | 65.5 |
| 15.2 | 0.010 | 0.003 | 0.000 | 0.000 | 0.001 | 0.000 | 0.000 | 0.458 | 0.000 | 1190 | 36.3 |
| 15.4 | 0.001 | 0.000 | 0.000 | 0.000 | 0.000 | 0.000 | 0.000 | 0.047 | 0.000 | 408 | 12.4 |
| 15.6 | 0.000 | 0.000 | 0.000 | 0.000 | 0.000 | 0.000 | 0.000 | 0.001 | 0.000 | 85.2 | 2.6 |
| 16.6 | 0.001 | 0.000 | 0.000 | 0.000 | 0.000 | 0.000 | 0.000 | 0.000 | 0.000 | 44.1 | 0.887 |
| 16.8 | 0.031 | 0.000 | 0.000 | 0.003 | 0.001 | 0.001 | 0.000 | 0.001 | 0.000 | 216 | 4.36 |
| 17.0 | 0.362 | 0.000 | 0.001 | 0.026 | 0.015 | 0.008 | 0.000 | 0.018 | 0.001 | 615 | 12.5 |
| 17.2 | 1.167 | 0.001 | 0.002 | 0.072 | 0.067 | 0.023 | 0.001 | 0.068 | 0.002 | 1030 | 20.9 |
| 17.4 | 1.075 | 0.001 | 0.003 | 0.057 | 0.075 | 0.017 | 0.001 | 0.072 | 0.002 | 1020 | 20.9 |
| 17.6 | 0.337 | 0.000 | 0.005 | 0.016 | 0.022 | 0.005 | 0.000 | 0.027 | 0.001 | 672 | 13.9 |
| 17.8 | 0.197 | 0.000 | 0.010 | 0.008 | 0.007 | 0.002 | 0.000 | 0.022 | 0.001 | 414 | 8.84 |
| 18.0 | 0.260 | 0.000 | 0.018 | 0.008 | 0.008 | 0.003 | 0.000 | 0.033 | 0.001 | 370 | 8.16 |
| 18.2 | 0.327 | 0.000 | 0.028 | 0.007 | 0.008 | 0.002 | 0.001 | 0.041 | 0.000 | 365 | 8.17 |
| 18.4 | 0.225 | 0.000 | 0.022 | 0.003 | 0.005 | 0.001 | 0.001 | 0.028 | 0.000 | 274 | 6.17 |
| 18.6 | 0.051 | 0.000 | 0.005 | 0.000 | 0.001 | 0.000 | 0.000 | 0.007 | 0.000 | 134 | 3.03 |
| 18.8 | 0.003 | 0.000 | 0.000 | 0.000 | 0.000 | 0.000 | 0.000 | 0.000 | 0.000 | 40.2 | 0.912 |
| 33.0 | 0.000 | 0.000 | 0.000 | 0.000 | 0.000 | 0.000 | 0.001 | 0.000 | 0.000 | 144 | 7.25 |
| 33.2 | 0.000 | 0.000 | 0.000 | 0.007 | 0.000 | 0.000 | 0.062 | 0.000 | 0.000 | 692 | 30.7 |
| 33.4 | 0.001 | 0.001 | 0.000 | 0.168 | 0.000 | 0.000 | 0.567 | 0.000 | 0.000 | 2020 | 74 |
| 33.6 | 0.008 | 0.006 | 0.000 | 1.456 | 0.000 | 0.000 | 0.896 | 0.000 | 0.000 | 3650 | 106 |
| 33.8 | 0.020 | 0.010 | 0.000 | 2.926 | 0.000 | 0.000 | 0.299 | 0.000 | 0.000 | 4260 | 97.4 |
| 34.0 | 0.009 | 0.003 | 0.000 | 1.131 | 0.000 | 0.000 | 0.047 | 0.000 | 0.000 | 3930 | 76.2 |

The peaks at 1.5 keV are below. A peak's place in LAK is the energy that has the same share of the electrons above it.

| Phase | Binding energy (eV) | In LAK (eV) | Height (b/eV per atom) | Made of |
| --- | --- | --- | --- | --- |
| SrTiO3 | 1.0 ± <0.1 | 1.0 | 93.7 | O p 60%, Sr p 14%, Ti p 10% |
| SrTiO3 | 3.0 ± <0.1 | 3.0 | 152 | O p 32%, Ti p 26%, Sr p 21% |
| SrTiO3 | 14.8 ± 0.3 | 15.1 | 2480 | Sr p 96% |
| SrTiO3 | 17.3 ± 0.5 | 17.8 | 1090 | O s 88% |
| SrTiO3 | 33.8 | none | 4260 | Ti p 81%, Sr s 18% |

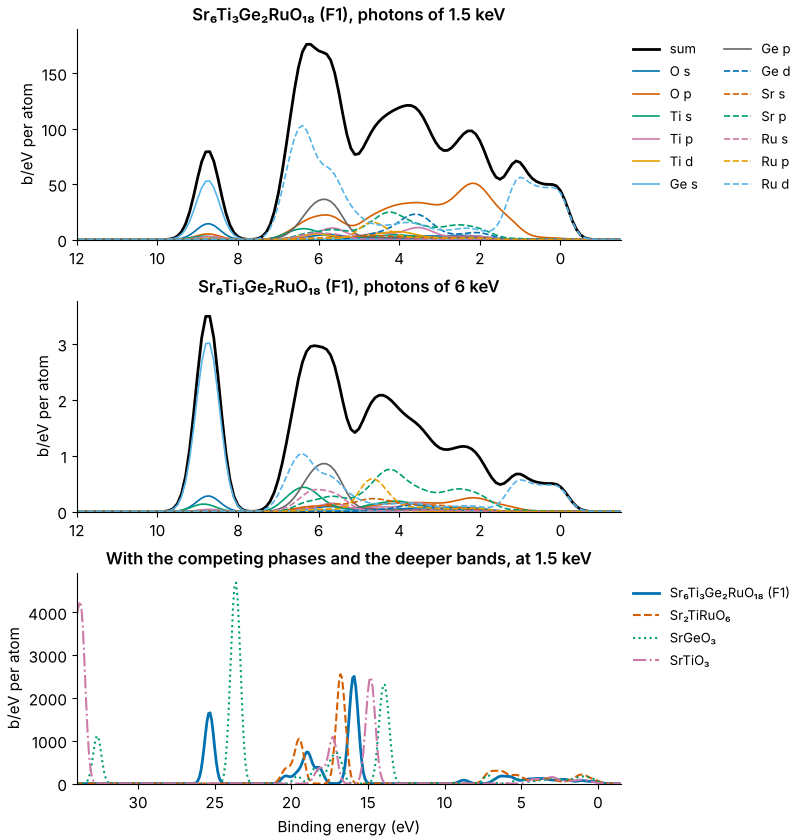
The valence photoemission of Sr6Ti3Ge2RuO18 (F1) in r²SCAN+U (with no U in Sr2TiRuO6) without spin–orbit coupling, by orbital at two photon energies, and beside its competing phases. Each crystal's energies are counted from its own valence top, or Fermi level if it has no gap, and lines are drawn 0.6 eV wide. The first two panels are scaled to the upper band, so a deeper peak may run off them.

### Wall times

Each is the whole time from the start to the converged result. Like runs can differ several times over from one machine to another.

```
VASP, r²SCAN+U, valence states, Sr6Ti3Ge2RuO18 (F1-2), 60 atoms, 500 eV, 4×4×3 k-points: 141.0 min on 60 virtual CPU cores (AMD EPYC)
VASP, LAK+U, valence states, Sr6Ti3Ge2RuO18 (F1-2), 60 atoms, 500 eV, 4×4×3 k-points: 17.3 min on 60 virtual CPU cores (AMD EPYC)
VASP, r²SCAN+U, valence states, Sr6Ti3Ge2RuO18 (F1-1), 60 atoms, 500 eV, 4×4×3 k-points: 165.9 min on 60 virtual CPU cores (Intel(R) Xeon(R) Processor)
VASP, LAK+U, valence states, Sr6Ti3Ge2RuO18 (F1-1), 60 atoms, 500 eV, 4×4×3 k-points: 72.1 min on 60 virtual CPU cores (Intel(R) Xeon(R) Processor)
VASP, r²SCAN, valence states, Sr2TiRuO6, 10 atoms, 500 eV, 8×8×10 k-points: 20.7 min on 16 virtual CPU cores (AMD EPYC)
VASP, LAK, valence states, Sr2TiRuO6, 10 atoms, 500 eV, 8×8×10 k-points: 9.5 min on 16 virtual CPU cores (Intel(R) Xeon(R) Processor)
VASP, r²SCAN, valence states, SrGeO3, 60 atoms, 500 eV, 3×3×3 k-points: 27.9 min on 16 virtual CPU cores (AMD EPYC)
VASP, LAK, valence states, SrGeO3, 60 atoms, 500 eV, 3×3×3 k-points: 45.9 min on 16 virtual CPU cores (Intel(R) Xeon(R) Processor)
VASP, r²SCAN, valence states, SrTiO3, 10 atoms, 500 eV, 7×6×6 k-points: 2.1 min on 16 virtual CPU cores (Intel(R) Xeon(R) Processor)
VASP, LAK, valence states, SrTiO3, 10 atoms, 500 eV, 7×6×6 k-points: 2.4 min on 16 virtual CPU cores (Intel(R) Xeon(R) Processor)
```

## X-ray absorption at the K edges of Sr6Ti3Ge2RuO18, polymorph F1

At a K edge an X-ray lifts a 1s electron into the empty states that have p character at the same atom. The edge's place follows the atom's charge, and its shape the neighbours' arrangement, so it is a fingerprint of the site that needs no long-range order. An electron-loss spectrum at small angles has the same shape.

The hole pulls those states down, so it is put in. For each absorbing site a supercell is converged in r²SCAN+U at a cutoff of 450 eV, with the atoms held and one electron taken from that atom's 1s shell. With that density held, many more bands are found on a mesh at least as fine, and VASP sums the dipole transitions into the imaginary permittivity ε₂. It prints that multiplied by the factor CH_AMPLIFICATION, and the cross-section is σ = ωε₂V/c, with V the supercell's volume.

A transition's energy is the cost of making the hole, plus the empty level's own energy, which in a metal is counted from the Fermi level. That holds a constant of the absorber's PAW file, so only differences between crystals have meaning. The absorbing atom can have a fuller PAW file than the others, with its hole or without, so one supercell's energy and count of electrons can differ from one absorbing element to the next. The holes are made on sites that are picked to differ in the ground state's core levels and in neighbours, and each stands for the sites that are most like it in both. Quadrupole transitions, spin–orbit coupling, vibrations, multiplets and the hole's lifetime are left out.

Orderings of polymorph F1: F1-2, Cc, 60 atoms, standing for orderings with 48% of the polymorph's weight at 300 K; F1-1, P1, 60 atoms, standing for orderings with 45% of the polymorph's weight at 300 K. Taken as metals: Sr2TiRuO6. Within 0.1 Å F1-2 has the symmetry C2/c, so small splittings between sites which that makes alike may be left over from the relaxation. Within 0.1 Å F1-1 has the symmetry C2/m, so small splittings between sites which that makes alike may be left over from the relaxation.

Spins in F1-2 are parallel (ferromagnetic), the lowest order found in this cell; in F1-1 are parallel (ferromagnetic), the lowest order found in this cell; in Sr2TiRuO6 are parallel (ferromagnetic), as relaxed, which need not be the lowest order. U − J is 1.7 eV on Ru (set by HSE06's moment), in r²SCAN and LAK alike. The orbitals' filling isn't controlled, so a shell that can be filled in several ways need not be in the lowest, or in the same one in every run. There is no Hubbard U in Sr2TiRuO6, since metals and phases without spin get none, so a comparison between a phase with it and one without mixes two methods, which ± leaves out.

For reference, Sr2TiRuO6, SrGeO3 and SrTiO3 are relaxed in the same way and put through the same calculation, but for the U. They made up the lowest mixture of competing phases at 0 K in the learned potential of the structure search. DFT may favour another mixture, so a sample that split could hold other phases, with other spectra.

### Sr6Ti3Ge2RuO18, polymorph F1, ordering F1-2

Within 0.02 Å its space group is Cc, and its cell of 60 atoms has these vectors in Å, which fix x, y and z: a₁ = (4.7404, -8.1970, -0.0008); a₂ = (4.7404, 8.1970, -0.0008); a₃ = (-3.1732, 0.0000, 8.9277). Each atom's number in VASP's tables for this cell (a supercell has its own), its site and its fractional coordinates are:

(This output is printed above, under “Field gradients and hyperfine fields at the nuclei of Sr6Ti3Ge2RuO18, polymorph F1”.)

(This table is printed above, under “Field gradients and hyperfine fields at the nuclei of Sr6Ti3Ge2RuO18, polymorph F1”.)

Its holes are made in a supercell of 60 atoms, in which a hole's images lie at least 9.5 Å away. The electron leaves the cell, whose charge a uniform background cancels.

With this electronic permittivity, from r²SCAN for independent particles, the images' energy is 0.411 eV.

```
  frequency dependent      REAL DIELECTRIC FUNCTION (independent particle, no local field effects) density-density
     E(ev)        X           Y           Z
  ------------------------------------------------
    0.000000    5.518682    5.637057    5.921214
```

Only the diagonal is shown and used.

A hole in O3's 1s shell, on a 3×3×3 mesh, with a net moment of 4 μB before it. The net moment is held, since making a hole flips no spin. The settings with the hole are below, and then the last cycles without it and with it.

(This output is printed above, under “Core-level photoemission of Sr6Ti3Ge2RuO18, polymorph F1”.)

The transitions use 624 bands on a 3×3×3 mesh, and are amplified 10000 times. These are VASP's rows round the strongest, with the energy in eV on its own scale and ε₂ along xx, yy and zz, cut of the off-diagonal columns, which aren't used:

```
    521.211439247153      0.000075310232      0.000268608639      0.000161563623
    521.242180431415      0.001538320516      0.005400246260      0.003272674102
    521.272921615678      0.016378689560      0.056187837881      0.034510089307
    521.303662799940      0.094788182023      0.316018536843      0.197650013315
    521.334403984202      0.304756563768      0.983560586790      0.627209963739
    521.365145168465      0.556819378598      1.672554134940      1.094851865602
    521.395886352727      0.728344989199      1.501453952941      1.098722479877
    521.426627536989      1.197227172375      0.692779930271      0.932670950306
    521.457368721252      1.906956348368      0.172183816891      1.045452535745
    521.488109905514      1.737046067699      0.051503877989      0.919606243352
    521.518851089776      0.844016145658      0.128518866685      0.484066436393
    521.549592274039      0.387002930153      0.408304612690      0.321814448134
    521.580333458301      0.434697661359      0.810906284546      0.471330456997
```

In the strongest row the mean of xx, yy and zz is 1.11, so before any further broadening σ = 521.4 eV × (1.11/10000) × 694 Å³/(ħc = 1973.3 eV Å) = 2.03 Mb, as 1 Å² is 100 Mb. The table's scale differs from the bands' by a constant, and on theirs that row is at 6.69 eV.

With the PAW file's arbitrary constant, the hole changes the energy by (-883.214) − (-751.203) = -132.011 eV, and the lowest empty level is at 5.179 eV. So on the scale with that constant, which isn't the photon's energy, the transitions begin at -126.832 eV. This site stands for O3, O4, O5, O6, O9, O17.

A hole in O7's 1s shell, on a 3×3×3 mesh, with a net moment of 4 μB before it. The net moment is held, since making a hole flips no spin. The settings with the hole are below, and then the last cycles without it and with it.

(This output is printed above, under “Core-level photoemission of Sr6Ti3Ge2RuO18, polymorph F1”.)

The transitions use 624 bands on a 3×3×3 mesh, and are amplified 10000 times. These are VASP's rows round the strongest, with the energy in eV on its own scale and ε₂ along xx, yy and zz, cut of the off-diagonal columns, which aren't used:

```
    529.904041933870      0.097825792285      0.443800599655      0.256758279582
    529.934709126237      0.167080404128      0.514877467046      0.336829322928
    529.965376318603      0.256563826005      0.580851187249      0.446274376322
    529.996043510970      0.345573322725      0.752493545974      0.629675020120
    530.026710703337      0.494609721919      1.110669993474      0.951155091421
    530.057377895704      0.716496672322      1.620172989578      1.392957801796
    530.088045088071      0.884446665800      1.932434043007      1.628940239485
    530.118712280437      0.873742297983      1.710849365118      1.461093604554
    530.149379472804      0.658870451575      1.154964093520      1.147715373987
    530.180046665171      0.394884896934      0.615316234340      0.830320801420
    530.210713857538      0.323055026541      0.363256855838      0.577010426431
    530.241381049905      0.453097350824      0.526418913981      0.548092557216
    530.272048242272      0.648022787967      0.922290952441      0.677216923467
```

In the strongest row the mean of xx, yy and zz is 1.48, so before any further broadening σ = 530.1 eV × (1.48/10000) × 694 Å³/(ħc = 1973.3 eV Å) = 2.76 Mb, as 1 Å² is 100 Mb. The table's scale differs from the bands' by a constant, and on theirs that row is at 15.38 eV.

With the PAW file's arbitrary constant, the hole changes the energy by (-883.373) − (-751.205) = -132.168 eV, and the lowest empty level is at 5.516 eV. So on the scale with that constant, which isn't the photon's energy, the transitions begin at -126.652 eV. This site stands for O1, O2, O7, O8, O10, O11, O12, O13, O14, O15, O16, O18.

A hole in Ti1's 1s shell, on a 3×3×3 mesh, with a net moment of 4 μB before it. The net moment is held, since making a hole flips no spin. The settings with the hole are below, and then the last cycles without it and with it.

```
ENCUT = 450
LREAL = Auto
NBANDS = 233
ISMEAR = 0
SIGMA = 0.03
ISPIN = 2
LDAU = True
LDAUL = -1 -1 -1 -1 -1 2
LDAUU = 0.0 0.0 0.0 0.0 0.0 1.7
NELECT = 446.0
METAGGA = R2SCAN
ICORELEVEL = 2
CLNT = 2
CLN = 1
CLL = 0
CLZ = 1
NUPDOWN = 4

       N       E                     dE             d eps       ncg     rms          rms(c)
DAV:  20    -0.753618907717E+03   -0.10438E-03   -0.62849E-04 12358   0.793E-02    0.469E-02
DAV:  21    -0.753618903196E+03    0.45211E-05   -0.63938E-05  7848   0.607E-02
   1 F= -.75361890E+03 E0= -.75361890E+03  d E =-.295585E-28  mag=     3.9997
the core state eigenenergies are
  37-  1s  -4904.4145  2s   -542.2258  2p   -450.0777

       N       E                     dE             d eps       ncg     rms          rms(c)
DAV:  16    -0.865373912106E+03   -0.83234E-04   -0.84337E-04 15584   0.928E-02    0.998E-02
DAV:  17    -0.865373905962E+03    0.61448E-05   -0.42274E-04 13016   0.737E-02
   1 F= -.86537391E+03 E0= -.86537391E+03  d E =-.561838E-12  mag=     4.0000
```

The transitions use 624 bands on a 3×3×3 mesh, and are amplified 900000 times. These are VASP's rows round the strongest, with the energy in eV on its own scale and ε₂ along xx, yy and zz, cut of the off-diagonal columns, which aren't used:

```
   4885.948080004116      0.720475623877      0.655607434901      0.888236412173
   4885.974413946721      0.684390768508      0.682144891090      0.697314851545
   4886.000747889326      0.692936548350      0.681420215525      0.553408588147
   4886.027081831931      0.724615828895      0.690194994985      0.558011341700
   4886.053415774536      0.735930394505      0.722627351420      0.748251357496
   4886.079749717142      0.743137770935      0.738263815057      1.015744709140
   4886.106083659746      0.758124265309      0.708632709679      1.159906691777
   4886.132417602351      0.764708735962      0.679611933564      1.137889505545
   4886.158751544956      0.757533084570      0.695827758632      1.060100902923
   4886.185085487561      0.711473028192      0.721183510392      0.936944257279
   4886.211419430166      0.639425678887      0.729850876989      0.761733772108
   4886.237753372771      0.636579411868      0.750249337306      0.638259857884
   4886.264087315376      0.712750771399      0.781699776800      0.597043205545
```

In the strongest row the mean of xx, yy and zz is 0.876, so before any further broadening σ = 4886.1 eV × (0.876/900000) × 694 Å³/(ħc = 1973.3 eV Å) = 0.167 Mb, as 1 Å² is 100 Mb. The table's scale differs from the bands' by a constant, and on theirs that row is at 21.76 eV.

With the PAW file's arbitrary constant, the hole changes the energy by (-865.374) − (-753.619) = -111.755 eV, and the lowest empty level is at 4.975 eV. So on the scale with that constant, which isn't the photon's energy, the transitions begin at -106.780 eV. This site stands for Ti1, Ti3.

A hole in Ti2's 1s shell, on a 3×3×3 mesh, with a net moment of 4 μB before it. The net moment is held, since making a hole flips no spin. The settings with the hole are below, and then the last cycles without it and with it.

```
ENCUT = 450
LREAL = Auto
NBANDS = 233
ISMEAR = 0
SIGMA = 0.03
ISPIN = 2
LDAU = True
LDAUL = -1 -1 -1 -1 -1 2
LDAUU = 0.0 0.0 0.0 0.0 0.0 1.7
NELECT = 446.0
METAGGA = R2SCAN
ICORELEVEL = 2
CLNT = 2
CLN = 1
CLL = 0
CLZ = 1
NUPDOWN = 4

       N       E                     dE             d eps       ncg     rms          rms(c)
DAV:  18    -0.753618854722E+03   -0.79895E-04   -0.71583E-04 17486   0.111E-01    0.513E-02
DAV:  19    -0.753618863781E+03   -0.90589E-05   -0.14185E-04  7928   0.574E-02
   1 F= -.75361886E+03 E0= -.75361886E+03  d E =-.346686E-29  mag=     4.0003
the core state eigenenergies are
  37-  1s  -4904.4078  2s   -542.2184  2p   -450.0705

       N       E                     dE             d eps       ncg     rms          rms(c)
DAV:  20    -0.865347954033E+03   -0.10631E-04   -0.83926E-04 17336   0.128E-01    0.147E-01
DAV:  21    -0.865347949011E+03    0.50223E-05   -0.51541E-04 11328   0.944E-02
   1 F= -.86534795E+03 E0= -.86534795E+03  d E =-.645168E-08  mag=     4.0000
```

The transitions use 624 bands on a 3×3×3 mesh, and are amplified 900000 times. These are VASP's rows round the strongest, with the energy in eV on its own scale and ε₂ along xx, yy and zz, cut of the off-diagonal columns, which aren't used:

```
   4886.202399573025      0.819494371148      0.651780950161      0.659696419728
   4886.228734412687      0.849468891301      0.758039388796      0.524598693024
   4886.255069252348      0.830134599084      0.779009113186      0.529044273118
   4886.281404092009      0.768779622280      0.786466255346      0.657332747054
   4886.307738931671      0.681289583680      0.857340930334      0.877309850423
   4886.334073771332      0.576896231078      0.941668841919      1.114867587384
   4886.360408610994      0.489844809567      0.968907942294      1.235634499967
   4886.386743450656      0.463811044803      0.933994969331      1.153228844550
   4886.413078290317      0.512130118542      0.896193993277      0.959962760139
   4886.439413129978      0.583097171635      0.892209523522      0.836121121488
   4886.465747969639      0.620289093237      0.887096806807      0.805927599317
   4886.492082809301      0.652822128568      0.845678137305      0.762374813674
   4886.518417648962      0.726379097951      0.771263347473      0.674998369592
```

In the strongest row the mean of xx, yy and zz is 0.898, so before any further broadening σ = 4886.4 eV × (0.898/900000) × 694 Å³/(ħc = 1973.3 eV Å) = 0.171 Mb, as 1 Å² is 100 Mb. The table's scale differs from the bands' by a constant, and on theirs that row is at 22.01 eV.

With the PAW file's arbitrary constant, the hole changes the energy by (-865.348) − (-753.619) = -111.729 eV, and the lowest empty level is at 4.835 eV. So on the scale with that constant, which isn't the photon's energy, the transitions begin at -106.894 eV. This site stands for Ti2.

A hole in Ge2's 1s shell, on a 3×3×3 mesh, with a net moment of 4 μB before it. The net moment is held, since making a hole flips no spin. The settings with the hole are below, and then the last cycles without it and with it.

```
ENCUT = 450
LREAL = Auto
NBANDS = 232
ISMEAR = 0
SIGMA = 0.03
ISPIN = 2
LDAU = True
LDAUL = -1 -1 -1 -1 -1 2
LDAUU = 0.0 0.0 0.0 0.0 0.0 1.7
METAGGA = R2SCAN
ICORELEVEL = 2
CLNT = 3
CLN = 1
CLL = 0
CLZ = 1
NELECT = 444.0
NUPDOWN = 4

       N       E                     dE             d eps       ncg     rms          rms(c)
DAV:  19    -0.751233142550E+03    0.33952E-04   -0.72653E-04 13816   0.719E-02    0.400E-02
DAV:  20    -0.751233157995E+03   -0.15445E-04   -0.91635E-05  7760   0.338E-02
   1 F= -.75123316E+03 E0= -.75123316E+03  d E =-.576897E-13  mag=     4.0000
the core state eigenenergies are
  43-  1s -11019.4922  2s  -1384.6820  2p  -1212.9510  3s   -168.6775  3p   -115.0247
       3d    -26.5784

       N       E                     dE             d eps       ncg     rms          rms(c)
DAV:  14    -0.430209757085E+03   -0.58792E-05   -0.63271E-04 14840   0.691E-02    0.298E-02
DAV:  15    -0.430209744891E+03    0.12195E-04   -0.55661E-05  7504   0.353E-02
   1 F= -.43020974E+03 E0= -.43020974E+03  d E =-.493478E-18  mag=     4.0000
```

The transitions use 624 bands on a 3×3×3 mesh, and are amplified 5e+06 times. These are VASP's rows round the strongest, with the energy in eV on its own scale and ε₂ along xx, yy and zz, cut of the off-diagonal columns, which aren't used:

```
  10973.098336330961      7.792340755798      6.490773132027      8.552258876115
  10973.123923033745      6.718804672541      6.066487371335      7.244719257236
  10973.149509736530      5.854348613240      5.592910551097      6.208915748304
  10973.175096439316      6.358800210062      5.154194865183      6.046673053046
  10973.200683142100      7.991238041508      4.926609169674      6.904813653068
  10973.226269844885      9.708086115507      5.177914709661      7.934817875699
  10973.251856547671     10.257001188433      6.180869807099      8.073874556086
  10973.277443250456      8.957922748118      7.775237283857      7.476399861510
  10973.303029953240      6.579838770572      8.813304615719      6.960281451510
  10973.328616656025      4.744264353916      8.355646779284      6.914672429338
  10973.354203358811      4.246375463212      7.211164162238      7.066420959252
  10973.379790061595      4.424709211634      6.830482693598      6.842475249142
  10973.405376764380      4.291226065952      7.372586303142      6.033486540941
```

In the strongest row the mean of xx, yy and zz is 8.17, so before any further broadening σ = 10973.3 eV × (8.17/5e+06) × 694 Å³/(ħc = 1973.3 eV Å) = 0.63 Mb, as 1 Å² is 100 Mb. The table's scale differs from the bands' by a constant, and on theirs that row is at 13.35 eV.

With the PAW file's arbitrary constant, the hole changes the energy by (-430.210) − (-751.233) = 321.023 eV, and the lowest empty level is at 5.546 eV. So on the scale with that constant, which isn't the photon's energy, the transitions begin at 326.569 eV. This site stands for Ge1, Ge2.

A hole in Sr1's 1s shell, on a 3×3×3 mesh, with a net moment of 4 μB before it. The net moment is held, since making a hole flips no spin. The settings with the hole are below, and then the last cycles without it and with it.

```
ENCUT = 450
LREAL = Auto
NBANDS = 232
ISMEAR = 0
SIGMA = 0.03
ISPIN = 2
LDAU = True
LDAUL = -1 -1 -1 -1 -1 2
LDAUU = 0.0 0.0 0.0 0.0 0.0 1.7
METAGGA = R2SCAN
ICORELEVEL = 2
CLNT = 4
CLN = 1
CLL = 0
CLZ = 1
NELECT = 444.0
NUPDOWN = 4

       N       E                     dE             d eps       ncg     rms          rms(c)
DAV:  18    -0.755962146206E+03   -0.20656E-03   -0.70494E-04 13960   0.945E-02    0.728E-02
DAV:  19    -0.755962125457E+03    0.20749E-04   -0.16008E-04  8904   0.466E-02
   1 F= -.75596213E+03 E0= -.75596213E+03  d E =-.134091E-13  mag=     4.0000
the core state eigenenergies are
  47-  1s -16008.4686  2s  -2175.3471  2p  -1936.5449  3s   -334.8097  3p   -256.4610
       3d   -126.7175

       N       E                     dE             d eps       ncg     rms          rms(c)
DAV:  19    -0.502885204984E+03   -0.72242E-04   -0.20536E-04  9872   0.456E-02    0.126E-01
DAV:  20    -0.502885204311E+03    0.67348E-06   -0.41321E-05  7168   0.339E-02
   1 F= -.50288520E+03 E0= -.50288520E+03  d E =-.404588E-18  mag=     4.0000
```

The transitions use 624 bands on a 3×3×3 mesh, and are amplified 1e+07 times. These are VASP's rows round the strongest, with the energy in eV on its own scale and ε₂ along xx, yy and zz, cut of the off-diagonal columns, which aren't used:

```
  15951.340630098122      1.211851786158      2.023264186284      1.789114292149
  15951.366022274680      1.317280388760      1.798258686482      1.927816501464
  15951.391414451236      1.349645942314      1.402175680288      1.844993754642
  15951.416806627794      1.501476223684      1.116572290557      1.759730179100
  15951.442198804350      1.923674697637      1.096857681651      1.917840652691
  15951.467590980908      2.357594867646      1.219990385420      2.107789130741
  15951.492983157466      2.449444321716      1.303742796492      1.958489369664
  15951.518375334022      2.254648935132      1.345051121778      1.534040828030
  15951.543767510580      1.987365756647      1.387214231634      1.158356684166
  15951.569159687137      1.660614366025      1.361921917873      0.956337721664
  15951.594551863695      1.287428381973      1.190941463474      0.861073691829
  15951.619944040251      0.994630655838      0.905158814180      0.793683124928
  15951.645336216809      0.837307021567      0.647811131839      0.713583114887
```

In the strongest row the mean of xx, yy and zz is 1.9, so before any further broadening σ = 15951.5 eV × (1.9/1e+07) × 694 Å³/(ħc = 1973.3 eV Å) = 0.107 Mb, as 1 Å² is 100 Mb. The table's scale differs from the bands' by a constant, and on theirs that row is at 17.42 eV.

With the PAW file's arbitrary constant, the hole changes the energy by (-502.885) − (-755.962) = 253.077 eV, and the lowest empty level is at 5.604 eV. So on the scale with that constant, which isn't the photon's energy, the transitions begin at 258.681 eV. This site stands for Sr1, Sr2.

A hole in Sr3's 1s shell, on a 3×3×3 mesh, with a net moment of 4 μB before it. The net moment is held, since making a hole flips no spin. The settings with the hole are below, and then the last cycles without it and with it.

```
ENCUT = 450
LREAL = Auto
NBANDS = 232
ISMEAR = 0
SIGMA = 0.03
ISPIN = 2
LDAU = True
LDAUL = -1 -1 -1 -1 -1 2
LDAUU = 0.0 0.0 0.0 0.0 0.0 1.7
METAGGA = R2SCAN
ICORELEVEL = 2
CLNT = 4
CLN = 1
CLL = 0
CLZ = 1
NELECT = 444.0
NUPDOWN = 4

       N       E                     dE             d eps       ncg     rms          rms(c)
DAV:  18    -0.755962453272E+03   -0.13996E-03   -0.96019E-04 15640   0.959E-02    0.794E-02
DAV:  19    -0.755962455643E+03   -0.23710E-05   -0.20976E-04  9232   0.554E-02
   1 F= -.75596246E+03 E0= -.75596246E+03  d E =-.313005E-11  mag=     4.0001
the core state eigenenergies are
  47-  1s -16008.3655  2s  -2175.2452  2p  -1936.4428  3s   -334.7103  3p   -256.3616
       3d   -126.6182

       N       E                     dE             d eps       ncg     rms          rms(c)
DAV:   4    -0.502989621473E+03   -0.57563E-05   -0.13318E-04  8640   0.257E-02    0.113E-01
DAV:   5    -0.502989612868E+03    0.86044E-05   -0.18389E-04  8800   0.515E-02
   1 F= -.50298961E+03 E0= -.50298961E+03  d E =-.752599E-22  mag=     4.0000
```

The transitions use 624 bands on a 3×3×3 mesh, and are amplified 1e+07 times. These are VASP's rows round the strongest, with the energy in eV on its own scale and ε₂ along xx, yy and zz, cut of the off-diagonal columns, which aren't used:

```
  15951.351784334440      1.487871908190      1.431967079759      0.728171768324
  15951.377176686843      1.858435558197      1.572437630327      0.965551943574
  15951.402569039245      1.908578238665      1.545511183844      1.331126946180
  15951.427961391648      1.854772929443      1.459408912774      1.837492048347
  15951.453353744051      1.958226595269      1.487556156943      2.380504833292
  15951.478746096453      2.179694843638      1.614792543427      2.696549237579
  15951.504138448856      2.309321539401      1.657608570633      2.665818034666
  15951.529530801259      2.272587736707      1.582088874252      2.432427565913
  15951.554923153661      2.168720326035      1.527483986449      2.157957769959
  15951.580315506064      2.028505020707      1.521905692415      1.910015665868
  15951.605707858467      1.749280367293      1.423297849589      1.648115686193
  15951.631100210870      1.299070955004      1.174244763896      1.293817686856
  15951.656492563272      0.814728128810      0.925721707706      0.929074131625
```

In the strongest row the mean of xx, yy and zz is 2.21, so before any further broadening σ = 15951.5 eV × (2.21/1e+07) × 694 Å³/(ħc = 1973.3 eV Å) = 0.124 Mb, as 1 Å² is 100 Mb. The table's scale differs from the bands' by a constant, and on theirs that row is at 17.43 eV.

With the PAW file's arbitrary constant, the hole changes the energy by (-502.990) − (-755.962) = 252.973 eV, and the lowest empty level is at 5.649 eV. So on the scale with that constant, which isn't the photon's energy, the transitions begin at 258.622 eV. This site stands for Sr3, Sr4, Sr5, Sr6.

A hole in Ru1's 1s shell, on a 3×3×3 mesh, with a net moment of 4 μB before it. The atom's own moment goes from 1.10 to 0.55 μB. The net moment is held, since making a hole flips no spin. The settings with the hole are below, and then the last cycles without it and with it.

```
ENCUT = 450
LREAL = Auto
NBANDS = 232
ISMEAR = 0
SIGMA = 0.1
ISPIN = 2
LDAU = True
LDAUL = -1 -1 -1 -1 2 2
LDAUU = 0.0 0.0 0.0 0.0 1.7 1.7
METAGGA = R2SCAN
ICORELEVEL = 2
CLNT = 5
CLN = 1
CLL = 0
CLZ = 1
NELECT = 444.0
NUPDOWN = 4

       N       E                     dE             d eps       ncg     rms          rms(c)
DAV:  19    -0.751218390924E+03    0.39536E-04   -0.69332E-04 13640   0.707E-02    0.411E-02
DAV:  20    -0.751218409618E+03   -0.18694E-04   -0.10800E-04  7816   0.352E-02
   1 F= -.75121841E+03 E0= -.75121841E+03  d E =-.666630E-12  mag=     4.0000
the core state eigenenergies are
  59-  1s -22028.5904  2s  -3183.6921  2p  -2856.3118  3s   -565.2503  3p   -456.3913
       3d   -281.0709

       N       E                     dE             d eps       ncg     rms          rms(c)
DAV:  30    -0.639709963884E+03    0.14766E-04   -0.75127E-04 14192   0.892E-02    0.841E-02
DAV:  31    -0.639710014396E+03   -0.50512E-04   -0.16131E-04  8784   0.445E-02
   1 F= -.63971001E+03 E0= -.63971001E+03  d E =-.237458E-07  mag=     4.0000
```

The transitions use 624 bands on a 3×3×3 mesh, and are amplified 2e+07 times. These are VASP's rows round the strongest, with the energy in eV on its own scale and ε₂ along xx, yy and zz, cut of the off-diagonal columns, which aren't used:

```
  21951.273833128093      0.784600612530      1.087322878577      1.083105019719
  21951.299159613405      0.783344523149      1.022558942550      1.167703863658
  21951.324486098714      0.793468229956      0.966251952367      1.222388282600
  21951.349812584027      0.898582551931      1.079236093824      1.288310835908
  21951.375139069336      1.075208798190      1.326460143405      1.302434966366
  21951.400465554649      1.210343751647      1.528788973100      1.224502105880
  21951.425792039961      1.269162496756      1.592029609493      1.111714036885
  21951.451118525270      1.301752896018      1.526183936077      1.037947505788
  21951.476445010583      1.329574974534      1.345315340476      1.014478342940
  21951.501771495892      1.328805202760      1.087073220344      0.972323098645
  21951.527097981205      1.243271421103      0.842836303121      0.872860565478
  21951.552424466518      1.069330240895      0.680877010554      0.756997849227
  21951.577750951827      0.908759424224      0.591033670242      0.666563166708
```

In the strongest row the mean of xx, yy and zz is 1.32, so before any further broadening σ = 21951.4 eV × (1.32/2e+07) × 694 Å³/(ħc = 1973.3 eV Å) = 0.0511 Mb, as 1 Å² is 100 Mb. The table's scale differs from the bands' by a constant, and on theirs that row is at 20.55 eV.

With the PAW file's arbitrary constant, the hole changes the energy by (-639.710) − (-751.218) = 111.508 eV, and the lowest empty level is at 4.460 eV. So on the scale with that constant, which isn't the photon's energy, the transitions begin at 115.968 eV. This site stands for Ru1.

### Sr6Ti3Ge2RuO18, polymorph F1, ordering F1-1

Within 0.02 Å its space group is P1, and its cell of 60 atoms has these vectors in Å, which fix x, y and z: a₁ = (9.4662, 0.0002, -0.0010); a₂ = (-4.7259, 8.2029, -0.0011); a₃ = (-1.5883, -2.7481, 8.9343). Each atom's number in VASP's tables for this cell (a supercell has its own), its site and its fractional coordinates are:

(This output is printed above, under “Field gradients and hyperfine fields at the nuclei of Sr6Ti3Ge2RuO18, polymorph F1”.)

(This table is printed above, under “Field gradients and hyperfine fields at the nuclei of Sr6Ti3Ge2RuO18, polymorph F1”.)

Its holes are made in a supercell of 60 atoms, in which a hole's images lie at least 9.5 Å away. The electron leaves the cell, whose charge a uniform background cancels.

A hole in O18's 1s shell, on a 3×3×3 mesh, with a net moment of 4 μB before it. The net moment is held, since making a hole flips no spin. The settings with the hole are below, and then the last cycles without it and with it.

(This output is printed above, under “Core-level photoemission of Sr6Ti3Ge2RuO18, polymorph F1”.)

The transitions use 624 bands on a 3×3×3 mesh, and are amplified 10000 times. These are VASP's rows round the strongest, with the energy in eV on its own scale and ε₂ along xx, yy and zz, cut of the off-diagonal columns, which aren't used:

```
    525.943779706002      0.495306184453      0.413718241273      0.527696127437
    525.974429859461      0.418664159513      0.291525910205      0.388806257129
    526.005080012920      0.397075677240      0.245480127530      0.377638217409
    526.035730166380      0.420997120018      0.438540547072      0.489872854707
    526.066380319839      0.532900238559      0.855465861719      0.734164877079
    526.097030473298      0.695191256571      1.240925544618      1.080973919319
    526.127680626757      0.774499104573      1.359091634507      1.249131118699
    526.158330780217      0.809642250079      1.205253342180      1.059980798995
    526.188980933676      0.963586176624      1.043891373520      0.850827066486
    526.219631087135      1.108106996603      0.989049802563      0.841311859536
    526.250281240594      1.011579777886      0.880686916317      0.819829184149
    526.280931394054      0.846441596056      0.759791746414      0.734016941526
    526.311581547513      0.770550452112      0.755965984635      0.705138154565
```

In the strongest row the mean of xx, yy and zz is 1.13, so before any further broadening σ = 526.1 eV × (1.13/10000) × 694 Å³/(ħc = 1973.3 eV Å) = 2.09 Mb, as 1 Å² is 100 Mb. The table's scale differs from the bands' by a constant, and on theirs that row is at 11.42 eV.

With the PAW file's arbitrary constant, the hole changes the energy by (-883.345) − (-751.203) = -132.142 eV, and the lowest empty level is at 5.505 eV. So on the scale with that constant, which isn't the photon's energy, the transitions begin at -126.637 eV. This site stands for O3, O4, O5, O6, O7, O8, O9, O13, O14, O15, O16, O17, O18, O19, O20, O21, O22, O23, O24, O25, O28, O29, O30, O32.

A hole in O27's 1s shell, on a 3×3×3 mesh, with a net moment of 4 μB before it. The net moment is held, since making a hole flips no spin. The settings with the hole are below, and then the last cycles without it and with it.

(This output is printed above, under “Core-level photoemission of Sr6Ti3Ge2RuO18, polymorph F1”.)

The transitions use 624 bands on a 3×3×3 mesh, and are amplified 10000 times. These are VASP's rows round the strongest, with the energy in eV on its own scale and ε₂ along xx, yy and zz, cut of the off-diagonal columns, which aren't used:

```
    521.193846013261      0.000007409554      0.000021418121      0.000012501816
    521.224561583099      0.000274936575      0.000802002056      0.000471643032
    521.255277152937      0.004990833422      0.014731870700      0.008751441422
    521.285992722775      0.044970159692      0.134716381355      0.081073818597
    521.316708292614      0.204129811833      0.622028782112      0.380125266158
    521.347423862452      0.472289122388      1.465431428536      0.910585665044
    521.378139432290      0.568321559374      1.798666811945      1.141495959912
    521.408855002129      0.420821618281      1.372426463293      0.920281751697
    521.439570571967      0.391689034776      1.293857487881      0.956653936267
    521.470286141805      0.489802541244      1.552308810204      1.177687098315
    521.501001711643      0.387488579838      1.168374891104      0.881689259250
    521.531717281482      0.166392998058      0.448738341936      0.342700860590
    521.562432851320      0.074211380776      0.086160033089      0.090759259423
```

In the strongest row the mean of xx, yy and zz is 1.17, so before any further broadening σ = 521.4 eV × (1.17/10000) × 694 Å³/(ħc = 1973.3 eV Å) = 2.14 Mb, as 1 Å² is 100 Mb. The table's scale differs from the bands' by a constant, and on theirs that row is at 6.67 eV.

With the PAW file's arbitrary constant, the hole changes the energy by (-883.331) − (-751.200) = -132.131 eV, and the lowest empty level is at 5.238 eV. So on the scale with that constant, which isn't the photon's energy, the transitions begin at -126.893 eV. This site stands for O1, O2, O10, O11, O12, O26, O27, O31, O33, O34, O35, O36.

A hole in Ti4's 1s shell, on a 3×3×3 mesh, with a net moment of 4 μB before it. The net moment is held, since making a hole flips no spin. The settings with the hole are below, and then the last cycles without it and with it.

```
ENCUT = 450
LREAL = Auto
NBANDS = 233
ISMEAR = 0
SIGMA = 0.03
ISPIN = 2
LDAU = True
LDAUL = -1 -1 -1 -1 -1 2
LDAUU = 0.0 0.0 0.0 0.0 0.0 1.7
NELECT = 446.0
METAGGA = R2SCAN
ICORELEVEL = 2
CLNT = 2
CLN = 1
CLL = 0
CLZ = 1
NUPDOWN = 4

       N       E                     dE             d eps       ncg     rms          rms(c)
DAV:  18    -0.753616847954E+03   -0.13683E-03   -0.99365E-04 20034   0.119E-01    0.681E-02
DAV:  19    -0.753616863921E+03   -0.15968E-04   -0.15640E-04  7848   0.589E-02
   1 F= -.75361686E+03 E0= -.75361686E+03  d E =-.192625E-18  mag=     4.0003
the core state eigenenergies are
  37-  1s  -4904.3411  2s   -542.1490  2p   -450.0012

       N       E                     dE             d eps       ncg     rms          rms(c)
DAV:  17    -0.865479244629E+03   -0.82994E-04   -0.88314E-04 16646   0.874E-02    0.520E-02
DAV:  18    -0.865479220133E+03    0.24496E-04   -0.14383E-04  7752   0.701E-02
   1 F= -.86547922E+03 E0= -.86547922E+03  d E =-.861184E-17  mag=     4.0000
```

The transitions use 624 bands on a 3×3×3 mesh, and are amplified 900000 times. These are VASP's rows round the strongest, with the energy in eV on its own scale and ε₂ along xx, yy and zz, cut of the off-diagonal columns, which aren't used:

```
   4886.103504777248      0.836535803609      0.637444445438      0.672887249187
   4886.129826310656      0.827058239790      0.575610248508      0.672641870001
   4886.156147844064      0.802474492887      0.578936480957      0.679533556952
   4886.182469377472      0.751964393161      0.716487597198      0.718290967746
   4886.208790910880      0.692057593237      0.921489357117      0.787654453819
   4886.235112444288      0.663936275176      1.040820203085      0.868278448770
   4886.261433977696      0.685460356369      0.985125049538      0.909859857411
   4886.287755511104      0.730835246331      0.805427512167      0.863177581145
   4886.314077044512      0.741353956165      0.622086642796      0.730435930672
   4886.340398577920      0.697650137665      0.519170100410      0.563216951047
   4886.366720111329      0.624985664475      0.503511557907      0.418106104348
   4886.393041644737      0.545920940951      0.527097328288      0.335946552798
   4886.419363178145      0.487198691408      0.537856982116      0.339750953366
```

In the strongest row the mean of xx, yy and zz is 0.86, so before any further broadening σ = 4886.3 eV × (0.86/900000) × 694 Å³/(ħc = 1973.3 eV Å) = 0.164 Mb, as 1 Å² is 100 Mb. The table's scale differs from the bands' by a constant, and on theirs that row is at 21.91 eV.

With the PAW file's arbitrary constant, the hole changes the energy by (-865.479) − (-753.617) = -111.862 eV, and the lowest empty level is at 4.958 eV. So on the scale with that constant, which isn't the photon's energy, the transitions begin at -106.904 eV. This site stands for Ti1, Ti4.

A hole in Ti5's 1s shell, on a 3×3×3 mesh, with a net moment of 4 μB before it. The net moment is held, since making a hole flips no spin. The settings with the hole are below, and then the last cycles without it and with it.

```
ENCUT = 450
LREAL = Auto
NBANDS = 233
ISMEAR = 0
SIGMA = 0.03
ISPIN = 2
LDAU = True
LDAUL = -1 -1 -1 -1 -1 2
LDAUU = 0.0 0.0 0.0 0.0 0.0 1.7
NELECT = 446.0
METAGGA = R2SCAN
ICORELEVEL = 2
CLNT = 2
CLN = 1
CLL = 0
CLZ = 1
NUPDOWN = 4

       N       E                     dE             d eps       ncg     rms          rms(c)
DAV:  20    -0.753615604645E+03   -0.18006E-03   -0.95466E-04 12384   0.896E-02    0.655E-02
DAV:  21    -0.753615654456E+03   -0.49811E-04   -0.19277E-04  8896   0.570E-02
   1 F= -.75361565E+03 E0= -.75361565E+03  d E =-.183155E-13  mag=     3.9993
the core state eigenenergies are
  37-  1s  -4904.4219  2s   -542.2335  2p   -450.0854

       N       E                     dE             d eps       ncg     rms          rms(c)
DAV:  17    -0.865385654486E+03   -0.23224E-03   -0.20594E-03 19272   0.155E-01    0.890E-02
DAV:  18    -0.865385652211E+03    0.22748E-05   -0.46179E-04 13224   0.932E-02
   1 F= -.86538565E+03 E0= -.86538565E+03  d E =-.837347E-13  mag=     4.0000
```

The transitions use 624 bands on a 3×3×3 mesh, and are amplified 900000 times. These are VASP's rows round the strongest, with the energy in eV on its own scale and ε₂ along xx, yy and zz, cut of the off-diagonal columns, which aren't used:

```
   4886.095370295317      0.897621846646      0.599293922769      0.786964064575
   4886.121700953919      0.848873617577      0.543652014023      0.784120435350
   4886.148031612522      0.816122392871      0.532043576021      0.707040906760
   4886.174362271124      0.800709005430      0.635975937262      0.634463797980
   4886.200692929727      0.790352996259      0.856861826075      0.643264026315
   4886.227023588329      0.789003824286      1.026482264688      0.726534446734
   4886.253354246931      0.799398539350      1.006757791083      0.825001503538
   4886.279684905534      0.798070517042      0.866462921776      0.859094437294
   4886.306015564136      0.746309618691      0.711193120835      0.781302062299
   4886.332346222738      0.661287391272      0.593580310153      0.627662398517
   4886.358676881341      0.590516767186      0.535740571860      0.475975165232
   4886.385007539943      0.541197094003      0.511812550329      0.373608595319
   4886.411338198545      0.513989980836      0.494463543236      0.333670060684
```

In the strongest row the mean of xx, yy and zz is 0.877, so before any further broadening σ = 4886.3 eV × (0.877/900000) × 694 Å³/(ħc = 1973.3 eV Å) = 0.167 Mb, as 1 Å² is 100 Mb. The table's scale differs from the bands' by a constant, and on theirs that row is at 21.90 eV.

With the PAW file's arbitrary constant, the hole changes the energy by (-865.386) − (-753.616) = -111.770 eV, and the lowest empty level is at 4.956 eV. So on the scale with that constant, which isn't the photon's energy, the transitions begin at -106.814 eV. This site stands for Ti2, Ti3, Ti5, Ti6.

A hole in Ge2's 1s shell, on a 3×3×3 mesh, with a net moment of 4 μB before it. The net moment is held, since making a hole flips no spin. The settings with the hole are below, and then the last cycles without it and with it.

```
ENCUT = 450
LREAL = Auto
NBANDS = 232
ISMEAR = 0
SIGMA = 0.03
ISPIN = 2
LDAU = True
LDAUL = -1 -1 -1 -1 -1 2
LDAUU = 0.0 0.0 0.0 0.0 0.0 1.7
METAGGA = R2SCAN
ICORELEVEL = 2
CLNT = 3
CLN = 1
CLL = 0
CLZ = 1
NELECT = 444.0
NUPDOWN = 4

       N       E                     dE             d eps       ncg     rms          rms(c)
DAV:  18    -0.751231037956E+03   -0.10998E-03   -0.84810E-04 13384   0.965E-02    0.772E-02
DAV:  19    -0.751231047607E+03   -0.96511E-05   -0.51427E-04 13272   0.613E-02
   1 F= -.75123105E+03 E0= -.75123105E+03  d E =-.518250E-13  mag=     4.0008
the core state eigenenergies are
  43-  1s -11019.4835  2s  -1384.6747  2p  -1212.9435  3s   -168.6737  3p   -115.0210
       3d    -26.5755

       N       E                     dE             d eps       ncg     rms          rms(c)
DAV:  12    -0.430213355818E+03   -0.11056E-03   -0.91153E-04 14392   0.820E-02    0.899E-02
DAV:  13    -0.430213379600E+03   -0.23782E-04   -0.24524E-04  9520   0.645E-02
   1 F= -.43021338E+03 E0= -.43021338E+03  d E =-.346691E-27  mag=     4.0000
```

The transitions use 624 bands on a 3×3×3 mesh, and are amplified 5e+06 times. These are VASP's rows round the strongest, with the energy in eV on its own scale and ε₂ along xx, yy and zz, cut of the off-diagonal columns, which aren't used:

```
  10973.163443102136      6.594547710670      5.237892605715      4.962241099250
  10973.189028945944      6.363505389967      4.919625741959      4.345509305610
  10973.214614789753      6.222990384463      4.651429950665      4.305096545242
  10973.240200633563      6.657250613025      5.025895393438      4.794436163969
  10973.265786477372      7.738464106766      6.571851524001      5.697620826117
  10973.291372321180      8.525023355609      8.590211515519      6.465826544268
  10973.316958164989      7.997994486599      9.330947261899      6.568240246459
  10973.342544008799      6.434750793819      8.309088792267      6.298858818113
  10973.368129852608      4.998260711652      6.888895148393      6.343843413488
  10973.393715696417      4.536716413338      6.049105403828      6.709556746722
  10973.419301540227      5.087490945634      5.688747177691      6.845367911902
  10973.444887384036      5.910849698497      5.745681704107      6.473663994810
  10973.470473227844      6.144871661745      6.502605155261      5.849590344822
```

In the strongest row the mean of xx, yy and zz is 7.97, so before any further broadening σ = 10973.3 eV × (7.97/5e+06) × 694 Å³/(ħc = 1973.3 eV Å) = 0.615 Mb, as 1 Å² is 100 Mb. The table's scale differs from the bands' by a constant, and on theirs that row is at 13.41 eV.

With the PAW file's arbitrary constant, the hole changes the energy by (-430.213) − (-751.231) = 321.018 eV, and the lowest empty level is at 5.449 eV. So on the scale with that constant, which isn't the photon's energy, the transitions begin at 326.466 eV. This site stands for Ge1, Ge2, Ge3, Ge4.

The K edge of Sr2 gave nothing, since the electrons didn't settle.

A hole in Sr12's 1s shell, on a 3×3×3 mesh, with a net moment of 4 μB before it. The net moment is held, since making a hole flips no spin. The settings with the hole are below, and then the last cycles without it and with it.

```
ENCUT = 450
LREAL = Auto
NBANDS = 232
ISMEAR = 0
SIGMA = 0.03
ISPIN = 2
LDAU = True
LDAUL = -1 -1 -1 -1 -1 2
LDAUU = 0.0 0.0 0.0 0.0 0.0 1.7
METAGGA = R2SCAN
ICORELEVEL = 2
CLNT = 4
CLN = 1
CLL = 0
CLZ = 1
NELECT = 444.0
NUPDOWN = 4

       N       E                     dE             d eps       ncg     rms          rms(c)
DAV:  19    -0.755960464922E+03   -0.81387E-04   -0.31664E-04  9936   0.542E-02    0.489E-02
DAV:  20    -0.755960468335E+03   -0.34128E-05   -0.12248E-04  7616   0.411E-02
   1 F= -.75596047E+03 E0= -.75596047E+03  d E =-.199624E-11  mag=     4.0001
the core state eigenenergies are
  47-  1s -16008.3759  2s  -2175.2552  2p  -1936.4529  3s   -334.7197  3p   -256.3711
       3d   -126.6276

       N       E                     dE             d eps       ncg     rms          rms(c)
DAV:   4    -0.502980999075E+03   -0.34101E-05   -0.27668E-05  7408   0.223E-02    0.441E-02
DAV:   5    -0.502981008240E+03   -0.91658E-05   -0.15227E-05  7168   0.167E-02
   1 F= -.50298101E+03 E0= -.50298101E+03  d E =-.360401E-13  mag=     4.0000
```

The transitions use 624 bands on a 3×3×3 mesh, and are amplified 1e+07 times. These are VASP's rows round the strongest, with the energy in eV on its own scale and ε₂ along xx, yy and zz, cut of the off-diagonal columns, which aren't used:

```
  15951.372731664704      1.640243177178      1.141398702138      2.782282342751
  15951.398121545455      1.954650947753      1.250604378603      2.758290110163
  15951.423511426205      1.872145094142      1.192462952700      2.219739916044
  15951.448901306956      1.699643224557      1.222231465782      1.637685702568
  15951.474291187706      1.865136466473      1.619676927173      1.315439095724
  15951.499681068457      2.339113150318      2.317602575362      1.202088948965
  15951.525070949208      2.617485275186      2.804696001236      1.104509243695
  15951.550460829958      2.278575888432      2.648506417653      0.898301128394
  15951.575850710709      1.498856117432      2.113207551983      0.638125567779
  15951.601240591459      0.847320852983      1.693475847497      0.475005697956
  15951.626630472210      0.615553848080      1.437652260808      0.447272513945
  15951.652020352962      0.667356309980      1.219389758503      0.480868963961
  15951.677410233711      0.788897758280      1.057790239125      0.540761422078
```

In the strongest row the mean of xx, yy and zz is 2.18, so before any further broadening σ = 15951.5 eV × (2.18/1e+07) × 694 Å³/(ħc = 1973.3 eV Å) = 0.122 Mb, as 1 Å² is 100 Mb. The table's scale differs from the bands' by a constant, and on theirs that row is at 17.45 eV.

With the PAW file's arbitrary constant, the hole changes the energy by (-502.981) − (-755.960) = 252.979 eV, and the lowest empty level is at 5.585 eV. So on the scale with that constant, which isn't the photon's energy, the transitions begin at 258.565 eV. This site stands for Sr1, Sr2, Sr3, Sr4, Sr5, Sr6, Sr7, Sr8, Sr9, Sr10, Sr11, Sr12.

A hole in Ru1's 1s shell, on a 3×3×3 mesh, with a net moment of 4 μB before it. The atom's own moment goes from 1.11 to 0.55 μB. The net moment is held, since making a hole flips no spin. The settings with the hole are below, and then the last cycles without it and with it.

```
ENCUT = 450
LREAL = Auto
NBANDS = 232
ISMEAR = 0
SIGMA = 0.1
ISPIN = 2
LDAU = True
LDAUL = -1 -1 -1 -1 2 2
LDAUU = 0.0 0.0 0.0 0.0 1.7 1.7
METAGGA = R2SCAN
ICORELEVEL = 2
CLNT = 5
CLN = 1
CLL = 0
CLZ = 1
NELECT = 444.0
NUPDOWN = 4

       N       E                     dE             d eps       ncg     rms          rms(c)
DAV:  18    -0.751216411449E+03   -0.13161E-03   -0.86760E-04 13280   0.956E-02    0.691E-02
DAV:  19    -0.751216406378E+03    0.50712E-05   -0.35050E-04 12224   0.573E-02
   1 F= -.75121641E+03 E0= -.75121641E+03  d E =-.160732E-09  mag=     4.0006
the core state eigenenergies are
  59-  1s -22028.5821  2s  -3183.6812  2p  -2856.3012  3s   -565.2369  3p   -456.3779
       3d   -281.0575

       N       E                     dE             d eps       ncg     rms          rms(c)
DAV:  18    -0.639744075297E+03   -0.93758E-04   -0.25454E-04 10224   0.534E-02    0.597E-02
DAV:  19    -0.639744094709E+03   -0.19413E-04   -0.11668E-04  8288   0.411E-02
   1 F= -.63974409E+03 E0= -.63974409E+03  d E =-.347496E-06  mag=     4.0000
```

The transitions use 624 bands on a 3×3×3 mesh, and are amplified 2e+07 times. These are VASP's rows round the strongest, with the energy in eV on its own scale and ε₂ along xx, yy and zz, cut of the off-diagonal columns, which aren't used:

```
  21951.222862703096      0.901444433694      1.252400238773      1.264753418002
  21951.248189474569      0.872771265557      1.207425127089      1.260356417105
  21951.273516246041      0.949180072025      1.233161758372      1.195086773791
  21951.298843017514      1.112785875180      1.336229887187      1.107499469125
  21951.324169788986      1.281919186516      1.461291209534      1.063353629136
  21951.349496560455      1.403731369954      1.532493629153      1.099607992736
  21951.374823331927      1.468546003057      1.472500648895      1.205714904800
  21951.400150103400      1.464091977559      1.294345740399      1.356087917064
  21951.425476874872      1.377139223692      1.107243841389      1.477455888851
  21951.450803646345      1.255411058868      0.972491771354      1.465961645944
  21951.476130417817      1.167607040864      0.891919173713      1.374773305923
  21951.501457189290      1.116403011838      0.880188851917      1.316688343009
  21951.526783960762      1.069826433079      0.936185029209      1.265267428078
```

In the strongest row the mean of xx, yy and zz is 1.38, so before any further broadening σ = 21951.4 eV × (1.38/2e+07) × 694 Å³/(ħc = 1973.3 eV Å) = 0.0533 Mb, as 1 Å² is 100 Mb. The table's scale differs from the bands' by a constant, and on theirs that row is at 20.50 eV.

With the PAW file's arbitrary constant, the hole changes the energy by (-639.744) − (-751.216) = 111.472 eV, and the lowest empty level is at 4.384 eV. So on the scale with that constant, which isn't the photon's energy, the transitions begin at 115.856 eV. This site stands for Ru1.

A hole in Ru2's 1s shell, on a 3×3×3 mesh, with a net moment of 4 μB before it. The atom's own moment goes from 1.11 to 0.55 μB. The net moment is held, since making a hole flips no spin. The settings with the hole are below, and then the last cycles without it and with it.

```
ENCUT = 450
LREAL = Auto
NBANDS = 232
ISMEAR = 0
SIGMA = 0.1
ISPIN = 2
LDAU = True
LDAUL = -1 -1 -1 -1 2 2
LDAUU = 0.0 0.0 0.0 0.0 1.7 1.7
METAGGA = R2SCAN
ICORELEVEL = 2
CLNT = 5
CLN = 1
CLL = 0
CLZ = 1
NELECT = 444.0
NUPDOWN = 4

       N       E                     dE             d eps       ncg     rms          rms(c)
DAV:  18    -0.751216411449E+03   -0.13161E-03   -0.86760E-04 13280   0.956E-02    0.691E-02
DAV:  19    -0.751216406377E+03    0.50711E-05   -0.35050E-04 12224   0.573E-02
   1 F= -.75121641E+03 E0= -.75121641E+03  d E =-.160732E-09  mag=     4.0006
the core state eigenenergies are
  59-  1s -22028.5824  2s  -3183.6815  2p  -2856.3015  3s   -565.2369  3p   -456.3779
       3d   -281.0575

       N       E                     dE             d eps       ncg     rms          rms(c)
DAV:  17    -0.639742861655E+03   -0.59581E-04   -0.69523E-04 14936   0.874E-02    0.766E-02
DAV:  18    -0.639742870929E+03   -0.92745E-05   -0.13661E-04  8448   0.472E-02
   1 F= -.63974287E+03 E0= -.63974287E+03  d E =-.368234E-06  mag=     4.0000
```

The transitions use 624 bands on a 3×3×3 mesh, and are amplified 2e+07 times. These are VASP's rows round the strongest, with the energy in eV on its own scale and ε₂ along xx, yy and zz, cut of the off-diagonal columns, which aren't used:

```
  21951.217884773410      1.159091299634      1.040829604820      1.253636626444
  21951.243210618566      1.041444541153      1.031988782591      1.258228868392
  21951.268536463718      1.040090848525      1.064052766666      1.205507594574
  21951.293862308874      1.160219343523      1.186360962258      1.113029749656
  21951.319188154030      1.308272255241      1.368648548671      1.058054368541
  21951.344513999185      1.395665035124      1.535365000473      1.087803123001
  21951.369839844341      1.390966765173      1.599854822784      1.186246690906
  21951.395165689497      1.316844125687      1.527556060680      1.330709083819
  21951.420491534649      1.208575391096      1.367397230224      1.462162399936
  21951.445817379805      1.109275852861      1.179334366151      1.471009583653
  21951.471143224961      1.068913896852      1.008369304055      1.387027952591
  21951.496469070116      1.087527877028      0.898049499457      1.333198246263
  21951.521794915272      1.112946091932      0.875522367641      1.291131593205
```

In the strongest row the mean of xx, yy and zz is 1.39, so before any further broadening σ = 21951.4 eV × (1.39/2e+07) × 694 Å³/(ħc = 1973.3 eV Å) = 0.0537 Mb, as 1 Å² is 100 Mb. The table's scale differs from the bands' by a constant, and on theirs that row is at 20.49 eV.

With the PAW file's arbitrary constant, the hole changes the energy by (-639.743) − (-751.216) = 111.474 eV, and the lowest empty level is at 4.382 eV. So on the scale with that constant, which isn't the photon's energy, the transitions begin at 115.856 eV. This site stands for Ru2.

### Sr2TiRuO6, a competing phase

Within 0.02 Å its space group is I4/m, and its cell of 10 atoms has these vectors in Å, which fix x, y and z: a₁ = (-5.5148, 0.0000, 0.0000); a₂ = (0.0000, 5.5148, 0.0000); a₃ = (2.7574, -2.7574, -3.9130). Each atom's number in VASP's tables for this cell (a supercell has its own), its site and its fractional coordinates are:

(This output is printed above, under “Field gradients and hyperfine fields at the nuclei of Sr6Ti3Ge2RuO18, polymorph F1”.)

(This table is printed above, under “Field gradients and hyperfine fields at the nuclei of Sr6Ti3Ge2RuO18, polymorph F1”.)

Its holes are made in a supercell of 60 atoms, in which a hole's images lie at least 9.6 Å away. It has no gap, so the electron stays in the cell, at the Fermi level.

A hole in O1's 1s shell, on a 4×4×4 mesh, with a net moment of 12 μB before it. The settings with the hole are below, and then the last cycles without it and with it.

(This output is printed above, under “Core-level photoemission of Sr6Ti3Ge2RuO18, polymorph F1”.)

The transitions use 660 bands on a 5×5×4 mesh, and are amplified 10000 times. These are VASP's rows round the strongest, with the energy in eV on its own scale and ε₂ along xx, yy and zz, cut of the off-diagonal columns, which aren't used:

```
    521.935015057545      0.514880640815      0.535871554747      0.206378032618
    521.957601225044      1.109533654454      1.119848475443      0.212455363129
    521.980187392542      1.674053372101      1.661858459656      0.178967311364
    522.002773560041      1.863539812963      1.846539121084      0.132714040199
    522.025359727540      1.803588267442      1.808667050592      0.104041914486
    522.047945895039      1.923048046840      1.946958686023      0.110304114042
    522.070532062537      2.150468867664      2.162790440825      0.150975330557
    522.093118230036      1.957415114579      1.941809622543      0.208022492786
    522.115704397535      1.265540216093      1.238110382650      0.259146525158
    522.138290565033      0.559850783037      0.540978490066      0.301530827939
    522.160876732532      0.170344909474      0.162895144237      0.343582173666
    522.183462900031      0.038336936130      0.036305725326      0.372928998577
    522.206049067530      0.008979044742      0.008227606577      0.374178897000
```

In the strongest row the mean of xx, yy and zz is 1.49, so before any further broadening σ = 522.1 eV × (1.49/10000) × 714 Å³/(ħc = 1973.3 eV Å) = 2.81 Mb, as 1 Å² is 100 Mb. The table's scale differs from the bands' by a constant, and on theirs that row is at 7.37 eV.

With the PAW file's arbitrary constant, the hole changes the energy by (-919.448) − (-792.483) = -126.965 eV, and the lowest empty level is at 5.637 eV, with the Fermi level at 5.638. So on the scale with that constant, which isn't the photon's energy, the transitions begin at -126.966 eV. This site stands for O1, O2.

A hole in Ti1's 1s shell, on a 4×4×4 mesh, with a net moment of 12 μB before it. The settings with the hole are below, and then the last cycles without it and with it.

```
ENCUT = 450
LREAL = Auto
NBANDS = 253
ISMEAR = 0
SIGMA = 0.1
ISPIN = 2
NELECT = 447.0
METAGGA = R2SCAN
ICORELEVEL = 2
CLNT = 2
CLN = 1
CLL = 0
CLZ = 1

       N       E                     dE             d eps       ncg     rms          rms(c)
DAV:  20    -0.794922992311E+03    0.30841E-03   -0.16485E-03 48375   0.107E-01    0.188E-01
DAV:  21    -0.794923002052E+03   -0.97411E-05   -0.46064E-04 41295   0.657E-02
   1 F= -.79492300E+03 E0= -.79489632E+03  d E =-.533649E-01  mag=    12.0016
the core state eigenenergies are
  37-  1s  -4903.8538  2s   -541.6193  2p   -449.4746

       N       E                     dE             d eps       ncg     rms          rms(c)
DAV:  15    -0.902249010072E+03    0.67399E-04   -0.53150E-04 45585   0.104E-01    0.705E-02
DAV:  16    -0.902249018126E+03   -0.80543E-05   -0.92355E-05 25575   0.394E-02
   1 F= -.90224902E+03 E0= -.90222047E+03  d E =-.571056E-01  mag=    11.0010
```

The transitions use 660 bands on a 5×5×4 mesh, and are amplified 900000 times. These are VASP's rows round the strongest, with the energy in eV on its own scale and ε₂ along xx, yy and zz, cut of the off-diagonal columns, which aren't used:

```
   4886.418844568644      0.621629423886      0.617421621417      0.631817559153
   4886.444626913383      0.644309287328      0.602477868715      0.670611822921
   4886.470409258123      0.652416189064      0.612373036909      0.699429852137
   4886.496191602863      0.658140281300      0.663445001697      0.749690434489
   4886.521973947602      0.666159134118      0.726836697764      0.838108403617
   4886.547756292342      0.663291584431      0.755711692896      0.952945983737
   4886.573538637082      0.638175079310      0.728778122972      1.020194340855
   4886.599320981822      0.593384383204      0.668020608227      0.965300577371
   4886.625103326561      0.558029481461      0.604193770287      0.824819547364
   4886.650885671301      0.553672595167      0.545629344674      0.699063330256
   4886.676668016040      0.565817059948      0.491131290217      0.623874097066
   4886.702450360780      0.571298706800      0.452523669456      0.574099361152
   4886.728232705520      0.554003644593      0.438655505634      0.525408442727
```

In the strongest row the mean of xx, yy and zz is 0.796, so before any further broadening σ = 4886.6 eV × (0.796/900000) × 714 Å³/(ħc = 1973.3 eV Å) = 0.156 Mb, as 1 Å² is 100 Mb. The table's scale differs from the bands' by a constant, and on theirs that row is at 22.23 eV.

With the PAW file's arbitrary constant, the hole changes the energy by (-902.220) − (-794.896) = -107.324 eV, and the lowest empty level is at 5.566 eV, with the Fermi level at 5.566. So on the scale with that constant, which isn't the photon's energy, the transitions begin at -107.324 eV. This site stands for Ti1.

A hole in Sr1's 1s shell, on a 4×4×4 mesh, with a net moment of 12 μB before it. The settings with the hole are below, and then the last cycles without it and with it.

```
ENCUT = 450
LREAL = Auto
NBANDS = 252
ISMEAR = 0
SIGMA = 0.1
ISPIN = 2
METAGGA = R2SCAN
ICORELEVEL = 2
CLNT = 3
CLN = 1
CLL = 0
CLZ = 1
NELECT = 445.0

       N       E                     dE             d eps       ncg     rms          rms(c)
DAV:  23    -0.797265282644E+03    0.27868E-03   -0.33578E-03 37455   0.833E-02    0.124E-01
DAV:  24    -0.797265339886E+03   -0.57241E-04   -0.43017E-04 27600   0.364E-02
   1 F= -.79726534E+03 E0= -.79723864E+03  d E =-.533914E-01  mag=    11.9850
the core state eigenenergies are
  43-  1s -16008.3874  2s  -2175.2621  2p  -1936.4604  3s   -334.7174  3p   -256.3685
       3d   -126.6250

       N       E                     dE             d eps       ncg     rms          rms(c)
DAV:   5    -0.538618410904E+03    0.99033E-04   -0.23024E-04 28230   0.310E-02    0.210E-01
DAV:   6    -0.538618450395E+03   -0.39491E-04   -0.12815E-05 24495   0.150E-02
   1 F= -.53861845E+03 E0= -.53858314E+03  d E =-.706133E-01  mag=    11.0000
```

The transitions use 660 bands on a 5×5×4 mesh, and are amplified 1e+07 times. These are VASP's rows round the strongest, with the energy in eV on its own scale and ε₂ along xx, yy and zz, cut of the off-diagonal columns, which aren't used:

```
  15950.662046873123      0.958146459969      0.846744504235      0.643879649379
  15950.686896355453      1.135880708152      0.925286478802      0.664385767713
  15950.711745837783      1.308142313539      0.996289066570      0.682215104235
  15950.736595320113      1.417357034702      1.053522030353      0.745881428078
  15950.761444802443      1.456778165157      1.140401318763      0.874054077533
  15950.786294284771      1.458111672287      1.268655965375      1.061423911568
  15950.811143767101      1.440853903600      1.349059027177      1.203000835878
  15950.835993249431      1.396199866072      1.292732880846      1.142333419631
  15950.860842731761      1.294387168975      1.151763758396      0.956719923358
  15950.885692214091      1.116477175820      1.077090529158      0.913195245968
  15950.910541696421      0.919561630981      1.129064945975      1.047514035347
  15950.935391178751      0.808762814004      1.201332669926      1.137990770423
  15950.960240661081      0.835765777317      1.200930525787      1.099822112239
```

In the strongest row the mean of xx, yy and zz is 1.33, so before any further broadening σ = 15950.8 eV × (1.33/1e+07) × 714 Å³/(ħc = 1973.3 eV Å) = 0.0768 Mb, as 1 Å² is 100 Mb. The table's scale differs from the bands' by a constant, and on theirs that row is at 16.74 eV.

With the PAW file's arbitrary constant, the hole changes the energy by (-538.583) − (-797.239) = 258.656 eV, and the lowest empty level is at 5.760 eV, with the Fermi level at 5.764. So on the scale with that constant, which isn't the photon's energy, the transitions begin at 258.651 eV. This site stands for Sr1.

A hole in Ru1's 1s shell, on a 4×4×4 mesh, with a net moment of 12 μB before it. The atom's own moment goes from 1.12 to 0.22 μB. The settings with the hole are below, and then the last cycles without it and with it.

```
ENCUT = 450
LREAL = Auto
NBANDS = 256
ISMEAR = 0
SIGMA = 0.1
ISPIN = 2
NELECT = 453.0
METAGGA = R2SCAN
ICORELEVEL = 2
CLNT = 4
CLN = 1
CLL = 0
CLZ = 1

       N       E                     dE             d eps       ncg     rms          rms(c)
DAV:  28    -0.792352627434E+03    0.68352E-04   -0.14332E-04 25290   0.348E-02    0.679E-02
DAV:  29    -0.792352631732E+03   -0.42984E-05   -0.52467E-05 23370   0.215E-02
   1 F= -.79235263E+03 E0= -.79232594E+03  d E =-.533736E-01  mag=    11.9994
the core state eigenenergies are
  55-  1s -22028.2552  2s  -3183.3402  2p  -2855.9623  3s   -564.8706  3p   -456.0119
       3d   -280.6935

       N       E                     dE             d eps       ncg     rms          rms(c)
DAV:  25    -0.676574909546E+03    0.32386E-03   -0.98751E-04 37710   0.716E-02    0.919E-02
DAV:  26    -0.676574917631E+03   -0.80859E-05   -0.19138E-04 33765   0.291E-02
   1 F= -.67657492E+03 E0= -.67654699E+03  d E =-.558575E-01  mag=    11.0105
```

The transitions use 660 bands on a 5×5×4 mesh, and are amplified 2e+07 times. These are VASP's rows round the strongest, with the energy in eV on its own scale and ε₂ along xx, yy and zz, cut of the off-diagonal columns, which aren't used:

```
  21951.945559580854      0.696582522612      0.812374913466      0.669392706229
  21951.970872898444      0.653101777430      0.805372896665      0.699589252435
  21951.996186216038      0.644843277474      0.757388851298      0.714838051323
  21952.021499533628      0.688426989962      0.734885204140      0.722872962320
  21952.046812851218      0.757172145232      0.753995095935      0.715533661878
  21952.072126168809      0.823564288968      0.785514999393      0.697690355585
  21952.097439486399      0.851061998126      0.812236075613      0.687801510964
  21952.122752803993      0.813314703543      0.821537030585      0.670509043647
  21952.148066121583      0.743917442228      0.800180017113      0.644833803773
  21952.173379439173      0.687120553020      0.749692797579      0.649022214404
  21952.198692756763      0.639365916029      0.673702576688      0.680433689773
  21952.224006074353      0.589450499286      0.590432803377      0.685588529394
  21952.249319391947      0.542308646898      0.524266971609      0.623681740381
```

In the strongest row the mean of xx, yy and zz is 0.784, so before any further broadening σ = 21952.1 eV × (0.784/2e+07) × 714 Å³/(ħc = 1973.3 eV Å) = 0.0311 Mb, as 1 Å² is 100 Mb. The table's scale differs from the bands' by a constant, and on theirs that row is at 21.22 eV.

With the PAW file's arbitrary constant, the hole changes the energy by (-676.547) − (-792.326) = 115.779 eV, and the lowest empty level is at 5.342 eV, with the Fermi level at 5.340. So on the scale with that constant, which isn't the photon's energy, the transitions begin at 115.781 eV. This site stands for Ru1.

### SrGeO3, a competing phase

Within 0.02 Å its space group is P-1, and its cell of 60 atoms has these vectors in Å, which fix x, y and z: a₁ = (8.6320, -0.0057, 0.0016); a₂ = (2.0634, 9.6974, -0.0108); a₃ = (0.0128, 3.1417, 10.6454). Each atom's number in VASP's tables for this cell (a supercell has its own), its site and its fractional coordinates are:

(This output is printed above, under “Field gradients and hyperfine fields at the nuclei of Sr6Ti3Ge2RuO18, polymorph F1”.)

(This table is printed above, under “Field gradients and hyperfine fields at the nuclei of Sr6Ti3Ge2RuO18, polymorph F1”.)

Its holes are made in a supercell of 60 atoms, in which a hole's images lie at least 8.6 Å away. The electron leaves the cell, whose charge a uniform background cancels.

With this electronic permittivity, from r²SCAN for independent particles, the images' energy is 0.673 eV.

(This output is printed above, under “Core-level photoemission of Sr6Ti3Ge2RuO18, polymorph F1”.)

A hole in O1's 1s shell, on a 2×2×2 mesh. The settings with the hole are below, and then the last cycles without it and with it.

(This output is printed above, under “Core-level photoemission of Sr6Ti3Ge2RuO18, polymorph F1”.)

The transitions use 704 bands on a 3×3×3 mesh, and are amplified 10000 times. These are VASP's rows round the strongest, with the energy in eV on its own scale and ε₂ along xx, yy and zz, cut of the off-diagonal columns, which aren't used:

```
    520.608825401541      0.505244124596      0.066611930623      0.214452281634
    520.631369707896      0.897167641065      0.089255943811      0.297714686539
    520.653914014251      1.528990592703      0.114187119340      0.334104311002
    520.676458320606      2.862824883104      0.155281877877      0.386198820361
    520.699002626961      5.457231599839      0.210306415708      0.540519850946
    520.721546933316      8.733587053852      0.255867213380      0.738707371988
    520.744091239671     10.431081242969      0.266139497467      0.790329073620
    520.766635546025      8.853293083616      0.237490494159      0.612756145637
    520.789179852380      5.254311156745      0.191588835896      0.341202211960
    520.811724158735      2.208892611581      0.154413071156      0.143854128450
    520.834268465090      0.724625908303      0.132873069706      0.058930762986
    520.856812771445      0.254245122354      0.113645249933      0.044110175929
    520.879357077800      0.137913554792      0.096007045509      0.070304487357
```

In the strongest row the mean of xx, yy and zz is 3.83, so before any further broadening σ = 520.7 eV × (3.83/10000) × 892 Å³/(ħc = 1973.3 eV Å) = 9.01 Mb, as 1 Å² is 100 Mb. The table's scale differs from the bands' by a constant, and on theirs that row is at 6.04 eV.

With the PAW file's arbitrary constant, the hole changes the energy by (-841.036) − (-712.757) = -128.279 eV, and the lowest empty level is at 4.115 eV. So on the scale with that constant, which isn't the photon's energy, the transitions begin at -124.164 eV. This site stands for O1, O8.

A hole in O10's 1s shell, on a 2×2×2 mesh. The settings with the hole are below, and then the last cycles without it and with it.

(This output is printed above, under “Core-level photoemission of Sr6Ti3Ge2RuO18, polymorph F1”.)

The transitions use 704 bands on a 3×3×3 mesh, and are amplified 10000 times. These are VASP's rows round the strongest, with the energy in eV on its own scale and ε₂ along xx, yy and zz, cut of the off-diagonal columns, which aren't used:

```
    519.262212456967      0.013319738637      0.131433356628      3.021512420637
    519.284813766660      0.017035296631      0.155499737011      3.628425310567
    519.307415076353      0.020735149790      0.183598183693      4.310438293096
    519.330016386046      0.025233014005      0.223529704706      5.241188522144
    519.352617695739      0.030121789300      0.271488394585      6.327784657442
    519.375219005432      0.033099272528      0.310551106437      7.177457658744
    519.397820315124      0.032218009652      0.320214330471      7.339030784153
    519.420421624817      0.026710174156      0.279946191231      6.378717422674
    519.443022934510      0.017661693677      0.191773141651      4.357664089037
    519.465624244203      0.008727988099      0.096646980699      2.194798026408
    519.488225553896      0.003086737471      0.034529460512      0.784517232826
    519.510826863589      0.000762558511      0.008576180244      0.195018054879
    519.533428173282      0.000129825796      0.001464624993      0.033333270423
```

In the strongest row the mean of xx, yy and zz is 2.56, so before any further broadening σ = 519.4 eV × (2.56/10000) × 892 Å³/(ħc = 1973.3 eV Å) = 6.02 Mb, as 1 Å² is 100 Mb. The table's scale differs from the bands' by a constant, and on theirs that row is at 4.69 eV.

With the PAW file's arbitrary constant, the hole changes the energy by (-842.303) − (-712.757) = -129.546 eV, and the lowest empty level is at 4.324 eV. So on the scale with that constant, which isn't the photon's energy, the transitions begin at -125.222 eV. This site stands for O2, O6, O9, O10, O12, O15, O17, O18.

A hole in O11's 1s shell, on a 2×2×2 mesh. The settings with the hole are below, and then the last cycles without it and with it.

(This output is printed above, under “Core-level photoemission of Sr6Ti3Ge2RuO18, polymorph F1”.)

The transitions use 704 bands on a 3×3×3 mesh, and are amplified 10000 times. These are VASP's rows round the strongest, with the energy in eV on its own scale and ε₂ along xx, yy and zz, cut of the off-diagonal columns, which aren't used:

```
    519.327319181471      1.587069362446      0.520964845876      0.367678556121
    519.349955885851      1.839580723409      0.583511378554      0.416480956649
    519.372592590231      2.199603439793      0.675117110242      0.487256095469
    519.395229294610      2.841353035081      0.852650392952      0.622593678269
    519.417865998990      3.642038872241      1.086377527455      0.798205314307
    519.440502703370      4.241050031949      1.272313089194      0.931834163314
    519.463139407750      4.366513627724      1.324257806202      0.959348243933
    519.485776112129      3.794173774457      1.162075160766      0.831645440781
    519.508412816509      2.580913772487      0.795418490375      0.564179576940
    519.531049520889      1.292438235030      0.399572981488      0.281945666493
    519.553686225269      0.459865167433      0.142352799908      0.100196332876
    519.576322929648      0.114098283156      0.035329082011      0.024845809518
    519.598959634028      0.019521614340      0.006043383088      0.004250524062
```

In the strongest row the mean of xx, yy and zz is 2.22, so before any further broadening σ = 519.5 eV × (2.22/10000) × 892 Å³/(ħc = 1973.3 eV Å) = 5.2 Mb, as 1 Å² is 100 Mb. The table's scale differs from the bands' by a constant, and on theirs that row is at 4.76 eV.

With the PAW file's arbitrary constant, the hole changes the energy by (-842.099) − (-712.754) = -129.345 eV, and the lowest empty level is at 4.336 eV. So on the scale with that constant, which isn't the photon's energy, the transitions begin at -125.009 eV. This site stands for O3, O4, O11, O13.

A hole in O14's 1s shell, on a 2×2×2 mesh. The settings with the hole are below, and then the last cycles without it and with it.

(This output is printed above, under “Core-level photoemission of Sr6Ti3Ge2RuO18, polymorph F1”.)

The transitions use 704 bands on a 3×3×3 mesh, and are amplified 10000 times. These are VASP's rows round the strongest, with the energy in eV on its own scale and ε₂ along xx, yy and zz, cut of the off-diagonal columns, which aren't used:

```
    520.592675949822      0.726104159760      1.630607725737      0.127173048674
    520.615205058314      0.836680021867      1.547480063309      0.192961385839
    520.637734166806      1.098969630679      2.100410977632      0.305559438115
    520.660263275298      1.335289455142      3.055687781894      0.410816541811
    520.682792383791      1.428437558066      3.906961841983      0.451242689152
    520.705321492283      1.434520644631      4.338132179963      0.433867139290
    520.727850600775      1.447103980476      4.354324968075      0.406964297895
    520.750379709268      1.426183901937      4.010665496663      0.391885481428
    520.772908817760      1.267758878947      3.338787213386      0.392656739088
    520.795437926252      0.976958752748      2.503820736834      0.412203047065
    520.817967034745      0.689533371006      1.784947816852      0.425536616208
    520.840496143237      0.564959645187      1.436418683858      0.400302186394
    520.863025251729      0.654792573200      1.520863048715      0.341209111828
```

In the strongest row the mean of xx, yy and zz is 2.07, so before any further broadening σ = 520.7 eV × (2.07/10000) × 892 Å³/(ħc = 1973.3 eV Å) = 4.87 Mb, as 1 Å² is 100 Mb. The table's scale differs from the bands' by a constant, and on theirs that row is at 6.02 eV.

With the PAW file's arbitrary constant, the hole changes the energy by (-840.969) − (-712.753) = -128.215 eV, and the lowest empty level is at 4.201 eV. So on the scale with that constant, which isn't the photon's energy, the transitions begin at -124.014 eV. This site stands for O5, O7, O14, O16.

A hole in Ge1's 1s shell, on a 2×2×2 mesh. The settings with the hole are below, and then the last cycles without it and with it.

```
ENCUT = 450
LREAL = Auto
NBANDS = 201
ISMEAR = 0
SIGMA = 0.03
METAGGA = R2SCAN
ICORELEVEL = 2
CLNT = 2
CLN = 1
CLL = 0
CLZ = 1
NELECT = 384.0

       N       E                     dE             d eps       ncg     rms          rms(c)
DAV:   7    -0.712774884882E+03    0.12562E-03   -0.35983E-03  3303   0.155E-01    0.676E-02
DAV:   8    -0.712774908237E+03   -0.23355E-04   -0.33566E-04  2744   0.445E-02
   1 F= -.71277491E+03 E0= -.71277491E+03  d E =-.101907E-12
the core state eigenenergies are
  37-  1s -11020.7383  2s  -1386.1162  2p  -1214.3590  3s   -170.5001  3p   -116.8682
       3d    -28.5187

       N       E                     dE             d eps       ncg     rms          rms(c)
DAV:  12    -0.390110334493E+03    0.26789E-03   -0.16197E-03  3920   0.144E-01    0.507E-02
DAV:  13    -0.390110316379E+03    0.18114E-04   -0.37837E-04  2896   0.563E-02
   1 F= -.39011032E+03 E0= -.39011032E+03  d E =-.155373E-18
```

The transitions use 704 bands on a 3×3×3 mesh, and are amplified 5e+06 times. These are VASP's rows round the strongest, with the energy in eV on its own scale and ε₂ along xx, yy and zz, cut of the off-diagonal columns, which aren't used:

```
  10966.592452522387      2.011859409621      0.991383735088      2.231986166126
  10966.617023084398      1.256709756401      0.555761278815      1.421039639750
  10966.641593646409      0.889710410056      0.247866597912      1.273690594747
  10966.666164208420      1.125398105776      0.136925654449      2.836266676924
  10966.690734770431      2.104580724202      0.174092738207      6.834517448363
  10966.715305332442      3.549757390211      0.279397620941     12.288522372834
  10966.739875894453      4.461552836063      0.376837244554     15.872632978762
  10966.764446456464      4.055525194008      0.393548916490     14.823864560990
  10966.789017018475      2.666322888647      0.300732412132     10.033044713081
  10966.813587580486      1.254419889591      0.159525554468      4.848964839635
  10966.838158142495      0.411765824206      0.056555763469      1.626899840509
  10966.862728704506      0.091548689378      0.013081345777      0.367643499182
  10966.887299266516      0.013439542186      0.001944346478      0.054585980219
```

In the strongest row the mean of xx, yy and zz is 6.9, so before any further broadening σ = 10966.7 eV × (6.9/5e+06) × 892 Å³/(ħc = 1973.3 eV Å) = 0.684 Mb, as 1 Å² is 100 Mb. The table's scale differs from the bands' by a constant, and on theirs that row is at 6.83 eV.

With the PAW file's arbitrary constant, the hole changes the energy by (-390.110) − (-712.775) = 322.665 eV, and the lowest empty level is at 3.613 eV. So on the scale with that constant, which isn't the photon's energy, the transitions begin at 326.278 eV. This site stands for Ge1, Ge2, Ge3, Ge4, Ge5, Ge6.

A hole in Sr5's 1s shell, on a 2×2×2 mesh. The settings with the hole are below, and then the last cycles without it and with it.

```
ENCUT = 450
LREAL = Auto
NBANDS = 201
ISMEAR = 0
SIGMA = 0.03
METAGGA = R2SCAN
ICORELEVEL = 2
CLNT = 3
CLN = 1
CLL = 0
CLZ = 1
NELECT = 384.0

       N       E                     dE             d eps       ncg     rms          rms(c)
DAV:   7    -0.717496133408E+03    0.82900E-04   -0.39864E-03  3168   0.168E-01    0.691E-02
DAV:   8    -0.717496112194E+03    0.21214E-04   -0.36458E-04  2744   0.500E-02
   1 F= -.71749611E+03 E0= -.71749611E+03  d E =-.142206E-30
the core state eigenenergies are
  49-  1s -16010.5451  2s  -2177.4284  2p  -1938.6257  3s   -336.8954  3p   -258.5468
       3d   -128.8036

       N       E                     dE             d eps       ncg     rms          rms(c)
DAV:  66    -0.462074184588E+03    0.95500E-04   -0.61354E-05  2064   0.192E-02    0.159E+00
DAV:  67    -0.462074201081E+03   -0.16493E-04   -0.13207E-05  1768   0.142E-02
   1 F= -.46207420E+03 E0= -.46207420E+03  d E =-.180126E-14
```

The transitions use 704 bands on a 3×3×3 mesh, and are amplified 1e+07 times. These are VASP's rows round the strongest, with the energy in eV on its own scale and ε₂ along xx, yy and zz, cut of the off-diagonal columns, which aren't used:

```
  15948.140693265414      0.442106282208      0.191811076405      0.662605707662
  15948.165554867506      0.461474656528      0.212498122864      0.732912893067
  15948.190416469599      0.452165879223      0.220992214077      0.690479287697
  15948.215278071692      0.432456297958      0.218427413761      0.554235080246
  15948.240139673786      0.472691449985      0.227971897940      0.466844680244
  15948.265001275879      0.591052836033      0.257556885867      0.491210062284
  15948.289862877971      0.675042656992      0.277713561943      0.519132561129
  15948.314724480066      0.641040200635      0.269066614051      0.459337803981
  15948.339586082158      0.595804078716      0.265806572545      0.392229639577
  15948.364447684251      0.617798920107      0.282958588623      0.395528709709
  15948.389309286345      0.604666492889      0.274725613137      0.404625302141
  15948.414170888438      0.504305572864      0.227529193899      0.357913313171
  15948.439032490531      0.409941235914      0.183171998055      0.290790313334
```

In the strongest row the mean of xx, yy and zz is 0.491, so before any further broadening σ = 15948.3 eV × (0.491/1e+07) × 892 Å³/(ħc = 1973.3 eV Å) = 0.0354 Mb, as 1 Å² is 100 Mb. The table's scale differs from the bands' by a constant, and on theirs that row is at 14.22 eV.

With the PAW file's arbitrary constant, the hole changes the energy by (-462.074) − (-717.496) = 255.422 eV, and the lowest empty level is at 4.653 eV. So on the scale with that constant, which isn't the photon's energy, the transitions begin at 260.075 eV. This site stands for Sr1, Sr3, Sr4, Sr5.

A hole in Sr6's 1s shell, on a 2×2×2 mesh. The settings with the hole are below, and then the last cycles without it and with it.

```
ENCUT = 450
LREAL = Auto
NBANDS = 201
ISMEAR = 0
SIGMA = 0.03
METAGGA = R2SCAN
ICORELEVEL = 2
CLNT = 3
CLN = 1
CLL = 0
CLZ = 1
NELECT = 384.0

       N       E                     dE             d eps       ncg     rms          rms(c)
DAV:   7    -0.717491858018E+03    0.12379E-03   -0.39133E-03  3136   0.165E-01    0.664E-02
DAV:   8    -0.717491861491E+03   -0.34736E-05   -0.33267E-04  2736   0.455E-02
   1 F= -.71749186E+03 E0= -.71749186E+03  d E =-.103338E-30
the core state eigenenergies are
  49-  1s -16010.3389  2s  -2177.2241  2p  -1938.4213  3s   -336.6889  3p   -258.3403
       3d   -128.5973

       N       E                     dE             d eps       ncg     rms          rms(c)
DAV:  26    -0.462287629595E+03    0.11619E-02   -0.77950E-04  2744   0.495E-02    0.232E-01
DAV:  27    -0.462287659019E+03   -0.29424E-04   -0.27558E-04  2848   0.402E-02
   1 F= -.46228766E+03 E0= -.46228766E+03  d E =-.315903E-11
```

The transitions use 704 bands on a 3×3×3 mesh, and are amplified 1e+07 times. These are VASP's rows round the strongest, with the energy in eV on its own scale and ε₂ along xx, yy and zz, cut of the off-diagonal columns, which aren't used:

```
  15947.088120586950      0.319606259851      0.130031443986      0.606050387244
  15947.112980905033      0.347471370150      0.133774091284      0.723590439845
  15947.137841223115      0.342163545440      0.150642571945      0.896022148937
  15947.162701541198      0.333425913345      0.159954050884      1.050526162201
  15947.187561859280      0.348223483314      0.156314115734      1.163183179722
  15947.212422177363      0.406087131254      0.156151519854      1.236013306005
  15947.237282495445      0.480700890703      0.164624459281      1.182615433621
  15947.262142813528      0.505806008292      0.173755614556      0.988393891664
  15947.287003131611      0.450961197773      0.175551547191      0.786418760004
  15947.311863449693      0.354347972976      0.162272526190      0.655241002391
  15947.336723767776      0.268418255491      0.138017656051      0.584044767917
  15947.361584085858      0.222058192331      0.124344286788      0.561390688818
  15947.386444403941      0.234203518684      0.138000838402      0.589719531343
```

In the strongest row the mean of xx, yy and zz is 0.609, so before any further broadening σ = 15947.2 eV × (0.609/1e+07) × 892 Å³/(ħc = 1973.3 eV Å) = 0.0439 Mb, as 1 Å² is 100 Mb. The table's scale differs from the bands' by a constant, and on theirs that row is at 13.17 eV.

With the PAW file's arbitrary constant, the hole changes the energy by (-462.288) − (-717.492) = 255.204 eV, and the lowest empty level is at 4.764 eV. So on the scale with that constant, which isn't the photon's energy, the transitions begin at 259.969 eV. This site stands for Sr2, Sr6.

### SrTiO3, a competing phase

Within 0.02 Å its space group is R3c, and its cell of 10 atoms has these vectors in Å, which fix x, y and z: a₁ = (-2.7583, 4.7775, 0.0000); a₂ = (2.7583, 4.7775, 0.0000); a₃ = (2.7583, -1.5925, -4.5036). Each atom's number in VASP's tables for this cell (a supercell has its own), its site and its fractional coordinates are:

(This output is printed above, under “Field gradients and hyperfine fields at the nuclei of Sr6Ti3Ge2RuO18, polymorph F1”.)

(This table is printed above, under “Field gradients and hyperfine fields at the nuclei of Sr6Ti3Ge2RuO18, polymorph F1”.)

Its holes are made in a supercell of 60 atoms, in which a hole's images lie at least 9.6 Å away. The electron leaves the cell, whose charge a uniform background cancels.

With this electronic permittivity, from r²SCAN for independent particles, the images' energy is 0.419 eV.

```
  frequency dependent      REAL DIELECTRIC FUNCTION (independent particle, no local field effects) density-density
     E(ev)        X           Y           Z
  ------------------------------------------------
    0.000000    5.573065    5.573065    5.444992
```

Only the diagonal is shown and used.

A hole in O1's 1s shell, on a 2×2×2 mesh. The settings with the hole are below, and then the last cycles without it and with it.

(This output is printed above, under “Core-level photoemission of Sr6Ti3Ge2RuO18, polymorph F1”.)

The transitions use 640 bands on a 3×3×3 mesh, and are amplified 10000 times. These are VASP's rows round the strongest, with the energy in eV on its own scale and ε₂ along xx, yy and zz, cut of the off-diagonal columns, which aren't used:

```
    533.508887344142      1.785011537047      0.710117555653      1.339138364034
    533.531260894481      1.759720604183      0.663707801710      1.196022700109
    533.553634444820      1.974978132803      0.623557118564      1.128205515375
    533.576007995160      2.272678649650      0.576086039009      1.213639122848
    533.598381545499      2.456404133704      0.577079645717      1.470800821065
    533.620755095838      2.519042888259      0.667669943228      1.769585247592
    533.643128646178      2.393058418729      0.760258919361      1.826403569856
    533.665502196517      1.963524703774      0.745503257638      1.533151268328
    533.687875746856      1.383522129448      0.639375332144      1.117604535398
    533.710249297195      0.972160316605      0.556603160734      0.874398197413
    533.732622847535      0.878159869119      0.588027960393      0.905897450032
    533.754996397874      0.965863283935      0.690524669200      1.060220446114
    533.777369948213      0.969156126442      0.714992113042      1.066535054780
```

In the strongest row the mean of xx, yy and zz is 1.66, so before any further broadening σ = 533.6 eV × (1.66/10000) × 712 Å³/(ħc = 1973.3 eV Å) = 3.2 Mb, as 1 Å² is 100 Mb. The table's scale differs from the bands' by a constant, and on theirs that row is at 18.94 eV.

With the PAW file's arbitrary constant, the hole changes the energy by (-890.627) − (-758.684) = -131.943 eV, and the lowest empty level is at 5.475 eV. So on the scale with that constant, which isn't the photon's energy, the transitions begin at -126.468 eV. This site stands for O1.

A hole in Ti1's 1s shell, on a 2×2×2 mesh. The settings with the hole are below, and then the last cycles without it and with it.

```
ENCUT = 450
LREAL = Auto
NBANDS = 238
ISMEAR = 0
SIGMA = 0.03
NELECT = 458.0
METAGGA = R2SCAN
ICORELEVEL = 2
CLNT = 2
CLN = 1
CLL = 0
CLZ = 1

       N       E                     dE             d eps       ncg     rms          rms(c)
DAV:   7    -0.761091773380E+03   -0.24912E-04   -0.13673E-03  5736   0.158E-01    0.539E-02
DAV:   8    -0.761091802188E+03   -0.28808E-04   -0.45083E-04  4414   0.100E-01
   1 F= -.76109180E+03 E0= -.76109180E+03  d E =-.482890E-37
the core state eigenenergies are
  37-  1s  -4904.5295  2s   -542.3750  2p   -450.2236

       N       E                     dE             d eps       ncg     rms          rms(c)
DAV:  15    -0.872369743807E+03    0.31646E-04   -0.71438E-04  4818   0.982E-02    0.570E-02
DAV:  16    -0.872369771525E+03   -0.27718E-04   -0.41481E-04  4072   0.625E-02
   1 F= -.87236977E+03 E0= -.87236977E+03  d E =-.419904E-14
```

The transitions use 640 bands on a 3×3×3 mesh, and are amplified 900000 times. These are VASP's rows round the strongest, with the energy in eV on its own scale and ε₂ along xx, yy and zz, cut of the off-diagonal columns, which aren't used:

```
   4883.581759607731      0.489635057151      0.512186152687      0.820714429369
   4883.607547159383      0.420708260570      0.416005941570      0.745469651897
   4883.633334711035      0.388824445859      0.360879425600      0.802323012590
   4883.659122262687      0.476610321883      0.453916780296      0.946542317135
   4883.684909814338      0.756711874685      0.782722478532      1.107993337972
   4883.710697365990      1.234852310124      1.240903797412      1.318104670887
   4883.736484917642      1.636994080736      1.490457585950      1.490250879540
   4883.762272469294      1.658404844967      1.399807497330      1.478314096194
   4883.788060020946      1.362898569603      1.139341723968      1.354985705309
   4883.813847572597      1.025955679337      0.861880121035      1.258786067208
   4883.839635124249      0.809146623065      0.683054554161      1.167665678562
   4883.865422675900      0.680649720288      0.684918944058      0.986536008857
   4883.891210227552      0.587846637181      0.809100407597      0.727040569129
```

In the strongest row the mean of xx, yy and zz is 1.54, so before any further broadening σ = 4883.7 eV × (1.54/900000) × 712 Å³/(ħc = 1973.3 eV Å) = 0.301 Mb, as 1 Å² is 100 Mb. The table's scale differs from the bands' by a constant, and on theirs that row is at 19.39 eV.

With the PAW file's arbitrary constant, the hole changes the energy by (-872.370) − (-761.092) = -111.278 eV, and the lowest empty level is at 4.292 eV. So on the scale with that constant, which isn't the photon's energy, the transitions begin at -106.986 eV. This site stands for Ti1.

A hole in Sr1's 1s shell, on a 2×2×2 mesh. The settings with the hole are below, and then the last cycles without it and with it.

```
ENCUT = 450
LREAL = Auto
NBANDS = 237
ISMEAR = 0
SIGMA = 0.03
METAGGA = R2SCAN
ICORELEVEL = 2
CLNT = 3
CLN = 1
CLL = 0
CLZ = 1
NELECT = 456.0

       N       E                     dE             d eps       ncg     rms          rms(c)
DAV:  10    -0.763440858948E+03    0.10822E-03   -0.65937E-04  3312   0.691E-02    0.270E-02
DAV:  11    -0.763440860689E+03   -0.17408E-05   -0.18180E-04  2664   0.368E-02
   1 F= -.76344086E+03 E0= -.76344086E+03  d E =-.132813E-21
the core state eigenenergies are
  49-  1s -16008.9141  2s  -2175.7905  2p  -1936.9886  3s   -335.2488  3p   -256.9000
       3d   -127.1565

       N       E                     dE             d eps       ncg     rms          rms(c)
DAV:  27    -0.509920746231E+03   -0.44817E-03   -0.79456E-04  4136   0.597E-02    0.993E-01
DAV:  28    -0.509920746487E+03   -0.25596E-06   -0.73744E-05  2352   0.234E-02
   1 F= -.50992075E+03 E0= -.50992075E+03  d E =-.388661E-38
```

The transitions use 640 bands on a 3×3×3 mesh, and are amplified 1e+07 times. These are VASP's rows round the strongest, with the energy in eV on its own scale and ε₂ along xx, yy and zz, cut of the off-diagonal columns, which aren't used:

```
  15950.423169312429      0.801192477260      1.230594255149      1.907784382644
  15950.447992120180      1.497956788536      1.825743103388      1.829878963150
  15950.472814927931      2.396372742740      2.374096944055      1.623147011601
  15950.497637735680      3.009370735832      2.388681501541      1.561150621947
  15950.522460543430      3.304206027737      2.013902427217      1.765495029825
  15950.547283351179      3.382896758127      1.773135042419      2.221555892187
  15950.572106158930      3.085308154503      1.686571173358      2.616300342611
  15950.596928966679      2.533826684686      1.596337927177      2.626510331698
  15950.621751774430      1.984440047323      1.529683389943      2.230817475464
  15950.646574582181      1.405252597829      1.408075951477      1.604646345188
  15950.671397389930      0.825955906933      1.071007544446      0.965024516072
  15950.696220197680      0.458839204935      0.623410637916      0.572919546087
  15950.721043005429      0.443820261518      0.368594250682      0.636580362043
```

In the strongest row the mean of xx, yy and zz is 2.46, so before any further broadening σ = 15950.6 eV × (2.46/1e+07) × 712 Å³/(ħc = 1973.3 eV Å) = 0.142 Mb, as 1 Å² is 100 Mb. The table's scale differs from the bands' by a constant, and on theirs that row is at 16.50 eV.

With the PAW file's arbitrary constant, the hole changes the energy by (-509.921) − (-763.441) = 253.520 eV, and the lowest empty level is at 5.645 eV. So on the scale with that constant, which isn't the photon's energy, the transitions begin at 259.165 eV. This site stands for Sr1.

### The spectra

Each is the mean over directions and sites, broadened by a Gaussian of 0.7 eV and a Lorentzian of 0.4 eV. Energies are counted from where the reference's curve first reaches half its greatest height. Two crystals' maxima need not be the same features. So the reference's whole curve is moved, in steps of 0.01 eV up to 4 either way, and scaled, until it fits the other best by least squares, leaving out the last 4 eV. The misfit is the root mean square of what is left, as a share of the curve's own, and the shift is given only where that is under 15%. Transitions are kept up to 20 eV above the lowest empty level, or until bands run out, so an edge with weak low states ends soon after its main peak. A charged cell's images would raise a tightly bound final state by their energy and lower a free one by as much, so they aren't corrected for. The error bar is the largest of the difference between two crystals' image energies, the fit's own uncertainty, taken as half the range of shifts whose misfit is within a tenth of the best, and the spectra's step of 0.05 eV. Sr's curve in F1-1 rests only on Sr12 (of 12 sites). No edge came from Sr2, which may differ. In F1-2 these sites' edges stand in for their element's other sites: O3 and O7 (of 18 sites); Ti1 and Ti2 (of 3 sites); Ge2 (of 2 sites); Sr1 and Sr3 (of 6 sites). In F1-1 these sites' edges stand in for their element's other sites: O18 and O27 (of 36 sites); Ti4 and Ti5 (of 6 sites); Ge2 (of 4 sites).

#### O

The curves' zero, the half height of Sr2TiRuO6's, lies at -125.38 eV on the scale with the file's constant. The cross-sections are in Mb per atom.

| Energy (eV) | Sr6Ti3Ge2RuO18 (F1) | Sr2TiRuO6 | SrGeO3 | SrTiO3 |
| --- | --- | --- | --- | --- |
| -4.60 | 0.00262 | 0.00351 | 0.00181 | 0.00345 |
| -4.35 | 0.00313 | 0.00423 | 0.00222 | 0.00402 |
| -4.10 | 0.00379 | 0.005 | 0.00274 | 0.00488 |
| -3.85 | 0.00453 | 0.0059 | 0.00322 | 0.00596 |
| -3.60 | 0.00548 | 0.00695 | 0.00375 | 0.00714 |
| -3.35 | 0.00668 | 0.00829 | 0.00443 | 0.00854 |
| -3.10 | 0.00831 | 0.0103 | 0.00559 | 0.0103 |
| -2.85 | 0.0105 | 0.0136 | 0.00695 | 0.0126 |
| -2.60 | 0.014 | 0.0191 | 0.00869 | 0.0156 |
| -2.35 | 0.0203 | 0.03 | 0.0107 | 0.02 |
| -2.10 | 0.0333 | 0.0524 | 0.0129 | 0.0267 |
| -1.85 | 0.0572 | 0.0891 | 0.0157 | 0.0385 |
| -1.60 | 0.0879 | 0.128 | 0.0193 | 0.0628 |
| -1.35 | 0.11 | 0.149 | 0.0243 | 0.114 |
| -1.10 | 0.12 | 0.144 | 0.0315 | 0.209 |
| -0.85 | 0.141 | 0.139 | 0.0433 | 0.346 |
| -0.60 | 0.202 | 0.173 | 0.0658 | 0.495 |
| -0.35 | 0.3 | 0.286 | 0.116 | 0.589 |
| -0.10 | 0.382 | 0.457 | 0.228 | 0.577 |
| +0.15 | 0.405 | 0.574 | 0.413 | 0.484 |
| +0.40 | 0.387 | 0.573 | 0.589 | 0.378 |
| +0.65 | 0.362 | 0.519 | 0.622 | 0.301 |
| +0.90 | 0.341 | 0.488 | 0.517 | 0.271 |
| +1.15 | 0.337 | 0.476 | 0.422 | 0.297 |
| +1.40 | 0.359 | 0.452 | 0.418 | 0.377 |
| +1.65 | 0.393 | 0.401 | 0.453 | 0.483 |
| +1.90 | 0.42 | 0.338 | 0.475 | 0.557 |
| +2.15 | 0.443 | 0.294 | 0.521 | 0.559 |
| +2.40 | 0.467 | 0.314 | 0.651 | 0.525 |
| +2.65 | 0.479 | 0.427 | 0.855 | 0.504 |
| +2.90 | 0.475 | 0.585 | 1.04 | 0.507 |
| +3.15 | 0.476 | 0.687 | 1.14 | 0.53 |
| +3.40 | 0.51 | 0.733 | 1.13 | 0.576 |
| +3.65 | 0.584 | 0.802 | 1.05 | 0.648 |
| +3.90 | 0.69 | 0.91 | 0.966 | 0.753 |
| +4.15 | 0.815 | 0.998 | 0.923 | 0.869 |
| +4.40 | 0.94 | 1.01 | 0.915 | 0.942 |
| +4.65 | 1.03 | 0.957 | 0.916 | 0.944 |
| +4.90 | 1.06 | 0.881 | 0.929 | 0.896 |
| +5.15 | 1.04 | 0.819 | 0.957 | 0.842 |
| +5.40 | 1.01 | 0.787 | 0.981 | 0.803 |
| +5.65 | 0.972 | 0.769 | 0.984 | 0.769 |
| +5.90 | 0.924 | 0.716 | 0.968 | 0.719 |
| +6.15 | 0.843 | 0.603 | 0.944 | 0.633 |
| +6.40 | 0.732 | 0.463 | 0.932 | 0.52 |
| +6.65 | 0.609 | 0.342 | 0.935 | 0.403 |
| +6.90 | 0.495 | 0.268 | 0.927 | 0.311 |
| +7.15 | 0.406 | 0.242 | 0.878 | 0.264 |
| +7.40 | 0.365 | 0.247 | 0.793 | 0.262 |
| +7.65 | 0.386 | 0.27 | 0.697 | 0.276 |
| +7.90 | 0.454 | 0.308 | 0.616 | 0.285 |
| +8.15 | 0.547 | 0.35 | 0.56 | 0.299 |
| +8.40 | 0.656 | 0.37 | 0.524 | 0.338 |
| +8.65 | 0.745 | 0.354 | 0.494 | 0.376 |
| +8.90 | 0.767 | 0.315 | 0.461 | 0.362 |
| +9.15 | 0.713 | 0.282 | 0.433 | 0.3 |
| +9.40 | 0.617 | 0.278 | 0.415 | 0.245 |
| +9.65 | 0.522 | 0.307 | 0.404 | 0.233 |
| +9.90 | 0.451 | 0.36 | 0.391 | 0.27 |
| +10.15 | 0.4 | 0.422 | 0.374 | 0.338 |
| +10.40 | 0.37 | 0.485 | 0.357 | 0.401 |
| +10.65 | 0.379 | 0.555 | 0.345 | 0.441 |
| +10.90 | 0.429 | 0.654 | 0.338 | 0.481 |
| +11.15 | 0.498 | 0.789 | 0.336 | 0.552 |
| +11.40 | 0.57 | 0.92 | 0.336 | 0.658 |
| +11.65 | 0.658 | 0.985 | 0.337 | 0.806 |
| +11.90 | 0.757 | 0.97 | 0.339 | 1 |
| +12.15 | 0.833 | 0.91 | 0.345 | 1.2 |
| +12.40 | 0.855 | 0.847 | 0.356 | 1.26 |
| +12.65 | 0.832 | 0.802 | 0.369 | 1.15 |
| +12.90 | 0.796 | 0.79 | 0.377 | 0.979 |
| +13.15 | 0.768 | 0.801 | 0.38 | 0.857 |
| +13.40 | 0.751 | 0.803 | 0.38 | 0.804 |
| +13.65 | 0.731 | 0.777 | 0.383 | 0.778 |
| +13.90 | 0.689 | 0.724 | 0.394 | 0.741 |
| +14.15 | 0.626 | 0.653 | 0.403 | 0.688 |
| +14.40 | 0.558 | 0.57 | 0.403 | 0.62 |
| +14.65 | 0.491 | 0.482 | 0.397 | 0.532 |
| +14.90 | 0.431 | 0.395 | 0.391 | 0.438 |
| +15.15 | 0.373 | 0.318 | 0.383 | 0.364 |
| +15.40 | 0.317 | 0.261 | 0.373 | 0.309 |
| +15.65 | 0.266 | 0.228 | 0.364 | 0.264 |
| +15.90 | 0.231 | 0.217 | 0.361 | 0.232 |
| +16.15 | 0.213 | 0.221 | 0.363 | 0.227 |
| +16.40 | 0.207 | 0.237 | 0.366 | 0.244 |
| +16.65 | 0.208 | 0.258 | 0.369 | 0.267 |
| +16.90 | 0.211 | 0.278 | 0.372 | 0.284 |
| +17.15 | 0.213 | 0.299 | 0.375 | 0.293 |
| +17.40 |  |  | 0.377 | 0.3 |
| +17.65 |  |  | 0.377 | 0.318 |
| +17.90 |  |  | 0.377 |  |
| +18.15 |  |  | 0.378 |  |
| +18.40 |  |  | 0.378 |  |
| +18.65 |  |  | 0.377 |  |
| +18.90 |  |  | 0.377 |  |

#### Ti

The curves' zero, the half height of Sr2TiRuO6's, lies at -93.27 eV on the scale with the file's constant. The cross-sections are in Mb per atom.

| Energy (eV) | Sr6Ti3Ge2RuO18 (F1) | Sr2TiRuO6 | SrTiO3 |
| --- | --- | --- | --- |
| -17.05 | 0 | 0 | 0 |
| -16.80 | 0 | 0 | 0 |
| -16.55 | 0 | 0 | 0 |
| -16.30 | 0 | 0 | 0 |
| -16.05 | 0 | 0.000101 | 0 |
| -15.80 | 0 | 0.000116 | 0 |
| -15.55 | 0 | 0.000135 | 0 |
| -15.30 | 0 | 0.000159 | 0 |
| -15.05 | 0 | 0.000195 | 0 |
| -14.80 | 0 | 0.000257 | 0 |
| -14.55 | 0 | 0.000376 | 0 |
| -14.30 | 0.000113 | 0.000576 | 0.00013 |
| -14.05 | 0.000143 | 0.000814 | 0.000205 |
| -13.80 | 0.000186 | 0.000973 | 0.000282 |
| -13.55 | 0.000243 | 0.00101 | 0.000315 |
| -13.30 | 0.000311 | 0.00106 | 0.000303 |
| -13.05 | 0.000394 | 0.00136 | 0.000314 |
| -12.80 | 0.000503 | 0.00209 | 0.000404 |
| -12.55 | 0.000672 | 0.00338 | 0.000643 |
| -12.30 | 0.000996 | 0.00528 | 0.00115 |
| -12.05 | 0.00155 | 0.0077 | 0.00202 |
| -11.80 | 0.00224 | 0.0105 | 0.00308 |
| -11.55 | 0.00297 | 0.0135 | 0.00377 |
| -11.30 | 0.00383 | 0.0159 | 0.00368 |
| -11.05 | 0.00503 | 0.0167 | 0.00311 |
| -10.80 | 0.00647 | 0.0152 | 0.00261 |
| -10.55 | 0.00772 | 0.0122 | 0.00239 |
| -10.30 | 0.00834 | 0.00884 | 0.00247 |
| -10.05 | 0.00831 | 0.00585 | 0.00304 |
| -9.80 | 0.0078 | 0.00389 | 0.00424 |
| -9.55 | 0.00695 | 0.00307 | 0.00577 |
| -9.30 | 0.00596 | 0.00315 | 0.00706 |
| -9.05 | 0.00515 | 0.00386 | 0.0078 |
| -8.80 | 0.00477 | 0.00486 | 0.0083 |
| -8.55 | 0.00481 | 0.00577 | 0.00892 |
| -8.30 | 0.00515 | 0.00634 | 0.00951 |
| -8.05 | 0.00566 | 0.00641 | 0.00961 |
| -7.80 | 0.00621 | 0.00602 | 0.00929 |
| -7.55 | 0.00686 | 0.00534 | 0.0091 |
| -7.30 | 0.00791 | 0.00455 | 0.00923 |
| -7.05 | 0.00948 | 0.00376 | 0.00925 |
| -6.80 | 0.011 | 0.00312 | 0.0087 |
| -6.55 | 0.0118 | 0.00275 | 0.00762 |
| -6.30 | 0.0116 | 0.00258 | 0.00638 |
| -6.05 | 0.0104 | 0.00242 | 0.00523 |
| -5.80 | 0.00856 | 0.00218 | 0.00431 |
| -5.55 | 0.00677 | 0.00193 | 0.00377 |
| -5.30 | 0.00554 | 0.00181 | 0.00357 |
| -5.05 | 0.00472 | 0.00185 | 0.00341 |
| -4.80 | 0.00404 | 0.00201 | 0.00309 |
| -4.55 | 0.00341 | 0.00225 | 0.00272 |
| -4.30 | 0.00298 | 0.00254 | 0.00252 |
| -4.05 | 0.00295 | 0.00282 | 0.00262 |
| -3.80 | 0.0034 | 0.00306 | 0.00294 |
| -3.55 | 0.00438 | 0.00331 | 0.0032 |
| -3.30 | 0.00624 | 0.00372 | 0.00332 |
| -3.05 | 0.00957 | 0.00437 | 0.00351 |
| -2.80 | 0.0143 | 0.00535 | 0.00395 |
| -2.55 | 0.0191 | 0.00675 | 0.00451 |
| -2.30 | 0.0225 | 0.00862 | 0.00496 |
| -2.05 | 0.024 | 0.0109 | 0.00539 |
| -1.80 | 0.0237 | 0.0133 | 0.00615 |
| -1.55 | 0.0211 | 0.0155 | 0.00751 |
| -1.30 | 0.0173 | 0.0177 | 0.00968 |
| -1.05 | 0.0141 | 0.0206 | 0.0125 |
| -0.80 | 0.0132 | 0.0245 | 0.0154 |
| -0.55 | 0.0144 | 0.0304 | 0.0184 |
| -0.30 | 0.017 | 0.0389 | 0.0221 |
| -0.05 | 0.021 | 0.0495 | 0.0269 |
| +0.20 | 0.027 | 0.0591 | 0.0324 |
| +0.45 | 0.0351 | 0.0654 | 0.0389 |
| +0.70 | 0.0438 | 0.0694 | 0.0506 |
| +0.95 | 0.0514 | 0.0723 | 0.0725 |
| +1.20 | 0.0568 | 0.0739 | 0.102 |
| +1.45 | 0.0602 | 0.0756 | 0.124 |
| +1.70 | 0.0629 | 0.0809 | 0.129 |
| +1.95 | 0.0667 | 0.0897 | 0.121 |
| +2.20 | 0.0729 | 0.0975 | 0.108 |
| +2.45 | 0.0816 | 0.0983 | 0.0951 |
| +2.70 | 0.0922 | 0.0907 | 0.0827 |
| +2.95 | 0.102 | 0.0788 | 0.0751 |
| +3.20 | 0.108 | 0.0684 | 0.074 |
| +3.45 | 0.106 | 0.0609 | 0.0764 |
| +3.70 | 0.0976 | 0.0547 | 0.0768 |
| +3.95 | 0.0868 | 0.0493 | 0.0709 |
| +4.20 | 0.0766 | 0.0452 | 0.0611 |
| +4.45 | 0.0676 | 0.0434 | 0.0528 |
| +4.70 | 0.0598 | 0.0439 | 0.0477 |
| +4.95 | 0.0537 |  | 0.0444 |
| +5.20 | 0.0494 |  |  |

#### Ge

The curves' zero, the half height of SrGeO3's, lies at 328.24 eV on the scale with the file's constant. The cross-sections are in Mb per atom.

| Energy (eV) | Sr6Ti3Ge2RuO18 (F1) | SrGeO3 |
| --- | --- | --- |
| -4.95 | 0 | 0.000501 |
| -4.70 | 0 | 0.000701 |
| -4.45 | 0 | 0.000843 |
| -4.20 | 0 | 0.000973 |
| -3.95 | 0 | 0.00111 |
| -3.70 | 0 | 0.00128 |
| -3.45 | 0 | 0.00147 |
| -3.20 | 0.000344 | 0.00172 |
| -2.95 | 0.000407 | 0.00205 |
| -2.70 | 0.000478 | 0.00253 |
| -2.45 | 0.000566 | 0.00332 |
| -2.20 | 0.000683 | 0.00457 |
| -1.95 | 0.000839 | 0.00599 |
| -1.70 | 0.00105 | 0.00696 |
| -1.45 | 0.00136 | 0.00758 |
| -1.20 | 0.00179 | 0.00887 |
| -0.95 | 0.00252 | 0.0121 |
| -0.70 | 0.00395 | 0.0198 |
| -0.45 | 0.00649 | 0.0373 |
| -0.20 | 0.00987 | 0.0707 |
| +0.05 | 0.0132 | 0.114 |
| +0.30 | 0.0161 | 0.15 |
| +0.55 | 0.0189 | 0.174 |
| +0.80 | 0.022 | 0.192 |
| +1.05 | 0.0259 | 0.193 |
| +1.30 | 0.0319 | 0.163 |
| +1.55 | 0.0415 | 0.117 |
| +1.80 | 0.0552 | 0.0811 |
| +2.05 | 0.0678 | 0.063 |
| +2.30 | 0.0711 | 0.0546 |
| +2.55 | 0.0639 | 0.0505 |
| +2.80 | 0.0537 | 0.0481 |
| +3.05 | 0.0479 | 0.046 |
| +3.30 | 0.0487 | 0.0437 |
| +3.55 | 0.0539 | 0.0419 |
| +3.80 | 0.0611 | 0.0401 |
| +4.05 | 0.0692 | 0.0376 |
| +4.30 | 0.0785 | 0.0345 |
| +4.55 | 0.0882 | 0.032 |
| +4.80 | 0.0979 | 0.0305 |
| +5.05 | 0.11 | 0.03 |
| +5.30 | 0.134 | 0.0301 |
| +5.55 | 0.182 | 0.0305 |
| +5.80 | 0.252 | 0.0307 |
| +6.05 | 0.313 | 0.03 |
| +6.30 | 0.326 | 0.0279 |
| +6.55 | 0.283 | 0.025 |
| +6.80 | 0.206 | 0.0224 |
| +7.05 | 0.13 | 0.0207 |
| +7.30 | 0.0772 | 0.0203 |
| +7.55 | 0.0501 | 0.0217 |
| +7.80 | 0.0366 | 0.0252 |
| +8.05 | 0.0281 | 0.0291 |
| +8.30 | 0.0223 | 0.0316 |
| +8.55 | 0.019 | 0.0326 |
| +8.80 | 0.0176 | 0.0334 |
| +9.05 | 0.0166 | 0.0348 |
| +9.30 | 0.015 | 0.0373 |
| +9.55 | 0.0129 | 0.0411 |
| +9.80 | 0.0106 | 0.0451 |
| +10.05 | 0.00863 | 0.0488 |
| +10.30 | 0.00753 | 0.0529 |
| +10.55 | 0.00715 | 0.0576 |
| +10.80 | 0.00697 | 0.061 |
| +11.05 | 0.00673 | 0.0608 |
| +11.30 | 0.00662 | 0.0578 |
| +11.55 | 0.00673 | 0.0547 |
| +11.80 | 0.00673 | 0.0523 |
| +12.05 | 0.00629 | 0.05 |
| +12.30 | 0.0058 | 0.0475 |
| +12.55 | 0.00584 | 0.0452 |
| +12.80 | 0.00653 | 0.0436 |
| +13.05 | 0.00751 | 0.0429 |
| +13.30 | 0.00847 | 0.0422 |
| +13.55 | 0.00959 | 0.0407 |
| +13.80 | 0.0113 | 0.0391 |
| +14.05 | 0.0136 | 0.039 |
| +14.30 | 0.0162 | 0.0412 |
| +14.55 | 0.0182 | 0.0442 |
| +14.80 | 0.0192 | 0.0458 |
| +15.05 | 0.0201 | 0.0453 |
| +15.30 | 0.0212 | 0.0434 |
| +15.55 | 0.022 | 0.0413 |
| +15.80 | 0.022 | 0.0394 |
| +16.05 | 0.0213 | 0.0374 |
| +16.30 | 0.0201 | 0.0352 |
| +16.55 | 0.0188 | 0.0333 |
| +16.80 | 0.0175 | 0.0317 |
| +17.05 | 0.0163 |  |

#### Sr

The curves' zero, the half height of Sr2TiRuO6's, lies at 268.85 eV on the scale with the file's constant. The cross-sections are in Mb per atom.

| Energy (eV) | Sr6Ti3Ge2RuO18 (F1) | Sr2TiRuO6 | SrGeO3 | SrTiO3 |
| --- | --- | --- | --- | --- |
| -13.30 | 0 | 0 | 0 | 0 |
| -13.05 | 0 | 0 | 0 | 0 |
| -12.80 | 0 | 0 | 0 | 0 |
| -12.55 | 0 | 0 | 0 | 0 |
| -12.30 | 0 | 0 | 0 | 0 |
| -12.05 | 0 | 0 | 0.0000311 | 0 |
| -11.80 | 0 | 0 | 0.0000375 | 0 |
| -11.55 | 0 | 0 | 0.0000443 | 0 |
| -11.30 | 0 | 0 | 0.0000521 | 0 |
| -11.05 | 0 | 0 | 0.0000624 | 0 |
| -10.80 | 0 | 0.0000779 | 0.0000758 | 0 |
| -10.55 | 0 | 0.000145 | 0.0000932 | 0 |
| -10.30 | 0.000071 | 0.000241 | 0.000116 | 0 |
| -10.05 | 0.000103 | 0.000313 | 0.000146 | 0 |
| -9.80 | 0.00013 | 0.000311 | 0.000186 | 0.0000738 |
| -9.55 | 0.000166 | 0.000256 | 0.000247 | 0.000116 |
| -9.30 | 0.000265 | 0.000215 | 0.000352 | 0.000184 |
| -9.05 | 0.000465 | 0.000245 | 0.000559 | 0.000289 |
| -8.80 | 0.000692 | 0.000391 | 0.00101 | 0.000446 |
| -8.55 | 0.000776 | 0.000691 | 0.00186 | 0.000669 |
| -8.30 | 0.000657 | 0.00104 | 0.00306 | 0.000944 |
| -8.05 | 0.000456 | 0.0012 | 0.00403 | 0.00118 |
| -7.80 | 0.000309 | 0.0011 | 0.00432 | 0.00127 |
| -7.55 | 0.000251 | 0.00093 | 0.00414 | 0.0012 |
| -7.30 | 0.000256 | 0.000862 | 0.00391 | 0.00113 |
| -7.05 | 0.000296 | 0.000868 | 0.00374 | 0.00113 |
| -6.80 | 0.000339 | 0.000843 | 0.00371 | 0.00111 |
| -6.55 | 0.000367 | 0.000739 | 0.00401 | 0.000973 |
| -6.30 | 0.000411 | 0.000648 | 0.00449 | 0.000796 |
| -6.05 | 0.000511 | 0.00069 | 0.00477 | 0.000729 |
| -5.80 | 0.000706 | 0.000923 | 0.00479 | 0.000845 |
| -5.55 | 0.00102 | 0.00135 | 0.00496 | 0.00116 |
| -5.30 | 0.00148 | 0.00191 | 0.00563 | 0.00167 |
| -5.05 | 0.00206 | 0.00255 | 0.00672 | 0.00232 |
| -4.80 | 0.00279 | 0.00338 | 0.00789 | 0.00307 |
| -4.55 | 0.00379 | 0.00464 | 0.00881 | 0.00397 |
| -4.30 | 0.00527 | 0.00654 | 0.00931 | 0.00536 |
| -4.05 | 0.00727 | 0.00889 | 0.0094 | 0.00746 |
| -3.80 | 0.00953 | 0.0111 | 0.00924 | 0.00998 |
| -3.55 | 0.0116 | 0.0127 | 0.00903 | 0.0122 |
| -3.30 | 0.0131 | 0.0131 | 0.00897 | 0.0135 |
| -3.05 | 0.0135 | 0.0125 | 0.00925 | 0.0135 |
| -2.80 | 0.013 | 0.0115 | 0.00985 | 0.0127 |
| -2.55 | 0.0122 | 0.0106 | 0.0106 | 0.0116 |
| -2.30 | 0.0113 | 0.00995 | 0.0113 | 0.0106 |
| -2.05 | 0.0106 | 0.00993 | 0.0121 | 0.00992 |
| -1.80 | 0.0107 | 0.011 | 0.013 | 0.0101 |
| -1.55 | 0.0126 | 0.0133 | 0.0139 | 0.0118 |
| -1.30 | 0.016 | 0.0164 | 0.0147 | 0.015 |
| -1.05 | 0.0192 | 0.0193 | 0.0156 | 0.018 |
| -0.80 | 0.0208 | 0.0212 | 0.0169 | 0.0193 |
| -0.55 | 0.0217 | 0.022 | 0.0185 | 0.0199 |
| -0.30 | 0.0233 | 0.0228 | 0.0198 | 0.0218 |
| -0.05 | 0.0251 | 0.0255 | 0.0212 | 0.0253 |
| +0.20 | 0.0262 | 0.0311 | 0.0229 | 0.0286 |
| +0.45 | 0.0277 | 0.0391 | 0.0245 | 0.0329 |
| +0.70 | 0.0318 | 0.0468 | 0.0256 | 0.0409 |
| +0.95 | 0.039 | 0.0512 | 0.026 | 0.0505 |
| +1.20 | 0.0477 | 0.0508 | 0.0258 | 0.0552 |
| +1.45 | 0.0542 | 0.0463 | 0.025 | 0.0521 |
| +1.70 | 0.0546 | 0.0407 | 0.0234 | 0.0454 |
| +1.95 | 0.0496 | 0.0364 | 0.0216 | 0.0397 |
| +2.20 | 0.0431 | 0.0334 | 0.0201 | 0.0362 |
| +2.45 | 0.0378 | 0.0301 | 0.0193 | 0.0332 |
| +2.70 | 0.0338 | 0.0264 | 0.0192 | 0.0294 |
| +2.95 | 0.0302 | 0.0236 | 0.0197 | 0.0256 |
| +3.20 | 0.0273 | 0.0227 | 0.0205 | 0.0228 |
| +3.45 | 0.0253 | 0.0233 | 0.021 | 0.0215 |
| +3.70 | 0.0244 | 0.0245 | 0.021 | 0.0213 |
| +3.95 | 0.0239 | 0.0258 | 0.0204 | 0.0218 |
| +4.20 | 0.0235 | 0.0267 | 0.0197 | 0.0228 |
| +4.45 | 0.0225 | 0.0259 | 0.0195 | 0.0239 |
| +4.70 | 0.0204 | 0.0229 | 0.0198 | 0.0238 |
| +4.95 | 0.0175 | 0.0188 | 0.0202 | 0.0218 |
| +5.20 | 0.0147 | 0.015 | 0.0205 | 0.0182 |
| +5.45 | 0.0121 | 0.012 | 0.0207 | 0.0145 |
| +5.70 | 0.0101 | 0.00978 | 0.0205 | 0.0114 |
| +5.95 | 0.00876 | 0.00793 | 0.0201 | 0.00875 |
| +6.20 | 0.00785 | 0.00649 | 0.0195 | 0.00668 |
| +6.45 | 0.00731 | 0.00559 | 0.0189 | 0.00534 |
| +6.70 | 0.00705 | 0.00516 | 0.0183 | 0.0046 |
| +6.95 | 0.00695 | 0.00497 | 0.0177 | 0.00423 |
| +7.20 | 0.00678 | 0.00484 | 0.0169 | 0.00399 |
| +7.45 | 0.00643 | 0.00472 | 0.0163 | 0.00379 |
| +7.70 | 0.006 | 0.00461 | 0.0157 | 0.00361 |
| +7.95 | 0.00565 | 0.00451 | 0.0153 | 0.00356 |
| +8.20 | 0.0054 | 0.00446 | 0.015 | 0.0038 |
| +8.45 | 0.00517 | 0.00453 | 0.0147 | 0.00427 |
| +8.70 |  | 0.00472 | 0.0144 | 0.00477 |
| +8.95 |  |  | 0.0141 | 0.00523 |
| +9.20 |  |  | 0.0137 |  |
| +9.45 |  |  | 0.0131 |  |
| +9.70 |  |  | 0.0123 |  |
| +9.95 |  |  | 0.0117 |  |

#### Ru

The curves' zero, the half height of Sr2TiRuO6's, lies at 129.96 eV on the scale with the file's constant. The cross-sections are in Mb per atom.

| Energy (eV) | Sr6Ti3Ge2RuO18 (F1) | Sr2TiRuO6 |
| --- | --- | --- |
| -17.20 | 0 | 0 |
| -16.95 | 0 | 0 |
| -16.70 | 0 | 0 |
| -16.45 | 0 | 0 |
| -16.20 | 0 | 0 |
| -15.95 | 0 | 0 |
| -15.70 | 0 | 0 |
| -15.45 | 0 | 0 |
| -15.20 | 0 | 0 |
| -14.95 | 0 | 0 |
| -14.70 | 0 | 0 |
| -14.45 | 0 | 0.0000243 |
| -14.20 | 0 | 0.0000326 |
| -13.95 | 0 | 0.0000424 |
| -13.70 | 0 | 0.0000537 |
| -13.45 | 0.000031 | 0.0000688 |
| -13.20 | 0.0000373 | 0.0000974 |
| -12.95 | 0.0000485 | 0.000157 |
| -12.70 | 0.0000706 | 0.000271 |
| -12.45 | 0.000111 | 0.000453 |
| -12.20 | 0.000176 | 0.00068 |
| -11.95 | 0.000279 | 0.000849 |
| -11.70 | 0.000418 | 0.000872 |
| -11.45 | 0.000534 | 0.000786 |
| -11.20 | 0.000558 | 0.000675 |
| -10.95 | 0.000517 | 0.000566 |
| -10.70 | 0.000511 | 0.000459 |
| -10.45 | 0.000586 | 0.000374 |
| -10.20 | 0.000709 | 0.000352 |
| -9.95 | 0.000828 | 0.000452 |
| -9.70 | 0.000958 | 0.000773 |
| -9.45 | 0.00118 | 0.0014 |
| -9.20 | 0.00162 | 0.00223 |
| -8.95 | 0.00225 | 0.00286 |
| -8.70 | 0.00277 | 0.00303 |
| -8.45 | 0.00278 | 0.00284 |
| -8.20 | 0.00231 | 0.0025 |
| -7.95 | 0.00174 | 0.0021 |
| -7.70 | 0.00133 | 0.0017 |
| -7.45 | 0.00114 | 0.00137 |
| -7.20 | 0.00116 | 0.00114 |
| -6.95 | 0.0013 | 0.000951 |
| -6.70 | 0.00146 | 0.000811 |
| -6.45 | 0.00153 | 0.000727 |
| -6.20 | 0.00147 | 0.000675 |
| -5.95 | 0.0013 | 0.000621 |
| -5.70 | 0.00111 | 0.000558 |
| -5.45 | 0.000973 | 0.000505 |
| -5.20 | 0.0009 | 0.000488 |
| -4.95 | 0.000835 | 0.000506 |
| -4.70 | 0.000754 | 0.000538 |
| -4.45 | 0.000684 | 0.000579 |
| -4.20 | 0.000689 | 0.000632 |
| -3.95 | 0.000792 | 0.000682 |
| -3.70 | 0.000924 | 0.000728 |
| -3.45 | 0.000989 | 0.000788 |
| -3.20 | 0.00102 | 0.000876 |
| -2.95 | 0.00112 | 0.00101 |
| -2.70 | 0.00131 | 0.0012 |
| -2.45 | 0.0015 | 0.00145 |
| -2.20 | 0.00162 | 0.00177 |
| -1.95 | 0.00168 | 0.00215 |
| -1.70 | 0.00174 | 0.00258 |
| -1.45 | 0.00184 | 0.00305 |
| -1.20 | 0.00205 | 0.00358 |
| -0.95 | 0.00247 | 0.00422 |
| -0.70 | 0.00309 | 0.00503 |
| -0.45 | 0.00382 | 0.00624 |
| -0.20 | 0.00471 | 0.00842 |
| +0.05 | 0.0059 | 0.0117 |
| +0.30 | 0.0074 | 0.0151 |
| +0.55 | 0.00919 | 0.0176 |
| +0.80 | 0.0117 | 0.019 |
| +1.05 | 0.0156 | 0.02 |
| +1.30 | 0.0208 | 0.021 |
| +1.55 | 0.0261 | 0.0213 |
| +1.80 | 0.0296 | 0.0202 |
| +2.05 | 0.0292 | 0.018 |
| +2.30 | 0.0251 | 0.0164 |
| +2.55 | 0.0197 | 0.0158 |
| +2.80 | 0.0155 | 0.0156 |
| +3.05 | 0.0132 | 0.0152 |
| +3.30 | 0.0127 | 0.0145 |
| +3.55 | 0.0128 | 0.0136 |
| +3.80 | 0.0128 | 0.0125 |
| +4.05 | 0.0121 | 0.0116 |
| +4.30 | 0.0111 | 0.0113 |
| +4.55 | 0.0105 | 0.0117 |

| Element | Phase | Fitted shift (eV) | The fit's uncertainty (eV) | Difference of image energies (eV) |
| --- | --- | --- | --- | --- |
| Sr | Sr6Ti3Ge2RuO18 (F1) | +0.48 | 0.08 | 0.41 |
| Sr | SrTiO3 | +0.18 | 0.04 | 0.42 |

| Element | Phase | Reference | Up to five most prominent maxima, in eV (height in Mb) | Misfit to the reference (%) | Shift that aligns them (eV) |
| --- | --- | --- | --- | --- | --- |
| O | Sr6Ti3Ge2RuO18 (F1) | Sr2TiRuO6 | +0.2 (0.405), +4.9 (1.06), +8.8 (0.769), +12.4 (0.855) | 24.9 | shapes differ |
| O | Sr2TiRuO6 | Sr2TiRuO6 | +0.2 (0.586), +4.3 (1.02), +8.4 (0.37), +11.7 (0.988) | the reference |  |
| O | SrGeO3 | Sr2TiRuO6 | +0.5 (0.63), +3.2 (1.15), +5.5 (0.986), +14.2 (0.405) | 41.6 | shapes differ |
| O | SrTiO3 | Sr2TiRuO6 | -0.2 (0.598), +2.0 (0.566), +4.5 (0.951), +8.7 (0.378), +12.3 (1.27) | 23.7 | shapes differ |
| Ti | Sr6Ti3Ge2RuO18 (F1) | Sr2TiRuO6 | -10.2 (0.00839), -6.4 (0.0119), -1.9 (0.0241), +3.2 (0.108) | 46.7 | shapes differ |
| Ti | Sr2TiRuO6 | Sr2TiRuO6 | -11.1 (0.0167), -8.1 (0.00644), +2.3 (0.0991) | the reference |  |
| Ti | SrTiO3 | Sr2TiRuO6 | -8.1 (0.00964), +1.6 (0.129) | 30.0 | shapes differ |
| Ge | Sr6Ti3Ge2RuO18 (F1) | SrGeO3 | +2.2 (0.0715), +6.2 (0.328) | 76.1 | shapes differ |
| Ge | SrGeO3 | SrGeO3 | +0.9 (0.196), +10.9 (0.0614), +14.8 (0.0459) | the reference |  |
| Sr | Sr6Ti3Ge2RuO18 (F1) | Sr2TiRuO6 | -3.1 (0.0135), +1.6 (0.0553) | 8.0 | +0.48 ± 0.41 |
| Sr | Sr2TiRuO6 | Sr2TiRuO6 | -3.3 (0.0131), +1.1 (0.0516), +4.2 (0.0267) | the reference |  |
| Sr | SrGeO3 | Sr2TiRuO6 | +1.0 (0.026), +3.6 (0.0211), +5.5 (0.0207) | 24.0 | shapes differ |
| Sr | SrTiO3 | Sr2TiRuO6 | -3.1 (0.0137), +1.2 (0.0552), +4.6 (0.0241) | 5.3 | +0.18 ± 0.42 |
| Ru | Sr6Ti3Ge2RuO18 (F1) | Sr2TiRuO6 | -8.5 (0.00285), +1.9 (0.0299) | 19.5 | shapes differ |
| Ru | Sr2TiRuO6 | Sr2TiRuO6 | -8.7 (0.00303), +1.5 (0.0214) | the reference |  |

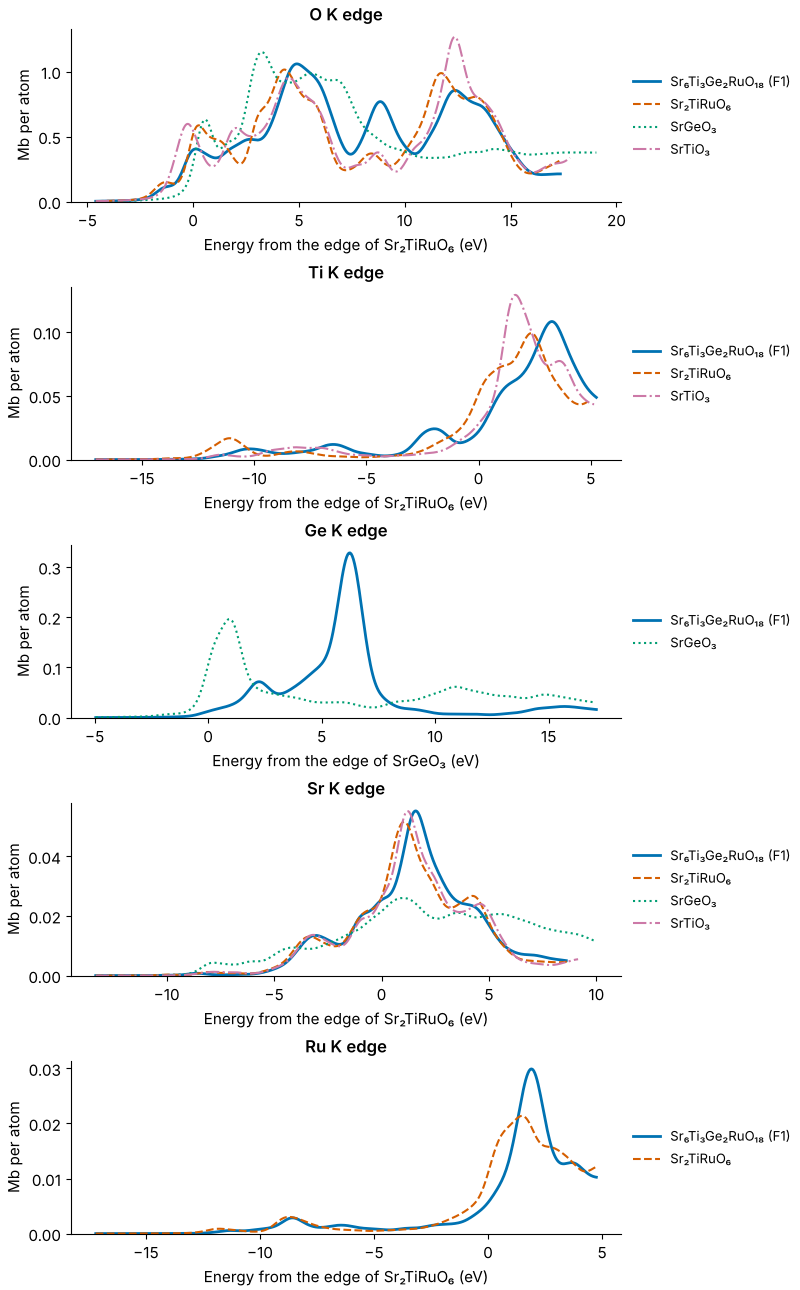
The K edges of a powder of Sr6Ti3Ge2RuO18 (F1) and of its competing phases, with a whole core hole, in r²SCAN+U (with no U in Sr2TiRuO6). Lines are broadened by a Gaussian of 0.7 eV and a Lorentzian of 0.4 eV. The hole's lifetime isn't included, and would blur a heavy element's edge much more.

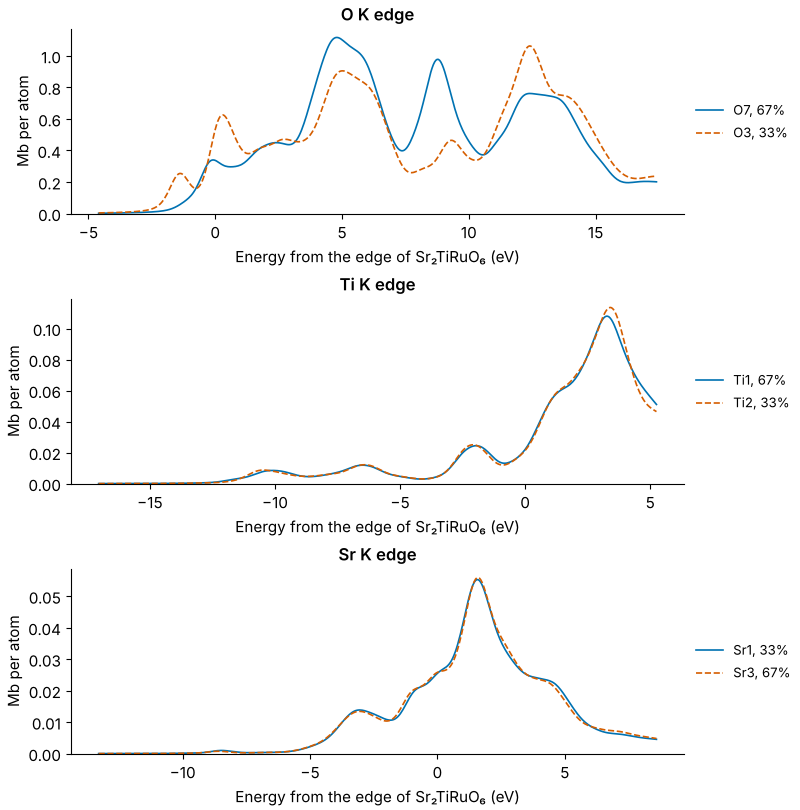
The K edges of single sites of Sr6Ti3Ge2RuO18 (F1-2), each with the share of the element's atoms that it stands for.

### Wall times

Each is the whole time from the start to the converged result. Like runs can differ several times over from one machine to another.

```
VASP, r²SCAN+U, ground state, a hole in O3's 1s and its K edge, Sr6Ti3Ge2RuO18 (F1-2), 60 atoms, 450 eV, 3×3×3 k-points, then 624 bands on 3×3×3: 55.7 min on 16 virtual CPU cores (AMD EPYC)
VASP, r²SCAN+U, ground state, a hole in O7's 1s and its K edge, Sr6Ti3Ge2RuO18 (F1-2), 60 atoms, 450 eV, 3×3×3 k-points, then 624 bands on 3×3×3: 59.1 min on 16 virtual CPU cores (Intel(R) Xeon(R) Processor)
VASP, r²SCAN+U, ground state, a hole in Ti1's 1s and its K edge, Sr6Ti3Ge2RuO18 (F1-2), 60 atoms, 450 eV, 3×3×3 k-points, then 624 bands on 3×3×3: 80.2 min on 16 virtual CPU cores (Intel(R) Xeon(R) Processor)
VASP, r²SCAN+U, ground state, a hole in Ti2's 1s and its K edge, Sr6Ti3Ge2RuO18 (F1-2), 60 atoms, 450 eV, 3×3×3 k-points, then 624 bands on 3×3×3: 66.3 min on 16 virtual CPU cores (AMD EPYC)
VASP, r²SCAN+U, ground state, a hole in Ge2's 1s and its K edge, Sr6Ti3Ge2RuO18 (F1-2), 60 atoms, 450 eV, 3×3×3 k-points, then 624 bands on 3×3×3: 190.5 min on 16 virtual CPU cores (Intel(R) Xeon(R) Processor)
VASP, r²SCAN+U, ground state, a hole in Sr1's 1s and its K edge, Sr6Ti3Ge2RuO18 (F1-2), 60 atoms, 450 eV, 3×3×3 k-points, then 624 bands on 3×3×3: 58.7 min on 16 virtual CPU cores (AMD EPYC)
VASP, r²SCAN+U, ground state, a hole in Sr3's 1s and its K edge, Sr6Ti3Ge2RuO18 (F1-2), 60 atoms, 450 eV, 3×3×3 k-points, then 624 bands on 3×3×3: 62.7 min on 16 virtual CPU cores (AMD EPYC)
VASP, r²SCAN+U, ground state, a hole in Ru1's 1s and its K edge, Sr6Ti3Ge2RuO18 (F1-2), 60 atoms, 450 eV, 3×3×3 k-points, then 624 bands on 3×3×3: 35.4 min on 16 virtual CPU cores (AMD EPYC)
VASP, r²SCAN+U, ground state, a hole in O18's 1s and its K edge, Sr6Ti3Ge2RuO18 (F1-1), 60 atoms, 450 eV, 3×3×3 k-points, then 624 bands on 3×3×3: 37.9 min on 16 virtual CPU cores (AMD EPYC)
VASP, r²SCAN+U, ground state, a hole in O27's 1s and its K edge, Sr6Ti3Ge2RuO18 (F1-1), 60 atoms, 450 eV, 3×3×3 k-points, then 624 bands on 3×3×3: 69.8 min on 16 virtual CPU cores (AMD EPYC)
VASP, r²SCAN+U, ground state, a hole in Ti4's 1s and its K edge, Sr6Ti3Ge2RuO18 (F1-1), 60 atoms, 450 eV, 3×3×3 k-points, then 624 bands on 3×3×3: 53.8 min on 16 virtual CPU cores (Intel(R) Xeon(R) Processor)
VASP, r²SCAN+U, ground state, a hole in Ti5's 1s and its K edge, Sr6Ti3Ge2RuO18 (F1-1), 60 atoms, 450 eV, 3×3×3 k-points, then 624 bands on 3×3×3: 58.6 min on 16 virtual CPU cores (AMD EPYC)
VASP, r²SCAN+U, ground state, a hole in Ge2's 1s and its K edge, Sr6Ti3Ge2RuO18 (F1-1), 60 atoms, 450 eV, 3×3×3 k-points, then 624 bands on 3×3×3: 46.5 min on 16 virtual CPU cores (AMD EPYC)
VASP, r²SCAN+U, ground state, a hole in Sr12's 1s and its K edge, Sr6Ti3Ge2RuO18 (F1-1), 60 atoms, 450 eV, 3×3×3 k-points, then 624 bands on 3×3×3: 127.0 min on 16 virtual CPU cores (AMD EPYC)
VASP, r²SCAN+U, ground state, a hole in Ru1's 1s and its K edge, Sr6Ti3Ge2RuO18 (F1-1), 60 atoms, 450 eV, 3×3×3 k-points, then 624 bands on 3×3×3: 41.8 min on 16 virtual CPU cores (AMD EPYC)
VASP, r²SCAN+U, ground state, a hole in Ru2's 1s and its K edge, Sr6Ti3Ge2RuO18 (F1-1), 60 atoms, 450 eV, 3×3×3 k-points, then 624 bands on 3×3×3: 57.2 min on 16 virtual CPU cores (AMD EPYC)
VASP, r²SCAN, ground state, a hole in O1's 1s and its K edge, Sr2TiRuO6, 60 atoms, 450 eV, 4×4×4 k-points, then 660 bands on 5×5×4: 83.3 min on 60 virtual CPU cores (Intel(R) Xeon(R) Processor)
VASP, r²SCAN, ground state, a hole in Ti1's 1s and its K edge, Sr2TiRuO6, 60 atoms, 450 eV, 4×4×4 k-points, then 660 bands on 5×5×4: 70.7 min on 60 virtual CPU cores (Intel(R) Xeon(R) Processor)
VASP, r²SCAN, ground state, a hole in Sr1's 1s and its K edge, Sr2TiRuO6, 60 atoms, 450 eV, 4×4×4 k-points, then 660 bands on 5×5×4: 79.2 min on 60 virtual CPU cores (AMD EPYC)
VASP, r²SCAN, ground state, a hole in Ru1's 1s and its K edge, Sr2TiRuO6, 60 atoms, 450 eV, 4×4×4 k-points, then 660 bands on 5×5×4: 86.6 min on 60 virtual CPU cores (Intel(R) Xeon(R) Processor)
VASP, r²SCAN, ground state, a hole in O1's 1s and its K edge, SrGeO3, 60 atoms, 450 eV, 2×2×2 k-points, then 704 bands on 3×3×3: 17.7 min on 16 virtual CPU cores (AMD EPYC)
VASP, r²SCAN, ground state, a hole in O10's 1s and its K edge, SrGeO3, 60 atoms, 450 eV, 2×2×2 k-points, then 704 bands on 3×3×3: 16.3 min on 16 virtual CPU cores (Intel(R) Xeon(R) Processor)
VASP, r²SCAN, ground state, a hole in O11's 1s and its K edge, SrGeO3, 60 atoms, 450 eV, 2×2×2 k-points, then 704 bands on 3×3×3: 18.0 min on 16 virtual CPU cores (AMD EPYC)
VASP, r²SCAN, ground state, a hole in O14's 1s and its K edge, SrGeO3, 60 atoms, 450 eV, 2×2×2 k-points, then 704 bands on 3×3×3: 27.3 min on 16 virtual CPU cores (Intel(R) Xeon(R) Processor)
VASP, r²SCAN, ground state, a hole in Ge1's 1s and its K edge, SrGeO3, 60 atoms, 450 eV, 2×2×2 k-points, then 704 bands on 3×3×3: 24.6 min on 16 virtual CPU cores (Intel(R) Xeon(R) Processor)
VASP, r²SCAN, ground state, a hole in Sr5's 1s and its K edge, SrGeO3, 60 atoms, 450 eV, 2×2×2 k-points, then 704 bands on 3×3×3: 33.2 min on 16 virtual CPU cores (Intel(R) Xeon(R) Processor @ 2.80GHz)
VASP, r²SCAN, ground state, a hole in Sr6's 1s and its K edge, SrGeO3, 60 atoms, 450 eV, 2×2×2 k-points, then 704 bands on 3×3×3: 20.4 min on 16 virtual CPU cores (Intel(R) Xeon(R) Processor)
VASP, r²SCAN, ground state, a hole in O1's 1s and its K edge, SrTiO3, 60 atoms, 450 eV, 2×2×2 k-points, then 640 bands on 3×3×3: 10.3 min on 16 virtual CPU cores (AMD EPYC)
VASP, r²SCAN, ground state, a hole in Ti1's 1s and its K edge, SrTiO3, 60 atoms, 450 eV, 2×2×2 k-points, then 640 bands on 3×3×3: 17.1 min on 16 virtual CPU cores (AMD EPYC)
VASP, r²SCAN, ground state, a hole in Sr1's 1s and its K edge, SrTiO3, 60 atoms, 450 eV, 2×2×2 k-points, then 640 bands on 3×3×3: 9.7 min on 16 virtual CPU cores (AMD EPYC)
```
